# Simulated properties of Rb3Li2Tl2Ag2Sb9O27, polymorph F1 (part 2 of 4)

The nominal charges in Rb3Li2Tl2Ag2Sb9O27 are Rb +1, Li +1, Tl +1, Ag +1, Sb +5 and O -2. A structure search gave the polymorphs and their orderings their names. “The learned potential” is the interatomic potential of that search. PET-MAD and PET-OMat are open learned potentials, and are named wherever they're used. Our DFT code, like VASP, is a plane-wave DFT code. These logs supplement a report on the compound, whose other calculations supply the inputs that aren't derived here.

F1-1, one ordering of polymorph F1, as relaxed in r²SCAN+rVV10 with no U, in fractional coordinates:
P1; a 8.043, b 8.228, c 10.565, α 72.9, β 85.2, γ 73.6
Rb 0.494 0.606 0.494
Rb 0.296 0.203 0.713
Rb 0.749 0.471 0.236
Li 0.689 0.994 0.562
Li 0.333 0.175 0.393
Tl 0.013 0.343 0.969
Tl 0.767 0.953 0.252
Ag 0.979 0.844 0.039
Ag 0.191 0.750 0.821
Sb 0.451 0.875 0.034
Sb 0.686 0.751 0.823
Sb 0.917 0.630 0.604
Sb 0.123 0.531 0.374
Sb 0.343 0.430 0.144
Sb 0.574 0.311 0.930
Sb 0.805 0.191 0.716
Sb 0.017 0.080 0.487
Sb 0.220 0.982 0.251
O 0.196 0.987 0.062
O 0.468 0.863 0.225
O 0.465 0.117 0.959
O 0.432 0.848 0.853
O 0.708 0.777 0.004
O 0.689 0.000 0.735
O 0.665 0.740 0.637
O 0.943 0.663 0.782
O 0.910 0.884 0.512
O 0.873 0.611 0.424
O 0.163 0.550 0.554
O 0.131 0.775 0.298
O 0.092 0.540 0.182
O 0.371 0.411 0.340
O 0.420 0.639 0.107
O 0.329 0.459 0.950
O 0.586 0.285 0.123
O 0.685 0.505 0.906
O 0.572 0.350 0.736
O 0.815 0.146 0.913
O 0.920 0.382 0.696
O 0.778 0.224 0.519
O 0.038 0.033 0.684
O 0.117 0.282 0.456
O 0.984 0.124 0.291
O 0.258 0.953 0.447
O 0.292 0.200 0.214
Rb has 8 or 9 O at 2.76–3.36 Å (uncounted ones from 3.43); Li has 4 O at 1.85–2.12 Å; Tl has 6 O at 2.64–2.94 Å; Ag has 4 O at 2.37–2.49 Å; Sb has 6 O at 1.92–2.05 Å.
By those neighbours, the Rb polyhedra share edges and faces with one another and form isolated groups; no two Li share an anion; no two Tl share an anion; no two Ag share an anion; the Sb polyhedra share corners and edges with one another and form sheets. All the bonds between cations and anions together form a three-dimensional network.

F1-12, an ordering of polymorph F1, as relaxed in r²SCAN+rVV10 with no U, in fractional coordinates:
P1; a 8.210, b 8.220, c 10.363, α 72.7, β 85.4, γ 74.0
Rb 0.743 0.951 0.231
Rb 0.281 0.712 0.733
Rb 0.531 0.570 0.472
Li 0.099 0.798 0.082
Li 0.319 0.184 0.402
Tl 0.591 0.047 0.540
Tl 0.270 0.221 0.722
Ag 0.043 0.325 0.935
Ag 0.830 0.427 0.146
Sb 0.445 0.870 0.039
Sb 0.704 0.742 0.843
Sb 0.911 0.638 0.609
Sb 0.101 0.544 0.369
Sb 0.329 0.430 0.143
Sb 0.584 0.302 0.945
Sb 0.819 0.189 0.733
Sb 0.002 0.094 0.488
Sb 0.203 0.990 0.251
O 0.196 0.018 0.051
O 0.437 0.841 0.236
O 0.517 0.084 0.997
O 0.458 0.866 0.848
O 0.695 0.741 0.037
O 0.722 0.986 0.755
O 0.669 0.722 0.656
O 0.950 0.652 0.797
O 0.894 0.896 0.517
O 0.863 0.618 0.428
O 0.151 0.569 0.549
O 0.097 0.794 0.272
O 0.076 0.534 0.177
O 0.345 0.439 0.333
O 0.333 0.678 0.067
O 0.333 0.421 0.954
O 0.577 0.313 0.138
O 0.691 0.498 0.918
O 0.583 0.337 0.748
O 0.827 0.152 0.931
O 0.928 0.384 0.702
O 0.781 0.241 0.531
O 0.043 0.043 0.687
O 0.109 0.291 0.459
O 0.973 0.142 0.286
O 0.231 0.952 0.450
O 0.299 0.192 0.224
Rb has 7 or 9 O at 2.71–3.23 Å; Li has 4 O at 1.85–2.15 Å; Tl has 4 or 6 O at 2.41–3.03 Å; Ag has 5 or 6 O at 2.38–2.84 Å; Sb has 6 O at 1.92–2.09 Å.
By those neighbours, the Rb polyhedra share edges with one another and form isolated groups; no two Li share an anion; no two Tl share an anion; the Ag polyhedra share corners with one another and form isolated groups; the Sb polyhedra share corners and edges with one another and form sheets. All the bonds between cations and anions together form a three-dimensional network.

A calculation below may use another cell or other axes, or relax the structure again.

## The vibrations under pressure: polymorph F1 of Rb3Li2Tl2Ag2Sb9O27

### Ordering F1-1 (P1)

It stands for 78% of the polymorph at 300 K. Its modes are its own, so what follows isn't averaged with other orderings.

The modes are from r²SCAN+rVV10, in our DFT code.

Pressure shortens bonds and usually raises their frequencies, and a mode that falls instead may point to a coming distortion. The elastic constants and the atoms' shifts under strain, from strained cells, gave the cell and the atoms for a small pressure of each sign. Each of those cells then had its force constants calculated as the relaxed one had, by displacements of 0.015 Å in r²SCAN+rVV10, in our DFT code.

### The squeezed cell

Its vectors, as rows in Å, are:

```
 7.9989   0.0053  -0.0284
 2.3108   7.8741  -0.0042
 0.8412   2.9841  10.0188
```

It returned this stress in GPa, positive in tension:

```
-0.9462  -0.0024  -0.0011
-0.0024  -0.9481   0.0018
-0.0011   0.0018  -0.9463
```

So its pressure is +0.9471 GPa from the relaxed cell's -0.0002, at a volume -1.20% from it. The largest force left on an atom is 3.6 meV/Å. Its displaced cells returned these forces in eV/Å, with the shifts in Å:

```
at rest
Li1 0.00141 -0.00095 0.00006
Li2 -0.00078 0.00027 -0.00027
O1 0.00125 0.00028 0.00098
O2 -0.00236 0.00067 -0.00257
O3 0.00133 -0.00036 0.00193
O4 0.00204 0.00058 -0.00010
O5 -0.00072 -0.00017 -0.00070
O6 -0.00037 0.00058 0.00007
O7 0.00103 0.00030 -0.00037
O8 -0.00081 -0.00016 0.00031
O9 0.00077 0.00058 0.00002
O10 0.00184 0.00067 0.00116
O11 -0.00057 0.00077 -0.00025
O12 0.00031 -0.00033 -0.00006
O13 0.00126 -0.00004 0.00142
O14 -0.00223 -0.00126 -0.00077
O15 -0.00096 -0.00018 -0.00028
O16 0.00059 -0.00115 0.00071
O17 -0.00255 0.00154 -0.00186
O18 -0.00020 0.00041 0.00003
O19 0.00013 -0.00049 0.00131
O20 -0.00029 0.00031 -0.00071
O21 -0.00058 0.00035 -0.00068
O22 0.00119 -0.00114 0.00126
O23 -0.00018 0.00060 -0.00046
O24 -0.00136 -0.00051 -0.00068
O25 0.00066 -0.00006 0.00107
O26 -0.00070 0.00056 0.00019
O27 -0.00011 -0.00151 0.00020
Rb1 0.00015 0.00047 0.00142
Rb2 0.00006 0.00018 0.00198
Rb3 -0.00048 -0.00025 -0.00201
Ag1 0.00030 0.00013 -0.00116
Ag2 0.00005 -0.00115 -0.00054
Sb1 -0.00158 -0.00029 -0.00124
Sb2 -0.00114 0.00050 -0.00107
Sb3 -0.00032 0.00038 0.00021
Sb4 0.00112 0.00076 0.00073
Sb5 0.00203 -0.00032 0.00062
Sb6 0.00076 0.00027 0.00017
Sb7 -0.00003 0.00003 0.00020
Sb8 -0.00093 -0.00021 0.00056
Sb9 0.00025 0.00069 -0.00061
Tl1 -0.00170 -0.00003 -0.00126
Tl2 0.00241 -0.00132 0.00108

Li1 moved by 0.01500 0.00001 -0.00005
Li1 -0.08007 0.02009 0.00894
Li2 0.00573 -0.00252 0.00504
O1 0.00075 0.00062 0.00136
O2 -0.00216 0.00051 -0.00299
O3 0.00182 -0.00019 0.00200
O4 0.00226 0.00095 0.00175
O5 -0.00016 -0.00031 -0.00087
O6 0.00923 0.00389 0.00260
O7 0.01332 -0.00016 -0.00122
O8 0.00217 0.00052 -0.00134
O9 0.03875 -0.01735 -0.00938
O10 0.00271 0.00162 0.00179
O11 -0.00245 0.00346 0.00041
O12 -0.00039 0.00017 0.00069
O13 0.00054 0.00023 0.00134
O14 -0.00382 0.00073 -0.00216
O15 -0.00093 -0.00020 -0.00022
O16 0.00057 -0.00126 0.00061
O17 -0.00230 0.00131 -0.00190
O18 -0.00012 -0.00033 0.00077
O19 0.00121 -0.00120 0.00044
O20 0.00022 0.00024 -0.00086
O21 -0.00146 -0.00230 -0.00102
O22 0.00370 -0.00779 -0.00031
O23 -0.00317 -0.00037 -0.00354
O24 -0.00448 -0.00061 -0.00037
O25 -0.00170 0.00112 0.00355
O26 -0.00726 0.00045 -0.00049
O27 -0.00118 -0.00177 -0.00061
Rb1 0.00061 0.00218 0.00171
Rb2 0.00260 -0.00255 0.00024
Rb3 -0.00080 0.00015 -0.00275
Ag1 0.00041 -0.00005 -0.00120
Ag2 0.00123 -0.00153 0.00013
Sb1 -0.00201 -0.00075 -0.00213
Sb2 -0.00881 0.00130 -0.00843
Sb3 -0.00856 -0.01261 0.00598
Sb4 0.00344 -0.00124 -0.00138
Sb5 0.00225 -0.00029 0.00210
Sb6 0.00063 0.00075 0.00061
Sb7 0.00125 0.01121 0.01488
Sb8 0.03518 0.00536 -0.01123
Sb9 0.00319 0.00046 0.00001
Tl1 -0.00158 -0.00021 -0.00110
Tl2 -0.00038 -0.00173 -0.00143

Li1 moved by -0.01500 -0.00001 0.00005
Li1 0.07976 -0.02021 -0.00719
Li2 -0.00736 0.00312 -0.00570
O1 0.00175 -0.00005 0.00060
O2 -0.00257 0.00085 -0.00213
O3 0.00082 -0.00052 0.00186
O4 0.00178 0.00021 -0.00197
O5 -0.00129 -0.00004 -0.00050
O6 -0.01003 -0.00285 -0.00282
O7 -0.01132 0.00050 0.00060
O8 -0.00375 -0.00086 0.00193
O9 -0.03475 0.01654 0.00845
O10 0.00098 -0.00027 0.00053
O11 0.00132 -0.00194 -0.00090
O12 0.00104 -0.00081 -0.00082
O13 0.00198 -0.00031 0.00150
O14 -0.00065 -0.00326 0.00064
O15 -0.00100 -0.00016 -0.00034
O16 0.00060 -0.00104 0.00082
O17 -0.00280 0.00178 -0.00181
O18 -0.00029 0.00114 -0.00070
O19 -0.00097 0.00024 0.00218
O20 -0.00078 0.00038 -0.00054
O21 0.00031 0.00298 -0.00033
O22 -0.00099 0.00568 0.00276
O23 0.00284 0.00154 0.00261
O24 0.00179 -0.00045 -0.00099
O25 0.00304 -0.00124 -0.00138
O26 0.00596 0.00068 0.00092
O27 0.00096 -0.00126 0.00103
Rb1 -0.00031 -0.00126 0.00113
Rb2 -0.00248 0.00295 0.00375
Rb3 -0.00017 -0.00065 -0.00127
Ag1 0.00018 0.00031 -0.00111
Ag2 -0.00113 -0.00077 -0.00119
Sb1 -0.00113 0.00017 -0.00035
Sb2 0.00664 -0.00022 0.00610
Sb3 0.00777 0.01345 -0.00557
Sb4 -0.00120 0.00279 0.00283
Sb5 0.00181 -0.00034 -0.00088
Sb6 0.00090 -0.00021 -0.00029
Sb7 -0.00147 -0.01107 -0.01439
Sb8 -0.03646 -0.00564 0.01208
Sb9 -0.00271 0.00088 -0.00131
Tl1 -0.00182 0.00015 -0.00142
Tl2 0.00519 -0.00089 0.00361

Li1 moved by 0.00422 0.01439 -0.00001
Li1 -0.00220 -0.05569 -0.01824
Li2 -0.00185 -0.00195 -0.00080
O1 0.00129 0.00040 0.00100
O2 -0.00238 0.00055 -0.00323
O3 0.00167 0.00001 0.00109
O4 0.00210 0.00234 0.00124
O5 -0.00060 0.00004 -0.00223
O6 0.00593 0.01710 0.01339
O7 0.00521 0.00381 0.00513
O8 0.00264 0.00071 0.00385
O9 -0.00616 0.01993 0.00129
O10 0.00330 -0.00186 -0.00056
O11 0.00002 -0.00053 -0.00051
O12 0.00076 -0.00090 -0.00025
O13 0.00188 -0.00059 0.00198
O14 -0.00086 -0.00274 0.00124
O15 -0.00116 -0.00079 0.00028
O16 0.00081 -0.00167 0.00070
O17 -0.00293 0.00202 -0.00103
O18 -0.00125 -0.00234 0.00256
O19 0.00019 -0.00291 -0.00173
O20 -0.00065 -0.00020 -0.00196
O21 -0.00224 -0.00541 -0.00051
O22 -0.00550 0.00269 0.00031
O23 -0.00376 0.00396 -0.00234
O24 -0.00385 -0.00191 0.00047
O25 -0.00033 0.00256 0.00161
O26 -0.00133 0.00149 -0.00077
O27 0.00003 -0.00086 0.00022
Rb1 0.00161 0.00422 0.00193
Rb2 -0.00172 0.00055 0.00302
Rb3 -0.00017 0.00061 -0.00343
Ag1 0.00050 0.00004 -0.00103
Ag2 -0.00002 -0.00181 -0.00042
Sb1 -0.00223 -0.00044 -0.00090
Sb2 -0.00399 -0.00833 -0.02116
Sb3 -0.01709 0.02405 -0.00174
Sb4 -0.00087 0.00506 0.00061
Sb5 0.00180 -0.00086 -0.00144
Sb6 0.00193 0.00243 0.00204
Sb7 0.01362 0.01544 0.02269
Sb8 0.01681 -0.01600 -0.00538
Sb9 0.00090 -0.00028 0.00081
Tl1 -0.00195 0.00058 -0.00156
Tl2 0.00205 -0.00249 0.00376

Li1 moved by -0.00422 -0.01439 0.00001
Li1 0.00426 0.05440 0.01748
Li2 0.00032 0.00247 0.00028
O1 0.00121 0.00017 0.00096
O2 -0.00234 0.00080 -0.00190
O3 0.00099 -0.00072 0.00277
O4 0.00197 -0.00120 -0.00144
O5 -0.00084 -0.00038 0.00084
O6 -0.00673 -0.01608 -0.01319
O7 -0.00360 -0.00469 -0.00528
O8 -0.00429 -0.00105 -0.00324
O9 0.00775 -0.01866 -0.00130
O10 0.00035 0.00322 0.00289
O11 -0.00116 0.00205 0.00001
O12 -0.00013 0.00024 0.00012
O13 0.00063 0.00052 0.00086
O14 -0.00360 0.00023 -0.00277
O15 -0.00077 0.00043 -0.00084
O16 0.00036 -0.00064 0.00073
O17 -0.00216 0.00106 -0.00268
O18 0.00084 0.00317 -0.00251
O19 0.00005 0.00193 0.00431
O20 0.00008 0.00083 0.00055
O21 0.00108 0.00610 -0.00084
O22 0.00863 -0.00391 0.00206
O23 0.00341 -0.00273 0.00141
O24 0.00112 0.00089 -0.00184
O25 0.00166 -0.00267 0.00054
O26 -0.00007 -0.00038 0.00114
O27 -0.00024 -0.00216 0.00018
Rb1 -0.00133 -0.00327 0.00090
Rb2 0.00184 -0.00022 0.00094
Rb3 -0.00079 -0.00111 -0.00060
Ag1 0.00009 0.00023 -0.00129
Ag2 0.00013 -0.00048 -0.00066
Sb1 -0.00093 -0.00014 -0.00158
Sb2 0.00176 0.00947 0.01901
Sb3 0.01669 -0.02355 0.00224
Sb4 0.00313 -0.00353 0.00083
Sb5 0.00225 0.00021 0.00268
Sb6 -0.00041 -0.00189 -0.00168
Sb7 -0.01346 -0.01526 -0.02198
Sb8 -0.01869 0.01544 0.00651
Sb9 -0.00041 0.00165 -0.00203
Tl1 -0.00145 -0.00065 -0.00096
Tl2 0.00279 -0.00012 -0.00160

Li1 moved by 0.00120 0.00427 0.01433
Li1 0.00762 -0.03822 -0.10413
Li2 0.00340 -0.00199 0.00052
O1 0.00185 0.00004 -0.00059
O2 -0.00267 0.00033 -0.00381
O3 0.00179 -0.00083 -0.00012
O4 0.00447 0.00091 -0.00289
O5 -0.00079 -0.00061 -0.00566
O6 0.00497 0.01818 0.05678
O7 0.00087 0.00748 0.00959
O8 -0.00291 0.00343 0.00182
O9 -0.01306 0.01159 0.01060
O10 0.00180 -0.00023 0.00242
O11 -0.00004 -0.00037 0.00109
O12 0.00119 -0.00107 0.00011
O13 0.00122 -0.00046 0.00064
O14 -0.00333 0.00018 -0.00123
O15 -0.00038 0.00055 -0.00153
O16 0.00068 -0.00129 -0.00080
O17 -0.00285 0.00184 -0.00362
O18 -0.00028 0.00062 -0.00049
O19 0.00014 -0.00335 0.00024
O20 -0.00143 -0.00149 -0.00477
O21 -0.00094 0.00018 0.00002
O22 -0.00168 0.00048 0.01342
O23 -0.00325 0.00192 0.00315
O24 -0.00230 -0.00080 0.00053
O25 0.00132 0.00056 0.00076
O26 -0.00147 0.00091 0.00059
O27 -0.00040 -0.00105 -0.00117
Rb1 0.00039 0.00170 0.00036
Rb2 -0.00257 0.00195 0.00178
Rb3 -0.00068 -0.00066 -0.00146
Ag1 0.00129 -0.00036 -0.00025
Ag2 0.00016 -0.00163 -0.00018
Sb1 -0.00324 0.00070 0.00421
Sb2 -0.00772 -0.02034 0.02103
Sb3 0.00162 0.00439 -0.01015
Sb4 0.00183 0.00217 -0.00052
Sb5 0.00162 -0.00106 0.00373
Sb6 0.00015 0.00191 0.00473
Sb7 0.01787 0.02112 0.00461
Sb8 -0.00530 -0.00814 -0.00737
Sb9 -0.00054 0.00107 0.00193
Tl1 -0.00114 -0.00043 -0.00023
Tl2 0.00270 0.00020 0.00636

Li1 moved by -0.00120 -0.00427 -0.01433
Li1 -0.00572 0.03461 0.09805
Li2 -0.00497 0.00255 -0.00102
O1 0.00064 0.00052 0.00255
O2 -0.00203 0.00102 -0.00133
O3 0.00086 0.00011 0.00398
O4 -0.00038 0.00025 0.00270
O5 -0.00064 0.00027 0.00429
O6 -0.00510 -0.01530 -0.05109
O7 0.00123 -0.00677 -0.01028
O8 0.00130 -0.00371 -0.00116
O9 0.01503 -0.01061 -0.01038
O10 0.00186 0.00158 -0.00015
O11 -0.00109 0.00188 -0.00159
O12 -0.00058 0.00043 -0.00027
O13 0.00129 0.00040 0.00217
O14 -0.00114 -0.00270 -0.00034
O15 -0.00154 -0.00090 0.00097
O16 0.00050 -0.00102 0.00223
O17 -0.00223 0.00123 -0.00009
O18 -0.00013 0.00019 0.00056
O19 0.00011 0.00235 0.00239
O20 0.00088 0.00210 0.00339
O21 -0.00021 0.00050 -0.00135
O22 0.00403 -0.00278 -0.01080
O23 0.00289 -0.00072 -0.00401
O24 -0.00040 -0.00022 -0.00191
O25 -0.00001 -0.00069 0.00133
O26 0.00008 0.00020 -0.00026
O27 0.00020 -0.00197 0.00157
Rb1 -0.00010 -0.00076 0.00249
Rb2 0.00268 -0.00159 0.00216
Rb3 -0.00029 0.00016 -0.00255
Ag1 -0.00070 0.00063 -0.00206
Ag2 -0.00006 -0.00067 -0.00090
Sb1 0.00006 -0.00128 -0.00669
Sb2 0.00537 0.02111 -0.02298
Sb3 -0.00231 -0.00340 0.01054
Sb4 0.00042 -0.00067 0.00202
Sb5 0.00243 0.00043 -0.00247
Sb6 0.00137 -0.00135 -0.00442
Sb7 -0.01776 -0.02085 -0.00420
Sb8 0.00323 0.00766 0.00861
Sb9 0.00102 0.00032 -0.00311
Tl1 -0.00226 0.00037 -0.00230
Tl2 0.00214 -0.00286 -0.00427

Li2 moved by 0.01500 0.00001 -0.00005
Li1 0.00798 -0.00402 0.00485
Li2 -0.08313 -0.00542 0.00764
O1 0.00142 -0.00020 0.00041
O2 -0.00129 -0.00029 -0.00345
O3 0.00182 -0.00024 0.00174
O4 0.00243 0.00051 0.00002
O5 -0.00055 -0.00009 -0.00064
O6 -0.00159 0.00048 -0.00100
O7 -0.00018 0.00174 -0.00097
O8 -0.00154 0.00013 0.00049
O9 -0.00176 0.00025 0.00061
O10 0.00015 0.00347 0.00138
O11 0.00064 0.00146 0.00003
O12 -0.00121 -0.00344 -0.00039
O13 0.00399 0.00073 0.00057
O14 0.01391 0.00679 -0.00398
O15 -0.00138 -0.00136 0.00057
O16 0.00142 -0.00121 0.00030
O17 -0.00177 0.00216 0.00050
O18 -0.00053 0.00022 0.00024
O19 0.00004 -0.00068 0.00117
O20 -0.00078 0.00043 0.00003
O21 -0.00123 0.00087 0.00007
O22 -0.00417 -0.00102 0.00111
O23 -0.00229 0.00130 0.00196
O24 0.02874 -0.01222 -0.01053
O25 -0.00286 -0.00185 -0.00181
O26 0.00680 -0.00018 -0.00229
O27 0.01117 0.00321 0.00566
Rb1 0.00000 0.00152 0.00156
Rb2 -0.00193 0.00050 0.00203
Rb3 0.00123 -0.00015 -0.00187
Ag1 0.00040 0.00012 -0.00082
Ag2 -0.00010 -0.00094 -0.00101
Sb1 -0.00195 0.00062 -0.00079
Sb2 -0.00091 0.00003 -0.00049
Sb3 0.00118 -0.00118 -0.00184
Sb4 -0.00916 -0.01304 0.00609
Sb5 -0.00658 0.00070 -0.00864
Sb6 0.00003 0.00013 -0.00116
Sb7 0.00299 -0.00009 -0.00034
Sb8 0.03274 0.00656 -0.01296
Sb9 0.00380 0.01649 0.01496
Tl1 -0.00132 -0.00018 -0.00092
Tl2 0.00530 -0.00258 0.00193

Li2 moved by -0.01500 -0.00001 0.00005
Li1 -0.00511 0.00207 -0.00463
Li2 0.08433 0.00461 -0.00970
O1 0.00106 0.00075 0.00154
O2 -0.00341 0.00161 -0.00170
O3 0.00085 -0.00048 0.00210
O4 0.00165 0.00064 -0.00022
O5 -0.00088 -0.00026 -0.00076
O6 0.00086 0.00069 0.00113
O7 0.00224 -0.00113 0.00022
O8 -0.00008 -0.00045 0.00012
O9 0.00329 0.00092 -0.00059
O10 0.00351 -0.00210 0.00093
O11 -0.00181 0.00007 -0.00052
O12 0.00182 0.00281 0.00025
O13 -0.00151 -0.00079 0.00227
O14 -0.01834 -0.00879 0.00227
O15 -0.00054 0.00102 -0.00115
O16 -0.00023 -0.00110 0.00111
O17 -0.00330 0.00092 -0.00418
O18 0.00013 0.00060 -0.00019
O19 0.00022 -0.00030 0.00144
O20 0.00020 0.00018 -0.00143
O21 0.00006 -0.00018 -0.00142
O22 0.00647 -0.00128 0.00137
O23 0.00192 -0.00008 -0.00288
O24 -0.03355 0.01285 0.01020
O25 0.00417 0.00177 0.00397
O26 -0.00857 0.00091 0.00282
O27 -0.01132 -0.00623 -0.00522
Rb1 0.00029 -0.00056 0.00127
Rb2 0.00205 -0.00016 0.00189
Rb3 -0.00220 -0.00033 -0.00215
Ag1 0.00020 0.00015 -0.00149
Ag2 0.00021 -0.00136 -0.00006
Sb1 -0.00123 -0.00120 -0.00166
Sb2 -0.00137 0.00098 -0.00165
Sb3 -0.00182 0.00193 0.00225
Sb4 0.01157 0.01444 -0.00463
Sb5 0.01049 -0.00142 0.01008
Sb6 0.00146 0.00042 0.00149
Sb7 -0.00304 0.00017 0.00078
Sb8 -0.03511 -0.00712 0.01442
Sb9 -0.00312 -0.01521 -0.01629
Tl1 -0.00206 0.00011 -0.00159
Tl2 -0.00048 -0.00008 0.00023

Li2 moved by 0.00422 0.01439 -0.00001
Li1 0.00052 -0.00321 -0.00025
Li2 -0.02872 -0.09182 -0.00178
O1 0.00091 -0.00016 0.00022
O2 -0.00200 -0.00164 -0.00650
O3 0.00157 0.00018 0.00106
O4 0.00195 0.00087 0.00073
O5 -0.00068 -0.00067 -0.00100
O6 -0.00048 0.00134 -0.00024
O7 0.00184 -0.00068 0.00094
O8 -0.00037 -0.00037 0.00046
O9 -0.00187 -0.00092 0.00089
O10 0.00245 -0.00060 0.00092
O11 0.00116 -0.00213 -0.00194
O12 -0.00176 -0.00725 0.00074
O13 0.00435 -0.00064 0.00549
O14 0.00899 0.01921 -0.00140
O15 -0.00323 -0.00423 0.00266
O16 0.00103 -0.00070 0.00007
O17 -0.00227 0.00321 -0.00001
O18 -0.00052 0.00004 0.00037
O19 -0.00009 -0.00071 0.00064
O20 -0.00058 0.00071 -0.00083
O21 -0.00016 0.00013 -0.00119
O22 0.00104 -0.00034 0.00009
O23 -0.00137 0.00303 -0.00006
O24 -0.00434 0.01958 0.00098
O25 -0.00293 0.00254 -0.00072
O26 0.00153 0.01626 -0.00308
O27 0.00781 0.01419 0.00610
Rb1 0.00089 0.00430 0.00148
Rb2 -0.00018 -0.00054 0.00479
Rb3 0.00031 -0.00010 -0.00258
Ag1 0.00032 0.00075 -0.00155
Ag2 0.00004 -0.00106 -0.00099
Sb1 -0.00059 0.00242 0.00092
Sb2 -0.00126 -0.00006 -0.00235
Sb3 -0.00237 0.00407 0.00035
Sb4 -0.01598 0.03016 -0.00030
Sb5 -0.00027 -0.00599 -0.02331
Sb6 0.00046 -0.00001 0.00006
Sb7 0.00075 -0.00084 0.00195
Sb8 0.01643 -0.01597 -0.00606
Sb9 0.01780 0.01918 0.02386
Tl1 -0.00150 -0.00034 -0.00085
Tl2 0.00133 -0.00117 0.00125

Li2 moved by -0.00422 -0.01439 0.00001
Li1 0.00225 0.00134 0.00035
Li2 0.02806 0.09149 0.00189
O1 0.00159 0.00071 0.00174
O2 -0.00271 0.00300 0.00142
O3 0.00109 -0.00090 0.00279
O4 0.00212 0.00028 -0.00093
O5 -0.00076 0.00033 -0.00039
O6 -0.00025 -0.00018 0.00039
O7 0.00021 0.00128 -0.00169
O8 -0.00125 0.00004 0.00015
O9 0.00342 0.00207 -0.00086
O10 0.00122 0.00196 0.00140
O11 -0.00228 0.00366 0.00144
O12 0.00238 0.00661 -0.00088
O13 -0.00181 0.00057 -0.00265
O14 -0.01236 -0.01908 -0.00103
O15 0.00131 0.00388 -0.00322
O16 0.00015 -0.00161 0.00136
O17 -0.00282 -0.00012 -0.00371
O18 0.00012 0.00078 -0.00032
O19 0.00034 -0.00026 0.00198
O20 0.00001 -0.00010 -0.00059
O21 -0.00100 0.00058 -0.00016
O22 0.00134 -0.00193 0.00243
O23 0.00102 -0.00184 -0.00086
O24 0.00159 -0.02066 -0.00232
O25 0.00426 -0.00268 0.00288
O26 -0.00438 -0.01708 0.00404
O27 -0.00797 -0.01713 -0.00557
Rb1 -0.00059 -0.00336 0.00136
Rb2 0.00029 0.00087 -0.00083
Rb3 -0.00127 -0.00040 -0.00144
Ag1 0.00028 -0.00049 -0.00077
Ag2 0.00006 -0.00123 -0.00008
Sb1 -0.00258 -0.00300 -0.00343
Sb2 -0.00102 0.00107 0.00020
Sb3 0.00171 -0.00331 0.00006
Sb4 0.01796 -0.02826 0.00169
Sb5 0.00429 0.00522 0.02449
Sb6 0.00105 0.00056 0.00028
Sb7 -0.00081 0.00090 -0.00155
Sb8 -0.01823 0.01566 0.00716
Sb9 -0.01765 -0.01802 -0.02546
Tl1 -0.00189 0.00027 -0.00166
Tl2 0.00350 -0.00144 0.00091

Li2 moved by 0.00120 0.00427 0.01433
Li1 0.00627 -0.00366 0.00088
Li2 -0.00007 -0.03078 -0.08852
O1 0.00019 -0.00161 -0.00137
O2 -0.00173 -0.00244 -0.00355
O3 0.00129 -0.00092 -0.00054
O4 0.00207 0.00085 -0.00207
O5 -0.00065 -0.00053 -0.00209
O6 -0.00145 0.00122 -0.00204
O7 0.00001 0.00154 -0.00132
O8 -0.00118 0.00010 -0.00089
O9 0.00009 0.00047 0.00102
O10 0.00275 -0.00106 0.00231
O11 -0.00019 -0.00096 0.00030
O12 0.00030 -0.00076 0.00135
O13 0.00020 0.00292 0.00393
O14 -0.00167 0.00538 0.01075
O15 -0.00111 -0.00066 -0.00017
O16 0.00107 -0.00059 -0.00263
O17 0.00025 0.00132 -0.00451
O18 0.00007 0.00136 -0.00129
O19 -0.00016 -0.00127 -0.00049
O20 -0.00029 -0.00028 -0.00256
O21 -0.00021 -0.00017 -0.00154
O22 0.00099 -0.00101 0.00102
O23 0.00082 0.00127 -0.00155
O24 -0.01292 0.01016 0.01319
O25 -0.00183 0.00107 0.00535
O26 -0.00239 0.00325 0.01305
O27 0.00702 0.00668 0.03725
Rb1 0.00036 0.00128 0.00059
Rb2 0.00042 0.00271 0.00919
Rb3 -0.00076 -0.00036 -0.00281
Ag1 0.00077 0.00005 -0.00067
Ag2 0.00021 -0.00204 0.00029
Sb1 -0.00243 0.00188 0.00349
Sb2 -0.00121 -0.00138 0.00250
Sb3 -0.00025 0.00153 0.00047
Sb4 0.00183 0.00998 -0.01067
Sb5 -0.00670 -0.02365 0.01853
Sb6 -0.00080 0.00159 0.00541
Sb7 -0.00020 0.00178 0.00343
Sb8 -0.00927 -0.00932 -0.00543
Sb9 0.02073 0.02533 0.00183
Tl1 -0.00029 -0.00049 0.00070
Tl2 0.00003 0.00028 -0.00011

Li2 moved by -0.00120 -0.00427 -0.01433
Li1 -0.00344 0.00175 -0.00080
Li2 0.00033 0.03200 0.09303
O1 0.00232 0.00217 0.00332
O2 -0.00298 0.00381 -0.00159
O3 0.00136 0.00021 0.00437
O4 0.00199 0.00032 0.00185
O5 -0.00079 0.00020 0.00068
O6 0.00069 -0.00005 0.00217
O7 0.00204 -0.00093 0.00060
O8 -0.00045 -0.00042 0.00151
O9 0.00144 0.00068 -0.00098
O10 0.00091 0.00244 0.00002
O11 -0.00094 0.00249 -0.00077
O12 0.00033 0.00011 -0.00149
O13 0.00231 -0.00302 -0.00113
O14 -0.00292 -0.00815 -0.01227
O15 -0.00080 0.00032 -0.00041
O16 0.00012 -0.00172 0.00404
O17 -0.00536 0.00176 0.00081
O18 -0.00048 -0.00055 0.00134
O19 0.00040 0.00029 0.00310
O20 -0.00029 0.00090 0.00114
O21 -0.00095 0.00086 0.00020
O22 0.00136 -0.00127 0.00153
O23 -0.00116 -0.00006 0.00067
O24 0.00959 -0.01085 -0.01459
O25 0.00316 -0.00118 -0.00325
O26 0.00111 -0.00196 -0.01280
O27 -0.00837 -0.01051 -0.04139
Rb1 -0.00006 -0.00032 0.00223
Rb2 -0.00029 -0.00231 -0.00510
Rb3 -0.00021 -0.00014 -0.00120
Ag1 -0.00017 0.00021 -0.00163
Ag2 -0.00010 -0.00026 -0.00136
Sb1 -0.00074 -0.00248 -0.00595
Sb2 -0.00105 0.00236 -0.00463
Sb3 -0.00040 -0.00076 -0.00010
Sb4 0.00044 -0.00867 0.01207
Sb5 0.01080 0.02328 -0.01746
Sb6 0.00233 -0.00104 -0.00507
Sb7 0.00015 -0.00171 -0.00305
Sb8 0.00759 0.00896 0.00638
Sb9 -0.02051 -0.02421 -0.00309
Tl1 -0.00310 0.00042 -0.00322
Tl2 0.00481 -0.00292 0.00228

O1 moved by 0.01500 0.00001 -0.00005
Li1 0.00091 -0.00076 0.00068
Li2 -0.00060 -0.00014 -0.00126
O1 -0.22301 0.04295 -0.01517
O2 0.02305 -0.00555 0.02859
O3 0.03645 0.02074 -0.01307
O4 0.00441 -0.00434 -0.00530
O5 0.00487 -0.00526 -0.00427
O6 0.00179 0.00100 -0.00119
O7 0.00324 -0.00064 -0.00111
O8 0.00128 -0.00237 0.00249
O9 0.00096 0.00097 -0.00097
O10 0.00352 0.00083 0.00056
O11 -0.00077 0.00160 -0.00219
O12 -0.00048 0.01086 -0.01710
O13 -0.00161 0.00616 -0.00215
O14 -0.00479 0.00108 0.00170
O15 -0.00818 -0.01376 0.00249
O16 -0.00270 0.00132 -0.00007
O17 -0.00024 0.00077 -0.00044
O18 0.00227 -0.00177 0.00036
O19 0.00453 -0.00088 -0.00066
O20 0.01178 -0.00858 0.00286
O21 0.00014 0.00042 -0.00015
O22 0.00234 -0.00225 -0.00034
O23 -0.00044 0.00065 0.00036
O24 -0.00263 -0.00043 -0.00107
O25 0.00246 -0.00469 -0.00896
O26 -0.00404 0.00205 0.00250
O27 -0.00030 0.00647 0.00382
Rb1 0.00057 0.00097 -0.00004
Rb2 0.00183 -0.00045 0.00349
Rb3 -0.00255 0.00155 -0.00255
Ag1 0.01087 0.00666 -0.00018
Ag2 0.00234 -0.00112 -0.00010
Sb1 0.10666 -0.03985 -0.00042
Sb2 -0.00947 0.00600 0.00320
Sb3 -0.00269 0.00014 0.00021
Sb4 0.00125 -0.00520 0.00305
Sb5 0.01089 -0.00129 -0.00172
Sb6 -0.01479 -0.01148 0.00477
Sb7 -0.00393 0.00025 -0.00098
Sb8 0.00219 -0.00020 0.00482
Sb9 0.05047 -0.00074 0.02161
Tl1 -0.00168 0.00141 -0.00420
Tl2 -0.00619 -0.00309 -0.00187

O1 moved by -0.01500 -0.00001 0.00005
Li1 0.00190 -0.00113 -0.00056
Li2 -0.00096 0.00067 0.00074
O1 0.21662 -0.03545 0.01900
O2 -0.02717 0.00671 -0.03274
O3 -0.03290 -0.02094 0.01644
O4 -0.00032 0.00540 0.00501
O5 -0.00622 0.00491 0.00291
O6 -0.00252 0.00014 0.00132
O7 -0.00117 0.00123 0.00036
O8 -0.00290 0.00202 -0.00186
O9 0.00060 0.00018 0.00099
O10 0.00020 0.00051 0.00173
O11 -0.00036 -0.00006 0.00166
O12 0.00133 -0.01138 0.01688
O13 0.00414 -0.00631 0.00505
O14 0.00032 -0.00362 -0.00326
O15 0.00615 0.01337 -0.00301
O16 0.00385 -0.00359 0.00153
O17 -0.00487 0.00237 -0.00321
O18 -0.00261 0.00259 -0.00028
O19 -0.00427 -0.00008 0.00319
O20 -0.01240 0.00928 -0.00439
O21 -0.00128 0.00031 -0.00122
O22 0.00004 -0.00004 0.00283
O23 0.00009 0.00055 -0.00130
O24 -0.00007 -0.00059 -0.00031
O25 -0.00111 0.00458 0.01110
O26 0.00261 -0.00093 -0.00220
O27 -0.00005 -0.00960 -0.00340
Rb1 -0.00026 -0.00002 0.00288
Rb2 -0.00170 0.00080 0.00048
Rb3 0.00157 -0.00204 -0.00146
Ag1 -0.01168 -0.00723 -0.00230
Ag2 -0.00223 -0.00116 -0.00096
Sb1 -0.10056 0.03332 -0.00377
Sb2 0.00717 -0.00495 -0.00537
Sb3 0.00201 0.00062 0.00022
Sb4 0.00094 0.00659 -0.00154
Sb5 -0.00681 0.00070 0.00286
Sb6 0.01625 0.01185 -0.00449
Sb7 0.00383 -0.00016 0.00147
Sb8 -0.00405 -0.00020 -0.00357
Sb9 -0.05034 0.00190 -0.02309
Tl1 -0.00177 -0.00157 0.00165
Tl2 0.01095 0.00047 0.00402

O1 moved by 0.00422 0.01439 -0.00001
Li1 0.00159 -0.00087 -0.00003
Li2 -0.00119 -0.00014 -0.00233
O1 -0.02263 -0.10959 -0.02424
O2 -0.00205 -0.01009 -0.00239
O3 0.01892 0.00254 -0.00596
O4 -0.00650 0.00513 0.00541
O5 -0.00652 0.00017 -0.00112
O6 -0.00138 -0.00033 0.00047
O7 -0.00042 0.00116 0.00002
O8 -0.00075 0.00298 -0.00354
O9 0.00010 -0.00062 0.00017
O10 0.00264 0.00087 0.00047
O11 -0.00012 0.00104 -0.00181
O12 0.00390 0.00157 -0.01686
O13 0.00166 0.00729 -0.00268
O14 -0.00119 0.00288 -0.00182
O15 -0.00748 0.02544 -0.00722
O16 0.00114 0.00160 0.00099
O17 -0.00152 0.00511 -0.00152
O18 -0.00581 0.00271 -0.00174
O19 0.00114 -0.00068 0.00074
O20 0.00431 -0.00517 0.00065
O21 -0.00109 -0.00018 -0.00145
O22 0.00109 -0.00091 0.00277
O23 0.00036 0.00015 0.00133
O24 -0.00070 0.00134 -0.00033
O25 -0.00163 0.00184 0.00913
O26 -0.00027 0.00010 0.00344
O27 0.01075 0.01436 0.00731
Rb1 0.00046 0.00047 0.00150
Rb2 0.00028 0.00125 0.00204
Rb3 0.00065 -0.00126 -0.00186
Ag1 0.01074 0.00815 0.00143
Ag2 -0.00186 -0.00247 -0.00136
Sb1 -0.00360 0.03550 0.00555
Sb2 0.00606 -0.00484 -0.00110
Sb3 -0.00025 0.00112 0.00245
Sb4 -0.00029 -0.00444 0.00473
Sb5 -0.01039 -0.02465 0.00771
Sb6 -0.00194 -0.00283 0.00055
Sb7 -0.00081 0.00176 -0.00157
Sb8 -0.00170 -0.00058 -0.00673
Sb9 0.01324 0.03482 0.02564
Tl1 0.00052 0.00811 0.00235
Tl2 0.00253 0.00021 0.00084

O1 moved by -0.00422 -0.01439 0.00001
Li1 0.00122 -0.00102 0.00016
Li2 -0.00037 0.00069 0.00178
O1 0.02603 0.11035 0.02590
O2 -0.00294 0.01145 -0.00296
O3 -0.01617 -0.00337 0.00972
O4 0.01067 -0.00403 -0.00572
O5 0.00510 -0.00045 -0.00022
O6 0.00065 0.00151 -0.00032
O7 0.00247 -0.00057 -0.00078
O8 -0.00088 -0.00328 0.00411
O9 0.00144 0.00176 -0.00015
O10 0.00104 0.00049 0.00184
O11 -0.00101 0.00050 0.00129
O12 -0.00327 -0.00208 0.01681
O13 0.00085 -0.00741 0.00561
O14 -0.00327 -0.00536 0.00033
O15 0.00587 -0.02634 0.00683
O16 0.00002 -0.00395 0.00042
O17 -0.00354 -0.00208 -0.00220
O18 0.00535 -0.00189 0.00178
O19 -0.00090 -0.00031 0.00187
O20 -0.00490 0.00579 -0.00206
O21 -0.00007 0.00087 0.00009
O22 0.00128 -0.00136 -0.00025
O23 -0.00071 0.00106 -0.00227
O24 -0.00202 -0.00237 -0.00103
O25 0.00288 -0.00191 -0.00687
O26 -0.00112 0.00097 -0.00315
O27 -0.01068 -0.01708 -0.00664
Rb1 -0.00016 0.00047 0.00135
Rb2 -0.00016 -0.00090 0.00190
Rb3 -0.00162 0.00074 -0.00217
Ag1 -0.01116 -0.00830 -0.00396
Ag2 0.00197 0.00019 0.00032
Sb1 0.00049 -0.03598 -0.00837
Sb2 -0.00833 0.00580 -0.00107
Sb3 -0.00040 -0.00034 -0.00199
Sb4 0.00252 0.00582 -0.00329
Sb5 0.01443 0.02401 -0.00645
Sb6 0.00353 0.00351 -0.00022
Sb7 0.00075 -0.00172 0.00195
Sb8 -0.00018 0.00020 0.00786
Sb9 -0.01304 -0.03347 -0.02616
Tl1 -0.00404 -0.00779 -0.00495
Tl2 0.00235 -0.00281 0.00133

O1 moved by 0.00120 0.00427 0.01433
Li1 0.00182 -0.00101 -0.00154
Li2 -0.00146 -0.00045 -0.00300
O1 -0.02387 -0.05446 -0.22632
O2 0.02551 -0.01200 0.00274
O3 -0.01381 -0.01123 -0.00051
O4 -0.01410 0.01345 0.01021
O5 -0.00509 -0.00042 -0.00512
O6 -0.00264 -0.00061 0.00216
O7 -0.00122 0.00250 0.00428
O8 -0.00125 0.00170 0.00230
O9 -0.00135 -0.00043 0.00343
O10 -0.00117 0.00081 0.00438
O11 -0.00148 0.00045 0.00643
O12 -0.01309 -0.02603 0.02210
O13 0.00034 0.00197 -0.00602
O14 -0.00027 -0.00008 -0.00185
O15 -0.00179 0.01076 -0.01052
O16 0.00180 -0.00047 -0.00298
O17 -0.00103 0.00168 -0.00785
O18 -0.00072 0.00240 -0.00050
O19 -0.00020 -0.00075 0.00522
O20 0.00171 -0.00414 0.00108
O21 -0.00190 -0.00136 0.00121
O22 0.00052 0.00000 0.00637
O23 0.00035 0.00085 0.00539
O24 -0.00083 0.00098 0.00154
O25 -0.00313 0.00669 0.01308
O26 0.00073 0.00308 0.01061
O27 0.01093 0.01683 -0.00029
Rb1 -0.00059 0.00131 -0.00150
Rb2 0.00018 0.00270 -0.00324
Rb3 -0.00007 -0.00016 -0.00019
Ag1 0.00132 0.00174 0.00430
Ag2 -0.00287 -0.00331 -0.00222
Sb1 0.00297 0.01617 0.04729
Sb2 0.01148 -0.00435 -0.00342
Sb3 0.00409 -0.00073 -0.00813
Sb4 0.00648 0.01493 -0.00232
Sb5 -0.00915 -0.01607 0.01549
Sb6 0.00120 0.00599 0.00308
Sb7 0.00110 0.00094 -0.00770
Sb8 0.00053 -0.00390 -0.01715
Sb9 0.02777 0.03412 0.13711
Tl1 -0.00097 0.00218 -0.00033
Tl2 0.00319 -0.00225 0.00291

O1 moved by -0.00120 -0.00427 -0.01433
Li1 0.00099 -0.00088 0.00167
Li2 -0.00012 0.00098 0.00245
O1 0.02339 0.05125 0.21216
O2 -0.02961 0.01299 -0.00798
O3 0.01615 0.01031 0.00454
O4 0.01841 -0.01250 -0.01057
O5 0.00357 0.00012 0.00375
O6 0.00192 0.00180 -0.00200
O7 0.00328 -0.00191 -0.00502
O8 -0.00038 -0.00204 -0.00164
O9 0.00287 0.00155 -0.00338
O10 0.00480 0.00054 -0.00205
O11 0.00033 0.00109 -0.00688
O12 0.01337 0.02477 -0.02174
O13 0.00217 -0.00201 0.00875
O14 -0.00415 -0.00243 0.00028
O15 -0.00012 -0.01075 0.00992
O16 -0.00059 -0.00185 0.00441
O17 -0.00405 0.00142 0.00410
O18 0.00034 -0.00162 0.00059
O19 0.00042 -0.00022 -0.00253
O20 -0.00234 0.00475 -0.00243
O21 0.00072 0.00206 -0.00255
O22 0.00184 -0.00225 -0.00381
O23 -0.00071 0.00036 -0.00631
O24 -0.00186 -0.00197 -0.00291
O25 0.00426 -0.00657 -0.01061
O26 -0.00209 -0.00199 -0.01026
O27 -0.01082 -0.01941 0.00070
Rb1 0.00088 -0.00036 0.00434
Rb2 -0.00008 -0.00237 0.00720
Rb3 -0.00087 -0.00036 -0.00380
Ag1 -0.00078 -0.00154 -0.00662
Ag2 0.00298 0.00107 0.00116
Sb1 -0.00599 -0.01673 -0.04960
Sb2 -0.01376 0.00538 0.00120
Sb3 -0.00471 0.00149 0.00849
Sb4 -0.00424 -0.01334 0.00380
Sb5 0.01299 0.01519 -0.01408
Sb6 0.00042 -0.00529 -0.00277
Sb7 -0.00110 -0.00093 0.00802
Sb8 -0.00241 0.00348 0.01812
Sb9 -0.02459 -0.02850 -0.12314
Tl1 -0.00241 -0.00237 -0.00222
Tl2 0.00170 -0.00039 -0.00073

O2 moved by 0.01500 0.00001 -0.00005
Li1 0.00161 -0.00102 -0.00027
Li2 0.00028 0.00034 0.00028
O1 0.02610 -0.00654 0.02925
O2 -0.21662 0.06114 -0.03157
O3 -0.00138 0.00529 -0.00605
O4 -0.00115 0.00161 0.00087
O5 0.00268 -0.00784 -0.01614
O6 -0.00010 0.00138 -0.00150
O7 0.00087 0.00019 -0.00049
O8 0.00052 -0.00187 -0.00074
O9 0.00326 0.00002 0.00145
O10 0.00582 0.00043 0.00034
O11 0.00062 0.00065 -0.00262
O12 0.02303 0.00721 -0.00594
O13 0.00335 0.00003 0.00271
O14 -0.00367 -0.00116 -0.00148
O15 -0.00295 0.01268 0.00661
O16 -0.00022 0.00084 0.00215
O17 -0.00569 0.00378 -0.00073
O18 -0.00073 -0.00127 0.00031
O19 0.00054 -0.00022 0.00061
O20 0.00156 -0.00024 -0.00183
O21 0.00003 0.00047 -0.00082
O22 0.00202 -0.00128 0.00141
O23 0.00120 -0.00011 -0.00119
O24 -0.00008 -0.00121 -0.00063
O25 0.01498 -0.00141 0.00275
O26 0.00413 -0.00485 -0.00470
O27 -0.00640 -0.01285 0.00285
Rb1 0.00169 0.00018 0.00090
Rb2 0.00091 0.00036 0.00195
Rb3 -0.00089 0.00201 -0.00265
Ag1 -0.00608 -0.00124 -0.00177
Ag2 -0.00022 -0.00134 -0.00062
Sb1 0.04709 0.00080 0.02642
Sb2 0.00272 0.00363 0.00601
Sb3 -0.00163 0.00177 0.00162
Sb4 -0.00408 -0.00880 0.00692
Sb5 0.00545 -0.00031 -0.00326
Sb6 -0.00131 -0.00434 0.00049
Sb7 -0.00252 0.00011 0.00077
Sb8 -0.00887 0.00336 0.00009
Sb9 0.11746 -0.05178 -0.00260
Tl1 -0.00393 0.00331 -0.00340
Tl2 0.00058 -0.00188 -0.00574

O2 moved by -0.01500 -0.00001 0.00005
Li1 0.00120 -0.00087 0.00039
Li2 -0.00185 0.00020 -0.00081
O1 -0.02411 0.00725 -0.02829
O2 0.22168 -0.06757 0.02451
O3 0.00390 -0.00615 0.01007
O4 0.00522 -0.00044 -0.00099
O5 -0.00412 0.00746 0.01466
O6 -0.00065 -0.00021 0.00166
O7 0.00117 0.00042 -0.00022
O8 -0.00214 0.00155 0.00136
O9 -0.00173 0.00112 -0.00139
O10 -0.00218 0.00092 0.00201
O11 -0.00175 0.00087 0.00217
O12 -0.02300 -0.00816 0.00602
O13 -0.00079 -0.00017 0.00006
O14 -0.00076 -0.00137 -0.00011
O15 0.00142 -0.01273 -0.00718
O16 0.00142 -0.00313 -0.00069
O17 0.00057 -0.00069 -0.00299
O18 0.00030 0.00209 -0.00025
O19 -0.00034 -0.00076 0.00205
O20 -0.00219 0.00087 0.00042
O21 -0.00120 0.00022 -0.00052
O22 0.00035 -0.00098 0.00112
O23 -0.00156 0.00133 0.00030
O24 -0.00261 0.00021 -0.00075
O25 -0.01355 0.00132 -0.00060
O26 -0.00553 0.00607 0.00529
O27 0.00640 0.00979 -0.00253
Rb1 -0.00138 0.00079 0.00190
Rb2 -0.00082 -0.00001 0.00199
Rb3 -0.00002 -0.00256 -0.00135
Ag1 0.00671 0.00154 -0.00053
Ag2 0.00031 -0.00094 -0.00047
Sb1 -0.04985 -0.00125 -0.02851
Sb2 -0.00496 -0.00266 -0.00826
Sb3 0.00101 -0.00101 -0.00127
Sb4 0.00630 0.01051 -0.00548
Sb5 -0.00151 -0.00042 0.00461
Sb6 0.00302 0.00500 -0.00019
Sb7 0.00252 -0.00008 -0.00041
Sb8 0.00704 -0.00382 0.00099
Sb9 -0.12730 0.06058 0.00346
Tl1 0.00052 -0.00341 0.00088
Tl2 0.00480 -0.00066 0.00786

O2 moved by 0.00422 0.01439 -0.00001
Li1 0.00130 -0.00104 -0.00034
Li2 -0.00140 -0.00177 -0.00258
O1 0.00256 -0.01072 -0.00019
O2 -0.00217 -0.13184 -0.05346
O3 0.00191 0.00080 -0.00732
O4 0.00224 0.00037 0.00287
O5 -0.00441 0.00145 0.00586
O6 -0.00089 -0.00052 0.00094
O7 0.00054 0.00006 0.00016
O8 -0.00131 0.00035 0.00134
O9 -0.00039 -0.00068 0.00097
O10 0.00123 0.00058 0.00095
O11 -0.00022 0.00089 -0.00052
O12 0.01122 -0.00356 -0.00136
O13 0.00192 0.00419 0.00020
O14 0.00048 0.00281 -0.00088
O15 0.02284 0.03848 0.01512
O16 0.00246 0.00356 0.00214
O17 -0.00162 0.00484 -0.00175
O18 -0.00035 0.00206 0.00043
O19 0.00022 0.00038 0.00020
O20 -0.00032 0.00048 -0.00148
O21 -0.00052 0.00097 -0.00086
O22 0.00051 -0.00043 0.00149
O23 -0.00100 0.00129 0.00064
O24 -0.00107 0.00218 -0.00043
O25 -0.00031 0.00235 0.00224
O26 -0.00685 0.00353 0.00701
O27 -0.00357 0.03874 -0.00667
Rb1 0.00035 0.00263 -0.00027
Rb2 -0.00003 0.00004 0.00189
Rb3 0.00224 -0.00296 -0.00114
Ag1 0.00063 0.00081 -0.00091
Ag2 -0.00064 -0.00079 -0.00133
Sb1 0.00819 0.03312 0.02483
Sb2 -0.00092 -0.00088 -0.00604
Sb3 0.00001 0.00116 -0.00029
Sb4 -0.00100 -0.00343 0.00219
Sb5 -0.01604 -0.02699 0.01236
Sb6 -0.00119 -0.00529 0.00112
Sb7 0.00108 -0.00026 0.00053
Sb8 0.00411 -0.00371 -0.00201
Sb9 -0.02591 0.04649 0.00695
Tl1 -0.00085 -0.00088 -0.00048
Tl2 0.00694 0.00118 -0.00209

O2 moved by -0.00422 -0.01439 0.00001
Li1 0.00151 -0.00085 0.00047
Li2 -0.00016 0.00230 0.00201
O1 0.00020 0.01125 0.00232
O2 -0.00195 0.13328 0.04893
O3 0.00069 -0.00157 0.01110
O4 0.00183 0.00083 -0.00302
O5 0.00304 -0.00181 -0.00733
O6 0.00015 0.00169 -0.00080
O7 0.00152 0.00054 -0.00090
O8 -0.00031 -0.00068 -0.00072
O9 0.00193 0.00183 -0.00095
O10 0.00246 0.00078 0.00137
O11 -0.00092 0.00065 0.00003
O12 -0.01062 0.00300 0.00122
O13 0.00052 -0.00418 0.00265
O14 -0.00494 -0.00530 -0.00061
O15 -0.02533 -0.03980 -0.01628
O16 -0.00129 -0.00593 -0.00082
O17 -0.00343 -0.00182 -0.00198
O18 -0.00004 -0.00125 -0.00039
O19 0.00003 -0.00137 0.00242
O20 -0.00025 0.00011 0.00007
O21 -0.00064 -0.00027 -0.00049
O22 0.00187 -0.00185 0.00103
O23 0.00065 -0.00008 -0.00154
O24 -0.00166 -0.00320 -0.00093
O25 0.00165 -0.00253 -0.00013
O26 0.00538 -0.00238 -0.00652
O27 0.00308 -0.04072 0.00695
Rb1 -0.00004 -0.00168 0.00317
Rb2 0.00015 0.00032 0.00206
Rb3 -0.00319 0.00241 -0.00288
Ag1 -0.00008 -0.00058 -0.00140
Ag2 0.00075 -0.00152 0.00026
Sb1 -0.01096 -0.03339 -0.02774
Sb2 -0.00134 0.00188 0.00389
Sb3 -0.00066 -0.00040 0.00070
Sb4 0.00326 0.00485 -0.00075
Sb5 0.02006 0.02634 -0.01111
Sb6 0.00273 0.00594 -0.00074
Sb7 -0.00114 0.00032 -0.00015
Sb8 -0.00595 0.00332 0.00314
Sb9 0.02595 -0.04545 -0.00781
Tl1 -0.00255 0.00085 -0.00205
Tl2 -0.00197 -0.00383 0.00424

O2 moved by 0.00120 0.00427 0.01433
Li1 0.00096 -0.00152 -0.00110
Li2 -0.00179 -0.00406 -0.00075
O1 0.03054 -0.01111 0.00596
O2 -0.02777 -0.07960 -0.23706
O3 -0.00662 -0.01419 0.01384
O4 0.00316 0.00416 0.00841
O5 -0.00722 0.00630 0.01039
O6 -0.00169 -0.00017 0.00349
O7 0.00177 0.00141 0.00440
O8 -0.00140 0.00114 0.00483
O9 -0.00303 -0.00044 0.00109
O10 0.00143 0.00085 0.00196
O11 -0.00194 0.00074 0.00264
O12 -0.00914 -0.00748 -0.00195
O13 0.00236 0.00087 -0.00422
O14 -0.00102 -0.00139 -0.00487
O15 0.02010 0.03443 0.00151
O16 0.00267 -0.00047 0.00067
O17 -0.00341 0.00367 -0.00506
O18 0.00009 0.00196 0.00140
O19 -0.00185 -0.00142 0.00810
O20 -0.00190 -0.00002 0.00104
O21 -0.00123 -0.00027 0.00128
O22 0.00044 -0.00084 0.00319
O23 -0.00239 0.00285 0.00468
O24 -0.00066 0.00428 -0.00132
O25 -0.00189 0.00247 -0.00155
O26 -0.02004 0.01771 0.01747
O27 0.00150 0.01848 -0.01364
Rb1 -0.00129 0.00056 0.00489
Rb2 -0.00129 0.00053 -0.00106
Rb3 0.00062 -0.00049 0.00141
Ag1 -0.00028 -0.00130 0.00062
Ag2 -0.00126 -0.00046 -0.00250
Sb1 0.02119 0.02844 0.14005
Sb2 -0.00095 -0.00459 -0.01550
Sb3 0.00031 0.00028 -0.00734
Sb4 0.00205 0.00731 0.00187
Sb5 -0.01357 -0.01747 0.01647
Sb6 0.01138 0.00870 -0.00131
Sb7 0.00459 -0.00102 -0.00575
Sb8 0.01315 -0.01002 -0.00362
Sb9 -0.00523 0.01397 0.04758
Tl1 -0.00231 0.00140 -0.00187
Tl2 0.00284 -0.00415 0.00122

O2 moved by -0.00120 -0.00427 -0.01433
Li1 0.00184 -0.00038 0.00123
Li2 0.00025 0.00455 0.00023
O1 -0.02863 0.01200 -0.00385
O2 0.02614 0.08554 0.24885
O3 0.00943 0.01389 -0.01031
O4 0.00087 -0.00298 -0.00856
O5 0.00608 -0.00688 -0.01211
O6 0.00096 0.00135 -0.00338
O7 0.00030 -0.00082 -0.00513
O8 -0.00019 -0.00150 -0.00424
O9 0.00456 0.00157 -0.00109
O10 0.00229 0.00050 0.00030
O11 0.00080 0.00079 -0.00318
O12 0.01001 0.00697 0.00169
O13 0.00014 -0.00095 0.00710
O14 -0.00347 -0.00114 0.00334
O15 -0.02251 -0.03559 -0.00203
O16 -0.00153 -0.00182 0.00076
O17 -0.00168 -0.00062 0.00140
O18 -0.00050 -0.00118 -0.00134
O19 0.00212 0.00044 -0.00550
O20 0.00136 0.00063 -0.00245
O21 0.00008 0.00097 -0.00264
O22 0.00196 -0.00146 -0.00070
O23 0.00203 -0.00162 -0.00557
O24 -0.00204 -0.00527 -0.00009
O25 0.00322 -0.00266 0.00362
O26 0.01835 -0.01636 -0.01682
O27 -0.00180 -0.02189 0.01402
Rb1 0.00157 0.00019 -0.00167
Rb2 0.00143 -0.00018 0.00503
Rb3 -0.00159 0.00000 -0.00545
Ag1 0.00081 0.00157 -0.00296
Ag2 0.00137 -0.00184 0.00142
Sb1 -0.02648 -0.03295 -0.15924
Sb2 -0.00128 0.00566 0.01348
Sb3 -0.00099 0.00051 0.00781
Sb4 0.00014 -0.00597 -0.00029
Sb5 0.01781 0.01702 -0.01541
Sb6 -0.00994 -0.00824 0.00159
Sb7 -0.00470 0.00108 0.00618
Sb8 -0.01502 0.00960 0.00484
Sb9 0.00565 -0.01256 -0.04910
Tl1 -0.00111 -0.00145 -0.00068
Tl2 0.00188 0.00152 0.00093

O3 moved by 0.01500 0.00001 -0.00005
Li1 0.00191 -0.00074 0.00045
Li2 -0.00029 0.00038 -0.00037
O1 0.03544 0.00830 -0.01976
O2 -0.00492 0.00213 -0.01129
O3 -0.18315 -0.18004 0.05672
O4 -0.00019 0.01888 0.00920
O5 -0.00760 -0.00714 0.00117
O6 -0.00236 -0.00614 -0.00360
O7 -0.00030 0.00120 -0.00029
O8 -0.00039 -0.00072 0.00037
O9 0.00156 0.00016 -0.00019
O10 0.00296 0.00018 0.00070
O11 0.00044 0.00005 -0.00112
O12 0.00291 0.00332 -0.00370
O13 0.00147 0.00078 0.00132
O14 -0.00385 -0.00012 -0.00029
O15 0.00056 0.00727 -0.00265
O16 -0.00629 0.00153 0.00230
O17 -0.00239 0.01660 0.00935
O18 0.00493 0.00783 -0.00121
O19 0.00455 0.00325 -0.01020
O20 0.02888 0.00062 -0.01203
O21 0.00301 0.00325 -0.00288
O22 0.00262 -0.00253 -0.00041
O23 0.00246 -0.00138 -0.00223
O24 -0.00035 -0.00101 -0.00029
O25 0.00235 -0.00165 -0.00120
O26 0.00001 -0.00013 -0.00105
O27 -0.00307 -0.00773 -0.00215
Rb1 0.00070 -0.00037 0.00264
Rb2 0.00398 0.00271 0.00796
Rb3 -0.00108 -0.00102 -0.00223
Ag1 -0.00530 0.00087 -0.00346
Ag2 -0.00214 -0.00256 -0.00062
Sb1 0.03717 0.04774 -0.02026
Sb2 0.00953 -0.00116 -0.00181
Sb3 -0.00185 -0.00090 0.00207
Sb4 -0.00001 -0.00063 0.00200
Sb5 0.01182 -0.00586 -0.00358
Sb6 0.08636 0.07706 -0.01524
Sb7 -0.00661 0.00642 0.01593
Sb8 -0.00372 0.00057 0.00357
Sb9 -0.00101 0.00635 0.01489
Tl1 -0.00925 0.00288 -0.00436
Tl2 0.00046 0.00152 -0.00213

O3 moved by -0.01500 -0.00001 0.00005
Li1 0.00091 -0.00115 -0.00033
Li2 -0.00127 0.00017 -0.00017
O1 -0.03388 -0.00798 0.02227
O2 0.00036 -0.00075 0.00603
O3 0.18199 0.17421 -0.05173
O4 0.00435 -0.01785 -0.00952
O5 0.00600 0.00703 -0.00249
O6 0.00155 0.00724 0.00378
O7 0.00236 -0.00059 -0.00046
O8 -0.00124 0.00042 0.00027
O9 -0.00001 0.00099 0.00023
O10 0.00072 0.00117 0.00161
O11 -0.00157 0.00148 0.00063
O12 -0.00227 -0.00398 0.00359
O13 0.00104 -0.00085 0.00151
O14 -0.00063 -0.00239 -0.00125
O15 -0.00242 -0.00750 0.00203
O16 0.00730 -0.00384 -0.00082
O17 -0.00273 -0.01328 -0.01276
O18 -0.00534 -0.00700 0.00127
O19 -0.00426 -0.00419 0.01246
O20 -0.02848 -0.00005 0.01033
O21 -0.00413 -0.00250 0.00149
O22 -0.00024 0.00023 0.00291
O23 -0.00280 0.00255 0.00129
O24 -0.00236 -0.00002 -0.00109
O25 -0.00103 0.00153 0.00336
O26 -0.00139 0.00123 0.00140
O27 0.00288 0.00466 0.00253
Rb1 -0.00040 0.00131 0.00021
Rb2 -0.00394 -0.00236 -0.00429
Rb3 0.00012 0.00050 -0.00177
Ag1 0.00593 -0.00053 0.00113
Ag2 0.00224 0.00027 -0.00045
Sb1 -0.04032 -0.05022 0.01851
Sb2 -0.01183 0.00201 -0.00054
Sb3 0.00119 0.00163 -0.00166
Sb4 0.00225 0.00216 -0.00053
Sb5 -0.00771 0.00523 0.00485
Sb6 -0.08089 -0.06966 0.01401
Sb7 0.00657 -0.00625 -0.01535
Sb8 0.00185 -0.00097 -0.00244
Sb9 0.00131 -0.00493 -0.01614
Tl1 0.00580 -0.00301 0.00183
Tl2 0.00440 -0.00412 0.00427

O3 moved by 0.00422 0.01439 -0.00001
Li1 0.00170 -0.00057 -0.00041
Li2 -0.00053 0.00080 -0.00103
O1 0.03070 -0.00019 -0.01643
O2 0.00237 0.00074 -0.01933
O3 -0.22189 -0.40089 0.11460
O4 0.00853 0.02967 0.01455
O5 -0.01584 0.02561 0.00321
O6 -0.00707 -0.00543 0.00642
O7 -0.00102 0.00302 0.00015
O8 -0.00347 0.00175 0.00167
O9 0.00063 0.00027 -0.00018
O10 0.00238 0.00096 0.00068
O11 -0.00031 0.00094 -0.00161
O12 0.00378 0.00448 -0.00395
O13 -0.00010 0.00330 0.00273
O14 -0.00417 0.00114 -0.00004
O15 0.00717 0.01746 -0.00461
O16 -0.00982 0.04614 0.00599
O17 0.00531 0.02083 0.01850
O18 0.00864 0.01626 -0.00272
O19 0.01629 -0.00030 -0.02163
O20 0.01810 -0.00972 -0.00678
O21 0.00360 0.00321 -0.00254
O22 0.00284 -0.00413 -0.00020
O23 0.00153 -0.00241 -0.00081
O24 -0.00153 -0.00135 -0.00037
O25 0.00077 -0.00237 -0.00054
O26 0.00037 -0.00139 -0.00106
O27 -0.00681 -0.00870 0.00687
Rb1 0.00046 -0.00121 0.00378
Rb2 0.00200 0.00454 0.00235
Rb3 -0.00122 -0.00273 -0.00135
Ag1 -0.00046 0.00031 -0.00221
Ag2 -0.00265 -0.00666 0.00170
Sb1 0.05328 0.14682 -0.05939
Sb2 0.00960 -0.01729 -0.01659
Sb3 -0.00104 -0.00386 0.00218
Sb4 0.00050 -0.00300 0.00215
Sb5 0.01093 -0.01766 -0.01883
Sb6 0.09847 0.12139 -0.02509
Sb7 -0.00770 0.01722 0.00980
Sb8 -0.00266 0.00232 0.00205
Sb9 -0.00320 0.01563 0.01209
Tl1 -0.00149 0.00130 -0.00265
Tl2 0.00304 0.00377 -0.00112

O3 moved by -0.00422 -0.01439 0.00001
Li1 0.00111 -0.00132 0.00053
Li2 -0.00103 -0.00026 0.00048
O1 -0.02870 0.00105 0.01865
O2 -0.00701 0.00078 0.01439
O3 0.21988 0.40415 -0.11597
O4 -0.00475 -0.02931 -0.01535
O5 0.01493 -0.02635 -0.00456
O6 0.00633 0.00671 -0.00624
O7 0.00312 -0.00243 -0.00093
O8 0.00186 -0.00209 -0.00108
O9 0.00092 0.00089 0.00020
O10 0.00130 0.00040 0.00164
O11 -0.00083 0.00058 0.00112
O12 -0.00315 -0.00513 0.00383
O13 0.00259 -0.00337 0.00015
O14 -0.00031 -0.00366 -0.00147
O15 -0.00900 -0.01767 0.00402
O16 0.01051 -0.04715 -0.00458
O17 -0.01016 -0.01755 -0.02171
O18 -0.00908 -0.01560 0.00282
O19 -0.01588 -0.00082 0.02379
O20 -0.01878 0.01010 0.00547
O21 -0.00474 -0.00255 0.00122
O22 -0.00044 0.00183 0.00271
O23 -0.00187 0.00363 -0.00010
O24 -0.00117 0.00032 -0.00097
O25 0.00055 0.00226 0.00270
O26 -0.00178 0.00252 0.00144
O27 0.00660 0.00559 -0.00655
Rb1 -0.00015 0.00216 -0.00094
Rb2 -0.00186 -0.00417 0.00170
Rb3 0.00024 0.00223 -0.00268
Ag1 0.00106 -0.00007 -0.00010
Ag2 0.00284 0.00432 -0.00271
Sb1 -0.06331 -0.16425 0.06534
Sb2 -0.01204 0.01830 0.01453
Sb3 0.00037 0.00466 -0.00176
Sb4 0.00175 0.00453 -0.00074
Sb5 -0.00681 0.01712 0.01995
Sb6 -0.08501 -0.10848 0.02215
Sb7 0.00764 -0.01711 -0.00958
Sb8 0.00079 -0.00274 -0.00095
Sb9 0.00358 -0.01430 -0.01325
Tl1 -0.00196 -0.00129 0.00012
Tl2 0.00183 -0.00639 0.00331

O3 moved by 0.00120 0.00427 0.01433
Li1 0.00155 -0.00169 -0.00188
Li2 -0.00089 -0.00039 -0.00270
O1 -0.00417 -0.00356 -0.00441
O2 -0.00865 -0.00634 0.00736
O3 -0.01163 -0.01974 -0.06346
O4 0.00650 0.01472 0.00001
O5 -0.00234 0.00047 -0.00799
O6 -0.00607 0.00669 0.00627
O7 0.00018 0.00158 0.00102
O8 -0.00179 0.00061 -0.00039
O9 0.00053 0.00079 0.00199
O10 0.00215 0.00031 0.00353
O11 -0.00018 -0.00018 0.00214
O12 -0.00063 -0.00141 0.00101
O13 0.00053 0.00061 0.00149
O14 -0.00300 0.00025 0.00174
O15 -0.00112 0.00088 -0.00203
O16 -0.00035 0.00393 -0.00785
O17 0.00495 0.01651 0.00322
O18 0.00019 0.00252 -0.00237
O19 -0.01028 -0.00807 0.00966
O20 -0.00326 -0.00124 -0.00740
O21 -0.00130 -0.00071 -0.00047
O22 0.00023 -0.00038 0.00413
O23 0.00007 0.00119 0.00093
O24 -0.00107 -0.00041 0.00234
O25 0.00027 0.00072 0.00274
O26 -0.00172 0.00154 0.00341
O27 -0.00429 0.00361 0.00799
Rb1 0.00003 0.00135 -0.00074
Rb2 0.00271 0.00224 0.01185
Rb3 -0.00128 -0.00029 -0.00235
Ag1 0.00120 0.00024 0.00002
Ag2 -0.00116 -0.00254 0.00029
Sb1 -0.00460 -0.01295 0.02683
Sb2 0.00363 -0.00885 0.00193
Sb3 0.00067 0.00145 -0.00275
Sb4 0.00246 0.00171 -0.00369
Sb5 0.00665 -0.01189 0.00108
Sb6 0.01684 0.01889 0.01946
Sb7 0.00947 -0.00051 -0.00104
Sb8 0.00100 -0.00284 -0.00455
Sb9 0.01118 0.00077 -0.00486
Tl1 -0.00086 -0.00014 0.00097
Tl2 -0.00235 0.00058 -0.00246

O3 moved by -0.00120 -0.00427 -0.01433
Li1 0.00126 -0.00020 0.00201
Li2 -0.00068 0.00093 0.00215
O1 0.00663 0.00420 0.00635
O2 0.00384 0.00752 -0.01226
O3 0.01530 0.01862 0.06907
O4 -0.00253 -0.01382 -0.00032
O5 0.00094 -0.00070 0.00660
O6 0.00547 -0.00565 -0.00628
O7 0.00189 -0.00098 -0.00176
O8 0.00016 -0.00093 0.00102
O9 0.00102 0.00036 -0.00195
O10 0.00152 0.00104 -0.00121
O11 -0.00096 0.00173 -0.00263
O12 0.00125 0.00076 -0.00115
O13 0.00198 -0.00067 0.00132
O14 -0.00147 -0.00276 -0.00329
O15 -0.00077 -0.00117 0.00143
O16 0.00146 -0.00624 0.00927
O17 -0.00983 -0.01311 -0.00678
O18 -0.00063 -0.00175 0.00243
O19 0.01063 0.00721 -0.00724
O20 0.00260 0.00179 0.00606
O21 0.00012 0.00141 -0.00086
O22 0.00215 -0.00189 -0.00161
O23 -0.00043 0.00001 -0.00183
O24 -0.00166 -0.00061 -0.00373
O25 0.00105 -0.00085 -0.00060
O26 0.00031 -0.00043 -0.00304
O27 0.00399 -0.00651 -0.00740
Rb1 0.00027 -0.00040 0.00357
Rb2 -0.00306 -0.00189 -0.00868
Rb3 0.00031 -0.00021 -0.00165
Ag1 -0.00059 0.00001 -0.00232
Ag2 0.00128 0.00025 -0.00137
Sb1 0.00162 0.01325 -0.03008
Sb2 -0.00591 0.00987 -0.00418
Sb3 -0.00131 -0.00069 0.00313
Sb4 -0.00021 -0.00020 0.00517
Sb5 -0.00260 0.01122 0.00025
Sb6 -0.01598 -0.01897 -0.01939
Sb7 -0.00954 0.00052 0.00134
Sb8 -0.00283 0.00243 0.00566
Sb9 -0.01065 0.00064 0.00368
Tl1 -0.00255 0.00009 -0.00350
Tl2 0.00715 -0.00320 0.00460

O4 moved by 0.01500 0.00001 -0.00005
Li1 0.00166 -0.00095 0.00260
Li2 -0.00039 0.00006 -0.00019
O1 0.00360 -0.00933 -0.01335
O2 -0.00556 0.00180 -0.00150
O3 -0.00109 0.00709 0.00460
O4 -0.25606 0.03832 -0.01965
O5 0.02818 -0.00001 0.02751
O6 0.02743 0.01800 -0.01276
O7 0.00430 -0.00443 -0.00522
O8 0.00330 -0.00612 -0.00313
O9 0.00376 0.00171 -0.00101
O10 0.00370 -0.00040 -0.00004
O11 0.00100 -0.00041 -0.00047
O12 0.00154 0.00101 -0.00152
O13 0.00354 -0.00127 0.00128
O14 -0.00183 -0.00105 -0.00215
O15 -0.00552 0.00732 -0.01300
O16 -0.00295 0.01267 -0.00674
O17 -0.00619 0.00372 -0.00096
O18 -0.00390 -0.01330 0.00339
O19 -0.00211 0.00161 0.00139
O20 0.00154 0.00050 -0.00014
O21 0.00012 -0.00256 -0.00069
O22 0.00643 -0.00128 -0.00093
O23 0.01178 -0.00837 0.00625
O24 -0.00085 -0.00152 0.00008
O25 0.00259 -0.00116 -0.00068
O26 -0.00067 0.00092 0.00101
O27 -0.00071 -0.00206 -0.00043
Rb1 0.00133 0.00028 0.00162
Rb2 0.00186 -0.00166 0.00292
Rb3 0.00000 0.00065 -0.00339
Ag1 -0.00658 -0.00073 -0.00171
Ag2 0.01856 0.00423 0.00168
Sb1 0.05181 0.00658 0.02807
Sb2 0.13619 -0.04486 -0.00698
Sb3 -0.00798 0.00532 0.00430
Sb4 -0.00117 0.00143 0.00141
Sb5 0.00002 -0.00452 0.00620
Sb6 0.01219 -0.00157 -0.00385
Sb7 -0.01496 -0.00768 0.00381
Sb8 -0.00524 -0.00066 -0.00193
Sb9 0.00213 0.00160 0.00618
Tl1 -0.00595 0.00278 -0.00320
Tl2 0.00110 -0.00166 0.00132

O4 moved by -0.01500 -0.00001 0.00005
Li1 0.00116 -0.00094 -0.00246
Li2 -0.00118 0.00047 -0.00035
O1 -0.00107 0.00998 0.01538
O2 0.00082 -0.00047 -0.00370
O3 0.00348 -0.00802 -0.00075
O4 0.24947 -0.02982 0.02190
O5 -0.02868 -0.00029 -0.02780
O6 -0.02747 -0.01634 0.01245
O7 -0.00218 0.00492 0.00432
O8 -0.00475 0.00581 0.00379
O9 -0.00220 -0.00058 0.00104
O10 -0.00001 0.00174 0.00234
O11 -0.00213 0.00193 -0.00001
O12 -0.00090 -0.00168 0.00138
O13 -0.00098 0.00118 0.00154
O14 -0.00260 -0.00145 0.00055
O15 0.00381 -0.00748 0.01220
O16 0.00416 -0.01513 0.00823
O17 0.00107 -0.00062 -0.00276
O18 0.00339 0.01394 -0.00325
O19 0.00232 -0.00255 0.00126
O20 -0.00213 0.00016 -0.00122
O21 -0.00126 0.00328 -0.00066
O22 -0.00405 -0.00098 0.00335
O23 -0.01213 0.00961 -0.00726
O24 -0.00183 0.00052 -0.00146
O25 -0.00125 0.00103 0.00281
O26 -0.00072 0.00019 -0.00066
O27 0.00051 -0.00095 0.00082
Rb1 -0.00102 0.00067 0.00122
Rb2 -0.00172 0.00194 0.00104
Rb3 -0.00095 -0.00115 -0.00062
Ag1 0.00711 0.00097 -0.00063
Ag2 -0.02065 -0.00735 -0.00306
Sb1 -0.05537 -0.00734 -0.03068
Sb2 -0.12687 0.03950 0.00259
Sb3 0.00727 -0.00453 -0.00392
Sb4 0.00337 0.00010 0.00007
Sb5 0.00389 0.00373 -0.00492
Sb6 -0.01051 0.00219 0.00409
Sb7 0.01481 0.00761 -0.00344
Sb8 0.00335 0.00026 0.00309
Sb9 -0.00165 -0.00019 -0.00732
Tl1 0.00253 -0.00285 0.00067
Tl2 0.00373 -0.00099 0.00084

O4 moved by 0.00422 0.01439 -0.00001
Li1 0.00183 0.00072 0.00057
Li2 -0.00073 0.00053 -0.00007
O1 -0.00278 0.00354 0.00864
O2 -0.00225 0.00046 0.00138
O3 0.01850 0.02645 0.00842
O4 -0.03606 -0.12711 -0.04695
O5 0.00782 -0.01011 0.00329
O6 0.01507 0.00270 -0.00770
O7 -0.00783 0.00452 0.00627
O8 -0.00580 -0.00131 -0.00117
O9 -0.00045 -0.00081 0.00080
O10 0.00064 0.00149 0.00247
O11 -0.00138 0.00260 -0.00081
O12 -0.00027 -0.00176 0.00093
O13 0.00194 -0.00053 0.00108
O14 -0.00191 -0.00082 -0.00166
O15 -0.00098 -0.00165 -0.01428
O16 -0.00039 0.01132 -0.00674
O17 -0.00170 0.00522 -0.00232
O18 -0.01053 0.02142 -0.00652
O19 0.00184 0.00281 0.00121
O20 0.00183 0.00311 -0.00110
O21 -0.00162 0.00188 -0.00072
O22 0.00260 -0.00088 0.00083
O23 0.00352 -0.00355 0.00108
O24 -0.00194 -0.00053 -0.00117
O25 0.00061 0.00034 0.00226
O26 -0.00062 0.00061 0.00145
O27 0.00053 0.00044 -0.00007
Rb1 -0.00040 -0.00048 0.00047
Rb2 0.00010 0.01302 -0.00363
Rb3 -0.00008 0.00002 -0.00179
Ag1 0.00003 0.00091 -0.00107
Ag2 0.01539 0.00550 0.00447
Sb1 0.01619 0.04247 0.03814
Sb2 -0.00196 0.03636 0.00806
Sb3 0.00615 -0.00311 -0.00104
Sb4 0.00201 0.00090 0.00141
Sb5 0.00067 -0.00327 0.00648
Sb6 -0.01408 -0.02452 0.00471
Sb7 -0.00512 -0.00450 0.00154
Sb8 -0.00105 0.00109 -0.00091
Sb9 -0.00039 -0.00123 -0.00670
Tl1 0.00126 -0.00289 0.00011
Tl2 0.00175 -0.00131 0.00039

O4 moved by -0.00422 -0.01439 0.00001
Li1 0.00099 -0.00262 -0.00046
Li2 -0.00083 0.00001 -0.00047
O1 0.00518 -0.00292 -0.00657
O2 -0.00245 0.00086 -0.00657
O3 -0.01547 -0.02645 -0.00430
O4 0.04112 0.12699 0.04521
O5 -0.00938 0.00963 -0.00479
O6 -0.01569 -0.00162 0.00772
O7 0.00997 -0.00394 -0.00711
O8 0.00415 0.00105 0.00183
O9 0.00200 0.00198 -0.00077
O10 0.00303 -0.00015 -0.00016
O11 0.00023 -0.00104 0.00030
O12 0.00090 0.00110 -0.00106
O13 0.00057 0.00047 0.00174
O14 -0.00255 -0.00169 0.00010
O15 -0.00088 0.00139 0.01377
O16 0.00150 -0.01366 0.00825
O17 -0.00337 -0.00209 -0.00133
O18 0.01044 -0.02095 0.00672
O19 -0.00156 -0.00381 0.00138
O20 -0.00236 -0.00255 -0.00031
O21 0.00046 -0.00117 -0.00064
O22 -0.00023 -0.00140 0.00168
O23 -0.00389 0.00474 -0.00197
O24 -0.00078 -0.00049 -0.00021
O25 0.00070 -0.00046 -0.00011
O26 -0.00078 0.00051 -0.00108
O27 -0.00074 -0.00345 0.00049
Rb1 0.00069 0.00144 0.00238
Rb2 -0.00014 -0.01203 0.00717
Rb3 -0.00088 -0.00053 -0.00222
Ag1 0.00060 -0.00063 -0.00124
Ag2 -0.01616 -0.00796 -0.00576
Sb1 -0.01940 -0.04285 -0.03855
Sb2 -0.00081 -0.03500 -0.01034
Sb3 -0.00678 0.00383 0.00142
Sb4 0.00023 0.00063 0.00008
Sb5 0.00333 0.00250 -0.00529
Sb6 0.01550 0.02506 -0.00436
Sb7 0.00508 0.00467 -0.00112
Sb8 -0.00079 -0.00151 0.00201
Sb9 0.00087 0.00263 0.00546
Tl1 -0.00466 0.00281 -0.00263
Tl2 0.00308 -0.00131 0.00176

O4 moved by 0.00120 0.00427 0.01433
Li1 0.00327 0.00036 -0.00299
Li2 -0.00066 0.00114 -0.00242
O1 -0.00497 0.00839 0.01215
O2 -0.00139 0.00326 0.00620
O3 0.01544 0.01996 -0.00046
O4 -0.03087 -0.08038 -0.23585
O5 0.02898 -0.00677 0.00269
O6 -0.01621 -0.01140 -0.00162
O7 -0.01791 0.01445 0.01234
O8 -0.00625 -0.00014 -0.00460
O9 -0.00173 -0.00113 0.00327
O10 -0.00021 0.00271 0.00639
O11 -0.00105 0.00127 0.00275
O12 -0.00132 -0.00133 0.00336
O13 -0.00072 -0.00090 0.00431
O14 -0.00436 -0.00227 0.00631
O15 -0.01301 -0.02347 0.02374
O16 -0.00073 0.00419 -0.00750
O17 -0.00067 0.00056 -0.00372
O18 -0.00277 0.01014 -0.00954
O19 0.00126 -0.00076 -0.00241
O20 0.00083 0.00087 -0.00616
O21 -0.00093 0.00184 -0.00174
O22 0.00118 -0.00173 0.00566
O23 0.00215 -0.00319 0.00247
O24 -0.00284 -0.00209 0.00200
O25 0.00049 0.00104 0.00513
O26 -0.00046 0.00152 0.00541
O27 -0.00027 -0.00051 0.00119
Rb1 -0.00100 -0.00105 -0.00182
Rb2 0.00086 -0.00239 0.00489
Rb3 -0.00180 0.00106 -0.00405
Ag1 -0.00049 -0.00016 -0.00004
Ag2 0.00361 0.00165 0.00544
Sb1 0.02846 0.05177 0.14021
Sb2 0.00353 0.01795 0.04418
Sb3 0.01238 -0.00576 -0.00279
Sb4 0.00637 -0.00014 -0.00766
Sb5 0.01291 0.01547 0.00183
Sb6 -0.01303 -0.01362 0.01119
Sb7 0.00090 0.00712 0.00412
Sb8 0.00055 0.00018 -0.00799
Sb9 0.00104 -0.00440 -0.01467
Tl1 0.00097 -0.00231 0.00195
Tl2 0.00044 -0.00100 -0.00114

O4 moved by -0.00120 -0.00427 -0.01433
Li1 -0.00050 -0.00227 0.00310
Li2 -0.00091 -0.00060 0.00187
O1 0.00720 -0.00756 -0.00991
O2 -0.00329 -0.00194 -0.01138
O3 -0.01250 -0.02020 0.00427
O4 0.03168 0.07525 0.21977
O5 -0.02974 0.00621 -0.00416
O6 0.01524 0.01243 0.00192
O7 0.02022 -0.01404 -0.01330
O8 0.00453 -0.00015 0.00525
O9 0.00328 0.00231 -0.00324
O10 0.00389 -0.00137 -0.00409
O11 -0.00011 0.00026 -0.00322
O12 0.00193 0.00066 -0.00347
O13 0.00320 0.00082 -0.00147
O14 -0.00011 -0.00025 -0.00777
O15 0.01080 0.02244 -0.02363
O16 0.00189 -0.00639 0.00883
O17 -0.00438 0.00249 -0.00003
O18 0.00231 -0.00900 0.00955
O19 -0.00099 -0.00022 0.00502
O20 -0.00139 -0.00024 0.00472
O21 -0.00025 -0.00118 0.00041
O22 0.00118 -0.00056 -0.00308
O23 -0.00251 0.00437 -0.00332
O24 0.00011 0.00105 -0.00335
O25 0.00081 -0.00114 -0.00296
O26 -0.00095 -0.00040 -0.00505
O27 0.00008 -0.00247 -0.00079
Rb1 0.00129 0.00202 0.00466
Rb2 -0.00074 0.00271 -0.00084
Rb3 0.00083 -0.00156 0.00004
Ag1 0.00110 0.00042 -0.00226
Ag2 -0.00357 -0.00400 -0.00647
Sb1 -0.02858 -0.04595 -0.12796
Sb2 -0.00578 -0.01684 -0.04606
Sb3 -0.01303 0.00651 0.00314
Sb4 -0.00410 0.00167 0.00907
Sb5 -0.00880 -0.01599 -0.00051
Sb6 0.01434 0.01397 -0.01079
Sb7 -0.00086 -0.00690 -0.00371
Sb8 -0.00234 -0.00064 0.00903
Sb9 -0.00057 0.00573 0.01332
Tl1 -0.00432 0.00219 -0.00444
Tl2 0.00439 -0.00163 0.00330

O5 moved by 0.01500 0.00001 -0.00005
Li1 0.00196 -0.00099 -0.00006
Li2 -0.00062 0.00026 -0.00021
O1 0.00675 -0.00743 -0.00173
O2 0.00105 -0.00420 -0.00829
O3 -0.00540 -0.01430 0.00494
O4 0.03001 0.00116 0.02751
O5 -0.20837 0.02378 -0.03610
O6 -0.00608 0.00424 -0.00745
O7 -0.00242 0.00206 0.00180
O8 0.00117 -0.00951 -0.01385
O9 0.00202 0.00132 -0.00037
O10 0.00190 0.00039 0.00115
O11 0.00087 -0.00089 -0.00210
O12 0.00292 0.00113 -0.00098
O13 0.01075 -0.00679 0.00698
O14 0.00065 -0.00110 -0.00336
O15 0.02036 0.01572 -0.00968
O16 0.00228 -0.00135 0.00080
O17 -0.00512 0.00382 -0.00340
O18 -0.00343 0.00884 0.00310
O19 -0.00321 0.00135 0.00214
O20 -0.00483 0.01338 -0.00567
O21 -0.00141 -0.00064 -0.00133
O22 0.00188 -0.00088 0.00114
O23 0.00230 -0.00077 -0.00073
O24 -0.00075 -0.00132 -0.00013
O25 0.00241 -0.00061 0.00032
O26 0.00091 -0.00037 -0.00079
O27 0.00028 -0.00418 -0.00018
Rb1 0.00045 0.00017 0.00192
Rb2 -0.00091 0.00222 0.00003
Rb3 0.00210 -0.00019 -0.00228
Ag1 0.00673 0.00236 -0.00269
Ag2 -0.00676 -0.00276 -0.00190
Sb1 0.09944 -0.02918 0.00035
Sb2 0.05620 0.00817 0.03090
Sb3 0.00329 0.00291 0.00657
Sb4 -0.00180 0.00031 -0.00025
Sb5 -0.00920 -0.01015 0.00690
Sb6 0.01371 -0.00057 -0.00354
Sb7 -0.00058 -0.00250 0.00541
Sb8 -0.00369 -0.00050 0.00128
Sb9 -0.00740 0.00538 0.00346
Tl1 -0.00352 0.00317 -0.00264
Tl2 0.00310 -0.00091 0.00304

O5 moved by -0.01500 -0.00001 0.00005
Li1 0.00084 -0.00092 0.00014
Li2 -0.00095 0.00028 -0.00034
O1 -0.00435 0.00793 0.00366
O2 -0.00581 0.00564 0.00334
O3 0.00820 0.01376 -0.00117
O4 -0.02684 -0.00007 -0.02879
O5 0.21638 -0.03019 0.03297
O6 0.00525 -0.00319 0.00781
O7 0.00449 -0.00144 -0.00248
O8 -0.00282 0.00912 0.01438
O9 -0.00048 -0.00016 0.00041
O10 0.00176 0.00097 0.00118
O11 -0.00201 0.00243 0.00162
O12 -0.00229 -0.00176 0.00085
O13 -0.00822 0.00663 -0.00401
O14 -0.00510 -0.00144 0.00189
O15 -0.02287 -0.01646 0.00941
O16 -0.00109 -0.00101 0.00057
O17 0.00007 -0.00076 -0.00036
O18 0.00332 -0.00771 -0.00304
O19 0.00347 -0.00233 0.00048
O20 0.00417 -0.01259 0.00418
O21 0.00023 0.00134 -0.00001
O22 0.00045 -0.00140 0.00142
O23 -0.00269 0.00200 -0.00019
O24 -0.00198 0.00028 -0.00122
O25 -0.00109 0.00049 0.00183
O26 -0.00233 0.00150 0.00117
O27 -0.00050 0.00115 0.00057
Rb1 -0.00016 0.00079 0.00091
Rb2 0.00102 -0.00187 0.00393
Rb3 -0.00306 -0.00026 -0.00178
Ag1 -0.00474 -0.00170 0.00053
Ag2 0.00694 0.00050 0.00083
Sb1 -0.11268 0.03411 -0.00086
Sb2 -0.05801 -0.00703 -0.03294
Sb3 -0.00393 -0.00218 -0.00624
Sb4 0.00407 0.00119 0.00163
Sb5 0.01324 0.00967 -0.00563
Sb6 -0.01233 0.00103 0.00395
Sb7 0.00068 0.00266 -0.00499
Sb8 0.00190 0.00006 -0.00018
Sb9 0.00795 -0.00404 -0.00466
Tl1 0.00017 -0.00324 0.00014
Tl2 0.00170 -0.00174 -0.00089

O5 moved by 0.00422 0.01439 -0.00001
Li1 0.00143 -0.00071 -0.00049
Li2 -0.00065 -0.00025 -0.00048
O1 -0.00204 -0.00017 -0.00017
O2 -0.00874 0.00307 0.00194
O3 -0.00759 0.02389 -0.00446
O4 0.01025 -0.00910 0.00431
O5 -0.03484 -0.12102 -0.05949
O6 -0.00176 -0.00103 -0.00956
O7 0.00121 0.00053 0.00403
O8 -0.00383 0.00219 0.00665
O9 0.00132 -0.00061 0.00223
O10 0.00175 -0.00008 0.00191
O11 -0.00067 0.00122 0.00105
O12 -0.00025 -0.00178 0.00048
O13 0.00285 -0.00178 0.00201
O14 -0.00154 -0.00079 -0.00147
O15 0.01028 0.00143 -0.00486
O16 0.00133 0.00301 0.00001
O17 -0.00120 0.00487 -0.00349
O18 0.01670 0.03282 0.00782
O19 0.00140 0.00334 0.00183
O20 0.00150 0.01165 -0.00577
O21 0.00005 0.00245 -0.00063
O22 0.00145 -0.00041 0.00073
O23 0.00043 0.00009 -0.00025
O24 -0.00129 0.00005 -0.00064
O25 0.00158 0.00107 0.00134
O26 -0.00145 0.00135 0.00149
O27 0.00018 0.00049 -0.00018
Rb1 -0.00001 0.00090 0.00086
Rb2 0.00091 0.00023 0.00270
Rb3 0.00079 0.00343 -0.00524
Ag1 0.00719 0.00405 0.00008
Ag2 -0.00031 -0.00104 -0.00067
Sb1 -0.00031 0.03533 0.00626
Sb2 0.01856 0.04342 0.04205
Sb3 -0.00048 -0.00093 -0.00589
Sb4 0.00084 0.00180 -0.00006
Sb5 -0.00206 -0.00628 0.00251
Sb6 -0.01623 -0.02521 0.00561
Sb7 -0.00163 -0.00281 0.00513
Sb8 -0.00019 -0.00160 -0.00023
Sb9 0.00455 -0.00174 -0.00061
Tl1 0.00155 -0.00451 0.00013
Tl2 -0.00102 -0.00085 0.00154

O5 moved by -0.00422 -0.01439 0.00001
Li1 0.00138 -0.00119 0.00059
Li2 -0.00091 0.00079 -0.00008
O1 0.00461 0.00067 0.00211
O2 0.00398 -0.00172 -0.00701
O3 0.00992 -0.02417 0.00817
O4 -0.00604 0.01038 -0.00440
O5 0.03329 0.12141 0.06015
O6 0.00097 0.00215 0.00969
O7 0.00083 0.00011 -0.00470
O8 0.00230 -0.00255 -0.00613
O9 0.00024 0.00177 -0.00218
O10 0.00193 0.00143 0.00041
O11 -0.00046 0.00031 -0.00155
O12 0.00088 0.00112 -0.00061
O13 -0.00032 0.00171 0.00082
O14 -0.00292 -0.00172 -0.00008
O15 -0.01228 -0.00171 0.00434
O16 -0.00020 -0.00527 0.00142
O17 -0.00391 -0.00178 -0.00020
O18 -0.01752 -0.03290 -0.00811
O19 -0.00117 -0.00437 0.00071
O20 -0.00198 -0.01099 0.00427
O21 -0.00121 -0.00176 -0.00074
O22 0.00092 -0.00188 0.00181
O23 -0.00077 0.00109 -0.00065
O24 -0.00142 -0.00108 -0.00072
O25 -0.00024 -0.00119 0.00081
O26 0.00006 -0.00024 -0.00110
O27 -0.00039 -0.00351 0.00059
Rb1 0.00032 0.00004 0.00198
Rb2 -0.00079 0.00015 0.00126
Rb3 -0.00175 -0.00403 0.00145
Ag1 -0.00626 -0.00378 -0.00231
Ag2 0.00037 -0.00128 -0.00040
Sb1 -0.00259 -0.03619 -0.00853
Sb2 -0.02077 -0.04254 -0.04635
Sb3 -0.00015 0.00169 0.00631
Sb4 0.00140 -0.00027 0.00152
Sb5 0.00609 0.00556 -0.00126
Sb6 0.01786 0.02578 -0.00530
Sb7 0.00161 0.00299 -0.00466
Sb8 -0.00166 0.00117 0.00132
Sb9 -0.00408 0.00314 -0.00060
Tl1 -0.00498 0.00446 -0.00266
Tl2 0.00580 -0.00177 0.00063

O5 moved by 0.00120 0.00427 0.01433
Li1 0.00122 -0.00235 -0.00461
Li2 -0.00069 -0.00021 -0.00162
O1 -0.00315 0.00072 -0.00368
O2 -0.01906 0.01236 0.00811
O3 0.00048 0.01000 -0.00838
O4 0.03045 -0.00594 0.00347
O5 -0.04197 -0.08263 -0.22517
O6 -0.00592 -0.01249 0.01859
O7 0.00176 0.00389 0.00933
O8 -0.00607 0.00842 0.01164
O9 0.00076 -0.00017 0.00567
O10 0.00229 0.00120 0.00566
O11 -0.00104 0.00209 0.00437
O12 -0.00143 -0.00194 0.00175
O13 0.00257 -0.00247 0.00292
O14 -0.00247 -0.00123 0.00221
O15 -0.01133 -0.00836 -0.00238
O16 0.00075 0.00060 -0.00504
O17 -0.00205 0.00183 -0.00794
O18 0.01330 0.02463 -0.00154
O19 0.00160 -0.00088 0.00071
O20 -0.00085 0.00379 -0.00691
O21 -0.00043 0.00183 0.00014
O22 -0.00132 -0.00187 0.00872
O23 -0.00142 -0.00013 0.00350
O24 -0.00219 -0.00108 0.00165
O25 0.00304 0.00051 0.00297
O26 -0.00259 0.00289 0.00526
O27 0.00025 0.00176 -0.00133
Rb1 -0.00003 0.00087 -0.00181
Rb2 -0.00063 0.00176 0.00153
Rb3 -0.00195 -0.00193 0.00321
Ag1 0.00303 0.00164 0.00278
Ag2 -0.00099 -0.00242 0.00039
Sb1 0.00595 0.01442 0.04438
Sb2 0.02929 0.04632 0.13274
Sb3 -0.00018 -0.00455 -0.01530
Sb4 0.00141 0.00138 -0.00698
Sb5 0.00179 0.00476 0.00459
Sb6 -0.01450 -0.01386 0.01087
Sb7 0.01071 0.01128 0.00049
Sb8 0.00363 -0.00280 -0.00858
Sb9 0.01063 -0.00610 -0.00035
Tl1 0.00167 -0.00338 0.00282
Tl2 -0.00434 -0.00215 0.00119

O5 moved by -0.00120 -0.00427 -0.01433
Li1 0.00159 0.00045 0.00475
Li2 -0.00087 0.00074 0.00108
O1 0.00575 -0.00020 0.00560
O2 0.01412 -0.01087 -0.01306
O3 0.00219 -0.01107 0.01226
O4 -0.02704 0.00730 -0.00356
O5 0.04445 0.08916 0.23976
O6 0.00532 0.01417 -0.01895
O7 0.00027 -0.00326 -0.01001
O8 0.00473 -0.00900 -0.01132
O9 0.00081 0.00133 -0.00565
O10 0.00138 0.00015 -0.00337
O11 -0.00008 -0.00059 -0.00491
O12 0.00205 0.00126 -0.00189
O13 -0.00003 0.00241 -0.00016
O14 -0.00199 -0.00127 -0.00381
O15 0.00965 0.00817 0.00169
O16 0.00042 -0.00295 0.00648
O17 -0.00308 0.00125 0.00422
O18 -0.01397 -0.02431 0.00169
O19 -0.00139 -0.00007 0.00195
O20 0.00026 -0.00329 0.00558
O21 -0.00075 -0.00117 -0.00148
O22 0.00372 -0.00039 -0.00624
O23 0.00110 0.00133 -0.00440
O24 -0.00050 0.00008 -0.00304
O25 -0.00166 -0.00065 -0.00085
O26 0.00120 -0.00177 -0.00487
O27 -0.00044 -0.00474 0.00170
Rb1 0.00033 0.00008 0.00465
Rb2 0.00074 -0.00141 0.00241
Rb3 0.00097 0.00119 -0.00698
Ag1 -0.00235 -0.00136 -0.00515
Ag2 0.00106 0.00014 -0.00148
Sb1 -0.00932 -0.01497 -0.04699
Sb2 -0.03492 -0.05182 -0.15047
Sb3 -0.00042 0.00538 0.01582
Sb4 0.00081 0.00018 0.00852
Sb5 0.00219 -0.00557 -0.00327
Sb6 0.01626 0.01461 -0.01061
Sb7 -0.01087 -0.01134 -0.00019
Sb8 -0.00553 0.00236 0.00971
Sb9 -0.01018 0.00750 -0.00080
Tl1 -0.00509 0.00334 -0.00538
Tl2 0.00910 -0.00050 0.00100

O6 moved by 0.01500 0.00001 -0.00005
Li1 0.01110 0.00286 0.00337
Li2 -0.00201 0.00051 -0.00135
O1 0.00340 -0.00140 -0.00109
O2 -0.00207 0.00003 -0.00382
O3 -0.00062 -0.00680 -0.00204
O4 0.02911 0.00846 -0.02102
O5 -0.00631 0.00012 -0.00636
O6 -0.17026 -0.13856 0.03644
O7 -0.00530 0.02645 0.01057
O8 -0.00598 -0.00934 0.00099
O9 -0.00239 -0.00667 -0.00410
O10 0.00040 0.00192 0.00225
O11 0.00056 -0.00021 -0.00037
O12 0.00059 -0.00078 -0.00049
O13 0.00169 0.00030 0.00071
O14 -0.00142 -0.00115 -0.00143
O15 0.00015 0.00268 -0.00366
O16 0.00081 0.00033 0.00005
O17 -0.00405 0.00267 -0.00188
O18 0.00053 0.00684 -0.00227
O19 -0.00562 0.00200 0.00365
O20 0.00027 0.01411 0.01053
O21 0.00384 0.00795 -0.00243
O22 0.00464 0.00478 -0.01347
O23 0.02571 0.00104 -0.01222
O24 0.00173 0.00241 -0.00258
O25 0.00155 -0.00140 -0.00067
O26 0.00141 -0.00065 -0.00180
O27 0.00041 -0.00153 -0.00036
Rb1 -0.00023 -0.00059 0.00112
Rb2 -0.00251 0.00257 -0.00046
Rb3 -0.00013 -0.00103 -0.00086
Ag1 -0.00031 0.00179 -0.00270
Ag2 -0.00596 0.00010 -0.00334
Sb1 -0.00133 0.00475 0.01397
Sb2 0.03293 0.02062 -0.00534
Sb3 0.01213 -0.00161 0.00020
Sb4 0.00033 -0.00063 0.00206
Sb5 0.00063 -0.00250 0.00219
Sb6 0.01074 -0.00453 -0.00330
Sb7 0.07960 0.05852 -0.00661
Sb8 -0.00655 0.00500 0.01644
Sb9 -0.00130 0.00222 0.00206
Tl1 -0.00356 -0.00093 -0.00183
Tl2 0.00361 -0.00072 0.00129

O6 moved by -0.01500 -0.00001 0.00005
Li1 -0.00816 -0.00460 -0.00293
Li2 0.00044 0.00003 0.00081
O1 -0.00090 0.00198 0.00306
O2 -0.00262 0.00129 -0.00134
O3 0.00330 0.00607 0.00591
O4 -0.02575 -0.00755 0.02128
O5 0.00500 -0.00042 0.00476
O6 0.16547 0.13409 -0.03584
O7 0.00754 -0.02595 -0.01140
O8 0.00421 0.00916 -0.00033
O9 0.00386 0.00776 0.00413
O10 0.00327 -0.00056 0.00006
O11 -0.00171 0.00178 -0.00010
O12 0.00003 0.00012 0.00036
O13 0.00083 -0.00037 0.00211
O14 -0.00304 -0.00136 -0.00011
O15 -0.00205 -0.00304 0.00311
O16 0.00036 -0.00264 0.00137
O17 -0.00106 0.00042 -0.00183
O18 -0.00090 -0.00591 0.00227
O19 0.00573 -0.00297 -0.00100
O20 -0.00086 -0.01330 -0.01167
O21 -0.00502 -0.00724 0.00109
O22 -0.00233 -0.00700 0.01563
O23 -0.02517 0.00012 0.01097
O24 -0.00443 -0.00339 0.00117
O25 -0.00023 0.00127 0.00279
O26 -0.00280 0.00174 0.00212
O27 -0.00062 -0.00149 0.00076
Rb1 0.00052 0.00153 0.00171
Rb2 0.00238 -0.00211 0.00442
Rb3 -0.00083 0.00052 -0.00314
Ag1 0.00093 -0.00151 0.00038
Ag2 0.00610 -0.00232 0.00224
Sb1 -0.00203 -0.00528 -0.01646
Sb2 -0.03514 -0.02037 0.00352
Sb3 -0.01277 0.00221 0.00005
Sb4 0.00191 0.00211 -0.00059
Sb5 0.00342 0.00185 -0.00092
Sb6 -0.00918 0.00506 0.00366
Sb7 -0.07568 -0.05243 0.00611
Sb8 0.00478 -0.00535 -0.01512
Sb9 0.00178 -0.00083 -0.00325
Tl1 0.00015 0.00081 -0.00068
Tl2 0.00123 -0.00190 0.00087

O6 moved by 0.00422 0.01439 -0.00001
Li1 0.00740 0.01581 0.01276
Li2 -0.00123 0.00112 -0.00018
O1 0.00227 -0.00123 -0.00053
O2 -0.00151 -0.00083 -0.00335
O3 -0.00562 -0.00640 0.00877
O4 0.02597 0.00024 -0.01849
O5 0.00125 -0.00264 -0.01516
O6 -0.18088 -0.34319 0.07102
O7 0.00353 0.04338 0.01778
O8 -0.01543 0.02147 0.00033
O9 -0.00680 -0.00652 0.00705
O10 -0.00018 0.00376 0.00357
O11 -0.00111 0.00312 0.00117
O12 0.00002 -0.00077 0.00010
O13 0.00101 0.00112 0.00039
O14 -0.00216 -0.00026 -0.00246
O15 0.00135 0.00399 -0.00397
O16 -0.00109 0.00344 0.00173
O17 -0.00380 0.00356 -0.00135
O18 0.00610 0.01627 -0.00420
O19 -0.00255 0.03817 0.01236
O20 0.00883 0.01476 0.01878
O21 0.00833 0.01573 -0.00350
O22 0.02129 0.00058 -0.02932
O23 0.01522 -0.00825 -0.00582
O24 0.00263 0.00276 -0.00305
O25 0.00183 -0.00310 -0.00108
O26 0.00026 -0.00087 -0.00088
O27 -0.00013 -0.00175 0.00013
Rb1 -0.00067 -0.00298 0.00257
Rb2 0.00166 0.00317 0.00129
Rb3 -0.00028 -0.00172 0.00022
Ag1 0.00087 0.00322 -0.00223
Ag2 -0.00096 -0.00041 -0.00178
Sb1 -0.00418 0.01464 0.00948
Sb2 0.03420 0.10414 -0.03894
Sb3 0.01425 -0.01875 -0.01271
Sb4 0.00139 -0.00369 0.00208
Sb5 0.00098 -0.00411 0.00178
Sb6 0.00724 -0.01531 -0.02126
Sb7 0.07104 0.09292 -0.01361
Sb8 -0.00878 0.01729 0.00996
Sb9 -0.00077 0.00303 0.00051
Tl1 -0.00373 -0.00514 0.00014
Tl2 0.00293 0.00026 -0.00009

O6 moved by -0.00422 -0.01439 0.00001
Li1 -0.00455 -0.01756 -0.01277
Li2 -0.00035 -0.00058 -0.00040
O1 0.00023 0.00180 0.00250
O2 -0.00320 0.00217 -0.00180
O3 0.00826 0.00559 -0.00495
O4 -0.02232 0.00108 0.01853
O5 -0.00259 0.00247 0.01375
O6 0.17456 0.34684 -0.07575
O7 -0.00179 -0.04397 -0.01933
O8 0.01420 -0.02204 0.00036
O9 0.00833 0.00779 -0.00696
O10 0.00389 -0.00244 -0.00131
O11 -0.00003 -0.00159 -0.00167
O12 0.00061 0.00012 -0.00023
O13 0.00150 -0.00119 0.00243
O14 -0.00230 -0.00227 0.00093
O15 -0.00325 -0.00434 0.00342
O16 0.00223 -0.00572 -0.00026
O17 -0.00130 -0.00048 -0.00235
O18 -0.00642 -0.01532 0.00424
O19 0.00254 -0.03797 -0.00959
O20 -0.00919 -0.01404 -0.01977
O21 -0.00951 -0.01516 0.00219
O22 -0.01877 -0.00303 0.03125
O23 -0.01561 0.00923 0.00497
O24 -0.00533 -0.00380 0.00171
O25 -0.00049 0.00296 0.00321
O26 -0.00166 0.00199 0.00127
O27 -0.00008 -0.00127 0.00028
Rb1 0.00099 0.00393 0.00029
Rb2 -0.00157 -0.00277 0.00265
Rb3 -0.00069 0.00122 -0.00423
Ag1 -0.00026 -0.00294 -0.00007
Ag2 0.00110 -0.00190 0.00072
Sb1 0.00087 -0.01521 -0.01188
Sb2 -0.04062 -0.11573 0.04413
Sb3 -0.01510 0.01949 0.01315
Sb4 0.00083 0.00523 -0.00062
Sb5 0.00307 0.00347 -0.00056
Sb6 -0.00569 0.01590 0.02141
Sb7 -0.06100 -0.08282 0.01235
Sb8 0.00696 -0.01766 -0.00902
Sb9 0.00125 -0.00166 -0.00175
Tl1 0.00030 0.00507 -0.00268
Tl2 0.00189 -0.00289 0.00225

O6 moved by 0.00120 0.00427 0.01433
Li1 0.00567 0.01557 0.05108
Li2 -0.00192 0.00051 -0.00225
O1 0.00035 0.00058 0.00249
O2 -0.00362 0.00154 0.00038
O3 -0.00430 0.00529 0.00843
O4 -0.00292 -0.00369 -0.00506
O5 -0.00738 -0.00850 0.01682
O6 -0.01814 -0.03737 -0.14394
O7 0.00443 0.02434 0.00158
O8 -0.00259 -0.00152 -0.00796
O9 -0.00555 0.00707 0.00736
O10 0.00095 0.00162 0.00348
O11 -0.00099 0.00148 -0.00061
O12 -0.00029 -0.00024 0.00161
O13 0.00136 0.00003 0.00378
O14 -0.00191 -0.00152 0.00190
O15 -0.00266 -0.00141 0.00078
O16 0.00045 -0.00035 0.00084
O17 -0.00306 0.00283 0.00034
O18 -0.00015 0.00108 -0.00157
O19 0.00054 0.00388 -0.00656
O20 0.00915 0.01684 0.00781
O21 0.00024 0.00318 -0.00357
O22 -0.01483 -0.01255 0.01707
O23 -0.00255 -0.00040 -0.00808
O24 -0.00322 -0.00121 0.00002
O25 -0.00003 0.00090 0.00448
O26 -0.00113 0.00094 0.00194
O27 -0.00071 -0.00154 0.00203
Rb1 -0.00062 0.00046 0.00102
Rb2 0.00054 0.00064 0.00452
Rb3 -0.00079 0.00060 -0.00429
Ag1 -0.00311 0.00151 -0.00352
Ag2 0.00080 -0.00140 0.00057
Sb1 0.01050 0.00038 -0.00637
Sb2 -0.00073 -0.01420 0.03890
Sb3 0.00709 -0.00964 0.00402
Sb4 0.00246 0.00105 -0.00293
Sb5 0.00339 -0.00077 -0.00321
Sb6 0.00396 -0.01116 -0.00005
Sb7 0.01948 0.01988 0.02754
Sb8 0.01153 -0.00155 -0.00194
Sb9 0.00334 -0.00078 -0.00572
Tl1 -0.00330 -0.00133 -0.00095
Tl2 0.00028 -0.00104 -0.00219

O6 moved by -0.00120 -0.00427 -0.01433
Li1 -0.00335 -0.01926 -0.05647
Li2 0.00038 0.00003 0.00172
O1 0.00215 -0.00002 -0.00054
O2 -0.00111 -0.00019 -0.00551
O3 0.00683 -0.00587 -0.00444
O4 0.00701 0.00490 0.00482
O5 0.00586 0.00794 -0.01783
O6 0.01831 0.04042 0.15089
O7 -0.00247 -0.02411 -0.00248
O8 0.00098 0.00135 0.00857
O9 0.00721 -0.00603 -0.00746
O10 0.00273 -0.00028 -0.00116
O11 -0.00015 0.00005 0.00014
O12 0.00092 -0.00042 -0.00174
O13 0.00116 -0.00011 -0.00096
O14 -0.00256 -0.00098 -0.00344
O15 0.00073 0.00106 -0.00135
O16 0.00072 -0.00194 0.00056
O17 -0.00204 0.00025 -0.00406
O18 -0.00025 -0.00021 0.00158
O19 -0.00033 -0.00491 0.00916
O20 -0.00947 -0.01591 -0.00902
O21 -0.00143 -0.00254 0.00223
O22 0.01739 0.01043 -0.01489
O23 0.00210 0.00155 0.00727
O24 0.00051 0.00018 -0.00137
O25 0.00136 -0.00102 -0.00235
O26 -0.00028 0.00018 -0.00155
O27 0.00050 -0.00147 -0.00163
Rb1 0.00091 0.00049 0.00180
Rb2 -0.00043 -0.00028 -0.00057
Rb3 -0.00017 -0.00110 0.00028
Ag1 0.00368 -0.00124 0.00120
Ag2 -0.00067 -0.00091 -0.00163
Sb1 -0.01362 -0.00092 0.00395
Sb2 -0.00157 0.01553 -0.04187
Sb3 -0.00777 0.01043 -0.00373
Sb4 -0.00021 0.00048 0.00437
Sb5 0.00066 0.00013 0.00448
Sb6 -0.00244 0.01167 0.00047
Sb7 -0.01999 -0.02022 -0.02767
Sb8 -0.01343 0.00109 0.00295
Sb9 -0.00285 0.00215 0.00450
Tl1 -0.00010 0.00124 -0.00155
Tl2 0.00455 -0.00159 0.00436

O7 moved by 0.01500 0.00001 -0.00005
Li1 0.01374 0.00008 -0.00155
Li2 -0.00199 0.00146 -0.00158
O1 0.00346 -0.00187 -0.00094
O2 -0.00250 0.00020 -0.00168
O3 0.00001 -0.00212 0.00166
O4 0.00523 -0.00963 -0.01726
O5 -0.00418 0.00101 -0.00005
O6 -0.00695 0.00506 0.00283
O7 -0.24619 0.03052 -0.02790
O8 0.02813 -0.00135 0.03047
O9 0.03048 0.01967 -0.01642
O10 0.00307 -0.00250 -0.00277
O11 0.00677 -0.00297 -0.00337
O12 0.00205 -0.00002 -0.00103
O13 0.00266 -0.00054 0.00091
O14 -0.00015 -0.00095 -0.00036
O15 0.00017 0.00155 -0.00206
O16 0.00271 -0.00247 0.00079
O17 -0.00226 0.00200 -0.00271
O18 -0.00485 0.00640 -0.00849
O19 -0.00119 0.00439 0.00021
O20 -0.00267 0.00120 -0.00035
O21 -0.00512 -0.00665 0.00088
O22 -0.00078 0.00199 0.00209
O23 0.00064 0.00150 0.00010
O24 -0.00006 -0.00156 -0.00087
O25 0.00331 -0.00006 -0.00215
O26 0.00670 -0.00112 0.00141
O27 0.00081 -0.00163 0.00048
Rb1 0.00731 0.00652 0.00713
Rb2 -0.00183 0.00246 0.00171
Rb3 0.00057 -0.00077 -0.00181
Ag1 0.00008 -0.00013 -0.00134
Ag2 -0.00757 -0.00230 -0.00082
Sb1 0.00126 0.00261 0.00687
Sb2 0.05137 0.00830 0.03959
Sb3 0.12829 -0.05014 -0.00821
Sb4 -0.00571 0.00353 0.00393
Sb5 -0.00036 -0.00123 0.00054
Sb6 -0.00102 -0.00354 0.00356
Sb7 0.00854 -0.00050 -0.00274
Sb8 -0.01258 -0.00986 0.00261
Sb9 -0.00355 0.00258 -0.00062
Tl1 -0.00081 0.00248 -0.00361
Tl2 0.00494 -0.00157 0.00294

O7 moved by -0.01500 -0.00001 0.00005
Li1 -0.01090 -0.00182 0.00152
Li2 0.00043 -0.00093 0.00104
O1 -0.00096 0.00244 0.00288
O2 -0.00221 0.00114 -0.00349
O3 0.00267 0.00142 0.00218
O4 -0.00117 0.01086 0.01716
O5 0.00273 -0.00138 -0.00141
O6 0.00592 -0.00418 -0.00273
O7 0.23809 -0.02331 0.02989
O8 -0.02883 0.00103 -0.02878
O9 -0.02817 -0.01799 0.01586
O10 0.00063 0.00376 0.00494
O11 -0.00795 0.00453 0.00291
O12 -0.00142 -0.00064 0.00089
O13 -0.00014 0.00045 0.00190
O14 -0.00432 -0.00158 -0.00119
O15 -0.00208 -0.00192 0.00149
O16 -0.00151 0.00015 0.00063
O17 -0.00281 0.00109 -0.00106
O18 0.00452 -0.00547 0.00838
O19 0.00146 -0.00542 0.00241
O20 0.00207 -0.00059 -0.00109
O21 0.00386 0.00723 -0.00216
O22 0.00311 -0.00424 0.00049
O23 -0.00102 -0.00025 -0.00097
O24 -0.00266 0.00053 -0.00049
O25 -0.00197 -0.00004 0.00423
O26 -0.00809 0.00223 -0.00107
O27 -0.00101 -0.00138 -0.00009
Rb1 -0.00727 -0.00591 -0.00465
Rb2 0.00194 -0.00211 0.00223
Rb3 -0.00153 0.00028 -0.00219
Ag1 0.00052 0.00038 -0.00097
Ag2 0.00763 -0.00003 -0.00027
Sb1 -0.00445 -0.00316 -0.00925
Sb2 -0.05416 -0.00741 -0.04187
Sb3 -0.11932 0.04445 0.00634
Sb4 0.00793 -0.00198 -0.00246
Sb5 0.00437 0.00061 0.00075
Sb6 0.00239 0.00399 -0.00319
Sb7 -0.00842 0.00065 0.00307
Sb8 0.01071 0.00932 -0.00154
Sb9 0.00402 -0.00120 -0.00054
Tl1 -0.00254 -0.00252 0.00109
Tl2 -0.00010 -0.00107 -0.00076

O7 moved by 0.00422 0.01439 -0.00001
Li1 0.00489 0.00434 0.00529
Li2 0.00027 -0.00077 0.00090
O1 0.00097 0.00081 0.00240
O2 -0.00251 0.00034 -0.00113
O3 0.00181 0.00162 0.00234
O4 -0.00155 0.00324 0.00814
O5 0.00000 -0.00014 0.00300
O6 0.02324 0.03871 0.01247
O7 -0.04167 -0.13417 -0.06229
O8 0.00472 -0.01236 0.00241
O9 0.01922 0.00257 -0.01050
O10 -0.00761 0.00542 0.01010
O11 -0.00222 0.00045 -0.00087
O12 -0.00066 -0.00294 0.00106
O13 0.00016 0.00056 0.00314
O14 -0.00186 0.00026 0.00039
O15 -0.00162 -0.00191 0.00127
O16 0.00105 -0.00152 0.00093
O17 -0.00186 0.00191 -0.00193
O18 -0.00092 0.00029 -0.01074
O19 0.00174 0.00829 -0.00115
O20 0.00150 0.00442 0.00040
O21 -0.00635 0.01923 -0.00701
O22 0.00431 0.00361 -0.00061
O23 0.00236 0.00371 -0.00064
O24 -0.00104 0.00271 -0.00128
O25 0.00094 0.00043 -0.00075
O26 0.00000 -0.00023 -0.00138
O27 0.00029 -0.00062 -0.00006
Rb1 0.00909 0.00986 0.00949
Rb2 0.00211 -0.00237 0.00264
Rb3 -0.00064 -0.00089 -0.00270
Ag1 -0.00017 0.00036 -0.00188
Ag2 0.00036 -0.00027 -0.00074
Sb1 -0.00163 -0.00226 -0.00795
Sb2 0.01166 0.04457 0.03421
Sb3 -0.00262 0.03995 0.00514
Sb4 0.00726 -0.00245 -0.00185
Sb5 0.00288 -0.00045 -0.00034
Sb6 -0.00173 -0.00444 0.00273
Sb7 -0.02011 -0.02646 0.00429
Sb8 -0.00623 -0.00633 0.00246
Sb9 -0.00037 0.00255 -0.00052
Tl1 -0.00036 0.00018 0.00027
Tl2 0.00288 0.00022 0.00088

O7 moved by -0.00422 -0.01439 0.00001
Li1 -0.00147 -0.00487 -0.00562
Li2 -0.00182 0.00131 -0.00144
O1 0.00151 -0.00023 -0.00044
O2 -0.00221 0.00101 -0.00402
O3 0.00084 -0.00233 0.00153
O4 0.00554 -0.00207 -0.00825
O5 -0.00143 -0.00025 -0.00446
O6 -0.02346 -0.03649 -0.01192
O7 0.04340 0.13303 0.06111
O8 -0.00662 0.01196 -0.00198
O9 -0.01763 -0.00154 0.01041
O10 0.01137 -0.00412 -0.00793
O11 0.00101 0.00113 0.00042
O12 0.00129 0.00230 -0.00120
O13 0.00236 -0.00064 -0.00034
O14 -0.00262 -0.00278 -0.00195
O15 -0.00030 0.00155 -0.00184
O16 0.00011 -0.00076 0.00048
O17 -0.00323 0.00119 -0.00182
O18 0.00057 0.00062 0.01081
O19 -0.00156 -0.00927 0.00385
O20 -0.00204 -0.00376 -0.00172
O21 0.00542 -0.01886 0.00581
O22 -0.00187 -0.00590 0.00308
O23 -0.00265 -0.00257 -0.00028
O24 -0.00168 -0.00374 -0.00009
O25 0.00038 -0.00056 0.00290
O26 -0.00143 0.00135 0.00175
O27 -0.00051 -0.00240 0.00045
Rb1 -0.00929 -0.00922 -0.00711
Rb2 -0.00197 0.00271 0.00131
Rb3 -0.00033 0.00040 -0.00130
Ag1 0.00076 -0.00009 -0.00043
Ag2 -0.00021 -0.00200 -0.00033
Sb1 -0.00154 0.00170 0.00548
Sb2 -0.01414 -0.04359 -0.03497
Sb3 0.00195 -0.03903 -0.00501
Sb4 -0.00500 0.00396 0.00331
Sb5 0.00116 -0.00016 0.00163
Sb6 0.00320 0.00485 -0.00248
Sb7 0.01994 0.02652 -0.00388
Sb8 0.00441 0.00603 -0.00133
Sb9 0.00087 -0.00120 -0.00068
Tl1 -0.00303 -0.00030 -0.00278
Tl2 0.00194 -0.00286 0.00128

O7 moved by 0.00120 0.00427 0.01433
Li1 0.00144 0.00589 0.01007
Li2 -0.00104 0.00144 -0.00128
O1 0.00046 0.00106 0.00595
O2 -0.00251 0.00114 0.00246
O3 0.00158 0.00076 0.00327
O4 -0.00370 0.00953 0.01338
O5 0.00160 0.00357 0.00876
O6 0.01722 0.02742 0.00020
O7 -0.04082 -0.09526 -0.25325
O8 0.03074 -0.00907 0.00416
O9 -0.02307 -0.01667 0.00264
O10 -0.01645 0.01467 0.01815
O11 -0.00256 0.00093 -0.00456
O12 -0.00177 -0.00225 0.00302
O13 -0.00106 0.00195 0.00709
O14 -0.00203 0.00049 0.00284
O15 -0.00251 -0.00168 0.00382
O16 -0.00011 -0.00212 0.00455
O17 -0.00393 0.00002 0.00460
O18 -0.00456 -0.01561 0.01578
O19 0.00048 0.00156 -0.00344
O20 0.00177 -0.00002 -0.00055
O21 -0.00072 0.00799 -0.00940
O22 0.00278 -0.00209 -0.00431
O23 0.00068 0.00127 -0.00722
O24 -0.00168 0.00282 -0.00213
O25 0.00001 -0.00088 0.00560
O26 -0.00065 -0.00072 0.00188
O27 -0.00112 -0.00257 0.00318
Rb1 0.00856 0.00853 0.01114
Rb2 0.00166 -0.00146 0.00446
Rb3 -0.00157 -0.00133 -0.00542
Ag1 -0.00087 0.00063 -0.00319
Ag2 -0.00001 -0.00197 0.00019
Sb1 -0.00191 -0.00583 -0.01710
Sb2 0.02608 0.04506 0.14421
Sb3 0.00528 0.01480 0.04749
Sb4 0.01377 -0.00583 -0.00421
Sb5 0.00709 -0.00185 -0.00823
Sb6 0.01007 0.01184 -0.00113
Sb7 -0.01664 -0.01319 0.01024
Sb8 0.00118 0.00890 0.00475
Sb9 0.00216 0.00197 -0.01012
Tl1 -0.00448 0.00364 -0.00338
Tl2 0.00116 0.00257 -0.00495

O7 moved by -0.00120 -0.00427 -0.01433
Li1 0.00133 -0.00772 -0.00995
Li2 -0.00052 -0.00089 0.00072
O1 0.00200 -0.00046 -0.00396
O2 -0.00220 0.00021 -0.00760
O3 0.00111 -0.00144 0.00057
O4 0.00747 -0.00811 -0.01324
O5 -0.00299 -0.00394 -0.01021
O6 -0.01762 -0.02564 -0.00014
O7 0.03973 0.09077 0.23673
O8 -0.03172 0.00851 -0.00370
O9 0.02442 0.01771 -0.00239
O10 0.02034 -0.01355 -0.01608
O11 0.00133 0.00064 0.00411
O12 0.00240 0.00162 -0.00315
O13 0.00358 -0.00204 -0.00428
O14 -0.00246 -0.00301 -0.00437
O15 0.00057 0.00130 -0.00435
O16 0.00126 -0.00018 -0.00313
O17 -0.00118 0.00305 -0.00827
O18 0.00405 0.01596 -0.01531
O19 -0.00020 -0.00248 0.00602
O20 -0.00230 0.00061 -0.00089
O21 -0.00046 -0.00704 0.00799
O22 -0.00038 -0.00021 0.00680
O23 -0.00102 -0.00004 0.00630
O24 -0.00105 -0.00388 0.00079
O25 0.00130 0.00075 -0.00340
O26 -0.00077 0.00184 -0.00148
O27 0.00089 -0.00046 -0.00277
Rb1 -0.00883 -0.00803 -0.00862
Rb2 -0.00151 0.00180 -0.00048
Rb3 0.00059 0.00085 0.00140
Ag1 0.00146 -0.00036 0.00088
Ag2 0.00015 -0.00034 -0.00125
Sb1 -0.00130 0.00519 0.01449
Sb2 -0.02550 -0.03854 -0.13085
Sb3 -0.00550 -0.01416 -0.04693
Sb4 -0.01149 0.00733 0.00561
Sb5 -0.00301 0.00124 0.00946
Sb6 -0.00849 -0.01121 0.00152
Sb7 0.01633 0.01308 -0.00977
Sb8 -0.00289 -0.00915 -0.00366
Sb9 -0.00163 -0.00064 0.00885
Tl1 0.00107 -0.00370 0.00089
Tl2 0.00362 -0.00522 0.00712

O8 moved by 0.01500 0.00001 -0.00005
Li1 0.00433 0.00177 -0.00320
Li2 -0.00151 0.00094 -0.00079
O1 0.00332 -0.00022 0.00050
O2 -0.00103 -0.00024 -0.00306
O3 0.00175 -0.00328 0.00174
O4 0.00597 -0.00580 -0.00418
O5 0.00128 -0.00393 -0.00534
O6 -0.00540 -0.01326 0.00277
O7 0.02903 -0.00211 0.03001
O8 -0.22412 0.01327 -0.03090
O9 -0.00710 0.00329 -0.00512
O10 -0.00219 0.00286 0.00370
O11 0.00007 -0.00782 -0.01535
O12 0.00081 0.00117 -0.00143
O13 0.00102 0.00023 0.00222
O14 -0.00053 -0.00248 -0.00251
O15 0.00160 0.00123 -0.00136
O16 0.01019 -0.01071 0.00790
O17 0.00176 0.00141 -0.00437
O18 0.02161 0.01854 -0.01174
O19 0.00140 -0.00091 0.00124
O20 -0.00324 0.00177 -0.00189
O21 -0.00304 0.00909 0.00159
O22 -0.00309 0.00016 0.00222
O23 -0.00543 0.01546 -0.00809
O24 -0.00209 -0.00088 -0.00139
O25 0.00044 -0.00011 0.00162
O26 0.00113 -0.00017 -0.00041
O27 0.00025 -0.00234 0.00074
Rb1 -0.00280 -0.00066 0.00030
Rb2 -0.00196 0.00237 0.00144
Rb3 0.00008 -0.00073 -0.00132
Ag1 0.00190 -0.00052 -0.00158
Ag2 0.01904 0.00497 0.00134
Sb1 -0.00886 0.00340 0.00344
Sb2 0.09669 -0.02364 -0.00046
Sb3 0.05918 0.00581 0.02960
Sb4 0.00497 0.00185 0.00688
Sb5 -0.00126 -0.00072 -0.00151
Sb6 -0.01282 -0.00793 0.00488
Sb7 0.01213 -0.00175 -0.00301
Sb8 0.00015 -0.00156 0.00596
Sb9 -0.00165 0.00130 -0.00063
Tl1 0.00404 0.00214 -0.00157
Tl2 0.00397 -0.00128 0.00113

O8 moved by -0.01500 -0.00001 0.00005
Li1 -0.00158 -0.00368 0.00333
Li2 -0.00005 -0.00041 0.00024
O1 -0.00084 0.00083 0.00146
O2 -0.00370 0.00159 -0.00207
O3 0.00090 0.00254 0.00211
O4 -0.00208 0.00692 0.00395
O5 -0.00277 0.00370 0.00410
O6 0.00477 0.01461 -0.00271
O7 -0.02794 0.00279 -0.03202
O8 0.23137 -0.01936 0.02941
O9 0.00862 -0.00227 0.00536
O10 0.00590 -0.00151 -0.00134
O11 -0.00123 0.00933 0.01482
O12 -0.00019 -0.00181 0.00131
O13 0.00148 -0.00030 0.00064
O14 -0.00393 -0.00003 0.00098
O15 -0.00353 -0.00157 0.00080
O16 -0.00899 0.00835 -0.00638
O17 -0.00686 0.00164 0.00075
O18 -0.02264 -0.01819 0.01220
O19 -0.00112 -0.00011 0.00132
O20 0.00271 -0.00119 0.00046
O21 0.00214 -0.00816 -0.00295
O22 0.00548 -0.00245 0.00027
O23 0.00503 -0.01413 0.00712
O24 -0.00063 -0.00015 0.00003
O25 0.00086 -0.00002 0.00054
O26 -0.00258 0.00129 0.00078
O27 -0.00049 -0.00069 -0.00033
Rb1 0.00311 0.00163 0.00255
Rb2 0.00210 -0.00201 0.00253
Rb3 -0.00105 0.00024 -0.00271
Ag1 -0.00133 0.00076 -0.00076
Ag2 -0.01695 -0.00660 -0.00210
Sb1 0.00577 -0.00401 -0.00589
Sb2 -0.10869 0.02955 0.00079
Sb3 -0.05951 -0.00495 -0.02927
Sb4 -0.00275 -0.00037 -0.00554
Sb5 0.00534 0.00008 0.00270
Sb6 0.01440 0.00862 -0.00453
Sb7 -0.01236 0.00174 0.00349
Sb8 -0.00187 0.00123 -0.00485
Sb9 0.00220 0.00005 -0.00058
Tl1 -0.00738 -0.00213 -0.00101
Tl2 0.00082 -0.00136 0.00100

O8 moved by 0.00422 0.01439 -0.00001
Li1 0.00291 0.00054 0.00247
Li2 -0.00071 0.00018 -0.00009
O1 -0.00026 0.00389 0.00178
O2 -0.00362 0.00141 -0.00153
O3 0.00090 0.00091 0.00207
O4 -0.00253 -0.00075 -0.00093
O5 -0.00911 0.00377 0.00603
O6 -0.01088 0.02120 -0.00718
O7 0.00801 -0.01214 0.00324
O8 -0.04965 -0.11838 -0.05337
O9 -0.00136 -0.00144 -0.00965
O10 0.00280 0.00140 0.00555
O11 -0.00240 0.00316 0.00684
O12 0.00009 -0.00161 0.00127
O13 0.00113 -0.00082 0.00278
O14 -0.00226 -0.00061 0.00051
O15 -0.00171 -0.00111 0.00045
O16 0.00428 -0.00544 0.00316
O17 -0.00102 0.00179 -0.00206
O18 0.01134 0.00278 -0.00615
O19 0.00256 0.00246 0.00082
O20 0.00123 0.00408 -0.00064
O21 0.01738 0.03090 0.00468
O22 0.00225 0.00217 -0.00001
O23 0.00001 0.01527 -0.00851
O24 -0.00039 0.00205 -0.00135
O25 0.00100 0.00030 -0.00131
O26 -0.00045 0.00037 -0.00064
O27 -0.00105 -0.00124 -0.00053
Rb1 -0.00030 0.00033 0.00096
Rb2 0.00167 -0.00192 0.00263
Rb3 -0.00073 0.00055 -0.00225
Ag1 -0.00163 -0.00114 -0.00306
Ag2 0.01268 0.00448 0.00367
Sb1 0.00547 -0.00333 -0.00299
Sb2 0.00936 0.03161 0.00741
Sb3 0.01930 0.04528 0.04422
Sb4 0.00017 -0.00198 -0.00572
Sb5 0.00226 0.00139 -0.00165
Sb6 -0.00461 -0.00438 0.00084
Sb7 -0.01556 -0.02522 0.00339
Sb8 -0.00247 -0.00181 0.00816
Sb9 0.00208 -0.00093 0.00068
Tl1 0.00159 0.00363 -0.00485
Tl2 0.00221 -0.00160 0.00088

O8 moved by -0.00422 -0.01439 0.00001
Li1 -0.00009 -0.00238 -0.00234
Li2 -0.00085 0.00037 -0.00046
O1 0.00277 -0.00331 0.00017
O2 -0.00110 -0.00007 -0.00359
O3 0.00175 -0.00162 0.00178
O4 0.00665 0.00183 0.00069
O5 0.00759 -0.00408 -0.00733
O6 0.00982 -0.01969 0.00718
O7 -0.00575 0.01289 -0.00381
O8 0.04757 0.11911 0.05613
O9 0.00285 0.00252 0.00968
O10 0.00086 -0.00001 -0.00317
O11 0.00135 -0.00167 -0.00745
O12 0.00054 0.00097 -0.00140
O13 0.00139 0.00075 0.00007
O14 -0.00219 -0.00191 -0.00206
O15 -0.00021 0.00075 -0.00101
O16 -0.00311 0.00314 -0.00176
O17 -0.00407 0.00130 -0.00167
O18 -0.01185 -0.00189 0.00630
O19 -0.00235 -0.00340 0.00182
O20 -0.00181 -0.00344 -0.00072
O21 -0.01898 -0.03109 -0.00632
O22 0.00009 -0.00450 0.00246
O23 -0.00025 -0.01401 0.00749
O24 -0.00232 -0.00307 -0.00003
O25 0.00032 -0.00043 0.00348
O26 -0.00095 0.00074 0.00102
O27 0.00085 -0.00178 0.00094
Rb1 0.00059 0.00060 0.00186
Rb2 -0.00157 0.00229 0.00133
Rb3 -0.00024 -0.00106 -0.00177
Ag1 0.00221 0.00138 0.00070
Ag2 -0.01196 -0.00667 -0.00456
Sb1 -0.00864 0.00277 0.00054
Sb2 -0.01122 -0.03075 -0.00934
Sb3 -0.02002 -0.04498 -0.04637
Sb4 0.00209 0.00348 0.00718
Sb5 0.00177 -0.00201 0.00292
Sb6 0.00610 0.00483 -0.00052
Sb7 0.01562 0.02530 -0.00302
Sb8 0.00067 0.00151 -0.00698
Sb9 -0.00159 0.00232 -0.00192
Tl1 -0.00498 -0.00395 0.00263
Tl2 0.00261 -0.00103 0.00126

O8 moved by 0.00120 0.00427 0.01433
Li1 0.00029 0.00346 0.00119
Li2 -0.00059 0.00034 -0.00146
O1 0.00289 -0.00306 0.00433
O2 -0.00373 0.00222 0.00197
O3 0.00125 0.00140 0.00085
O4 -0.00261 -0.00033 -0.00484
O5 -0.01679 0.01141 0.01093
O6 -0.00278 0.00635 -0.01030
O7 0.03098 -0.00938 0.00402
O8 -0.04191 -0.07823 -0.20294
O9 -0.00225 -0.01652 0.01995
O10 0.00442 0.00394 0.01195
O11 -0.00367 0.00991 0.01476
O12 -0.00108 -0.00255 0.00493
O13 0.00123 0.00036 0.00637
O14 -0.00280 0.00084 0.00448
O15 -0.00281 -0.00233 0.00181
O16 0.00215 -0.00453 0.00266
O17 -0.00249 0.00104 0.00179
O18 -0.01174 -0.00997 -0.00103
O19 0.00215 -0.00071 -0.00415
O20 -0.00058 0.00005 -0.00613
O21 0.01442 0.02432 -0.00340
O22 0.00237 -0.00203 -0.00028
O23 -0.00144 0.00545 -0.00781
O24 -0.00066 0.00220 0.00022
O25 -0.00081 -0.00069 0.00824
O26 -0.00226 0.00039 0.00317
O27 -0.00028 -0.00205 0.00321
Rb1 -0.00033 -0.00042 0.00005
Rb2 0.00165 -0.00154 0.00451
Rb3 -0.00078 0.00005 -0.00492
Ag1 -0.00242 -0.00112 -0.00396
Ag2 0.00680 0.00315 0.00505
Sb1 0.00833 -0.00437 -0.00205
Sb2 0.00023 0.01943 0.04769
Sb3 0.02630 0.04361 0.11038
Sb4 0.00017 -0.00582 -0.01732
Sb5 0.00275 -0.00083 -0.00702
Sb6 0.00131 0.00511 0.00339
Sb7 -0.01521 -0.01295 0.01044
Sb8 0.00914 0.01115 -0.00048
Sb9 0.00462 0.00107 -0.01064
Tl1 -0.00279 0.00229 0.00427
Tl2 -0.00068 -0.00012 -0.00386

O8 moved by -0.00120 -0.00427 -0.01433
Li1 0.00254 -0.00536 -0.00113
Li2 -0.00098 0.00020 0.00092
O1 -0.00038 0.00364 -0.00238
O2 -0.00100 -0.00086 -0.00710
O3 0.00142 -0.00207 0.00298
O4 0.00678 0.00144 0.00460
O5 0.01510 -0.01157 -0.01213
O6 0.00212 -0.00548 0.01049
O7 -0.02955 0.01027 -0.00461
O8 0.04454 0.08438 0.21793
O9 0.00384 0.01813 -0.02043
O10 -0.00080 -0.00256 -0.00959
O11 0.00275 -0.00866 -0.01564
O12 0.00172 0.00193 -0.00510
O13 0.00128 -0.00046 -0.00355
O14 -0.00164 -0.00339 -0.00606
O15 0.00087 0.00194 -0.00238
O16 -0.00099 0.00225 -0.00130
O17 -0.00258 0.00205 -0.00558
O18 0.01154 0.01093 0.00095
O19 -0.00192 -0.00029 0.00678
O20 -0.00003 0.00058 0.00472
O21 -0.01581 -0.02405 0.00216
O22 -0.00003 -0.00023 0.00285
O23 0.00109 -0.00437 0.00700
O24 -0.00208 -0.00328 -0.00157
O25 0.00215 0.00058 -0.00616
O26 0.00087 0.00073 -0.00280
O27 0.00007 -0.00096 -0.00283
Rb1 0.00061 0.00136 0.00278
Rb2 -0.00155 0.00192 -0.00057
Rb3 -0.00018 -0.00054 0.00091
Ag1 0.00299 0.00134 0.00161
Ag2 -0.00661 -0.00541 -0.00617
Sb1 -0.01149 0.00379 -0.00037
Sb2 -0.00299 -0.01827 -0.04992
Sb3 -0.03031 -0.04934 -0.12377
Sb4 0.00214 0.00741 0.01894
Sb5 0.00127 0.00026 0.00836
Sb6 0.00010 -0.00474 -0.00304
Sb7 0.01533 0.01319 -0.01007
Sb8 -0.01105 -0.01166 0.00150
Sb9 -0.00416 0.00026 0.00946
Tl1 -0.00057 -0.00248 -0.00672
Tl2 0.00553 -0.00253 0.00605

O9 moved by 0.01500 0.00001 -0.00005
Li1 0.03693 -0.01794 -0.01188
Li2 -0.00331 -0.00177 -0.00017
O1 0.00142 -0.00047 -0.00104
O2 0.00013 -0.00128 -0.00620
O3 0.00211 -0.00074 0.00170
O4 0.00502 -0.00157 -0.00234
O5 0.00054 0.00001 -0.00093
O6 -0.00347 -0.00644 -0.00429
O7 0.02992 0.01080 -0.03052
O8 -0.00861 0.00000 -0.00251
O9 -0.20535 -0.11360 0.05868
O10 -0.00199 0.01883 0.01042
O11 -0.00374 -0.00982 0.00050
O12 -0.00126 -0.00804 -0.00616
O13 -0.00043 0.00096 0.00077
O14 -0.00092 -0.00148 -0.00195
O15 -0.00049 -0.00047 -0.00114
O16 0.00109 -0.00087 -0.00009
O17 -0.00067 -0.00005 -0.00312
O18 -0.00002 0.00322 -0.00317
O19 0.00068 -0.00009 0.00202
O20 -0.00182 0.00095 0.00122
O21 -0.00074 0.00654 -0.00270
O22 -0.00563 -0.00087 0.00287
O23 -0.00038 0.01682 0.01366
O24 0.00155 0.00817 -0.00309
O25 0.00171 0.00476 -0.01326
O26 0.01774 0.00470 -0.01155
O27 0.00260 0.00208 -0.00337
Rb1 -0.00315 0.00065 0.00006
Rb2 -0.00163 0.00017 0.00118
Rb3 -0.00041 -0.00150 -0.00164
Ag1 0.00125 0.00020 -0.00095
Ag2 -0.00113 0.00063 -0.00307
Sb1 -0.00415 0.00098 0.00230
Sb2 0.00204 0.00503 0.01552
Sb3 0.03524 0.01297 -0.00595
Sb4 0.01178 -0.00041 0.00225
Sb5 -0.00001 -0.00209 0.00367
Sb6 -0.00119 -0.00072 0.00087
Sb7 0.01182 -0.00575 -0.00431
Sb8 0.08765 0.06866 -0.00923
Sb9 -0.00398 0.00704 0.01650
Tl1 -0.00054 -0.00122 0.00008
Tl2 0.00380 0.00304 0.00034

O9 moved by -0.01500 -0.00001 0.00005
Li1 -0.03654 0.01815 0.01304
Li2 0.00174 0.00227 -0.00037
O1 0.00107 0.00104 0.00298
O2 -0.00482 0.00260 0.00102
O3 0.00055 0.00003 0.00214
O4 -0.00094 0.00274 0.00215
O5 -0.00196 -0.00037 -0.00050
O6 0.00279 0.00756 0.00442
O7 -0.02864 -0.01047 0.03049
O8 0.00709 -0.00028 0.00281
O9 0.20594 0.10667 -0.05864
O10 0.00580 -0.01758 -0.00813
O11 0.00245 0.01150 -0.00090
O12 0.00182 0.00727 0.00603
O13 0.00294 -0.00104 0.00206
O14 -0.00354 -0.00101 0.00045
O15 -0.00144 0.00011 0.00058
O16 0.00009 -0.00143 0.00150
O17 -0.00442 0.00313 -0.00059
O18 -0.00036 -0.00240 0.00323
O19 -0.00043 -0.00089 0.00059
O20 0.00125 -0.00032 -0.00263
O21 -0.00037 -0.00573 0.00129
O22 0.00786 -0.00143 -0.00029
O23 -0.00001 -0.01539 -0.01425
O24 -0.00427 -0.00917 0.00174
O25 -0.00044 -0.00482 0.01509
O26 -0.01848 -0.00351 0.01160
O27 -0.00278 -0.00505 0.00373
Rb1 0.00345 0.00034 0.00277
Rb2 0.00176 0.00016 0.00278
Rb3 -0.00056 0.00099 -0.00238
Ag1 -0.00065 0.00007 -0.00136
Ag2 0.00126 -0.00290 0.00198
Sb1 0.00097 -0.00155 -0.00475
Sb2 -0.00453 -0.00399 -0.01766
Sb3 -0.03588 -0.01259 0.00644
Sb4 -0.00954 0.00179 -0.00100
Sb5 0.00404 0.00143 -0.00242
Sb6 0.00271 0.00125 -0.00052
Sb7 -0.01184 0.00579 0.00474
Sb8 -0.08579 -0.06280 0.00911
Sb9 0.00451 -0.00558 -0.01751
Tl1 -0.00285 0.00111 -0.00256
Tl2 0.00098 -0.00566 0.00176

O9 moved by 0.00422 0.01439 -0.00001
Li1 -0.00455 0.01797 0.00191
Li2 -0.00182 -0.00169 0.00010
O1 0.00168 -0.00124 -0.00023
O2 -0.00217 -0.00097 -0.00422
O3 0.00115 -0.00066 0.00218
O4 0.00397 -0.00174 -0.00202
O5 0.00035 -0.00150 -0.00114
O6 -0.00814 -0.00657 0.00751
O7 0.02703 0.00018 -0.02658
O8 -0.00036 -0.00280 -0.01721
O9 -0.16611 -0.35434 0.08731
O10 0.00772 0.03282 0.01812
O11 -0.01265 0.02383 0.00360
O12 -0.00722 -0.00753 0.00834
O13 -0.00050 0.00215 0.00273
O14 -0.00277 0.00200 0.00087
O15 -0.00134 -0.00070 -0.00029
O16 0.00046 0.00002 -0.00018
O17 -0.00130 0.00094 -0.00265
O18 0.00161 0.00447 -0.00336
O19 -0.00092 0.00277 0.00478
O20 -0.00114 0.00271 0.00115
O21 0.00608 0.01696 -0.00596
O22 -0.00139 0.04213 0.01423
O23 0.00822 0.01497 0.01946
O24 0.00736 0.01595 -0.00413
O25 0.01441 0.00057 -0.02780
O26 0.01019 -0.00241 -0.00588
O27 0.00429 0.00297 -0.00281
Rb1 -0.00027 -0.00087 0.00033
Rb2 -0.00044 -0.00203 0.00238
Rb3 -0.00070 -0.00306 -0.00071
Ag1 0.00067 0.00080 -0.00191
Ag2 0.00043 0.00245 -0.00203
Sb1 -0.00241 0.00180 0.00015
Sb2 -0.00256 0.01578 0.01267
Sb3 0.02275 0.08259 -0.03209
Sb4 0.01179 -0.01670 -0.01644
Sb5 0.00094 -0.00410 0.00209
Sb6 -0.00046 -0.00353 -0.00075
Sb7 0.00456 -0.01647 -0.02276
Sb8 0.08579 0.12053 -0.01769
Sb9 -0.00624 0.01764 0.00876
Tl1 -0.00084 -0.00310 0.00163
Tl2 0.00483 0.00704 -0.00145

O9 moved by -0.00422 -0.01439 0.00001
Li1 0.00724 -0.01999 -0.00178
Li2 0.00024 0.00225 -0.00064
O1 0.00082 0.00180 0.00218
O2 -0.00251 0.00232 -0.00093
O3 0.00151 -0.00006 0.00169
O4 0.00010 0.00291 0.00186
O5 -0.00177 0.00118 -0.00023
O6 0.00740 0.00763 -0.00741
O7 -0.02544 0.00067 0.02622
O8 -0.00116 0.00265 0.01784
O9 0.16029 0.35472 -0.09114
O10 -0.00436 -0.03246 -0.01639
O11 0.01190 -0.02263 -0.00406
O12 0.00786 0.00700 -0.00848
O13 0.00303 -0.00222 0.00004
O14 -0.00169 -0.00453 -0.00245
O15 -0.00059 0.00036 -0.00028
O16 0.00071 -0.00232 0.00161
O17 -0.00379 0.00211 -0.00108
O18 -0.00199 -0.00365 0.00343
O19 0.00115 -0.00373 -0.00208
O20 0.00057 -0.00211 -0.00250
O21 -0.00719 -0.01618 0.00462
O22 0.00343 -0.04311 -0.01151
O23 -0.00834 -0.01368 -0.01994
O24 -0.01012 -0.01713 0.00280
O25 -0.01295 -0.00082 0.02944
O26 -0.01158 0.00337 0.00626
O27 -0.00449 -0.00600 0.00322
Rb1 0.00059 0.00179 0.00251
Rb2 0.00055 0.00239 0.00156
Rb3 -0.00025 0.00256 -0.00327
Ag1 -0.00007 -0.00055 -0.00041
Ag2 -0.00030 -0.00472 0.00097
Sb1 -0.00079 -0.00240 -0.00265
Sb2 0.00014 -0.01480 -0.01482
Sb3 -0.02643 -0.09281 0.03899
Sb4 -0.00973 0.01822 0.01802
Sb5 0.00310 0.00349 -0.00082
Sb6 0.00197 0.00410 0.00102
Sb7 -0.00460 0.01659 0.02293
Sb8 -0.07654 -0.10931 0.01636
Sb9 0.00673 -0.01622 -0.01008
Tl1 -0.00256 0.00303 -0.00415
Tl2 -0.00011 -0.00967 0.00355

O9 moved by 0.00120 0.00427 0.01433
Li1 -0.00910 0.00860 0.01065
Li2 -0.00050 0.00040 0.00057
O1 0.00046 0.00027 0.00399
O2 -0.00096 0.00076 -0.00222
O3 0.00108 -0.00057 0.00402
O4 0.00163 0.00096 0.00235
O5 -0.00077 0.00172 0.00416
O6 -0.00666 0.00671 0.00768
O7 -0.00670 -0.00566 -0.00257
O8 -0.00561 -0.00924 0.01836
O9 0.00911 -0.03165 -0.08790
O10 0.00623 0.01501 0.00160
O11 -0.00264 0.00088 -0.00729
O12 -0.00584 0.00670 0.00689
O13 0.00054 0.00150 0.00267
O14 -0.00257 -0.00076 -0.00198
O15 -0.00146 -0.00035 0.00108
O16 0.00078 -0.00140 0.00302
O17 -0.00158 -0.00048 0.00025
O18 -0.00166 -0.00116 0.00178
O19 -0.00013 0.00048 0.00223
O20 -0.00097 0.00136 0.00376
O21 -0.00051 0.00118 -0.00130
O22 0.00136 0.00421 -0.00624
O23 0.00867 0.01691 0.00738
O24 -0.00067 0.00193 -0.00332
O25 -0.00877 -0.00945 0.01464
O26 -0.00365 -0.00088 -0.00512
O27 -0.00150 -0.00248 0.00087
Rb1 0.00037 0.00026 0.00294
Rb2 -0.00022 -0.00052 0.00197
Rb3 -0.00105 -0.00027 -0.00225
Ag1 -0.00033 -0.00006 -0.00352
Ag2 -0.00319 0.00020 -0.00355
Sb1 -0.00064 -0.00201 -0.00684
Sb2 0.00920 0.00143 -0.01083
Sb3 -0.00124 -0.00869 0.03140
Sb4 0.00470 -0.00805 0.00458
Sb5 0.00274 -0.00019 -0.00178
Sb6 0.00218 0.00114 -0.00459
Sb7 0.00355 -0.01282 -0.00321
Sb8 0.01355 0.01826 0.02314
Sb9 0.00908 0.00163 -0.00310
Tl1 -0.00264 0.00248 -0.00439
Tl2 -0.00368 0.00175 0.00005

O9 moved by -0.00120 -0.00427 -0.01433
Li1 0.01159 -0.01035 -0.01067
Li2 -0.00106 0.00015 -0.00113
O1 0.00205 0.00030 -0.00202
O2 -0.00377 0.00060 -0.00288
O3 0.00157 -0.00014 -0.00018
O4 0.00244 0.00019 -0.00256
O5 -0.00068 -0.00208 -0.00558
O6 0.00577 -0.00539 -0.00741
O7 0.00872 0.00633 0.00176
O8 0.00394 0.00871 -0.01734
O9 -0.00671 0.03304 0.08925
O10 -0.00266 -0.01392 0.00064
O11 0.00153 0.00076 0.00680
O12 0.00665 -0.00752 -0.00718
O13 0.00198 -0.00159 0.00018
O14 -0.00189 -0.00176 0.00047
O15 -0.00046 -0.00001 -0.00163
O16 0.00039 -0.00090 -0.00160
O17 -0.00352 0.00358 -0.00395
O18 0.00125 0.00198 -0.00175
O19 0.00038 -0.00145 0.00036
O20 0.00040 -0.00074 -0.00521
O21 -0.00064 -0.00041 -0.00010
O22 0.00094 -0.00653 0.00872
O23 -0.00876 -0.01538 -0.00809
O24 -0.00208 -0.00299 0.00198
O25 0.01024 0.00951 -0.01279
O26 0.00222 0.00195 0.00556
O27 0.00129 -0.00054 -0.00044
Rb1 -0.00007 0.00069 -0.00011
Rb2 0.00034 0.00087 0.00201
Rb3 0.00009 -0.00023 -0.00179
Ag1 0.00090 0.00034 0.00123
Ag2 0.00328 -0.00249 0.00248
Sb1 -0.00249 0.00144 0.00436
Sb2 -0.01143 -0.00036 0.00878
Sb3 0.00049 0.00950 -0.03152
Sb4 -0.00245 0.00955 -0.00327
Sb5 0.00131 -0.00044 0.00300
Sb6 -0.00066 -0.00063 0.00496
Sb7 -0.00362 0.01284 0.00373
Sb8 -0.01589 -0.01917 -0.02244
Sb9 -0.00860 -0.00030 0.00175
Tl1 -0.00076 -0.00254 0.00186
Tl2 0.00843 -0.00445 0.00180

O10 moved by 0.01500 0.00001 -0.00005
Li1 0.00226 0.00035 -0.00043
Li2 -0.00246 0.00141 0.00048
O1 0.00290 0.00064 -0.00243
O2 0.00165 -0.00113 -0.00285
O3 0.00246 -0.00011 0.00207
O4 0.00389 -0.00122 -0.00189
O5 -0.00064 -0.00029 -0.00022
O6 -0.00180 -0.00113 -0.00024
O7 0.00223 -0.00996 -0.01670
O8 -0.00487 0.00201 0.00267
O9 -0.00325 0.00786 0.00282
O10 -0.25842 0.03651 -0.02494
O11 0.03275 0.00099 0.02827
O12 0.01772 0.01588 -0.01168
O13 0.00225 -0.00261 -0.00249
O14 0.00471 -0.00603 -0.00391
O15 0.00116 -0.00027 -0.00098
O16 0.00187 -0.00186 0.00064
O17 0.00080 -0.00036 -0.00140
O18 -0.00022 0.00135 -0.00115
O19 0.00158 -0.00055 0.00024
O20 -0.00050 0.00041 -0.00036
O21 -0.00723 0.00367 -0.00712
O22 -0.00012 0.00481 0.00039
O23 -0.00226 0.00179 0.00129
O24 -0.00587 -0.01473 0.00061
O25 -0.00307 0.00138 -0.00046
O26 0.00065 -0.00108 0.00011
O27 0.00040 -0.00234 -0.00077
Rb1 -0.00400 0.00010 0.00138
Rb2 -0.00079 0.00217 -0.00002
Rb3 0.00154 0.00136 -0.00053
Ag1 0.00171 -0.00063 0.00015
Ag2 -0.00038 -0.00157 -0.00113
Sb1 -0.00447 0.00077 0.00013
Sb2 0.00269 0.00265 0.00634
Sb3 0.06588 0.00963 0.04070
Sb4 0.14821 -0.04412 -0.01513
Sb5 -0.00458 0.00326 0.00482
Sb6 -0.00176 0.00010 -0.00010
Sb7 0.00034 -0.00380 0.00250
Sb8 0.00835 0.00005 -0.00141
Sb9 -0.00704 -0.00870 0.00349
Tl1 -0.00012 -0.00023 -0.00068
Tl2 0.00580 0.00361 -0.00009

O10 moved by -0.01500 -0.00001 0.00005
Li1 0.00053 -0.00223 0.00055
Li2 0.00090 -0.00086 -0.00104
O1 -0.00040 -0.00006 0.00433
O2 -0.00635 0.00250 -0.00235
O3 0.00021 -0.00059 0.00177
O4 0.00019 0.00236 0.00168
O5 -0.00079 -0.00006 -0.00120
O6 0.00107 0.00229 0.00037
O7 -0.00013 0.01060 0.01599
O8 0.00322 -0.00235 -0.00210
O9 0.00457 -0.00693 -0.00276
O10 0.25030 -0.02931 0.03001
O11 -0.03288 0.00060 -0.02763
O12 -0.01663 -0.01618 0.01124
O13 0.00028 0.00248 0.00516
O14 -0.00920 0.00350 0.00237
O15 -0.00308 -0.00009 0.00041
O16 -0.00069 -0.00046 0.00078
O17 -0.00587 0.00339 -0.00230
O18 -0.00018 -0.00054 0.00119
O19 -0.00129 -0.00045 0.00239
O20 -0.00004 0.00021 -0.00109
O21 0.00612 -0.00284 0.00553
O22 0.00253 -0.00715 0.00213
O23 0.00188 -0.00058 -0.00220
O24 0.00299 0.01354 -0.00188
O25 0.00436 -0.00147 0.00264
O26 -0.00207 0.00225 0.00030
O27 -0.00062 -0.00068 0.00117
Rb1 0.00389 0.00087 0.00154
Rb2 0.00093 -0.00180 0.00397
Rb3 -0.00255 -0.00195 -0.00361
Ag1 -0.00111 0.00088 -0.00244
Ag2 0.00050 -0.00074 0.00006
Sb1 0.00128 -0.00134 -0.00254
Sb2 -0.00496 -0.00160 -0.00837
Sb3 -0.06689 -0.00873 -0.03984
Sb4 -0.13446 0.03978 0.01282
Sb5 0.00859 -0.00384 -0.00355
Sb6 0.00323 0.00046 0.00043
Sb7 -0.00057 0.00378 -0.00208
Sb8 -0.01007 -0.00042 0.00244
Sb9 0.00751 0.00994 -0.00471
Tl1 -0.00326 0.00017 -0.00181
Tl2 -0.00104 -0.00630 0.00226

O10 moved by 0.00422 0.01439 -0.00001
Li1 0.00257 -0.00339 -0.00022
Li2 0.00141 -0.00147 -0.00143
O1 0.00187 0.00052 0.00011
O2 -0.00147 0.00013 -0.00243
O3 0.00117 0.00013 0.00152
O4 0.00153 0.00120 0.00120
O5 -0.00097 -0.00088 0.00019
O6 0.00041 0.00285 0.00003
O7 -0.00165 0.00309 0.00783
O8 0.00016 0.00052 0.00401
O9 0.01737 0.03061 0.00581
O10 -0.03828 -0.12078 -0.05954
O11 0.00774 -0.01083 0.00257
O12 0.01100 0.00189 -0.00602
O13 -0.00606 0.00235 0.00867
O14 -0.00367 -0.00155 -0.00054
O15 -0.00135 -0.00159 0.00084
O16 -0.00055 -0.00043 0.00150
O17 -0.00417 0.00627 -0.00198
O18 -0.00039 -0.00058 0.00100
O19 0.00032 -0.00049 0.00055
O20 0.00007 0.00087 -0.00216
O21 -0.00254 -0.00097 -0.01059
O22 0.00369 0.00805 -0.00168
O23 0.00136 0.00391 -0.00085
O24 -0.01324 0.02644 -0.00626
O25 0.00253 0.00343 0.00132
O26 0.00114 0.00500 0.00089
O27 -0.00009 0.00059 0.00079
Rb1 -0.00050 0.00218 0.00234
Rb2 0.00095 0.00021 0.00293
Rb3 0.00097 0.00319 0.00069
Ag1 0.00019 0.00178 -0.00167
Ag2 -0.00027 -0.00117 -0.00085
Sb1 -0.00159 0.00179 -0.00225
Sb2 -0.00170 -0.00138 -0.00732
Sb3 0.02267 0.04301 0.04597
Sb4 0.01006 0.03260 0.00757
Sb5 0.00768 -0.00436 -0.00198
Sb6 0.00188 -0.00049 0.00135
Sb7 -0.00247 -0.00348 0.00529
Sb8 -0.01815 -0.02501 0.00596
Sb9 -0.00306 -0.00477 -0.00081
Tl1 -0.00191 -0.00023 -0.00145
Tl2 0.00535 0.00128 -0.00085

O10 moved by -0.00422 -0.01439 0.00001
Li1 0.00027 0.00150 0.00035
Li2 -0.00298 0.00201 0.00088
O1 0.00063 0.00004 0.00186
O2 -0.00325 0.00122 -0.00270
O3 0.00149 -0.00084 0.00233
O4 0.00253 -0.00004 -0.00140
O5 -0.00047 0.00053 -0.00160
O6 -0.00116 -0.00169 0.00012
O7 0.00361 -0.00242 -0.00845
O8 -0.00177 -0.00089 -0.00347
O9 -0.01537 -0.02859 -0.00549
O10 0.04214 0.12142 0.06003
O11 -0.00905 0.01222 -0.00320
O12 -0.01027 -0.00262 0.00583
O13 0.00861 -0.00243 -0.00591
O14 -0.00085 -0.00091 -0.00097
O15 -0.00058 0.00125 -0.00140
O16 0.00172 -0.00188 -0.00008
O17 -0.00094 -0.00318 -0.00174
O18 -0.00001 0.00139 -0.00095
O19 -0.00007 -0.00048 0.00206
O20 -0.00063 -0.00025 0.00072
O21 0.00143 0.00172 0.00924
O22 -0.00138 -0.01036 0.00427
O23 -0.00169 -0.00267 0.00001
O24 0.01090 -0.02793 0.00504
O25 -0.00120 -0.00359 0.00078
O26 -0.00251 -0.00392 -0.00054
O27 -0.00012 -0.00360 -0.00039
Rb1 0.00082 -0.00122 0.00049
Rb2 -0.00082 0.00012 0.00104
Rb3 -0.00213 -0.00388 -0.00500
Ag1 0.00039 -0.00151 -0.00065
Ag2 0.00038 -0.00111 -0.00022
Sb1 -0.00156 -0.00238 -0.00023
Sb2 -0.00060 0.00241 0.00518
Sb3 -0.02324 -0.04208 -0.04338
Sb4 -0.00845 -0.03080 -0.00623
Sb5 -0.00359 0.00371 0.00320
Sb6 -0.00036 0.00104 -0.00098
Sb7 0.00236 0.00343 -0.00495
Sb8 0.01620 0.02459 -0.00480
Sb9 0.00358 0.00622 -0.00042
Tl1 -0.00148 0.00017 -0.00105
Tl2 -0.00055 -0.00369 0.00276

O10 moved by 0.00120 0.00427 0.01433
Li1 0.00235 -0.00359 0.00178
Li2 0.00011 -0.00057 0.00058
O1 0.00087 -0.00017 0.00418
O2 -0.00291 0.00055 -0.00163
O3 0.00085 -0.00057 0.00432
O4 0.00075 0.00242 0.00516
O5 -0.00079 0.00038 0.00386
O6 0.00094 0.00341 0.00165
O7 -0.00353 0.01138 0.01672
O8 0.00195 0.00365 0.01087
O9 0.01460 0.02410 -0.00298
O10 -0.03883 -0.08976 -0.22595
O11 0.02922 -0.00751 -0.00085
O12 -0.01220 -0.01132 0.00040
O13 -0.01503 0.00993 0.01594
O14 -0.00445 -0.00140 -0.00535
O15 -0.00270 -0.00292 0.00258
O16 -0.00036 0.00014 0.00615
O17 0.00030 -0.00023 0.00408
O18 -0.00177 -0.00153 0.00474
O19 -0.00227 -0.00007 0.00452
O20 -0.00217 -0.00009 0.00573
O21 -0.00440 -0.01570 0.01916
O22 0.00159 0.00074 -0.00346
O23 0.00190 -0.00028 -0.00193
O24 -0.00379 0.01055 -0.01132
O25 0.00002 0.00012 -0.00371
O26 0.00027 0.00175 -0.00435
O27 0.00077 0.00116 -0.00001
Rb1 -0.00029 0.00130 0.00560
Rb2 -0.00079 0.00182 0.00104
Rb3 0.00161 0.00430 0.00349
Ag1 -0.00059 0.00250 -0.00459
Ag2 -0.00112 -0.00073 -0.00233
Sb1 -0.00048 0.00089 -0.00956
Sb2 -0.00131 -0.00500 -0.01996
Sb3 0.03681 0.04142 0.12663
Sb4 -0.00436 0.02240 0.05299
Sb5 0.01097 -0.00656 -0.00164
Sb6 0.00576 -0.00141 -0.00994
Sb7 0.01020 0.01143 -0.00159
Sb8 -0.01743 -0.01390 0.01286
Sb9 0.00140 0.00543 0.00001
Tl1 -0.00442 0.00020 -0.00678
Tl2 0.00272 0.00134 0.00291

O10 moved by -0.00120 -0.00427 -0.01433
Li1 0.00045 0.00166 -0.00165
Li2 -0.00164 0.00109 -0.00116
O1 0.00161 0.00073 -0.00216
O2 -0.00182 0.00081 -0.00348
O3 0.00180 -0.00016 -0.00046
O4 0.00329 -0.00124 -0.00532
O5 -0.00064 -0.00070 -0.00525
O6 -0.00164 -0.00220 -0.00152
O7 0.00532 -0.01043 -0.01707
O8 -0.00353 -0.00402 -0.01030
O9 -0.01281 -0.02257 0.00290
O10 0.03747 0.08585 0.21423
O11 -0.02988 0.00882 0.00010
O12 0.01269 0.01055 -0.00040
O13 0.01776 -0.01015 -0.01336
O14 -0.00008 -0.00108 0.00385
O15 0.00077 0.00259 -0.00313
O16 0.00154 -0.00246 -0.00474
O17 -0.00541 0.00326 -0.00779
O18 0.00136 0.00232 -0.00466
O19 0.00250 -0.00091 -0.00190
O20 0.00159 0.00069 -0.00709
O21 0.00318 0.01596 -0.02004
O22 0.00082 -0.00295 0.00593
O23 -0.00222 0.00146 0.00097
O24 0.00101 -0.01123 0.00997
O25 0.00134 -0.00026 0.00584
O26 -0.00167 -0.00058 0.00472
O27 -0.00100 -0.00421 0.00045
Rb1 0.00063 -0.00034 -0.00276
Rb2 0.00092 -0.00148 0.00294
Rb3 -0.00291 -0.00518 -0.00789
Ag1 0.00117 -0.00226 0.00226
Ag2 0.00123 -0.00156 0.00126
Sb1 -0.00266 -0.00152 0.00703
Sb2 -0.00102 0.00596 0.01766
Sb3 -0.03320 -0.03504 -0.11219
Sb4 0.00739 -0.02109 -0.05144
Sb5 -0.00692 0.00593 0.00282
Sb6 -0.00422 0.00198 0.01025
Sb7 -0.01020 -0.01129 0.00205
Sb8 0.01536 0.01331 -0.01168
Sb9 -0.00083 -0.00392 -0.00129
Tl1 0.00100 -0.00025 0.00423
Tl2 0.00206 -0.00388 -0.00075

O11 moved by 0.01500 0.00001 -0.00005
Li1 -0.00048 0.00022 0.00042
Li2 0.00045 0.00170 -0.00042
O1 0.00103 0.00081 -0.00010
O2 -0.00119 0.00070 -0.00412
O3 0.00233 -0.00039 0.00225
O4 0.00359 -0.00071 -0.00035
O5 0.00072 -0.00070 -0.00117
O6 0.00077 -0.00031 -0.00020
O7 0.00841 -0.00354 -0.00187
O8 -0.00013 -0.00230 -0.00243
O9 -0.00225 -0.01122 0.00161
O10 0.03416 -0.00022 0.02902
O11 -0.27859 0.04664 -0.01492
O12 -0.00631 0.00640 -0.00991
O13 -0.00234 0.00147 0.00302
O14 -0.00123 -0.01123 -0.01767
O15 0.00019 0.00117 -0.00193
O16 0.00046 -0.00109 0.00122
O17 -0.00027 -0.00069 -0.00352
O18 0.00101 0.00067 -0.00083
O19 0.00592 -0.00266 0.00261
O20 0.00222 0.00034 -0.00305
O21 0.01800 0.01450 -0.01170
O22 0.00283 -0.00243 0.00144
O23 -0.00208 0.00218 -0.00040
O24 -0.00557 0.00495 0.00214
O25 -0.00186 0.00135 0.00245
O26 -0.00232 0.00506 -0.00047
O27 -0.00199 -0.00321 -0.00050
Rb1 0.00909 0.00052 -0.00267
Rb2 0.00146 -0.00084 0.00264
Rb3 -0.00249 -0.00068 -0.00257
Ag1 0.00116 -0.00014 -0.00052
Ag2 0.00122 -0.00227 -0.00130
Sb1 -0.00358 -0.00022 -0.00030
Sb2 -0.00638 0.00324 0.00177
Sb3 0.15752 -0.04940 -0.02192
Sb4 0.06604 0.01109 0.04415
Sb5 0.00470 0.00105 0.00937
Sb6 -0.00273 0.00099 0.00018
Sb7 -0.01055 -0.00790 0.00150
Sb8 0.00721 -0.00044 -0.00178
Sb9 0.00010 -0.00390 0.00221
Tl1 -0.00001 -0.00050 0.00049
Tl2 0.00174 0.00197 -0.00184

O11 moved by -0.01500 -0.00001 0.00005
Li1 0.00329 -0.00212 -0.00029
Li2 -0.00200 -0.00118 -0.00013
O1 0.00144 -0.00025 0.00212
O2 -0.00357 0.00067 -0.00102
O3 0.00031 -0.00034 0.00161
O4 0.00047 0.00188 0.00015
O5 -0.00217 0.00037 -0.00021
O6 -0.00151 0.00149 0.00033
O7 -0.00631 0.00414 0.00113
O8 -0.00151 0.00207 0.00320
O9 0.00393 0.01254 -0.00168
O10 -0.03148 0.00155 -0.02787
O11 0.28990 -0.05180 0.01119
O12 0.00682 -0.00727 0.01008
O13 0.00488 -0.00153 -0.00014
O14 -0.00326 0.00867 0.01611
O15 -0.00213 -0.00152 0.00139
O16 0.00071 -0.00122 0.00023
O17 -0.00484 0.00377 -0.00018
O18 -0.00142 0.00015 0.00090
O19 -0.00569 0.00167 0.00004
O20 -0.00280 0.00025 0.00170
O21 -0.01962 -0.01419 0.01072
O22 -0.00042 0.00011 0.00104
O23 0.00177 -0.00100 -0.00056
O24 0.00310 -0.00575 -0.00351
O25 0.00323 -0.00148 -0.00030
O26 0.00089 -0.00390 0.00084
O27 0.00177 0.00019 0.00092
Rb1 -0.00771 0.00050 0.00521
Rb2 -0.00136 0.00126 0.00131
Rb3 0.00152 0.00020 -0.00144
Ag1 -0.00059 0.00041 -0.00181
Ag2 -0.00112 -0.00005 0.00021
Sb1 0.00046 -0.00038 -0.00219
Sb2 0.00415 -0.00227 -0.00395
Sb3 -0.17092 0.05692 0.02669
Sb4 -0.06335 -0.00964 -0.04311
Sb5 -0.00064 -0.00171 -0.00825
Sb6 0.00428 -0.00044 0.00010
Sb7 0.01053 0.00808 -0.00107
Sb8 -0.00922 -0.00005 0.00299
Sb9 0.00055 0.00541 -0.00348
Tl1 -0.00340 0.00045 -0.00304
Tl2 0.00305 -0.00465 0.00401

O11 moved by 0.00422 0.01439 -0.00001
Li1 0.00346 -0.00266 -0.00057
Li2 0.00022 -0.00241 -0.00117
O1 0.00198 0.00046 0.00028
O2 -0.00213 0.00083 -0.00306
O3 0.00093 0.00002 0.00101
O4 0.00136 0.00235 -0.00020
O5 -0.00190 0.00061 0.00038
O6 -0.00100 0.00297 0.00001
O7 -0.00047 -0.00009 -0.00058
O8 -0.00887 0.00407 0.00815
O9 -0.01052 0.02365 -0.00650
O10 0.01136 -0.01109 0.00447
O11 -0.03369 -0.11499 -0.04245
O12 -0.00155 -0.00071 -0.01347
O13 0.00194 -0.00048 0.00607
O14 -0.00456 0.00122 0.00805
O15 -0.00162 -0.00192 0.00101
O16 0.00094 -0.00168 0.00226
O17 -0.00272 0.00200 -0.00007
O18 -0.00145 -0.00134 0.00069
O19 0.00102 -0.00132 0.00081
O20 -0.00011 0.00101 -0.00173
O21 0.01161 0.00211 -0.00817
O22 0.00318 0.00246 0.00109
O23 0.00117 0.00416 -0.00102
O24 0.01510 0.02551 0.00584
O25 0.00226 0.00300 0.00095
O26 0.00102 0.00797 -0.00209
O27 0.00093 0.00084 0.00077
Rb1 0.00356 0.00231 0.00092
Rb2 0.00032 0.01129 -0.00417
Rb3 -0.00086 -0.00026 -0.00268
Ag1 0.00034 0.00022 -0.00144
Ag2 -0.00173 -0.00283 -0.00250
Sb1 -0.00086 -0.00054 -0.00067
Sb2 0.00575 -0.00238 -0.00305
Sb3 0.00164 0.03343 0.00969
Sb4 0.02245 0.04450 0.04047
Sb5 0.00137 -0.00158 -0.00693
Sb6 0.00084 0.00186 -0.00019
Sb7 -0.00369 -0.00544 0.00046
Sb8 -0.01737 -0.02438 0.00624
Sb9 -0.00181 -0.00338 0.00235
Tl1 -0.00164 0.00144 -0.00166
Tl2 0.00380 -0.00079 0.00245

O11 moved by -0.00422 -0.01439 0.00001
Li1 -0.00065 0.00078 0.00070
Li2 -0.00180 0.00296 0.00064
O1 0.00051 0.00010 0.00170
O2 -0.00259 0.00051 -0.00207
O3 0.00174 -0.00073 0.00286
O4 0.00273 -0.00121 0.00001
O5 0.00046 -0.00094 -0.00176
O6 0.00027 -0.00180 0.00014
O7 0.00259 0.00063 -0.00020
O8 0.00716 -0.00436 -0.00742
O9 0.01176 -0.02213 0.00637
O10 -0.00751 0.01257 -0.00202
O11 0.03217 0.11784 0.04381
O12 0.00211 -0.00003 0.01333
O13 0.00055 0.00045 -0.00317
O14 0.00019 -0.00381 -0.00973
O15 -0.00030 0.00157 -0.00157
O16 0.00024 -0.00063 -0.00082
O17 -0.00235 0.00107 -0.00364
O18 0.00104 0.00215 -0.00063
O19 -0.00075 0.00035 0.00180
O20 -0.00045 -0.00040 0.00031
O21 -0.01284 -0.00132 0.00692
O22 -0.00083 -0.00470 0.00144
O23 -0.00155 -0.00294 0.00014
O24 -0.01822 -0.02725 -0.00748
O25 -0.00096 -0.00317 0.00112
O26 -0.00237 -0.00686 0.00239
O27 -0.00114 -0.00386 -0.00038
Rb1 -0.00323 -0.00141 0.00191
Rb2 -0.00006 -0.01143 0.00858
Rb3 -0.00011 -0.00025 -0.00134
Ag1 0.00024 0.00004 -0.00089
Ag2 0.00183 0.00052 0.00139
Sb1 -0.00230 -0.00004 -0.00184
Sb2 -0.00803 0.00341 0.00092
Sb3 -0.00153 -0.03308 -0.00922
Sb4 -0.02023 -0.04312 -0.04112
Sb5 0.00270 0.00092 0.00819
Sb6 0.00066 -0.00130 0.00053
Sb7 0.00358 0.00540 -0.00007
Sb8 0.01562 0.02398 -0.00513
Sb9 0.00237 0.00488 -0.00353
Tl1 -0.00175 -0.00150 -0.00086
Tl2 0.00103 -0.00180 -0.00030

O11 moved by 0.00120 0.00427 0.01433
Li1 0.00263 -0.00189 0.00129
Li2 -0.00021 -0.00227 0.00049
O1 -0.00034 -0.00067 0.00785
O2 -0.00456 0.00111 0.00028
O3 0.00038 -0.00136 0.00443
O4 0.00163 0.00063 0.00301
O5 -0.00284 0.00188 0.00388
O6 -0.00069 0.00276 -0.00076
O7 -0.00243 0.00042 -0.00460
O8 -0.01769 0.01254 0.01578
O9 -0.00185 0.01087 -0.01007
O10 0.03100 -0.00768 0.00092
O11 -0.02003 -0.07030 -0.22193
O12 -0.00571 -0.02198 0.02361
O13 0.00307 0.00259 0.01236
O14 -0.00575 0.00754 0.01358
O15 -0.00288 -0.00212 0.00389
O16 0.00106 -0.00108 0.00645
O17 -0.00301 0.00264 0.00395
O18 -0.00261 -0.00158 0.00239
O19 -0.00038 -0.00091 0.00223
O20 -0.00110 -0.00017 0.00345
O21 -0.01841 -0.01390 0.00086
O22 0.00246 -0.00068 -0.00373
O23 0.00071 0.00076 -0.00500
O24 0.01212 0.01970 -0.00326
O25 0.00294 -0.00141 -0.00013
O26 -0.00043 0.00277 -0.00385
O27 0.00128 0.00067 0.00244
Rb1 -0.00300 0.00100 0.00624
Rb2 0.00044 -0.00338 0.00588
Rb3 -0.00079 -0.00096 -0.00388
Ag1 -0.00178 0.00059 -0.00490
Ag2 -0.00314 -0.00397 -0.00373
Sb1 0.00339 -0.00085 -0.00953
Sb2 0.01228 -0.00457 -0.00429
Sb3 -0.01056 0.02285 0.05183
Sb4 0.03509 0.04330 0.12315
Sb5 0.00198 -0.00473 -0.01765
Sb6 0.00201 0.00083 -0.00770
Sb7 0.00340 0.00661 0.00256
Sb8 -0.01637 -0.01348 0.01349
Sb9 0.01044 0.01352 -0.00407
Tl1 -0.00267 0.00274 -0.00668
Tl2 0.00088 0.00165 -0.00051

O11 moved by -0.00120 -0.00427 -0.01433
Li1 0.00014 0.00002 -0.00116
Li2 -0.00134 0.00285 -0.00105
O1 0.00285 0.00124 -0.00595
O2 -0.00013 0.00023 -0.00541
O3 0.00228 0.00065 -0.00059
O4 0.00246 0.00054 -0.00323
O5 0.00140 -0.00220 -0.00526
O6 -0.00003 -0.00157 0.00087
O7 0.00455 0.00014 0.00382
O8 0.01583 -0.01266 -0.01491
O9 0.00347 -0.01003 0.01010
O10 -0.02778 0.00925 0.00166
O11 0.02434 0.07754 0.23681
O12 0.00644 0.02193 -0.02433
O13 -0.00060 -0.00263 -0.00949
O14 0.00152 -0.01038 -0.01548
O15 0.00098 0.00180 -0.00448
O16 0.00012 -0.00124 -0.00502
O17 -0.00205 0.00040 -0.00769
O18 0.00219 0.00238 -0.00234
O19 0.00066 -0.00008 0.00036
O20 0.00055 0.00078 -0.00491
O21 0.01738 0.01467 -0.00235
O22 -0.00010 -0.00163 0.00624
O23 -0.00108 0.00045 0.00409
O24 -0.01509 -0.02109 0.00197
O25 -0.00166 0.00132 0.00232
O26 -0.00100 -0.00170 0.00426
O27 -0.00152 -0.00374 -0.00203
Rb1 0.00323 -0.00006 -0.00338
Rb2 -0.00029 0.00366 -0.00196
Rb3 -0.00019 0.00046 -0.00015
Ag1 0.00238 -0.00034 0.00260
Ag2 0.00323 0.00161 0.00262
Sb1 -0.00658 0.00024 0.00709
Sb2 -0.01453 0.00558 0.00221
Sb3 0.00905 -0.02180 -0.05161
Sb4 -0.03705 -0.04771 -0.13638
Sb5 0.00210 0.00412 0.01904
Sb6 -0.00054 -0.00024 0.00809
Sb7 -0.00358 -0.00669 -0.00213
Sb8 0.01472 0.01324 -0.01244
Sb9 -0.01000 -0.01221 0.00279
Tl1 -0.00069 -0.00279 0.00416
Tl2 0.00394 -0.00427 0.00263

O12 moved by 0.01500 0.00001 -0.00005
Li1 0.00069 -0.00028 0.00084
Li2 -0.00230 -0.00147 0.00034
O1 0.00027 0.00432 -0.01421
O2 0.02096 0.00535 -0.01605
O3 0.00392 0.00252 -0.00015
O4 0.00326 -0.00040 -0.00163
O5 0.00190 -0.00154 -0.00236
O6 -0.00009 0.00019 -0.00048
O7 0.00277 -0.00122 -0.00224
O8 -0.00030 -0.00056 -0.00112
O9 -0.00074 -0.00687 -0.00417
O10 0.01875 0.00664 -0.01491
O11 -0.00702 0.00088 -0.00632
O12 -0.15442 -0.18687 0.07405
O13 -0.00251 0.02253 0.01498
O14 -0.00691 -0.00525 0.00013
O15 -0.00086 -0.00839 -0.00377
O16 -0.00020 -0.00075 0.00117
O17 -0.00001 -0.00240 0.00066
O18 -0.00029 -0.00021 -0.00023
O19 0.00075 -0.00064 0.00125
O20 0.00022 0.00080 -0.00081
O21 0.00001 0.00239 -0.00302
O22 0.00125 -0.00096 0.00143
O23 -0.00172 0.00166 0.00033
O24 -0.00066 0.00781 -0.00296
O25 -0.00506 0.00294 0.00371
O26 0.00138 0.01827 0.01109
O27 0.00388 0.00823 -0.00259
Rb1 -0.00358 0.00244 -0.00248
Rb2 0.00029 -0.00072 0.00256
Rb3 -0.00245 -0.00015 -0.00271
Ag1 0.00228 0.00279 -0.00250
Ag2 0.00077 -0.00075 -0.00063
Sb1 -0.00743 0.00438 0.01313
Sb2 -0.00289 0.00192 0.00142
Sb3 0.00018 0.00509 0.01362
Sb4 0.03920 0.04948 -0.02085
Sb5 0.01181 -0.00063 0.00143
Sb6 -0.00087 -0.00152 -0.00068
Sb7 -0.00135 -0.00148 0.00094
Sb8 0.01097 -0.00556 -0.00519
Sb9 0.07738 0.07993 -0.02388
Tl1 -0.00118 -0.00213 -0.00005
Tl2 -0.00003 0.00022 -0.00707

O12 moved by -0.01500 -0.00001 0.00005
Li1 0.00211 -0.00162 -0.00073
Li2 0.00072 0.00197 -0.00089
O1 0.00206 -0.00379 0.01595
O2 -0.02502 -0.00391 0.01062
O3 -0.00127 -0.00321 0.00397
O4 0.00081 0.00155 0.00143
O5 -0.00331 0.00118 0.00093
O6 -0.00064 0.00098 0.00061
O7 -0.00070 0.00184 0.00152
O8 -0.00130 0.00022 0.00170
O9 0.00233 0.00802 0.00424
O10 -0.01558 -0.00548 0.01767
O11 0.00607 0.00075 0.00555
O12 0.15239 0.18103 -0.07247
O13 0.00522 -0.02275 -0.01229
O14 0.00239 0.00292 -0.00161
O15 -0.00109 0.00795 0.00319
O16 0.00137 -0.00156 0.00024
O17 -0.00510 0.00553 -0.00439
O18 -0.00011 0.00103 0.00028
O19 -0.00049 -0.00034 0.00137
O20 -0.00079 -0.00019 -0.00061
O21 -0.00113 -0.00168 0.00168
O22 0.00114 -0.00133 0.00108
O23 0.00136 -0.00044 -0.00124
O24 -0.00200 -0.00872 0.00154
O25 0.00625 -0.00307 -0.00151
O26 -0.00280 -0.01691 -0.01044
O27 -0.00412 -0.01127 0.00301
Rb1 0.00395 -0.00147 0.00531
Rb2 -0.00016 0.00106 0.00142
Rb3 0.00147 -0.00033 -0.00131
Ag1 -0.00171 -0.00252 0.00010
Ag2 -0.00066 -0.00154 -0.00044
Sb1 0.00433 -0.00491 -0.01546
Sb2 0.00060 -0.00091 -0.00356
Sb3 -0.00108 -0.00428 -0.01322
Sb4 -0.03675 -0.04928 0.02281
Sb5 -0.00774 -0.00013 -0.00037
Sb6 0.00237 0.00205 0.00104
Sb7 0.00127 0.00154 -0.00053
Sb8 -0.01278 0.00516 0.00635
Sb9 -0.07418 -0.07242 0.02069
Tl1 -0.00222 0.00206 -0.00246
Tl2 0.00448 -0.00276 0.00925

O12 moved by 0.00422 0.01439 -0.00001
Li1 0.00167 -0.00145 -0.00029
Li2 -0.00421 -0.00626 0.00152
O1 0.01155 -0.00003 -0.02945
O2 0.01156 -0.00356 -0.01257
O3 0.00555 0.00422 -0.00115
O4 0.00367 -0.00151 -0.00110
O5 0.00140 -0.00240 -0.00233
O6 -0.00072 0.00015 0.00015
O7 0.00181 -0.00283 -0.00205
O8 0.00076 -0.00198 -0.00194
O9 -0.00697 -0.00669 0.00807
O10 0.02179 0.00020 -0.01486
O11 0.00414 -0.00135 -0.02378
O12 -0.22145 -0.43212 0.14186
O13 0.00888 0.03938 0.02849
O14 -0.00937 0.02047 0.00225
O15 -0.00908 -0.00875 0.00593
O16 -0.00130 0.00126 0.00199
O17 -0.00270 0.00364 0.00010
O18 -0.00074 0.00009 -0.00022
O19 0.00021 0.00025 0.00003
O20 0.00012 0.00191 -0.00213
O21 0.00254 0.00488 -0.00437
O22 0.00022 0.00184 0.00384
O23 -0.00163 0.00321 0.00095
O24 0.00608 0.01920 -0.00585
O25 -0.00697 0.03731 0.00963
O26 0.00989 0.02237 0.01882
O27 0.00940 0.01795 -0.00385
Rb1 0.00061 0.00441 0.00076
Rb2 0.00031 -0.00222 0.00405
Rb3 -0.00129 -0.00196 -0.00264
Ag1 0.00264 0.00664 -0.00419
Ag2 0.00062 0.00007 -0.00094
Sb1 -0.00994 0.01581 0.00903
Sb2 -0.00299 0.00279 0.00046
Sb3 -0.00759 0.01792 0.01360
Sb4 0.05083 0.14534 -0.05964
Sb5 0.01617 -0.01859 -0.01479
Sb6 0.00001 -0.00410 0.00118
Sb7 -0.00160 -0.00458 0.00083
Sb8 0.00699 -0.01780 -0.02191
Sb9 0.10527 0.14642 -0.04414
Tl1 -0.00157 -0.00431 0.00138
Tl2 0.00541 0.00478 -0.00070

O12 moved by -0.00422 -0.01439 0.00001
Li1 0.00113 -0.00042 0.00043
Li2 0.00262 0.00681 -0.00206
O1 -0.00908 0.00030 0.03102
O2 -0.01608 0.00472 0.00745
O3 -0.00289 -0.00494 0.00502
O4 0.00041 0.00265 0.00090
O5 -0.00283 0.00207 0.00094
O6 -0.00002 0.00101 0.00000
O7 0.00024 0.00345 0.00133
O8 -0.00238 0.00166 0.00256
O9 0.00851 0.00771 -0.00811
O10 -0.01854 0.00131 0.01750
O11 -0.00513 0.00313 0.02337
O12 0.21681 0.43376 -0.14476
O13 -0.00676 -0.04045 -0.02664
O14 0.00523 -0.02335 -0.00380
O15 0.00715 0.00850 -0.00646
O16 0.00252 -0.00358 -0.00059
O17 -0.00236 -0.00063 -0.00380
O18 0.00034 0.00073 0.00028
O19 0.00005 -0.00123 0.00260
O20 -0.00069 -0.00131 0.00074
O21 -0.00368 -0.00418 0.00303
O22 0.00213 -0.00411 -0.00127
O23 0.00126 -0.00201 -0.00183
O24 -0.00872 -0.02007 0.00445
O25 0.00789 -0.03630 -0.00735
O26 -0.01098 -0.02098 -0.01792
O27 -0.00967 -0.02115 0.00428
Rb1 -0.00027 -0.00347 0.00211
Rb2 -0.00020 0.00256 -0.00010
Rb3 0.00034 0.00144 -0.00136
Ag1 -0.00208 -0.00642 0.00180
Ag2 -0.00051 -0.00237 -0.00013
Sb1 0.00681 -0.01641 -0.01164
Sb2 0.00070 -0.00178 -0.00262
Sb3 0.00679 -0.01721 -0.01317
Sb4 -0.05464 -0.16031 0.06977
Sb5 -0.01230 0.01796 0.01613
Sb6 0.00149 0.00468 -0.00087
Sb7 0.00155 0.00463 -0.00048
Sb8 -0.00876 0.01745 0.02283
Sb9 -0.09295 -0.13073 0.03760
Tl1 -0.00181 0.00426 -0.00387
Tl2 -0.00064 -0.00736 0.00275

O12 moved by 0.00120 0.00427 0.01433
Li1 0.00221 -0.00150 0.00020
Li2 -0.00210 -0.00077 0.00144
O1 -0.01167 -0.01166 0.01866
O2 -0.00404 -0.00020 -0.00692
O3 -0.00090 -0.00186 0.00324
O4 0.00114 0.00136 0.00272
O5 -0.00097 -0.00003 0.00048
O6 -0.00087 0.00075 0.00172
O7 0.00035 0.00077 0.00188
O8 -0.00164 0.00101 0.00426
O9 -0.00741 0.00863 0.00704
O10 -0.00323 -0.00218 -0.00145
O11 -0.00865 -0.01059 0.02095
O12 0.00581 -0.00583 -0.07315
O13 0.00789 0.02390 0.00438
O14 -0.00265 -0.00199 -0.00725
O15 -0.00573 0.00412 0.00313
O16 0.00027 -0.00020 0.00247
O17 -0.00261 0.00139 -0.00150
O18 -0.00052 0.00012 0.00142
O19 -0.00011 -0.00044 0.00387
O20 -0.00007 -0.00005 0.00160
O21 -0.00287 -0.00174 0.00155
O22 0.00073 -0.00046 0.00159
O23 -0.00061 0.00151 0.00223
O24 -0.00164 0.00056 -0.00228
O25 0.00008 0.00339 -0.00549
O26 0.00824 0.01636 0.00305
O27 0.00051 0.00096 -0.00248
Rb1 -0.00289 0.00178 0.00106
Rb2 -0.00049 0.00109 0.00003
Rb3 -0.00044 -0.00050 -0.00057
Ag1 -0.00208 0.00049 -0.00361
Ag2 -0.00078 -0.00113 -0.00232
Sb1 0.00791 -0.00128 -0.00447
Sb2 0.00120 -0.00046 -0.00633
Sb3 0.01174 -0.00091 -0.00826
Sb4 -0.00087 -0.00789 0.02565
Sb5 0.00665 -0.00858 0.00261
Sb6 0.00213 0.00026 -0.00271
Sb7 0.00178 0.00022 -0.00386
Sb8 0.00275 -0.01118 -0.00093
Sb9 0.00145 0.00450 0.01734
Tl1 -0.00308 0.00129 -0.00334
Tl2 0.00607 -0.00302 0.00237

O12 moved by -0.00120 -0.00427 -0.01433
Li1 0.00060 -0.00040 -0.00007
Li2 0.00053 0.00130 -0.00198
O1 0.01447 0.01249 -0.01721
O2 -0.00065 0.00150 0.00184
O3 0.00357 0.00115 0.00062
O4 0.00294 -0.00021 -0.00292
O5 -0.00047 -0.00031 -0.00187
O6 0.00014 0.00042 -0.00158
O7 0.00171 -0.00017 -0.00262
O8 0.00002 -0.00134 -0.00364
O9 0.00880 -0.00731 -0.00684
O10 0.00680 0.00356 0.00380
O11 0.00745 0.01185 -0.02092
O12 -0.00436 0.00541 0.07351
O13 -0.00553 -0.02450 -0.00169
O14 -0.00176 -0.00049 0.00570
O15 0.00389 -0.00454 -0.00373
O16 0.00091 -0.00211 -0.00103
O17 -0.00249 0.00168 -0.00220
O18 0.00011 0.00070 -0.00137
O19 0.00035 -0.00054 -0.00125
O20 -0.00050 0.00066 -0.00301
O21 0.00170 0.00243 -0.00290
O22 0.00165 -0.00181 0.00092
O23 0.00026 -0.00030 -0.00315
O24 -0.00105 -0.00152 0.00087
O25 0.00117 -0.00345 0.00768
O26 -0.00942 -0.01496 -0.00253
O27 -0.00075 -0.00404 0.00290
Rb1 0.00321 -0.00084 0.00182
Rb2 0.00061 -0.00074 0.00394
Rb3 -0.00052 0.00000 -0.00345
Ag1 0.00256 -0.00021 0.00117
Ag2 0.00088 -0.00116 0.00125
Sb1 -0.01111 0.00069 0.00192
Sb2 -0.00347 0.00147 0.00417
Sb3 -0.01237 0.00169 0.00870
Sb4 0.00320 0.01009 -0.02491
Sb5 -0.00262 0.00794 -0.00144
Sb6 -0.00061 0.00029 0.00302
Sb7 -0.00184 -0.00016 0.00427
Sb8 -0.00463 0.01075 0.00209
Sb9 -0.00178 -0.00398 -0.01847
Tl1 -0.00032 -0.00137 0.00082
Tl2 -0.00128 0.00042 -0.00022

O13 moved by 0.01500 0.00001 -0.00005
Li1 0.00068 -0.00008 -0.00017
Li2 0.00198 0.00266 -0.00233
O1 -0.00165 0.00156 -0.00007
O2 -0.00031 0.00084 -0.00157
O3 0.00154 -0.00183 0.00159
O4 0.00429 0.00064 -0.00239
O5 0.00876 -0.00129 0.00017
O6 0.00007 0.00021 0.00023
O7 0.00243 -0.00127 -0.00248
O8 -0.00104 -0.00024 0.00029
O9 -0.00090 -0.00077 -0.00021
O10 0.00280 -0.00726 -0.01373
O11 -0.00419 0.00253 0.00137
O12 -0.00373 0.00875 0.00455
O13 -0.21406 0.05684 -0.02448
O14 0.01860 -0.00907 0.02799
O15 0.01967 0.01330 -0.00966
O16 0.00297 -0.00489 -0.00352
O17 0.00473 -0.00414 -0.00267
O18 0.00175 0.00102 -0.00080
O19 0.00161 -0.00149 0.00073
O20 0.00107 0.00042 -0.00124
O21 0.00013 0.00143 -0.00151
O22 0.00274 -0.00121 0.00064
O23 -0.00009 0.00080 -0.00069
O24 -0.00636 0.00425 -0.00618
O25 -0.00184 0.00337 0.00137
O26 -0.00269 0.00156 0.00243
O27 -0.00799 -0.01458 0.00218
Rb1 -0.00184 -0.00042 0.00065
Rb2 0.00095 0.00018 0.00163
Rb3 0.00194 0.00001 -0.00501
Ag1 0.00136 0.00242 -0.00364
Ag2 0.00123 -0.00217 0.00041
Sb1 -0.00858 -0.01176 0.00622
Sb2 -0.00362 0.00040 -0.00041
Sb3 0.00423 0.00316 0.00712
Sb4 0.05628 0.00051 0.03175
Sb5 0.11886 -0.04766 -0.00763
Sb6 -0.00537 0.00494 0.00244
Sb7 -0.00246 -0.00012 0.00058
Sb8 -0.00078 -0.00366 0.00111
Sb9 0.00711 0.00217 -0.00200
Tl1 -0.00164 -0.00140 -0.00209
Tl2 0.00134 0.00139 -0.00096

O13 moved by -0.01500 -0.00001 0.00005
Li1 0.00212 -0.00180 0.00029
Li2 -0.00350 -0.00212 0.00178
O1 0.00407 -0.00100 0.00206
O2 -0.00445 0.00058 -0.00351
O3 0.00110 0.00110 0.00227
O4 -0.00022 0.00052 0.00214
O5 -0.01017 0.00097 -0.00162
O6 -0.00080 0.00096 -0.00011
O7 -0.00036 0.00186 0.00172
O8 -0.00058 -0.00010 0.00030
O9 0.00247 0.00193 0.00023
O10 0.00090 0.00864 0.01611
O11 0.00304 -0.00101 -0.00194
O12 0.00404 -0.00968 -0.00467
O13 0.20799 -0.05032 0.02910
O14 -0.02256 0.00636 -0.02856
O15 -0.02101 -0.01333 0.00886
O16 -0.00175 0.00251 0.00479
O17 -0.00985 0.00721 -0.00104
O18 -0.00214 -0.00020 0.00084
O19 -0.00135 0.00051 0.00187
O20 -0.00164 0.00020 -0.00020
O21 -0.00128 -0.00073 0.00014
O22 -0.00032 -0.00108 0.00187
O23 -0.00024 0.00041 -0.00026
O24 0.00370 -0.00516 0.00467
O25 0.00321 -0.00355 0.00079
O26 0.00126 -0.00045 -0.00207
O27 0.00760 0.01149 -0.00171
Rb1 0.00215 0.00134 0.00218
Rb2 -0.00082 0.00017 0.00234
Rb3 -0.00365 -0.00057 0.00116
Ag1 -0.00080 -0.00225 0.00137
Ag2 -0.00112 -0.00014 -0.00146
Sb1 0.00544 0.01098 -0.00868
Sb2 0.00132 0.00061 -0.00167
Sb3 -0.00489 -0.00236 -0.00661
Sb4 -0.05442 0.00091 -0.03033
Sb5 -0.10570 0.04094 0.00638
Sb6 0.00686 -0.00434 -0.00208
Sb7 0.00235 0.00020 -0.00015
Sb8 -0.00122 0.00318 0.00004
Sb9 -0.00651 -0.00071 0.00068
Tl1 -0.00177 0.00136 -0.00042
Tl2 0.00344 -0.00402 0.00310

O13 moved by 0.00422 0.01439 -0.00001
Li1 0.00146 -0.00134 -0.00027
Li2 0.00072 0.00009 0.00230
O1 0.00645 0.00625 0.00049
O2 -0.00166 0.00483 -0.00265
O3 0.00218 0.00234 0.00148
O4 0.00149 0.00043 -0.00145
O5 -0.00451 -0.00034 -0.00240
O6 0.00008 0.00153 -0.00016
O7 0.00095 0.00060 0.00086
O8 -0.00062 -0.00104 0.00095
O9 0.00126 0.00210 0.00087
O10 -0.00034 0.00155 0.00635
O11 -0.00014 0.00036 0.00296
O12 0.02123 0.03630 0.01401
O13 -0.00692 -0.12840 -0.03880
O14 -0.00441 -0.01151 -0.00235
O15 0.00756 -0.00206 -0.00248
O16 -0.00427 0.00057 0.00471
O17 -0.00493 0.00275 -0.00223
O18 -0.00046 -0.00175 0.00061
O19 -0.00033 0.00003 0.00214
O20 0.00175 0.00005 0.00072
O21 -0.00034 -0.00085 0.00142
O22 0.00161 -0.00069 0.00104
O23 0.00000 0.00149 -0.00109
O24 -0.00142 0.00089 -0.00873
O25 0.00224 0.00578 0.00011
O26 0.00200 0.00498 0.00042
O27 -0.00515 0.03111 -0.00717
Rb1 -0.00032 0.00090 0.00086
Rb2 0.00028 -0.00017 0.00189
Rb3 0.00126 0.00153 -0.00273
Ag1 -0.00099 0.00997 -0.00664
Ag2 0.00022 -0.00006 -0.00118
Sb1 -0.00387 -0.00480 0.00012
Sb2 -0.00148 0.00257 -0.00007
Sb3 -0.00020 0.00040 -0.00508
Sb4 0.01385 0.03824 0.02887
Sb5 -0.00490 0.03476 0.00478
Sb6 0.00332 -0.00235 -0.00004
Sb7 0.00003 -0.00119 -0.00056
Sb8 -0.00395 -0.00591 0.00176
Sb9 -0.01843 -0.02602 0.00626
Tl1 -0.00469 -0.00030 -0.00294
Tl2 0.00437 -0.00360 0.00308

O13 moved by -0.00422 -0.01439 0.00001
Li1 0.00135 -0.00056 0.00039
Li2 -0.00231 0.00039 -0.00286
O1 -0.00389 -0.00566 0.00144
O2 -0.00301 -0.00355 -0.00252
O3 0.00050 -0.00305 0.00236
O4 0.00257 0.00072 0.00126
O5 0.00304 0.00000 0.00100
O6 -0.00081 -0.00036 0.00029
O7 0.00110 0.00000 -0.00160
O8 -0.00100 0.00072 -0.00035
O9 0.00028 -0.00094 -0.00082
O10 0.00395 -0.00018 -0.00397
O11 -0.00100 0.00113 -0.00351
O12 -0.02008 -0.03599 -0.01357
O13 0.00928 0.12731 0.04107
O14 -0.00028 0.00908 0.00061
O15 -0.00943 0.00160 0.00195
O16 0.00550 -0.00289 -0.00338
O17 -0.00021 0.00040 -0.00146
O18 0.00004 0.00257 -0.00055
O19 0.00059 -0.00102 0.00047
O20 -0.00231 0.00050 -0.00211
O21 -0.00083 0.00154 -0.00279
O22 0.00076 -0.00158 0.00146
O23 -0.00035 -0.00028 0.00017
O24 -0.00123 -0.00188 0.00743
O25 -0.00096 -0.00588 0.00207
O26 -0.00338 -0.00380 0.00005
O27 0.00526 -0.03488 0.00777
Rb1 0.00063 0.00007 0.00198
Rb2 -0.00016 0.00052 0.00208
Rb3 -0.00225 -0.00201 -0.00128
Ag1 0.00134 -0.00903 0.00374
Ag2 -0.00012 -0.00224 0.00011
Sb1 0.00070 0.00433 -0.00259
Sb2 -0.00078 -0.00157 -0.00207
Sb3 -0.00045 0.00039 0.00551
Sb4 -0.01191 -0.03683 -0.02660
Sb5 0.00900 -0.03516 -0.00388
Sb6 -0.00181 0.00289 0.00037
Sb7 -0.00009 0.00126 0.00097
Sb8 0.00207 0.00539 -0.00069
Sb9 0.01890 0.02738 -0.00745
Tl1 0.00133 0.00022 0.00042
Tl2 0.00046 0.00097 -0.00090

O13 moved by 0.00120 0.00427 0.01433
Li1 0.00135 -0.00048 -0.00097
Li2 -0.00116 0.00451 0.00185
O1 -0.00067 -0.00109 -0.00533
O2 -0.00091 0.00034 -0.00789
O3 0.00147 0.00174 0.00152
O4 0.00176 0.00024 0.00253
O5 0.00338 -0.00117 0.00021
O6 -0.00090 0.00004 0.00268
O7 0.00053 0.00229 0.00519
O8 0.00002 0.00070 0.00507
O9 0.00032 0.00257 0.00110
O10 -0.00254 0.00941 0.01540
O11 0.00113 0.00479 0.01025
O12 0.01965 0.03435 -0.00113
O13 -0.02867 -0.07233 -0.20309
O14 0.02365 -0.01441 0.00358
O15 -0.01024 -0.00532 -0.00310
O16 -0.01390 0.01031 0.01030
O17 -0.00564 0.00306 -0.00712
O18 -0.00110 -0.00056 0.00154
O19 -0.00198 0.00173 0.00596
O20 0.00070 0.00301 0.00112
O21 -0.00105 -0.00108 0.00513
O22 -0.00029 -0.00090 0.00495
O23 -0.00142 -0.00040 0.00554
O24 -0.00631 -0.01456 0.01135
O25 -0.00020 0.00186 -0.00253
O26 0.00183 0.00045 -0.00083
O27 0.00027 0.00857 -0.01159
Rb1 -0.00056 -0.00048 -0.00032
Rb2 -0.00102 0.00026 -0.00135
Rb3 -0.00115 -0.00021 0.00250
Ag1 0.00014 0.00135 0.00301
Ag2 -0.00113 0.00154 -0.00359
Sb1 -0.00162 0.00589 0.00024
Sb2 -0.00028 0.00091 -0.00972
Sb3 -0.00080 -0.00578 -0.01843
Sb4 0.02564 0.02646 0.11569
Sb5 -0.00440 0.01261 0.05325
Sb6 0.01074 -0.00791 0.00020
Sb7 0.00397 -0.00154 -0.00777
Sb8 0.00884 0.00942 -0.00358
Sb9 -0.01640 -0.01400 0.01594
Tl1 -0.00700 -0.00185 -0.00312
Tl2 0.00594 -0.00429 0.00542

O13 moved by -0.00120 -0.00427 -0.01433
Li1 0.00147 -0.00141 0.00109
Li2 -0.00042 -0.00397 -0.00234
O1 0.00317 0.00162 0.00728
O2 -0.00379 0.00103 0.00273
O3 0.00117 -0.00249 0.00237
O4 0.00232 0.00092 -0.00267
O5 -0.00482 0.00083 -0.00154
O6 0.00015 0.00112 -0.00252
O7 0.00150 -0.00165 -0.00589
O8 -0.00164 -0.00103 -0.00444
O9 0.00125 -0.00138 -0.00108
O10 0.00597 -0.00782 -0.01271
O11 -0.00223 -0.00328 -0.01078
O12 -0.01863 -0.03427 0.00092
O13 0.02738 0.06825 0.19177
O14 -0.02756 0.01157 -0.00528
O15 0.00811 0.00483 0.00268
O16 0.01530 -0.01280 -0.00908
O17 0.00048 0.00008 0.00344
O18 0.00071 0.00140 -0.00147
O19 0.00223 -0.00272 -0.00334
O20 -0.00131 -0.00240 -0.00251
O21 -0.00013 0.00176 -0.00646
O22 0.00265 -0.00138 -0.00244
O23 0.00107 0.00159 -0.00642
O24 0.00352 0.01318 -0.01242
O25 0.00154 -0.00194 0.00463
O26 -0.00319 0.00065 0.00116
O27 -0.00045 -0.01118 0.01194
Rb1 0.00087 0.00143 0.00317
Rb2 0.00113 0.00011 0.00530
Rb3 0.00026 -0.00028 -0.00650
Ag1 0.00046 -0.00095 -0.00544
Ag2 0.00121 -0.00385 0.00254
Sb1 -0.00149 -0.00628 -0.00284
Sb2 -0.00196 0.00006 0.00748
Sb3 0.00009 0.00646 0.01870
Sb4 -0.02076 -0.02128 -0.10042
Sb5 0.00899 -0.01348 -0.05183
Sb6 -0.00922 0.00846 0.00006
Sb7 -0.00401 0.00162 0.00815
Sb8 -0.01063 -0.00973 0.00475
Sb9 0.01666 0.01519 -0.01704
Tl1 0.00364 0.00181 0.00055
Tl2 -0.00107 0.00161 -0.00323

O14 moved by 0.01500 0.00001 -0.00005
Li1 -0.00018 0.00095 -0.00152
Li2 0.01534 0.00649 -0.00281
O1 -0.00129 0.00213 0.00269
O2 -0.00382 0.00393 -0.00212
O3 -0.00029 -0.00190 0.00172
O4 0.00241 0.00080 -0.00243
O5 0.00214 -0.00029 -0.00116
O6 0.00044 0.00042 0.00039
O7 0.00311 0.00009 -0.00027
O8 0.00089 -0.00070 -0.00029
O9 0.00209 -0.00038 -0.00017
O10 0.00881 -0.00284 -0.00067
O11 0.00049 -0.00201 -0.00329
O12 -0.00429 -0.00653 0.00172
O13 0.02158 -0.00810 0.02845
O14 -0.22776 0.02744 -0.00919
O15 -0.00085 0.01305 -0.01629
O16 -0.00229 0.00012 0.00125
O17 -0.00051 -0.00719 -0.01690
O18 0.00142 0.00170 -0.00138
O19 0.00048 -0.00083 0.00225
O20 0.00157 -0.00090 -0.00239
O21 0.00104 0.00065 -0.00154
O22 0.00986 -0.00307 0.00259
O23 0.00258 0.00059 -0.00363
O24 0.03203 0.02004 -0.01785
O25 0.00256 -0.00023 0.00261
O26 -0.00240 0.00409 0.00051
O27 -0.00111 0.00785 0.00497
Rb1 0.00218 0.00103 0.00195
Rb2 0.00186 -0.00005 0.00234
Rb3 -0.00750 -0.00067 -0.00097
Ag1 -0.00036 0.00331 -0.00376
Ag2 0.00091 -0.00145 0.00000
Sb1 -0.00326 -0.00627 0.00003
Sb2 -0.00356 0.00038 -0.00053
Sb3 -0.00637 0.00346 0.00317
Sb4 0.11387 -0.04563 -0.00626
Sb5 0.05206 -0.00111 0.03393
Sb6 0.00257 0.00115 0.00722
Sb7 -0.00409 0.00117 0.00057
Sb8 -0.01349 -0.01095 0.00279
Sb9 0.00468 -0.00068 -0.00324
Tl1 -0.00321 -0.00043 -0.00186
Tl2 -0.00037 0.00145 -0.00063

O14 moved by -0.01500 -0.00001 0.00005
Li1 0.00299 -0.00282 0.00163
Li2 -0.01692 -0.00628 0.00246
O1 0.00382 -0.00155 -0.00071
O2 -0.00092 -0.00257 -0.00303
O3 0.00293 0.00118 0.00215
O4 0.00165 0.00035 0.00227
O5 -0.00362 -0.00004 -0.00022
O6 -0.00119 0.00074 -0.00023
O7 -0.00106 0.00052 -0.00047
O8 -0.00252 0.00038 0.00092
O9 -0.00054 0.00153 0.00018
O10 -0.00510 0.00418 0.00295
O11 -0.00164 0.00363 0.00292
O12 0.00501 0.00594 -0.00190
O13 -0.01957 0.00825 -0.02654
O14 0.23261 -0.03616 0.00530
O15 -0.00125 -0.01355 0.01588
O16 0.00348 -0.00242 0.00024
O17 -0.00461 0.01023 0.01314
O18 -0.00184 -0.00088 0.00144
O19 -0.00023 -0.00014 0.00039
O20 -0.00214 0.00151 0.00100
O21 -0.00221 0.00005 0.00020
O22 -0.00750 0.00079 -0.00003
O23 -0.00294 0.00058 0.00280
O24 -0.03566 -0.02164 0.01714
O25 -0.00120 0.00006 -0.00053
O26 0.00104 -0.00301 -0.00019
O27 0.00115 -0.01071 -0.00459
Rb1 -0.00183 0.00004 0.00099
Rb2 -0.00175 0.00041 0.00161
Rb3 0.00669 0.00017 -0.00309
Ag1 0.00094 -0.00309 0.00145
Ag2 -0.00082 -0.00084 -0.00109
Sb1 0.00018 0.00582 -0.00258
Sb2 0.00133 0.00063 -0.00165
Sb3 0.00575 -0.00271 -0.00277
Sb4 -0.12032 0.05369 0.00990
Sb5 -0.04763 0.00055 -0.03275
Sb6 -0.00103 -0.00063 -0.00698
Sb7 0.00405 -0.00113 -0.00024
Sb8 0.01168 0.01068 -0.00162
Sb9 -0.00430 0.00197 0.00211
Tl1 -0.00020 0.00038 -0.00067
Tl2 0.00521 -0.00408 0.00281

O14 moved by 0.00422 0.01439 -0.00001
Li1 0.00287 -0.00245 0.00150
Li2 0.01056 0.01777 0.00049
O1 0.00277 0.00423 0.00138
O2 -0.00265 0.00559 -0.00379
O3 0.00197 0.00129 0.00266
O4 0.00232 0.00102 -0.00188
O5 0.00026 0.00021 -0.00094
O6 -0.00004 0.00151 -0.00041
O7 0.00193 0.00167 0.00098
O8 -0.00150 0.00068 0.00208
O9 0.00091 0.00365 -0.00050
O10 -0.00075 0.00069 0.00054
O11 -0.00985 0.00533 0.00717
O12 -0.00508 0.02117 -0.00691
O13 -0.00023 -0.01051 -0.00074
O14 -0.03574 -0.13890 -0.01981
O15 0.00387 0.00471 -0.01833
O16 0.00112 -0.00239 0.00363
O17 -0.00621 0.00497 0.00778
O18 -0.00078 -0.00153 0.00124
O19 0.00027 -0.00109 0.00276
O20 -0.00070 0.00081 0.00086
O21 -0.00192 -0.00191 0.00016
O22 0.00221 -0.00188 -0.00031
O23 0.00023 0.00125 -0.00201
O24 0.01768 0.00143 -0.01042
O25 0.00376 0.00320 0.00052
O26 0.00270 0.00621 -0.00119
O27 0.02325 0.02990 0.01338
Rb1 0.00204 0.00482 0.00378
Rb2 0.00020 0.00137 0.00228
Rb3 -0.00099 0.00201 -0.00177
Ag1 0.00069 0.00004 -0.00020
Ag2 0.00012 -0.00126 -0.00061
Sb1 -0.00399 -0.00741 0.00043
Sb2 -0.00101 0.00038 -0.00165
Sb3 0.00615 -0.00243 -0.00219
Sb4 -0.00666 0.04374 0.00550
Sb5 0.01004 0.03673 0.01195
Sb6 0.00053 -0.00012 -0.00703
Sb7 -0.00063 0.00201 0.00066
Sb8 -0.00615 -0.00683 0.00211
Sb9 -0.01626 -0.02565 0.00627
Tl1 -0.00241 0.00049 -0.00246
Tl2 0.00506 -0.00446 0.00306

O14 moved by -0.00422 -0.01439 0.00001
Li1 -0.00008 0.00057 -0.00140
Li2 -0.01348 -0.01973 -0.00026
O1 -0.00029 -0.00372 0.00050
O2 -0.00203 -0.00429 -0.00139
O3 0.00069 -0.00200 0.00118
O4 0.00174 0.00013 0.00172
O5 -0.00168 -0.00056 -0.00044
O6 -0.00069 -0.00035 0.00056
O7 0.00015 -0.00106 -0.00170
O8 -0.00012 -0.00100 -0.00144
O9 0.00063 -0.00249 0.00054
O10 0.00448 0.00062 0.00172
O11 0.00861 -0.00372 -0.00752
O12 0.00546 -0.02145 0.00665
O13 0.00302 0.01034 0.00379
O14 0.03296 0.13913 0.01749
O15 -0.00582 -0.00523 0.01767
O16 0.00004 0.00012 -0.00213
O17 0.00118 -0.00192 -0.01160
O18 0.00038 0.00236 -0.00119
O19 -0.00002 0.00011 -0.00011
O20 0.00014 -0.00020 -0.00227
O21 0.00076 0.00260 -0.00151
O22 0.00019 -0.00040 0.00283
O23 -0.00057 -0.00004 0.00109
O24 -0.02040 -0.00233 0.00912
O25 -0.00248 -0.00327 0.00165
O26 -0.00416 -0.00510 0.00160
O27 -0.02397 -0.03362 -0.01339
Rb1 -0.00152 -0.00360 -0.00069
Rb2 -0.00007 -0.00101 0.00168
Rb3 0.00003 -0.00252 -0.00223
Ag1 -0.00009 0.00028 -0.00214
Ag2 -0.00002 -0.00104 -0.00047
Sb1 0.00084 0.00698 -0.00289
Sb2 -0.00124 0.00061 -0.00054
Sb3 -0.00679 0.00321 0.00260
Sb4 0.00859 -0.04229 -0.00365
Sb5 -0.00570 -0.03735 -0.01104
Sb6 0.00100 0.00064 0.00735
Sb7 0.00055 -0.00193 -0.00027
Sb8 0.00426 0.00628 -0.00102
Sb9 0.01676 0.02703 -0.00747
Tl1 -0.00100 -0.00057 -0.00006
Tl2 -0.00024 0.00184 -0.00089

O14 moved by 0.00120 0.00427 0.01433
Li1 0.00050 0.00099 -0.00054
Li2 -0.00014 0.00655 0.01136
O1 0.00405 -0.00031 0.00037
O2 -0.00311 0.00218 -0.00697
O3 0.00198 0.00070 0.00445
O4 0.00086 0.00020 0.00665
O5 -0.00292 -0.00001 0.00243
O6 -0.00089 -0.00064 0.00309
O7 0.00170 0.00176 0.00328
O8 -0.00267 0.00186 0.00572
O9 -0.00034 0.00350 -0.00187
O10 -0.00195 0.00177 -0.00370
O11 -0.01952 0.01582 0.01389
O12 -0.00043 0.00867 -0.00943
O13 0.02750 -0.01236 0.00568
O14 -0.01799 -0.05788 -0.20929
O15 -0.01286 -0.02429 0.02025
O16 0.00181 0.00072 0.01070
O17 -0.00814 0.01055 0.01233
O18 -0.00199 -0.00099 0.00352
O19 0.00015 0.00024 0.00699
O20 -0.00105 0.00156 0.00412
O21 -0.00311 -0.00148 0.00250
O22 0.00142 -0.00224 0.00309
O23 -0.00052 -0.00042 0.00377
O24 -0.02637 -0.01698 0.00007
O25 0.00251 -0.00122 -0.00534
O26 0.00035 -0.00028 -0.00513
O27 0.02051 0.02724 0.00190
Rb1 0.00041 0.00237 0.00478
Rb2 0.00010 0.00229 -0.00422
Rb3 0.00011 -0.00003 0.00206
Ag1 -0.00009 0.00244 -0.00256
Ag2 -0.00173 -0.00032 -0.00303
Sb1 0.00449 0.01249 -0.00633
Sb2 0.00390 0.00004 -0.01003
Sb3 0.01356 -0.00596 -0.00440
Sb4 0.00542 0.01324 0.05075
Sb5 0.02096 0.02046 0.09666
Sb6 0.00215 -0.00379 -0.01635
Sb7 0.00124 0.00051 -0.00847
Sb8 0.00216 0.00909 0.00301
Sb9 -0.01456 -0.01372 0.01380
Tl1 -0.00329 -0.00006 -0.00429
Tl2 0.00579 -0.00419 0.00475

O14 moved by -0.00120 -0.00427 -0.01433
Li1 0.00231 -0.00289 0.00068
Li2 -0.00126 -0.00591 -0.01199
O1 -0.00161 0.00088 0.00160
O2 -0.00160 -0.00085 0.00188
O3 0.00065 -0.00144 -0.00060
O4 0.00321 0.00094 -0.00689
O5 0.00152 -0.00033 -0.00383
O6 0.00017 0.00181 -0.00296
O7 0.00038 -0.00115 -0.00403
O8 0.00105 -0.00217 -0.00509
O9 0.00190 -0.00231 0.00187
O10 0.00569 -0.00046 0.00598
O11 0.01817 -0.01405 -0.01416
O12 0.00106 -0.00955 0.00934
O13 -0.02547 0.01258 -0.00273
O14 0.01631 0.05772 0.22181
O15 0.01121 0.02447 -0.02123
O16 -0.00068 -0.00300 -0.00925
O17 0.00328 -0.00776 -0.01636
O18 0.00160 0.00184 -0.00349
O19 0.00011 -0.00122 -0.00437
O20 0.00051 -0.00098 -0.00556
O21 0.00193 0.00216 -0.00386
O22 0.00099 -0.00004 -0.00062
O23 0.00019 0.00163 -0.00475
O24 0.02389 0.01610 -0.00167
O25 -0.00121 0.00109 0.00752
O26 -0.00175 0.00144 0.00553
O27 -0.02118 -0.03090 -0.00154
Rb1 0.00010 -0.00116 -0.00177
Rb2 0.00004 -0.00191 0.00816
Rb3 -0.00110 -0.00047 -0.00610
Ag1 0.00067 -0.00216 0.00023
Ag2 0.00185 -0.00198 0.00196
Sb1 -0.00766 -0.01312 0.00385
Sb2 -0.00618 0.00095 0.00791
Sb3 -0.01422 0.00674 0.00487
Sb4 -0.00366 -0.01148 -0.04947
Sb5 -0.01924 -0.02412 -0.10874
Sb6 -0.00061 0.00435 0.01681
Sb7 -0.00136 -0.00041 0.00894
Sb8 -0.00415 -0.00969 -0.00187
Sb9 0.01525 0.01527 -0.01515
Tl1 -0.00011 -0.00001 0.00177
Tl2 -0.00101 0.00160 -0.00263

O15 moved by 0.01500 0.00001 -0.00005
Li1 0.00145 -0.00116 0.00073
Li2 -0.00120 -0.00198 0.00027
O1 -0.00588 -0.00461 0.00217
O2 -0.00461 0.02647 0.01239
O3 0.00280 0.00760 -0.00074
O4 -0.00273 0.00190 -0.01261
O5 0.02120 0.00533 -0.01527
O6 0.00072 0.00267 -0.00243
O7 0.00215 -0.00072 -0.00177
O8 0.00175 -0.00171 -0.00139
O9 0.00125 0.00005 -0.00039
O10 0.00395 -0.00033 -0.00053
O11 0.00060 -0.00027 -0.00208
O12 0.00045 -0.00880 -0.00257
O13 0.02128 0.00279 -0.01057
O14 -0.00193 0.00381 -0.01489
O15 -0.16640 -0.20933 0.06706
O16 -0.00035 0.01653 0.01383
O17 -0.00944 0.00197 0.00055
O18 0.00027 -0.00758 -0.00338
O19 -0.00151 0.00065 0.00157
O20 0.00010 0.00187 -0.00080
O21 -0.00011 0.00026 -0.00127
O22 0.00166 -0.00118 0.00116
O23 0.00016 0.00097 -0.00132
O24 0.00139 0.00251 -0.00299
O25 0.00259 -0.00122 0.00103
O26 -0.00211 0.00195 0.00094
O27 0.00281 0.00843 -0.00308
Rb1 0.00120 0.00114 0.00027
Rb2 0.00033 -0.00104 0.00278
Rb3 0.00602 -0.00131 -0.00007
Ag1 -0.00516 0.00305 -0.00479
Ag2 0.00061 0.00128 -0.00296
Sb1 0.04043 0.05367 -0.02452
Sb2 -0.00477 0.00608 0.01327
Sb3 -0.00240 0.00214 0.00279
Sb4 -0.00455 0.00656 0.01559
Sb5 0.08464 0.09421 -0.02293
Sb6 0.01190 -0.00456 -0.00231
Sb7 -0.00148 -0.00184 0.00138
Sb8 -0.00275 -0.00156 0.00123
Sb9 0.01172 -0.00253 -0.00126
Tl1 -0.00520 0.00006 -0.00240
Tl2 -0.00085 -0.00218 0.00034

O15 moved by -0.01500 -0.00001 0.00005
Li1 0.00137 -0.00073 -0.00061
Li2 -0.00036 0.00252 -0.00082
O1 0.00846 0.00500 -0.00024
O2 -0.00028 -0.02495 -0.01729
O3 -0.00018 -0.00842 0.00464
O4 0.00659 -0.00082 0.01254
O5 -0.02201 -0.00552 0.01355
O6 -0.00149 -0.00151 0.00256
O7 -0.00011 0.00133 0.00105
O8 -0.00338 0.00137 0.00199
O9 0.00030 0.00111 0.00042
O10 -0.00028 0.00172 0.00288
O11 -0.00173 0.00180 0.00158
O12 0.00021 0.00824 0.00246
O13 -0.01940 -0.00299 0.01376
O14 -0.00235 -0.00629 0.01352
O15 0.16595 0.21313 -0.06892
O16 0.00163 -0.01904 -0.01264
O17 0.00443 0.00121 -0.00428
O18 -0.00068 0.00836 0.00340
O19 0.00176 -0.00164 0.00104
O20 -0.00068 -0.00125 -0.00061
O21 -0.00106 0.00043 -0.00008
O22 0.00072 -0.00110 0.00137
O23 -0.00052 0.00024 0.00042
O24 -0.00408 -0.00355 0.00165
O25 -0.00126 0.00107 0.00109
O26 0.00071 -0.00083 -0.00056
O27 -0.00298 -0.01139 0.00343
Rb1 -0.00090 -0.00019 0.00258
Rb2 -0.00021 0.00141 0.00117
Rb3 -0.00640 0.00058 -0.00361
Ag1 0.00571 -0.00286 0.00249
Ag2 -0.00054 -0.00358 0.00188
Sb1 -0.04340 -0.05158 0.02096
Sb2 0.00267 -0.00508 -0.01535
Sb3 0.00177 -0.00138 -0.00240
Sb4 0.00669 -0.00509 -0.01429
Sb5 -0.08289 -0.10129 0.02591
Sb6 -0.01040 0.00506 0.00255
Sb7 0.00142 0.00190 -0.00099
Sb8 0.00090 0.00117 -0.00013
Sb9 -0.01123 0.00402 0.00020
Tl1 0.00180 -0.00009 -0.00012
Tl2 0.00570 -0.00047 0.00183

O15 moved by 0.00422 0.01439 -0.00001
Li1 0.00140 -0.00161 0.00116
Li2 -0.00203 -0.00409 0.00058
O1 -0.01404 0.02890 0.00433
O2 0.00954 0.04397 0.02567
O3 0.00876 0.01730 -0.00299
O4 0.00766 -0.00279 -0.02624
O5 0.02094 -0.00169 -0.01355
O6 0.00266 0.00452 -0.00310
O7 0.00301 -0.00221 -0.00174
O8 0.00125 -0.00192 -0.00204
O9 0.00063 -0.00002 -0.00011
O10 0.00234 -0.00101 -0.00167
O11 0.00104 -0.00164 -0.00220
O12 -0.00744 -0.00911 0.00609
O13 0.01964 -0.00469 -0.00650
O14 0.01049 0.00153 -0.03043
O15 -0.24728 -0.47259 0.13913
O16 0.01019 0.02224 0.02499
O17 -0.01159 0.03742 0.00592
O18 -0.00779 -0.00679 0.00590
O19 -0.00187 0.00222 0.00200
O20 -0.00166 0.00506 0.00071
O21 -0.00061 0.00041 -0.00110
O22 0.00114 -0.00028 -0.00050
O23 -0.00063 0.00207 -0.00246
O24 0.00382 0.00504 -0.00402
O25 0.00140 0.00252 0.00303
O26 -0.00289 0.00402 0.00213
O27 0.00829 0.01746 -0.00496
Rb1 0.00100 0.00291 0.00014
Rb2 0.00018 -0.00238 0.00391
Rb3 0.00045 0.00376 -0.00290
Ag1 0.00063 0.00399 -0.00327
Ag2 0.00169 0.00423 -0.00276
Sb1 0.06921 0.15563 -0.06595
Sb2 -0.00894 0.01613 0.00914
Sb3 -0.00245 0.00385 0.00286
Sb4 -0.00759 0.01762 0.01106
Sb5 0.11106 0.16692 -0.03951
Sb6 0.01082 -0.01824 -0.01866
Sb7 -0.00108 -0.00416 0.00171
Sb8 -0.00179 -0.00526 0.00149
Sb9 0.01375 -0.01880 -0.01700
Tl1 -0.00295 -0.00376 -0.00057
Tl2 -0.00038 -0.00665 0.00231

O15 moved by -0.00422 -0.01439 0.00001
Li1 0.00141 -0.00028 -0.00104
Li2 0.00047 0.00461 -0.00114
O1 0.01605 -0.02781 -0.00244
O2 -0.01375 -0.04162 -0.02978
O3 -0.00619 -0.01818 0.00688
O4 -0.00375 0.00364 0.02594
O5 -0.02201 0.00117 0.01200
O6 -0.00342 -0.00337 0.00324
O7 -0.00095 0.00281 0.00101
O8 -0.00287 0.00159 0.00264
O9 0.00092 0.00117 0.00014
O10 0.00133 0.00235 0.00398
O11 -0.00219 0.00319 0.00171
O12 0.00812 0.00834 -0.00627
O13 -0.01732 0.00485 0.00937
O14 -0.01494 -0.00377 0.02936
O15 0.25060 0.47393 -0.13748
O16 -0.00934 -0.02490 -0.02425
O17 0.00696 -0.03530 -0.00966
O18 0.00736 0.00774 -0.00579
O19 0.00214 -0.00320 0.00060
O20 0.00111 -0.00446 -0.00216
O21 -0.00056 0.00029 -0.00025
O22 0.00123 -0.00200 0.00300
O23 0.00028 -0.00087 0.00155
O24 -0.00653 -0.00606 0.00264
O25 -0.00009 -0.00261 -0.00087
O26 0.00145 -0.00288 -0.00172
O27 -0.00844 -0.02030 0.00531
Rb1 -0.00070 -0.00194 0.00273
Rb2 -0.00005 0.00275 0.00006
Rb3 -0.00147 -0.00425 -0.00114
Ag1 -0.00010 -0.00370 0.00093
Ag2 -0.00162 -0.00657 0.00164
Sb1 -0.06427 -0.13990 0.05514
Sb2 0.00684 -0.01510 -0.01135
Sb3 0.00182 -0.00309 -0.00244
Sb4 0.00978 -0.01613 -0.00947
Sb5 -0.12050 -0.18584 0.04638
Sb6 -0.00939 0.01872 0.01912
Sb7 0.00101 0.00424 -0.00127
Sb8 -0.00005 0.00481 -0.00037
Sb9 -0.01312 0.02024 0.01572
Tl1 -0.00041 0.00365 -0.00193
Tl2 0.00512 0.00407 -0.00022

O15 moved by 0.00120 0.00427 0.01433
Li1 0.00146 -0.00060 -0.00103
Li2 -0.00034 0.00167 -0.00076
O1 -0.00061 0.00092 -0.00614
O2 0.00779 0.02722 0.00286
O3 0.00129 0.00120 0.00003
O4 -0.00811 -0.01070 0.01972
O5 -0.00350 -0.00254 -0.00514
O6 -0.00269 -0.00098 0.00129
O7 -0.00007 0.00160 0.00284
O8 -0.00124 0.00035 0.00149
O9 -0.00009 0.00064 0.00133
O10 0.00132 0.00149 0.00284
O11 -0.00167 0.00181 0.00297
O12 -0.00536 0.00429 0.00338
O13 -0.00222 -0.00104 -0.00316
O14 -0.01381 -0.01403 0.01667
O15 -0.01000 -0.02132 -0.06640
O16 0.00934 0.01765 0.00533
O17 -0.00271 0.00328 -0.00922
O18 -0.00578 0.00556 0.00395
O19 -0.00073 0.00074 0.00350
O20 -0.00069 0.00091 -0.00102
O21 -0.00128 0.00031 0.00054
O22 0.00109 -0.00121 0.00388
O23 -0.00007 0.00026 0.00189
O24 -0.00383 -0.00213 0.00098
O25 0.00076 -0.00003 0.00093
O26 -0.00142 0.00163 0.00230
O27 0.00009 0.00123 -0.00266
Rb1 -0.00082 -0.00031 -0.00240
Rb2 -0.00053 0.00095 0.00034
Rb3 0.00313 -0.00094 0.00211
Ag1 0.00106 0.00000 0.00068
Ag2 -0.00383 -0.00017 -0.00378
Sb1 -0.00605 -0.01098 0.02211
Sb2 0.01069 0.00001 -0.00531
Sb3 0.00222 -0.00111 -0.00478
Sb4 0.01131 -0.00023 -0.00436
Sb5 0.01301 0.01721 0.01390
Sb6 0.00524 -0.01008 0.00112
Sb7 0.00168 0.00013 -0.00246
Sb8 0.00106 0.00021 -0.00344
Sb9 0.00498 -0.00889 0.00143
Tl1 -0.00164 -0.00128 -0.00005
Tl2 0.00157 -0.00268 0.00173

O15 moved by -0.00120 -0.00427 -0.01433
Li1 0.00135 -0.00129 0.00116
Li2 -0.00123 -0.00113 0.00022
O1 0.00306 -0.00040 0.00812
O2 -0.01227 -0.02539 -0.00777
O3 0.00134 -0.00199 0.00386
O4 0.01234 0.01211 -0.02049
O5 0.00215 0.00214 0.00374
O6 0.00197 0.00216 -0.00115
O7 0.00213 -0.00101 -0.00359
O8 -0.00039 -0.00068 -0.00088
O9 0.00163 0.00052 -0.00130
O10 0.00235 -0.00014 -0.00054
O11 0.00052 -0.00027 -0.00346
O12 0.00590 -0.00487 -0.00346
O13 0.00465 0.00103 0.00599
O14 0.00919 0.01129 -0.01774
O15 0.00740 0.02064 0.06514
O16 -0.00842 -0.02039 -0.00413
O17 -0.00229 -0.00023 0.00548
O18 0.00548 -0.00482 -0.00396
O19 0.00099 -0.00172 -0.00088
O20 0.00012 -0.00031 -0.00038
O21 0.00012 0.00038 -0.00189
O22 0.00129 -0.00107 -0.00137
O23 -0.00028 0.00094 -0.00280
O24 0.00111 0.00110 -0.00236
O25 0.00057 -0.00009 0.00121
O26 0.00002 -0.00052 -0.00193
O27 -0.00028 -0.00420 0.00303
Rb1 0.00111 0.00125 0.00522
Rb2 0.00065 -0.00060 0.00361
Rb3 -0.00392 0.00036 -0.00607
Ag1 -0.00049 0.00026 -0.00301
Ag2 0.00395 -0.00213 0.00272
Sb1 0.00265 0.00976 -0.02396
Sb2 -0.01297 0.00099 0.00313
Sb3 -0.00287 0.00188 0.00519
Sb4 -0.00904 0.00176 0.00586
Sb5 -0.00824 -0.01682 -0.01251
Sb6 -0.00373 0.01064 -0.00083
Sb7 -0.00175 -0.00007 0.00286
Sb8 -0.00291 -0.00063 0.00457
Sb9 -0.00451 0.01030 -0.00258
Tl1 -0.00176 0.00122 -0.00248
Tl2 0.00326 0.00005 0.00043

O16 moved by 0.01500 0.00001 -0.00005
Li1 0.00139 -0.00071 0.00009
Li2 0.00005 0.00049 0.00011
O1 -0.00200 0.00183 0.00206
O2 -0.00319 0.00285 -0.00096
O3 -0.00552 -0.00887 0.00415
O4 -0.00154 0.00067 -0.00115
O5 0.00093 0.00017 -0.00071
O6 -0.00015 -0.00123 0.00045
O7 0.00313 0.00018 -0.00126
O8 0.00876 0.00087 0.00081
O9 0.00128 0.00030 0.00025
O10 0.00311 -0.00089 0.00050
O11 -0.00069 0.00116 0.00011
O12 -0.00046 -0.00208 0.00018
O13 0.00358 -0.00581 -0.01232
O14 -0.00511 0.00013 0.00028
O15 -0.00210 0.01014 0.00602
O16 -0.17144 0.06693 -0.03301
O17 0.01599 -0.01094 0.02699
O18 0.02692 0.00639 -0.00355
O19 0.00562 -0.00671 -0.00313
O20 0.00990 -0.00269 0.00071
O21 0.00191 0.00136 -0.00047
O22 0.00250 -0.00228 0.00028
O23 -0.00040 0.00126 -0.00168
O24 -0.00103 0.00012 -0.00190
O25 0.00179 -0.00028 -0.00057
O26 -0.00053 0.00105 -0.00059
O27 -0.00167 0.00333 -0.00602
Rb1 0.00050 -0.00005 0.00188
Rb2 0.00114 -0.00052 0.00176
Rb3 -0.00304 -0.00077 -0.00275
Ag1 -0.00053 0.00189 -0.00155
Ag2 0.00115 -0.00523 0.00007
Sb1 0.00065 0.00054 -0.00302
Sb2 -0.00709 -0.00853 0.00592
Sb3 -0.00192 -0.00030 -0.00057
Sb4 0.00435 0.00269 0.00729
Sb5 0.04494 -0.00647 0.02147
Sb6 0.08584 -0.04502 0.00286
Sb7 -0.00664 0.00531 0.00061
Sb8 -0.00305 0.00067 0.00165
Sb9 -0.00012 -0.00407 -0.00059
Tl1 -0.00716 0.00076 -0.00864
Tl2 -0.00009 0.00241 -0.00204

O16 moved by -0.01500 -0.00001 0.00005
Li1 0.00143 -0.00118 0.00004
Li2 -0.00160 0.00005 -0.00064
O1 0.00454 -0.00127 -0.00010
O2 -0.00154 -0.00154 -0.00420
O3 0.00805 0.00829 -0.00028
O4 0.00550 0.00050 0.00099
O5 -0.00244 -0.00045 -0.00063
O6 -0.00061 0.00237 -0.00030
O7 -0.00108 0.00044 0.00048
O8 -0.01036 -0.00119 -0.00023
O9 0.00027 0.00086 -0.00023
O10 0.00056 0.00223 0.00180
O11 -0.00044 0.00036 -0.00063
O12 0.00111 0.00144 -0.00033
O13 -0.00106 0.00578 0.01525
O14 0.00065 -0.00266 -0.00191
O15 -0.00008 -0.01066 -0.00653
O16 0.16600 -0.06268 0.03556
O17 -0.02086 0.01377 -0.02986
O18 -0.02669 -0.00537 0.00348
O19 -0.00531 0.00562 0.00556
O20 -0.01053 0.00326 -0.00213
O21 -0.00306 -0.00066 -0.00090
O22 -0.00011 -0.00001 0.00221
O23 0.00006 -0.00004 0.00073
O24 -0.00167 -0.00115 0.00052
O25 -0.00043 0.00015 0.00272
O26 -0.00085 0.00007 0.00092
O27 0.00156 -0.00626 0.00633
Rb1 -0.00019 0.00099 0.00097
Rb2 -0.00102 0.00088 0.00219
Rb3 0.00209 0.00025 -0.00127
Ag1 0.00111 -0.00163 -0.00079
Ag2 -0.00100 0.00286 -0.00108
Sb1 -0.00376 -0.00101 0.00045
Sb2 0.00487 0.00937 -0.00807
Sb3 0.00125 0.00107 0.00103
Sb4 -0.00213 -0.00113 -0.00574
Sb5 -0.04130 0.00563 -0.02079
Sb6 -0.07754 0.03945 -0.00369
Sb7 0.00654 -0.00519 -0.00018
Sb8 0.00115 -0.00107 -0.00049
Sb9 0.00047 0.00537 -0.00060
Tl1 0.00347 -0.00084 0.00620
Tl2 0.00493 -0.00501 0.00418

O16 moved by 0.00422 0.01439 -0.00001
Li1 0.00129 -0.00136 0.00009
Li2 -0.00060 0.00080 0.00026
O1 0.00266 0.00283 0.00117
O2 -0.00069 0.00549 -0.00280
O3 0.00201 0.04254 -0.00616
O4 0.01444 0.00919 0.00120
O5 -0.00037 0.00407 -0.00017
O6 0.00113 0.00425 -0.00039
O7 0.00036 0.00025 -0.00148
O8 -0.00728 -0.00148 -0.00172
O9 0.00118 0.00159 -0.00052
O10 0.00152 0.00116 0.00206
O11 -0.00055 0.00034 0.00009
O12 0.00047 0.00149 0.00025
O13 -0.00164 0.00111 0.00867
O14 -0.00182 -0.00249 0.00176
O15 0.01607 0.02154 0.01388
O16 0.01481 -0.13848 -0.02169
O17 -0.00931 -0.00616 -0.01013
O18 0.00851 -0.00632 0.00120
O19 -0.00606 0.00323 0.00636
O20 -0.00300 0.00361 0.00037
O21 -0.00211 -0.00180 0.00018
O22 0.00064 -0.00022 0.00205
O23 0.00077 -0.00124 0.00168
O24 -0.00183 -0.00190 0.00025
O25 0.00091 0.00030 0.00002
O26 -0.00048 0.00115 -0.00079
O27 0.00136 -0.00021 -0.00746
Rb1 -0.00003 0.00091 0.00077
Rb2 -0.00140 -0.00155 0.00003
Rb3 -0.00111 0.00090 -0.00226
Ag1 0.00114 -0.00167 -0.00065
Ag2 -0.00665 0.01636 -0.01162
Sb1 -0.01486 -0.02906 0.00803
Sb2 -0.00458 -0.00040 -0.00066
Sb3 -0.00037 0.00276 0.00143
Sb4 0.00083 -0.00009 -0.00471
Sb5 0.00803 0.03635 0.02247
Sb6 -0.01720 0.04299 0.00202
Sb7 0.00401 -0.00466 -0.00172
Sb8 -0.00037 -0.00085 0.00089
Sb9 -0.00181 -0.00527 0.00045
Tl1 -0.00115 0.00308 -0.00490
Tl2 0.00310 -0.00306 0.00223

O16 moved by -0.00422 -0.01439 0.00001
Li1 0.00151 -0.00053 0.00004
Li2 -0.00096 -0.00026 -0.00080
O1 -0.00020 -0.00221 0.00081
O2 -0.00403 -0.00411 -0.00225
O3 0.00080 -0.04441 0.01014
O4 -0.01024 -0.00801 -0.00147
O5 -0.00099 -0.00449 -0.00123
O6 -0.00184 -0.00306 0.00052
O7 0.00170 0.00035 0.00073
O8 0.00563 0.00114 0.00231
O9 0.00037 -0.00043 0.00054
O10 0.00214 0.00020 0.00025
O11 -0.00060 0.00120 -0.00060
O12 0.00014 -0.00213 -0.00038
O13 0.00408 -0.00116 -0.00573
O14 -0.00265 -0.00006 -0.00335
O15 -0.01757 -0.02145 -0.01393
O16 -0.01451 0.13636 0.02399
O17 0.00403 0.00944 0.00626
O18 -0.00890 0.00705 -0.00112
O19 0.00637 -0.00423 -0.00385
O20 0.00240 -0.00294 -0.00175
O21 0.00094 0.00249 -0.00152
O22 0.00175 -0.00207 0.00045
O23 -0.00109 0.00238 -0.00256
O24 -0.00089 0.00086 -0.00162
O25 0.00042 -0.00042 0.00212
O26 -0.00092 -0.00002 0.00116
O27 -0.00153 -0.00279 0.00795
Rb1 0.00032 0.00004 0.00206
Rb2 0.00154 0.00191 0.00395
Rb3 0.00015 -0.00138 -0.00175
Ag1 -0.00054 0.00191 -0.00167
Ag2 0.00628 -0.01774 0.00981
Sb1 0.01171 0.02843 -0.01056
Sb2 0.00227 0.00153 -0.00147
Sb3 -0.00028 -0.00200 -0.00101
Sb4 0.00142 0.00161 0.00616
Sb5 -0.00440 -0.03718 -0.02146
Sb6 0.01999 -0.04275 -0.00216
Sb7 -0.00410 0.00471 0.00212
Sb8 -0.00149 0.00045 0.00022
Sb9 0.00230 0.00657 -0.00170
Tl1 -0.00230 -0.00315 0.00239
Tl2 0.00173 0.00037 -0.00004

O16 moved by 0.00120 0.00427 0.01433
Li1 0.00126 -0.00105 -0.00144
Li2 -0.00113 -0.00010 -0.00327
O1 0.00090 0.00154 -0.00278
O2 -0.00048 0.00317 -0.00313
O3 0.00301 0.01758 -0.01063
O4 -0.00149 -0.00226 -0.00567
O5 -0.00054 0.00037 -0.00611
O6 -0.00057 0.00283 -0.00021
O7 0.00092 0.00049 0.00310
O8 0.00407 -0.00009 0.00101
O9 0.00013 0.00021 0.00243
O10 0.00168 0.00164 0.00666
O11 -0.00008 0.00203 0.00513
O12 0.00082 0.00140 0.00139
O13 -0.00367 0.00563 0.01224
O14 -0.00156 0.00108 0.00910
O15 0.01692 0.02733 0.00133
O16 -0.02934 -0.05674 -0.24153
O17 0.02296 -0.01604 0.00364
O18 -0.00802 -0.00311 -0.00398
O19 -0.01705 0.01509 0.01263
O20 -0.00366 0.00215 -0.00512
O21 -0.00331 -0.00048 0.00040
O22 -0.00112 0.00147 0.00608
O23 -0.00130 0.00220 0.00054
O24 -0.00282 -0.00155 0.00284
O25 -0.00146 0.00044 0.00287
O26 -0.00231 0.00004 0.00525
O27 -0.00774 -0.01285 0.00867
Rb1 -0.00001 0.00102 -0.00262
Rb2 -0.00266 -0.00285 -0.00082
Rb3 -0.00192 -0.00032 -0.00267
Ag1 0.00181 -0.00191 0.00197
Ag2 0.00018 -0.00284 0.00646
Sb1 -0.01263 -0.01925 0.02000
Sb2 -0.00043 0.00560 0.00048
Sb3 0.00012 0.00013 -0.00900
Sb4 0.00109 -0.00345 -0.01479
Sb5 0.02437 0.02845 0.15570
Sb6 0.00257 0.00679 0.05036
Sb7 0.01130 -0.00930 -0.00102
Sb8 0.00422 -0.00134 -0.00614
Sb9 0.00832 0.00774 -0.00083
Tl1 -0.00227 -0.00208 0.00241
Tl2 0.00089 0.00121 -0.00094

O16 moved by -0.00120 -0.00427 -0.01433
Li1 0.00155 -0.00083 0.00156
Li2 -0.00044 0.00064 0.00271
O1 0.00159 -0.00096 0.00469
O2 -0.00419 -0.00181 -0.00201
O3 -0.00029 -0.01792 0.01446
O4 0.00550 0.00336 0.00547
O5 -0.00089 -0.00070 0.00467
O6 -0.00019 -0.00170 0.00038
O7 0.00115 0.00012 -0.00379
O8 -0.00569 -0.00020 -0.00034
O9 0.00140 0.00094 -0.00239
O10 0.00196 -0.00026 -0.00430
O11 -0.00108 -0.00049 -0.00563
O12 -0.00018 -0.00200 -0.00153
O13 0.00593 -0.00546 -0.00907
O14 -0.00286 -0.00363 -0.01066
O15 -0.01831 -0.02697 -0.00182
O16 0.02807 0.05129 0.22584
O17 -0.02750 0.01867 -0.00745
O18 0.00737 0.00384 0.00414
O19 0.01752 -0.01625 -0.01017
O20 0.00304 -0.00148 0.00375
O21 0.00214 0.00120 -0.00174
O22 0.00349 -0.00376 -0.00357
O23 0.00092 -0.00096 -0.00143
O24 0.00009 0.00050 -0.00418
O25 0.00275 -0.00056 -0.00073
O26 0.00090 0.00107 -0.00484
O27 0.00737 0.00947 -0.00804
Rb1 0.00030 -0.00007 0.00546
Rb2 0.00279 0.00324 0.00476
Rb3 0.00097 -0.00017 -0.00133
Ag1 -0.00120 0.00213 -0.00425
Ag2 -0.00007 0.00062 -0.00757
Sb1 0.00933 0.01845 -0.02221
Sb2 -0.00177 -0.00443 -0.00274
Sb3 -0.00072 0.00058 0.00933
Sb4 0.00111 0.00492 0.01609
Sb5 -0.01876 -0.02622 -0.13802
Sb6 -0.00095 -0.00635 -0.04985
Sb7 -0.01133 0.00935 0.00134
Sb8 -0.00602 0.00094 0.00722
Sb9 -0.00777 -0.00628 -0.00035
Tl1 -0.00102 0.00200 -0.00496
Tl2 0.00395 -0.00385 0.00311

O17 moved by 0.01500 0.00001 -0.00005
Li1 0.00166 -0.00142 -0.00014
Li2 -0.00002 0.00032 0.00258
O1 0.00358 0.00063 0.00224
O2 -0.00549 0.00252 -0.00378
O3 0.00156 0.00764 0.00725
O4 -0.00159 0.00253 0.00158
O5 -0.00332 0.00201 -0.00058
O6 -0.00187 -0.00028 -0.00008
O7 0.00130 0.00093 -0.00204
O8 0.00349 0.00016 -0.00011
O9 0.00265 0.00132 0.00064
O10 0.00519 -0.00198 0.00464
O11 0.00172 -0.00010 -0.00069
O12 0.00284 -0.00125 -0.00008
O13 0.00856 -0.00464 -0.00103
O14 -0.00016 -0.00572 -0.00557
O15 -0.00784 -0.00784 0.00237
O16 0.01887 -0.01331 0.02882
O17 -0.20540 0.05690 -0.02229
O18 0.00503 0.01634 -0.01835
O19 -0.00279 0.00085 0.00222
O20 0.00329 -0.00667 -0.01336
O21 0.00021 0.00087 -0.00140
O22 0.00142 -0.00132 0.00163
O23 0.00112 -0.00033 -0.00240
O24 0.00087 -0.00110 -0.00203
O25 0.00839 -0.00209 0.00014
O26 0.00177 0.00125 -0.00320
O27 0.03528 0.01571 -0.01520
Rb1 0.00141 0.00034 0.00139
Rb2 -0.00049 -0.00002 0.00159
Rb3 0.00626 0.00646 0.00174
Ag1 -0.00149 0.00185 -0.00160
Ag2 -0.00136 0.00239 -0.00274
Sb1 0.00253 -0.00135 -0.00329
Sb2 -0.00129 -0.00664 -0.00013
Sb3 -0.00324 -0.00007 -0.00121
Sb4 -0.00721 0.00671 0.00429
Sb5 0.10476 -0.05335 0.00194
Sb6 0.04285 -0.00522 0.02834
Sb7 0.00210 0.00031 0.00669
Sb8 -0.00514 0.00010 0.00271
Sb9 -0.01098 -0.01413 0.00302
Tl1 -0.01110 -0.00050 -0.00183
Tl2 0.00205 0.00121 -0.00267

O17 moved by -0.01500 -0.00001 0.00005
Li1 0.00115 -0.00046 0.00025
Li2 -0.00155 0.00021 -0.00315
O1 -0.00105 -0.00011 -0.00035
O2 0.00079 -0.00121 -0.00141
O3 0.00125 -0.00827 -0.00344
O4 0.00566 -0.00135 -0.00176
O5 0.00186 -0.00235 -0.00083
O6 0.00112 0.00144 0.00023
O7 0.00075 -0.00033 0.00131
O8 -0.00514 -0.00048 0.00074
O9 -0.00112 -0.00018 -0.00060
O10 -0.00151 0.00334 -0.00231
O11 -0.00287 0.00164 0.00022
O12 -0.00223 0.00061 -0.00007
O13 -0.00601 0.00455 0.00382
O14 -0.00433 0.00328 0.00414
O15 0.00602 0.00743 -0.00296
O16 -0.01798 0.01133 -0.02819
O17 0.20839 -0.06129 0.01634
O18 -0.00558 -0.01557 0.01841
O19 0.00303 -0.00182 0.00046
O20 -0.00386 0.00722 0.01188
O21 -0.00139 -0.00017 0.00005
O22 0.00095 -0.00096 0.00091
O23 -0.00146 0.00153 0.00151
O24 -0.00359 0.00008 0.00068
O25 -0.00709 0.00194 0.00207
O26 -0.00318 -0.00015 0.00364
O27 -0.03657 -0.01916 0.01615
Rb1 -0.00111 0.00060 0.00143
Rb2 0.00060 0.00039 0.00235
Rb3 -0.00699 -0.00662 -0.00549
Ag1 0.00209 -0.00159 -0.00070
Ag2 0.00146 -0.00474 0.00167
Sb1 -0.00572 0.00069 0.00090
Sb2 -0.00094 0.00777 -0.00210
Sb3 0.00261 0.00083 0.00158
Sb4 0.00946 -0.00522 -0.00283
Sb5 -0.10829 0.05966 0.00071
Sb6 -0.04085 0.00596 -0.02721
Sb7 -0.00215 -0.00027 -0.00637
Sb8 0.00332 -0.00053 -0.00167
Sb9 0.01150 0.01569 -0.00419
Tl1 0.00770 0.00041 -0.00064
Tl2 0.00280 -0.00376 0.00481

O17 moved by 0.00422 0.01439 -0.00001
Li1 0.00125 -0.00053 0.00017
Li2 0.00003 0.00179 -0.00018
O1 0.00110 0.00424 0.00040
O2 -0.00109 0.00391 -0.00172
O3 0.01557 0.01674 0.01246
O4 0.00308 0.00414 -0.00171
O5 0.00075 0.00311 -0.00137
O6 0.00029 0.00204 0.00073
O7 0.00154 0.00071 -0.00245
O8 0.00030 0.00021 -0.00038
O9 -0.00022 0.00065 -0.00166
O10 0.00098 0.00517 -0.00100
O11 -0.00206 0.00162 0.00062
O12 -0.00277 0.00266 -0.00086
O13 -0.00210 0.00142 0.00183
O14 -0.01002 0.00340 0.00607
O15 -0.00269 0.03435 -0.00866
O16 -0.00603 -0.00903 -0.00633
O17 -0.00394 -0.13012 -0.02969
O18 0.00777 0.00541 -0.01741
O19 0.00045 -0.00181 0.00327
O20 -0.00417 0.00354 0.00801
O21 -0.00111 -0.00114 -0.00035
O22 0.00153 -0.00157 0.00274
O23 -0.00053 0.00099 0.00098
O24 -0.00297 -0.00204 0.00025
O25 0.00165 -0.00154 0.00061
O26 -0.00077 0.00051 -0.00019
O27 0.01305 -0.00471 -0.00632
Rb1 -0.00020 -0.00037 0.00067
Rb2 -0.00046 0.00058 0.00098
Rb3 0.00544 0.00856 0.00229
Ag1 0.00136 -0.00174 -0.00086
Ag2 0.00065 -0.00206 0.00027
Sb1 -0.01338 -0.02713 0.01063
Sb2 -0.00345 -0.00643 0.00171
Sb3 0.00005 0.00072 0.00243
Sb4 0.00790 -0.00541 -0.00186
Sb5 -0.01368 0.04441 0.00403
Sb6 0.00739 0.03554 0.02911
Sb7 -0.00074 0.00014 -0.00679
Sb8 -0.00077 0.00226 -0.00053
Sb9 -0.00027 -0.00211 -0.00041
Tl1 -0.00192 0.00244 -0.00109
Tl2 0.00316 0.00655 0.00159

O17 moved by -0.00422 -0.01439 0.00001
Li1 0.00156 -0.00136 -0.00005
Li2 -0.00159 -0.00123 -0.00036
O1 0.00134 -0.00361 0.00156
O2 -0.00362 -0.00253 -0.00339
O3 -0.01325 -0.01772 -0.00897
O4 0.00098 -0.00304 0.00145
O5 -0.00217 -0.00347 -0.00005
O6 -0.00103 -0.00088 -0.00058
O7 0.00052 -0.00011 0.00174
O8 -0.00191 -0.00053 0.00102
O9 0.00178 0.00051 0.00172
O10 0.00271 -0.00383 0.00336
O11 0.00092 -0.00008 -0.00109
O12 0.00341 -0.00331 0.00073
O13 0.00468 -0.00154 0.00095
O14 0.00548 -0.00586 -0.00748
O15 0.00059 -0.03387 0.00798
O16 0.00738 0.00654 0.00790
O17 -0.00071 0.13222 0.02526
O18 -0.00812 -0.00471 0.01734
O19 -0.00021 0.00087 -0.00058
O20 0.00369 -0.00300 -0.00954
O21 -0.00005 0.00185 -0.00099
O22 0.00085 -0.00071 -0.00020
O23 0.00019 0.00021 -0.00189
O24 0.00025 0.00099 -0.00162
O25 -0.00030 0.00142 0.00152
O26 -0.00063 0.00061 0.00055
O27 -0.01326 0.00182 0.00674
Rb1 0.00050 0.00131 0.00215
Rb2 0.00058 -0.00023 0.00298
Rb3 -0.00591 -0.00861 -0.00594
Ag1 -0.00077 0.00201 -0.00144
Ag2 -0.00054 -0.00019 -0.00137
Sb1 0.01018 0.02655 -0.01307
Sb2 0.00118 0.00757 -0.00388
Sb3 -0.00069 0.00003 -0.00208
Sb4 -0.00567 0.00696 0.00331
Sb5 0.01647 -0.04471 -0.00229
Sb6 -0.00553 -0.03479 -0.02877
Sb7 0.00069 -0.00010 0.00717
Sb8 -0.00109 -0.00266 0.00165
Sb9 0.00071 0.00334 -0.00081
Tl1 -0.00148 -0.00253 -0.00143
Tl2 0.00183 -0.00954 0.00078

O17 moved by 0.00120 0.00427 0.01433
Li1 0.00130 0.00002 -0.00192
Li2 0.00171 0.00191 -0.00345
O1 0.00250 0.00139 -0.00524
O2 -0.00092 0.00141 -0.00557
O3 0.01592 0.02138 0.00413
O4 0.00319 0.00088 -0.00226
O5 -0.00175 -0.00041 -0.00647
O6 -0.00020 0.00151 0.00231
O7 0.00042 0.00059 0.00545
O8 -0.00290 0.00047 0.00382
O9 -0.00072 0.00016 0.00183
O10 0.00202 0.00178 0.00645
O11 -0.00261 0.00327 0.00530
O12 0.00180 0.00182 -0.00053
O13 -0.00053 0.00024 -0.00364
O14 -0.01898 0.01411 0.01278
O15 0.00083 0.01686 -0.01238
O16 0.02548 -0.01934 0.00663
O17 -0.02080 -0.05795 -0.25482
O18 -0.01332 -0.02244 0.01867
O19 -0.00019 0.00108 0.01031
O20 -0.00635 0.00831 0.01067
O21 -0.00246 -0.00104 0.00268
O22 0.00120 -0.00056 0.00664
O23 -0.00090 0.00140 0.00432
O24 -0.00457 -0.00312 0.00251
O25 -0.00091 -0.00121 0.00270
O26 -0.00105 0.00025 0.00355
O27 -0.01982 -0.01457 -0.00248
Rb1 -0.00070 -0.00054 -0.00148
Rb2 -0.00117 0.00047 -0.00085
Rb3 0.00440 0.00690 0.00363
Ag1 0.00193 -0.00188 0.00205
Ag2 -0.00073 0.00158 -0.00203
Sb1 -0.01163 -0.01906 0.01770
Sb2 0.00218 0.01269 -0.00521
Sb3 0.00381 -0.00206 -0.00984
Sb4 0.01217 -0.00531 -0.00321
Sb5 0.00215 0.01436 0.04951
Sb6 0.02269 0.03012 0.15763
Sb7 0.00189 -0.00241 -0.01540
Sb8 0.00141 0.00149 -0.00799
Sb9 0.00100 0.00714 0.00257
Tl1 0.00081 -0.00106 0.00162
Tl2 0.00239 -0.00060 -0.00066

O17 moved by -0.00120 -0.00427 -0.01433
Li1 0.00150 -0.00190 0.00204
Li2 -0.00321 -0.00136 0.00291
O1 -0.00001 -0.00084 0.00725
O2 -0.00383 -0.00008 0.00044
O3 -0.01372 -0.02263 -0.00034
O4 0.00083 0.00026 0.00207
O5 0.00030 0.00007 0.00512
O6 -0.00056 -0.00038 -0.00218
O7 0.00164 0.00001 -0.00622
O8 0.00134 -0.00080 -0.00323
O9 0.00228 0.00098 -0.00182
O10 0.00165 -0.00040 -0.00418
O11 0.00146 -0.00172 -0.00578
O12 -0.00117 -0.00243 0.00038
O13 0.00312 -0.00035 0.00643
O14 0.01428 -0.01638 -0.01411
O15 -0.00278 -0.01759 0.01187
O16 -0.02482 0.01748 -0.00510
O17 0.01759 0.06395 0.27002
O18 0.01327 0.02378 -0.01890
O19 0.00041 -0.00201 -0.00761
O20 0.00605 -0.00800 -0.01239
O21 0.00131 0.00177 -0.00406
O22 0.00119 -0.00172 -0.00412
O23 0.00058 -0.00023 -0.00527
O24 0.00185 0.00207 -0.00389
O25 0.00231 0.00107 -0.00059
O26 -0.00033 0.00087 -0.00323
O27 0.01989 0.01173 0.00263
Rb1 0.00100 0.00147 0.00433
Rb2 0.00130 -0.00012 0.00482
Rb3 -0.00501 -0.00709 -0.00752
Ag1 -0.00137 0.00218 -0.00440
Ag2 0.00082 -0.00387 0.00096
Sb1 0.00863 0.01875 -0.02040
Sb2 -0.00443 -0.01171 0.00309
Sb3 -0.00446 0.00282 0.01030
Sb4 -0.00991 0.00682 0.00471
Sb5 0.00165 -0.01496 -0.04842
Sb6 -0.02294 -0.03318 -0.17554
Sb7 -0.00194 0.00247 0.01595
Sb8 -0.00331 -0.00186 0.00917
Sb9 -0.00063 -0.00593 -0.00377
Tl1 -0.00426 0.00098 -0.00418
Tl2 0.00242 -0.00195 0.00280

O18 moved by 0.01500 0.00001 -0.00005
Li1 0.00150 -0.00205 0.00031
Li2 -0.00111 0.00003 0.00011
O1 0.00370 -0.00627 0.00216
O2 -0.00287 0.00066 -0.00221
O3 0.00648 0.00738 -0.00038
O4 -0.00154 -0.00932 0.00048
O5 -0.00416 0.01867 0.00831
O6 0.00032 0.00686 -0.00180
O7 -0.00371 0.00089 -0.00463
O8 0.02161 0.00555 -0.01563
O9 0.00092 0.00240 -0.00208
O10 0.00181 0.00049 -0.00042
O11 0.00064 -0.00089 -0.00238
O12 0.00023 -0.00086 -0.00023
O13 0.00319 -0.00086 0.00056
O14 -0.00060 -0.00234 -0.00247
O15 -0.00046 -0.00819 -0.00382
O16 0.02699 0.00004 -0.00982
O17 0.00279 0.00830 -0.01814
O18 -0.16626 -0.14079 0.04491
O19 -0.00033 0.01779 0.01395
O20 -0.00583 0.00558 0.00075
O21 -0.00262 -0.00665 -0.00490
O22 -0.00085 0.00058 0.00227
O23 -0.00051 0.00211 -0.00092
O24 -0.00103 -0.00055 -0.00118
O25 0.00102 0.00018 0.00166
O26 -0.00022 0.00052 -0.00033
O27 0.00484 0.00105 0.00032
Rb1 0.00026 0.00138 0.00012
Rb2 -0.00189 0.00031 0.00197
Rb3 0.00125 0.00048 -0.00284
Ag1 -0.00080 -0.00040 -0.00136
Ag2 -0.00596 0.00055 -0.00318
Sb1 0.00631 0.00186 0.00117
Sb2 0.03565 0.04347 -0.01899
Sb3 0.00129 0.00503 0.01277
Sb4 -0.00020 0.00209 0.00318
Sb5 -0.00824 0.00323 0.01392
Sb6 0.06794 0.05307 -0.00484
Sb7 0.01277 -0.00668 -0.00409
Sb8 -0.00144 -0.00212 0.00129
Sb9 -0.00138 0.00120 -0.00269
Tl1 0.00703 -0.00006 -0.00399
Tl2 0.00349 -0.00369 0.00312

O18 moved by -0.01500 -0.00001 0.00005
Li1 0.00133 0.00020 -0.00020
Li2 -0.00045 0.00051 -0.00067
O1 -0.00119 0.00678 -0.00022
O2 -0.00184 0.00068 -0.00291
O3 -0.00379 -0.00811 0.00422
O4 0.00576 0.01030 -0.00075
O5 0.00257 -0.01895 -0.00963
O6 -0.00111 -0.00581 0.00198
O7 0.00563 -0.00036 0.00410
O8 -0.02262 -0.00567 0.01580
O9 0.00058 -0.00127 0.00211
O10 0.00184 0.00088 0.00277
O11 -0.00179 0.00242 0.00188
O12 0.00040 0.00021 0.00011
O13 -0.00070 0.00081 0.00230
O14 -0.00386 -0.00016 0.00094
O15 -0.00141 0.00793 0.00327
O16 -0.02658 -0.00236 0.01148
O17 -0.00784 -0.00526 0.01479
O18 0.16874 0.14756 -0.04612
O19 0.00066 -0.01899 -0.01164
O20 0.00540 -0.00503 -0.00221
O21 0.00143 0.00735 0.00352
O22 0.00323 -0.00288 0.00024
O23 0.00016 -0.00090 0.00001
O24 -0.00169 -0.00048 -0.00018
O25 0.00030 -0.00030 0.00050
O26 -0.00119 0.00060 0.00072
O27 -0.00505 -0.00409 0.00014
Rb1 0.00002 -0.00044 0.00271
Rb2 0.00202 0.00006 0.00199
Rb3 -0.00220 -0.00097 -0.00113
Ag1 0.00141 0.00066 -0.00095
Ag2 0.00604 -0.00292 0.00212
Sb1 -0.00950 -0.00227 -0.00345
Sb2 -0.03811 -0.04157 0.01654
Sb3 -0.00172 -0.00430 -0.01237
Sb4 0.00248 -0.00058 -0.00175
Sb5 0.01223 -0.00396 -0.01282
Sb6 -0.07008 -0.05864 0.00636
Sb7 -0.01288 0.00673 0.00447
Sb8 -0.00040 0.00171 -0.00019
Sb9 0.00189 0.00021 0.00142
Tl1 -0.00946 -0.00038 0.00171
Tl2 0.00133 0.00108 -0.00098

O18 moved by 0.00422 0.01439 -0.00001
Li1 0.00074 -0.00380 0.00117
Li2 -0.00105 -0.00011 0.00090
O1 -0.00016 0.00141 0.00264
O2 -0.00414 0.00281 -0.00138
O3 0.00988 0.01574 -0.00132
O4 -0.01229 0.02297 0.00330
O5 0.00646 0.03614 0.01698
O6 0.00589 0.01630 -0.00449
O7 0.00530 -0.00146 -0.01741
O8 0.02323 -0.00149 -0.01540
O9 0.00350 0.00436 -0.00335
O10 0.00273 -0.00063 -0.00093
O11 0.00001 -0.00152 -0.00232
O12 -0.00030 -0.00062 -0.00031
O13 0.00239 -0.00261 0.00082
O14 -0.00055 -0.00387 -0.00208
O15 -0.00844 -0.00751 0.00606
O16 0.01372 -0.00907 -0.00379
O17 0.01407 0.00411 -0.03085
O18 -0.18258 -0.37346 0.11351
O19 0.00695 0.02085 0.02217
O20 -0.00724 0.03302 0.00393
O21 -0.00835 -0.00479 0.00604
O22 -0.00083 0.00225 0.00237
O23 -0.00185 0.00505 -0.00015
O24 -0.00126 -0.00053 -0.00089
O25 0.00157 0.00057 -0.00019
O26 -0.00060 0.00100 -0.00130
O27 0.00451 0.00248 -0.00259
Rb1 0.00077 0.00265 0.00038
Rb2 -0.00102 -0.00220 0.00224
Rb3 0.00045 0.00260 -0.00391
Ag1 -0.00220 -0.00335 -0.00057
Ag2 -0.00006 0.00122 -0.00193
Sb1 0.01102 -0.01765 -0.01632
Sb2 0.04616 0.15341 -0.06751
Sb3 -0.00404 0.01702 0.01116
Sb4 -0.00040 0.00266 0.00230
Sb5 -0.00582 0.01660 0.00858
Sb6 0.07338 0.09345 -0.01266
Sb7 0.01012 -0.01863 -0.01631
Sb8 -0.00188 -0.00406 0.00230
Sb9 -0.00077 -0.00338 0.00065
Tl1 -0.00020 0.00767 -0.00399
Tl2 0.00318 -0.00553 0.00447

O18 moved by -0.00422 -0.01439 0.00001
Li1 0.00208 0.00193 -0.00104
Li2 -0.00051 0.00065 -0.00145
O1 0.00264 -0.00075 -0.00069
O2 -0.00063 -0.00144 -0.00373
O3 -0.00720 -0.01631 0.00513
O4 0.01591 -0.02153 -0.00355
O5 -0.00761 -0.03550 -0.01769
O6 -0.00670 -0.01526 0.00465
O7 -0.00334 0.00185 0.01659
O8 -0.02437 0.00101 0.01570
O9 -0.00197 -0.00322 0.00337
O10 0.00094 0.00198 0.00324
O11 -0.00115 0.00304 0.00181
O12 0.00093 -0.00003 0.00018
O13 0.00012 0.00252 0.00199
O14 -0.00394 0.00136 0.00055
O15 0.00653 0.00707 -0.00665
O16 -0.01264 0.00694 0.00517
O17 -0.01934 -0.00085 0.02771
O18 0.18749 0.36979 -0.10770
O19 -0.00696 -0.02203 -0.02012
O20 0.00697 -0.03344 -0.00538
O21 0.00720 0.00561 -0.00734
O22 0.00323 -0.00454 0.00012
O23 0.00152 -0.00386 -0.00080
O24 -0.00145 -0.00049 -0.00049
O25 -0.00023 -0.00069 0.00230
O26 -0.00080 0.00012 0.00166
O27 -0.00476 -0.00549 0.00295
Rb1 -0.00049 -0.00171 0.00244
Rb2 0.00116 0.00254 0.00172
Rb3 -0.00140 -0.00307 -0.00006
Ag1 0.00270 0.00366 -0.00180
Ag2 0.00012 -0.00348 0.00083
Sb1 -0.01396 0.01706 0.01379
Sb2 -0.04339 -0.13703 0.05687
Sb3 0.00354 -0.01622 -0.01079
Sb4 0.00267 -0.00113 -0.00082
Sb5 0.00990 -0.01724 -0.00717
Sb6 -0.08231 -0.10389 0.01544
Sb7 -0.01027 0.01865 0.01689
Sb8 0.00002 0.00365 -0.00114
Sb9 0.00128 0.00470 -0.00182
Tl1 -0.00316 -0.00779 0.00152
Tl2 0.00161 0.00291 -0.00234

O18 moved by 0.00120 0.00427 0.01433
Li1 0.00190 0.00053 -0.00089
Li2 -0.00067 0.00045 -0.00134
O1 0.00113 -0.00122 0.00144
O2 -0.00261 0.00164 -0.00097
O3 0.00267 0.00199 -0.00061
O4 0.00100 -0.00035 -0.00666
O5 0.00434 0.01764 0.00053
O6 -0.00068 0.00164 -0.00159
O7 -0.00563 -0.00846 0.01314
O8 -0.00521 -0.00342 -0.00346
O9 -0.00146 -0.00079 0.00178
O10 0.00100 0.00159 0.00495
O11 -0.00122 0.00099 0.00131
O12 -0.00011 -0.00058 0.00133
O13 0.00081 0.00001 0.00257
O14 -0.00307 -0.00043 0.00198
O15 -0.00648 0.00450 0.00386
O16 0.00105 -0.00137 -0.00502
O17 -0.01517 -0.00999 0.01356
O18 -0.01161 -0.01178 -0.07297
O19 0.00871 0.01796 0.00822
O20 -0.00064 0.00320 -0.00728
O21 -0.00798 0.00675 0.00528
O22 0.00021 0.00026 0.00394
O23 -0.00071 0.00140 -0.00027
O24 -0.00217 -0.00052 0.00076
O25 0.00051 -0.00002 0.00307
O26 -0.00078 0.00059 0.00208
O27 -0.00176 -0.00250 0.00162
Rb1 -0.00102 0.00034 -0.00152
Rb2 -0.00053 -0.00003 0.00277
Rb3 -0.00247 -0.00087 -0.00721
Ag1 -0.00044 -0.00054 -0.00054
Ag2 0.00052 -0.00130 0.00061
Sb1 0.00208 -0.00730 0.00211
Sb2 -0.00277 -0.01401 0.03015
Sb3 0.01098 0.00039 -0.00642
Sb4 0.00319 -0.00013 -0.00390
Sb5 0.01067 -0.00109 -0.00146
Sb6 0.01380 0.01631 0.02137
Sb7 0.00497 -0.01147 0.00039
Sb8 0.00110 -0.00044 -0.00277
Sb9 0.00169 0.00094 -0.00407
Tl1 0.00192 -0.00078 0.00122
Tl2 0.00091 0.00032 -0.00107

O18 moved by -0.00120 -0.00427 -0.01433
Li1 0.00091 -0.00242 0.00101
Li2 -0.00090 0.00010 0.00080
O1 0.00137 0.00179 0.00051
O2 -0.00212 -0.00028 -0.00417
O3 0.00002 -0.00265 0.00445
O4 0.00303 0.00143 0.00646
O5 -0.00567 -0.01763 -0.00176
O6 -0.00007 -0.00054 0.00177
O7 0.00775 0.00928 -0.01423
O8 0.00369 0.00306 0.00403
O9 0.00302 0.00195 -0.00176
O10 0.00268 -0.00024 -0.00264
O11 0.00008 0.00054 -0.00181
O12 0.00074 -0.00006 -0.00146
O13 0.00171 -0.00009 0.00025
O14 -0.00140 -0.00209 -0.00352
O15 0.00444 -0.00477 -0.00435
O16 0.00015 -0.00090 0.00640
O17 0.00989 0.01290 -0.01693
O18 0.01083 0.01290 0.07194
O19 -0.00874 -0.01932 -0.00583
O20 0.00012 -0.00263 0.00586
O21 0.00696 -0.00621 -0.00678
O22 0.00218 -0.00255 -0.00142
O23 0.00036 -0.00020 -0.00063
O24 -0.00054 -0.00050 -0.00213
O25 0.00083 -0.00011 -0.00094
O26 -0.00062 0.00053 -0.00171
O27 0.00154 -0.00051 -0.00123
Rb1 0.00133 0.00061 0.00436
Rb2 0.00065 0.00038 0.00118
Rb3 0.00150 0.00039 0.00322
Ag1 0.00103 0.00081 -0.00177
Ag2 -0.00044 -0.00099 -0.00170
Sb1 -0.00521 0.00672 -0.00450
Sb2 0.00047 0.01437 -0.03143
Sb3 -0.01167 0.00035 0.00684
Sb4 -0.00095 0.00166 0.00537
Sb5 -0.00661 0.00050 0.00279
Sb6 -0.01173 -0.01528 -0.02069
Sb7 -0.00504 0.01157 -0.00003
Sb8 -0.00296 0.00003 0.00389
Sb9 -0.00120 0.00041 0.00288
Tl1 -0.00533 0.00070 -0.00378
Tl2 0.00391 -0.00296 0.00324

O19 moved by 0.01500 0.00001 -0.00005
Li1 0.00250 -0.00118 0.00005
Li2 -0.00087 0.00007 -0.00049
O1 0.00566 0.00006 0.00032
O2 -0.00192 0.00065 -0.00471
O3 0.00574 0.01520 -0.01404
O4 -0.00016 0.00299 0.00056
O5 -0.00406 0.00213 0.00045
O6 -0.00608 -0.00035 0.00134
O7 -0.00031 0.00244 -0.00049
O8 0.00043 0.00206 0.00173
O9 0.00132 -0.00068 0.00007
O10 0.00326 0.00046 -0.00142
O11 0.00524 0.00000 -0.00109
O12 0.00094 -0.00041 -0.00035
O13 0.00273 -0.00095 -0.00066
O14 -0.00188 -0.00121 -0.00083
O15 -0.00259 -0.00178 -0.00058
O16 0.00598 -0.00921 -0.01540
O17 -0.00546 0.00273 -0.00235
O18 -0.00080 0.00770 0.00702
O19 -0.20256 0.08383 -0.01940
O20 0.01141 -0.01258 0.02644
O21 0.02680 0.00785 -0.00677
O22 0.00354 -0.00600 -0.00299
O23 0.00653 -0.00361 -0.00181
O24 0.00099 -0.00040 -0.00101
O25 0.00203 -0.00100 -0.00006
O26 0.00051 -0.00008 -0.00047
O27 0.00100 -0.00064 -0.00120
Rb1 0.00114 0.00049 0.00120
Rb2 0.00676 0.00485 0.00039
Rb3 -0.00009 -0.00066 -0.00168
Ag1 -0.00116 0.00288 -0.00280
Ag2 -0.00188 0.00136 -0.00144
Sb1 -0.00329 -0.00828 0.00088
Sb2 0.00212 -0.00179 -0.00408
Sb3 -0.00635 -0.01198 0.00827
Sb4 -0.00138 0.00163 0.00258
Sb5 0.00384 0.00046 0.00924
Sb6 0.04150 -0.00571 0.02697
Sb7 0.11343 -0.07368 -0.00250
Sb8 -0.00752 0.00340 0.00293
Sb9 -0.00292 0.00143 0.00059
Tl1 -0.00744 -0.00128 -0.00400
Tl2 0.00330 -0.00117 0.00160

O19 moved by -0.01500 -0.00001 0.00005
Li1 0.00031 -0.00070 0.00005
Li2 -0.00070 0.00047 -0.00005
O1 -0.00314 0.00051 0.00161
O2 -0.00279 0.00069 -0.00044
O3 -0.00301 -0.01590 0.01792
O4 0.00426 -0.00186 -0.00075
O5 0.00261 -0.00250 -0.00187
O6 0.00526 0.00164 -0.00117
O7 0.00233 -0.00181 -0.00020
O8 -0.00210 -0.00233 -0.00106
O9 0.00022 0.00182 -0.00004
O10 0.00040 0.00090 0.00370
O11 -0.00635 0.00155 0.00053
O12 -0.00030 -0.00022 0.00020
O13 -0.00022 0.00089 0.00347
O14 -0.00258 -0.00131 -0.00074
O15 0.00068 0.00144 0.00000
O16 -0.00486 0.00698 0.01694
O17 0.00037 0.00034 -0.00144
O18 0.00022 -0.00696 -0.00693
O19 0.19685 -0.07684 0.02391
O20 -0.01191 0.01292 -0.02718
O21 -0.02708 -0.00692 0.00525
O22 -0.00114 0.00360 0.00533
O23 -0.00695 0.00483 0.00093
O24 -0.00370 -0.00063 -0.00039
O25 -0.00070 0.00087 0.00218
O26 -0.00191 0.00119 0.00083
O27 -0.00121 -0.00239 0.00159
Rb1 -0.00083 0.00041 0.00171
Rb2 -0.00745 -0.00492 0.00349
Rb3 -0.00087 0.00016 -0.00231
Ag1 0.00175 -0.00260 0.00048
Ag2 0.00198 -0.00366 0.00035
Sb1 0.00007 0.00760 -0.00330
Sb2 -0.00435 0.00290 0.00187
Sb3 0.00575 0.01252 -0.00781
Sb4 0.00361 -0.00011 -0.00105
Sb5 0.00019 -0.00108 -0.00792
Sb6 -0.04039 0.00612 -0.02768
Sb7 -0.10701 0.06648 0.00155
Sb8 0.00566 -0.00376 -0.00179
Sb9 0.00339 -0.00005 -0.00177
Tl1 0.00407 0.00119 0.00145
Tl2 0.00154 -0.00146 0.00056

O19 moved by 0.00422 0.01439 -0.00001
Li1 0.00102 -0.00323 -0.00207
Li2 -0.00099 0.00004 -0.00105
O1 0.00210 0.00015 0.00058
O2 -0.00198 0.00147 -0.00436
O3 0.00608 0.00327 -0.01025
O4 0.00338 0.00400 -0.00115
O5 0.00011 0.00384 -0.00189
O6 0.00039 0.03715 -0.00645
O7 0.00539 0.00830 -0.00103
O8 -0.00082 0.00346 -0.00039
O9 0.00132 0.00336 0.00002
O10 0.00219 0.00062 0.00086
O11 -0.00103 0.00032 -0.00065
O12 0.00034 0.00043 -0.00032
O13 0.00072 0.00051 0.00291
O14 -0.00247 -0.00174 0.00013
O15 -0.00033 0.00176 0.00007
O16 -0.00380 0.00204 0.01081
O17 -0.00208 0.00014 -0.00006
O18 0.01752 0.01887 0.01458
O19 0.02006 -0.14136 -0.01433
O20 -0.00926 -0.00588 -0.01140
O21 0.00936 -0.00503 -0.00171
O22 -0.00519 0.00257 0.00699
O23 -0.00298 0.00322 0.00028
O24 -0.00237 -0.00182 0.00045
O25 -0.00020 0.00088 0.00235
O26 -0.00133 0.00140 0.00074
O27 -0.00084 -0.00293 0.00118
Rb1 -0.00008 0.00448 -0.00457
Rb2 0.00641 0.00583 0.00148
Rb3 -0.00088 0.00001 -0.00307
Ag1 0.00074 -0.00101 -0.00052
Ag2 0.00123 -0.00372 0.00025
Sb1 -0.00369 -0.00697 0.00154
Sb2 -0.01118 -0.02757 0.01111
Sb3 -0.00405 -0.00266 0.00227
Sb4 0.00131 0.00216 -0.00033
Sb5 0.00158 -0.00090 -0.00633
Sb6 0.00428 0.03341 0.01286
Sb7 -0.03429 0.06393 0.00430
Sb8 0.00420 -0.00461 -0.00226
Sb9 0.00112 0.00053 -0.00026
Tl1 -0.00318 0.00276 -0.00229
Tl2 0.00213 -0.00146 0.00099

O19 moved by -0.00422 -0.01439 0.00001
Li1 0.00179 0.00134 0.00222
Li2 -0.00057 0.00050 0.00051
O1 0.00039 0.00042 0.00136
O2 -0.00273 -0.00012 -0.00079
O3 -0.00346 -0.00390 0.01421
O4 0.00065 -0.00282 0.00099
O5 -0.00153 -0.00415 0.00056
O6 -0.00108 -0.03705 0.00668
O7 -0.00327 -0.00769 0.00020
O8 -0.00074 -0.00386 0.00100
O9 0.00024 -0.00221 -0.00001
O10 0.00148 0.00073 0.00145
O11 -0.00013 0.00121 0.00016
O12 0.00029 -0.00108 0.00018
O13 0.00179 -0.00058 -0.00008
O14 -0.00200 -0.00077 -0.00167
O15 -0.00160 -0.00211 -0.00063
O16 0.00488 -0.00432 -0.00929
O17 -0.00302 0.00291 -0.00372
O18 -0.01756 -0.01779 -0.01413
O19 -0.02162 0.14203 0.01801
O20 0.00859 0.00671 0.00991
O21 -0.01052 0.00566 0.00039
O22 0.00765 -0.00492 -0.00463
O23 0.00258 -0.00197 -0.00116
O24 -0.00033 0.00080 -0.00183
O25 0.00153 -0.00101 -0.00023
O26 -0.00008 -0.00029 -0.00037
O27 0.00063 -0.00010 -0.00078
Rb1 0.00035 -0.00355 0.00727
Rb2 -0.00667 -0.00559 0.00245
Rb3 -0.00009 -0.00051 -0.00094
Ag1 -0.00014 0.00124 -0.00177
Ag2 -0.00111 0.00141 -0.00133
Sb1 0.00052 0.00628 -0.00403
Sb2 0.00892 0.02862 -0.01338
Sb3 0.00337 0.00356 -0.00187
Sb4 0.00093 -0.00065 0.00179
Sb5 0.00247 0.00028 0.00759
Sb6 -0.00307 -0.03306 -0.01319
Sb7 0.03647 -0.06469 -0.00451
Sb8 -0.00608 0.00420 0.00338
Sb9 -0.00063 0.00086 -0.00093
Tl1 -0.00021 -0.00278 -0.00023
Tl2 0.00270 -0.00118 0.00118

O19 moved by 0.00120 0.00427 0.01433
Li1 0.00046 -0.00437 -0.00078
Li2 -0.00098 -0.00042 -0.00211
O1 -0.00036 0.00022 0.00491
O2 -0.00291 0.00000 0.00404
O3 -0.00816 -0.01900 0.01360
O4 0.00250 0.00148 -0.00413
O5 0.00035 0.00134 -0.00185
O6 0.00206 0.02201 -0.01298
O7 0.00125 0.00047 -0.00454
O8 -0.00087 0.00043 -0.00525
O9 0.00160 0.00460 -0.00005
O10 0.00092 0.00021 0.00453
O11 0.00049 -0.00022 0.00076
O12 0.00026 -0.00137 0.00281
O13 0.00055 0.00113 0.00628
O14 -0.00140 -0.00024 0.00476
O15 -0.00050 0.00104 0.00180
O16 -0.00500 0.00626 0.01378
O17 -0.00152 0.00277 0.00704
O18 0.01750 0.02360 0.00512
O19 -0.01531 -0.05402 -0.28848
O20 0.02288 -0.02048 0.00568
O21 -0.01133 -0.00518 -0.00606
O22 -0.01642 0.01756 0.01579
O23 -0.00299 0.00314 -0.00481
O24 -0.00407 -0.00169 0.00145
O25 -0.00118 0.00292 0.00649
O26 -0.00063 0.00008 0.00237
O27 -0.00154 -0.00248 0.00384
Rb1 0.00032 -0.00378 0.01349
Rb2 0.00275 0.00122 0.00514
Rb3 -0.00081 -0.00016 -0.00603
Ag1 -0.00067 0.00245 -0.00275
Ag2 0.00179 -0.00375 0.00197
Sb1 0.00202 0.00958 -0.00510
Sb2 -0.01002 -0.01995 0.02062
Sb3 0.00138 0.00746 0.00164
Sb4 0.00116 0.00167 -0.00781
Sb5 0.00263 -0.00384 -0.01602
Sb6 0.01462 0.02760 0.18530
Sb7 -0.00229 0.01203 0.04973
Sb8 0.01137 -0.01055 -0.00213
Sb9 0.00401 0.00021 -0.00956
Tl1 -0.00423 0.00000 -0.00021
Tl2 0.00028 0.00004 -0.00228

O19 moved by -0.00120 -0.00427 -0.01433
Li1 0.00235 0.00251 0.00087
Li2 -0.00059 0.00097 0.00155
O1 0.00281 0.00035 -0.00294
O2 -0.00181 0.00135 -0.00916
O3 0.01057 0.01788 -0.00954
O4 0.00158 -0.00033 0.00388
O5 -0.00174 -0.00166 0.00045
O6 -0.00277 -0.02055 0.01314
O7 0.00080 0.00011 0.00381
O8 -0.00074 -0.00076 0.00580
O9 -0.00007 -0.00349 0.00011
O10 0.00275 0.00114 -0.00216
O11 -0.00167 0.00175 -0.00118
O12 0.00035 0.00071 -0.00292
O13 0.00194 -0.00118 -0.00342
O14 -0.00307 -0.00228 -0.00629
O15 -0.00140 -0.00136 -0.00236
O16 0.00586 -0.00829 -0.01203
O17 -0.00355 0.00026 -0.01084
O18 -0.01735 -0.02216 -0.00494
O19 0.01441 0.05035 0.27225
O20 -0.02300 0.02059 -0.00721
O21 0.00984 0.00577 0.00484
O22 0.01902 -0.02010 -0.01353
O23 0.00259 -0.00187 0.00394
O24 0.00137 0.00069 -0.00279
O25 0.00251 -0.00306 -0.00437
O26 -0.00080 0.00106 -0.00197
O27 0.00131 -0.00055 -0.00341
Rb1 -0.00009 0.00516 -0.01128
Rb2 -0.00261 -0.00085 -0.00112
Rb3 -0.00016 -0.00034 0.00201
Ag1 0.00127 -0.00218 0.00044
Ag2 -0.00166 0.00142 -0.00301
Sb1 -0.00519 -0.01013 0.00263
Sb2 0.00766 0.02073 -0.02248
Sb3 -0.00195 -0.00649 -0.00137
Sb4 0.00113 -0.00017 0.00918
Sb5 0.00140 0.00319 0.01712
Sb6 -0.01249 -0.02460 -0.16619
Sb7 0.00248 -0.01215 -0.04909
Sb8 -0.01320 0.01013 0.00317
Sb9 -0.00349 0.00117 0.00832
Tl1 0.00086 -0.00004 -0.00227
Tl2 0.00454 -0.00267 0.00443

O20 moved by 0.01500 0.00001 -0.00005
Li1 0.00191 -0.00148 -0.00104
Li2 -0.00127 0.00010 -0.00018
O1 0.01335 0.00153 0.00175
O2 -0.00048 0.00008 -0.00425
O3 0.02960 0.01036 -0.00665
O4 0.00389 0.00220 0.00042
O5 -0.00517 0.00297 -0.00183
O6 0.00025 0.00978 0.00701
O7 -0.00134 0.00286 0.00121
O8 -0.00380 0.00229 -0.00046
O9 -0.00077 0.00013 -0.00044
O10 0.00160 0.00111 -0.00093
O11 0.00194 0.00021 -0.00115
O12 0.00082 -0.00005 0.00003
O13 0.00261 0.00169 0.00185
O14 -0.00038 -0.00224 -0.00145
O15 -0.00056 -0.00174 -0.00028
O16 0.01081 -0.00698 -0.00192
O17 0.00104 -0.00360 -0.00708
O18 -0.00578 -0.00539 0.00183
O19 0.01173 -0.01304 0.02774
O20 -0.15791 0.05236 -0.02456
O21 0.00124 0.01427 -0.01506
O22 -0.00209 0.00087 0.00260
O23 0.00162 -0.00494 -0.01377
O24 -0.00050 0.00038 -0.00159
O25 0.00048 -0.00001 0.00160
O26 0.00049 -0.00047 -0.00162
O27 0.00299 -0.00080 0.00004
Rb1 0.00009 0.00144 -0.00003
Rb2 -0.00513 -0.00027 0.00096
Rb3 0.00087 -0.00033 -0.00200
Ag1 0.00136 -0.00149 -0.00186
Ag2 -0.00167 0.00011 -0.00137
Sb1 -0.01055 -0.01472 0.00766
Sb2 0.00240 -0.00245 -0.00292
Sb3 0.00002 -0.00507 0.00208
Sb4 -0.00089 0.00134 0.00103
Sb5 -0.00671 0.00373 0.00236
Sb6 0.06746 -0.03066 0.00823
Sb7 0.04371 -0.01163 0.01514
Sb8 0.00166 -0.00114 0.00703
Sb9 -0.00213 0.00133 -0.00103
Tl1 -0.00122 0.00018 0.00014
Tl2 0.00442 -0.00279 0.00280

O20 moved by -0.01500 -0.00001 0.00005
Li1 0.00091 -0.00042 0.00112
Li2 -0.00029 0.00044 -0.00038
O1 -0.01081 -0.00096 0.00029
O2 -0.00423 0.00125 -0.00086
O3 -0.02777 -0.01126 0.01070
O4 0.00022 -0.00110 -0.00067
O5 0.00379 -0.00334 0.00039
O6 -0.00085 -0.00856 -0.00688
O7 0.00339 -0.00222 -0.00193
O8 0.00215 -0.00263 0.00106
O9 0.00231 0.00101 0.00050
O10 0.00207 0.00023 0.00328
O11 -0.00310 0.00132 0.00069
O12 -0.00019 -0.00061 -0.00014
O13 -0.00010 -0.00174 0.00100
O14 -0.00409 -0.00027 -0.00006
O15 -0.00135 0.00139 -0.00029
O16 -0.00960 0.00465 0.00331
O17 -0.00616 0.00677 0.00349
O18 0.00543 0.00611 -0.00179
O19 -0.01158 0.01232 -0.02580
O20 0.16254 -0.05773 0.02195
O21 -0.00249 -0.01359 0.01368
O22 0.00446 -0.00314 -0.00001
O23 -0.00198 0.00610 0.01280
O24 -0.00222 -0.00140 0.00024
O25 0.00085 -0.00011 0.00058
O26 -0.00189 0.00159 0.00201
O27 -0.00319 -0.00221 0.00039
Rb1 0.00020 -0.00049 0.00285
Rb2 0.00524 0.00063 0.00303
Rb3 -0.00183 -0.00017 -0.00202
Ag1 -0.00075 0.00176 -0.00045
Ag2 0.00178 -0.00241 0.00031
Sb1 0.00733 0.01432 -0.01012
Sb2 -0.00471 0.00338 0.00084
Sb3 -0.00063 0.00593 -0.00177
Sb4 0.00315 0.00018 0.00037
Sb5 0.01075 -0.00440 -0.00112
Sb6 -0.07098 0.03669 -0.00705
Sb7 -0.04346 0.01182 -0.01405
Sb8 -0.00349 0.00070 -0.00601
Sb9 0.00264 0.00004 -0.00025
Tl1 -0.00190 -0.00005 -0.00253
Tl2 0.00040 0.00017 -0.00066

O20 moved by 0.00422 0.01439 -0.00001
Li1 0.00147 -0.00159 -0.00190
Li2 -0.00080 0.00060 -0.00096
O1 -0.00390 -0.00231 -0.00168
O2 -0.00237 0.00085 -0.00343
O3 0.00975 -0.00726 0.00089
O4 0.00268 0.00386 -0.00024
O5 0.01039 0.00835 -0.00074
O6 0.01283 0.01363 0.01405
O7 0.00121 0.00484 -0.00148
O8 -0.00023 0.00385 -0.00131
O9 0.00095 0.00268 0.00022
O10 0.00186 0.00133 0.00002
O11 0.00018 0.00130 -0.00119
O12 0.00092 0.00123 -0.00087
O13 0.00176 0.00022 0.00432
O14 -0.00287 -0.00069 0.00017
O15 0.00063 0.00370 -0.00107
O16 0.00065 0.00130 0.00079
O17 -0.00822 0.00534 0.00391
O18 0.00325 0.03095 -0.00647
O19 -0.00882 -0.00690 -0.00989
O20 0.00797 -0.12387 -0.00519
O21 0.00510 0.00527 -0.01369
O22 0.00181 -0.00283 0.00307
O23 -0.00343 0.00299 0.01016
O24 -0.00234 -0.00264 0.00057
O25 0.00013 -0.00054 0.00221
O26 -0.00110 0.00099 0.00207
O27 -0.00113 -0.00441 0.00224
Rb1 0.00026 -0.00008 0.00208
Rb2 0.00003 0.00200 0.00173
Rb3 -0.00066 -0.00113 -0.00274
Ag1 -0.00075 0.00624 -0.00311
Ag2 0.00038 -0.00349 0.00075
Sb1 -0.00590 -0.00203 0.00073
Sb2 -0.00933 -0.02591 0.00662
Sb3 -0.00135 -0.00690 0.00278
Sb4 0.00136 0.00039 0.00050
Sb5 0.00430 -0.00550 -0.00250
Sb6 -0.01823 0.05006 0.00054
Sb7 0.00168 0.03577 0.00584
Sb8 -0.00115 0.00023 -0.00720
Sb9 0.00031 0.00368 0.00012
Tl1 -0.00206 0.00648 -0.00039
Tl2 0.00273 -0.00004 -0.00032

O20 moved by -0.00422 -0.01439 0.00001
Li1 0.00134 -0.00030 0.00202
Li2 -0.00076 -0.00006 0.00041
O1 0.00644 0.00291 0.00363
O2 -0.00235 0.00050 -0.00171
O3 -0.00705 0.00667 0.00292
O4 0.00133 -0.00264 0.00004
O5 -0.01199 -0.00875 -0.00057
O6 -0.01386 -0.01262 -0.01426
O7 0.00084 -0.00427 0.00069
O8 -0.00137 -0.00422 0.00189
O9 0.00060 -0.00153 -0.00019
O10 0.00181 0.00002 0.00231
O11 -0.00131 0.00023 0.00070
O12 -0.00030 -0.00188 0.00074
O13 0.00076 -0.00024 -0.00149
O14 -0.00160 -0.00182 -0.00168
O15 -0.00257 -0.00406 0.00052
O16 0.00061 -0.00366 0.00059
O17 0.00305 -0.00220 -0.00750
O18 -0.00369 -0.02929 0.00642
O19 0.00918 0.00566 0.01260
O20 -0.00751 0.12331 0.00263
O21 -0.00621 -0.00465 0.01221
O22 0.00056 0.00059 -0.00049
O23 0.00315 -0.00181 -0.01118
O24 -0.00037 0.00163 -0.00194
O25 0.00120 0.00042 -0.00006
O26 -0.00029 0.00012 -0.00170
O27 0.00092 0.00138 -0.00182
Rb1 0.00004 0.00104 0.00073
Rb2 0.00008 -0.00167 0.00222
Rb3 -0.00031 0.00063 -0.00130
Ag1 0.00159 -0.00648 0.00112
Ag2 -0.00028 0.00120 -0.00182
Sb1 0.00277 0.00127 -0.00320
Sb2 0.00705 0.02692 -0.00865
Sb3 0.00072 0.00778 -0.00239
Sb4 0.00089 0.00112 0.00093
Sb5 -0.00024 0.00485 0.00374
Sb6 0.01796 -0.04852 0.00037
Sb7 -0.00142 -0.03577 -0.00489
Sb8 -0.00069 -0.00067 0.00831
Sb9 0.00019 -0.00228 -0.00134
Tl1 -0.00102 -0.00622 -0.00200
Tl2 0.00210 -0.00258 0.00246

O20 moved by 0.00120 0.00427 0.01433
Li1 0.00126 -0.00234 -0.00422
Li2 -0.00010 0.00004 -0.00229
O1 0.00316 -0.00017 0.00152
O2 -0.00344 0.00027 -0.00088
O3 -0.00682 -0.00536 -0.00336
O4 0.00273 0.00099 -0.00543
O5 -0.00208 -0.00124 -0.00549
O6 0.01396 0.02028 0.00691
O7 0.00143 0.00258 -0.00083
O8 -0.00178 0.00140 -0.00557
O9 0.00268 0.00247 0.00403
O10 0.00223 -0.00068 0.00765
O11 -0.00260 0.00057 0.00394
O12 0.00042 -0.00126 0.00241
O13 0.00091 0.00157 0.00365
O14 -0.00403 0.00095 0.00387
O15 -0.00057 0.00245 -0.00127
O16 0.00193 0.00023 -0.00400
O17 -0.01637 0.01505 0.00882
O18 0.00221 0.01345 -0.00981
O19 0.02285 -0.02021 0.00764
O20 -0.01983 -0.03309 -0.23158
O21 -0.01103 -0.01959 0.01295
O22 0.00178 0.00132 0.01181
O23 -0.00495 0.00780 0.01377
O24 -0.00333 -0.00239 0.00298
O25 0.00105 0.00097 0.00499
O26 -0.00145 0.00161 0.00522
O27 -0.00261 -0.00336 0.00292
Rb1 -0.00028 0.00166 -0.00153
Rb2 -0.00014 0.00015 0.00340
Rb3 -0.00134 -0.00102 -0.00412
Ag1 0.00090 -0.00222 0.00308
Ag2 0.00126 -0.00385 0.00229
Sb1 -0.00164 0.00558 0.00155
Sb2 -0.00783 -0.01727 0.01774
Sb3 0.00365 0.01162 -0.00612
Sb4 0.00377 0.00102 -0.00744
Sb5 0.01084 -0.00859 -0.00187
Sb6 0.00016 0.01093 0.05063
Sb7 0.01535 0.01664 0.13428
Sb8 0.00004 -0.00422 -0.01659
Sb9 0.00178 0.00150 -0.00785
Tl1 -0.00283 -0.00013 0.00484
Tl2 -0.00130 0.00392 -0.00259

O20 moved by -0.00120 -0.00427 -0.01433
Li1 0.00155 0.00045 0.00435
Li2 -0.00147 0.00050 0.00175
O1 -0.00064 0.00073 0.00037
O2 -0.00128 0.00108 -0.00432
O3 0.00978 0.00476 0.00709
O4 0.00134 0.00016 0.00530
O5 0.00070 0.00094 0.00411
O6 -0.01517 -0.01961 -0.00691
O7 0.00060 -0.00201 0.00010
O8 0.00015 -0.00172 0.00625
O9 -0.00114 -0.00134 -0.00400
O10 0.00145 0.00202 -0.00536
O11 0.00149 0.00096 -0.00445
O12 0.00023 0.00062 -0.00257
O13 0.00161 -0.00166 -0.00085
O14 -0.00043 -0.00346 -0.00541
O15 -0.00133 -0.00277 0.00069
O16 -0.00069 -0.00259 0.00540
O17 0.01107 -0.01177 -0.01237
O18 -0.00265 -0.01289 0.00991
O19 -0.02306 0.01971 -0.00490
O20 0.02073 0.03510 0.24743
O21 0.01008 0.02065 -0.01448
O22 0.00056 -0.00355 -0.00924
O23 0.00483 -0.00687 -0.01500
O24 0.00063 0.00139 -0.00438
O25 0.00028 -0.00110 -0.00287
O26 0.00007 -0.00052 -0.00490
O27 0.00238 0.00033 -0.00254
Rb1 0.00058 -0.00071 0.00436
Rb2 0.00023 0.00019 0.00053
Rb3 0.00037 0.00052 0.00013
Ag1 -0.00028 0.00239 -0.00542
Ag2 -0.00118 0.00159 -0.00340
Sb1 -0.00161 -0.00636 -0.00392
Sb2 0.00567 0.01849 -0.02018
Sb3 -0.00429 -0.01086 0.00653
Sb4 -0.00154 0.00049 0.00895
Sb5 -0.00679 0.00797 0.00318
Sb6 0.00107 -0.01013 -0.05040
Sb7 -0.01637 -0.01840 -0.15051
Sb8 -0.00186 0.00380 0.01788
Sb9 -0.00132 -0.00010 0.00674
Tl1 -0.00048 0.00011 -0.00736
Tl2 0.00612 -0.00649 0.00475

O21 moved by 0.01500 0.00001 -0.00005
Li1 0.00053 -0.00240 0.00019
Li2 -0.00143 0.00090 -0.00001
O1 0.00195 -0.00045 -0.00023
O2 -0.00175 0.00056 -0.00327
O3 0.00489 0.00292 -0.00008
O4 0.00273 -0.00073 -0.00014
O5 -0.00154 0.00072 -0.00072
O6 0.00406 0.00858 -0.00181
O7 -0.00341 -0.00456 0.00130
O8 -0.00345 0.01961 0.01054
O9 0.00057 0.00752 -0.00196
O10 -0.00488 0.00057 -0.00218
O11 0.01844 0.00811 -0.02298
O12 0.00086 0.00277 -0.00344
O13 0.00195 0.00001 0.00085
O14 -0.00061 -0.00314 -0.00300
O15 -0.00049 -0.00034 -0.00101
O16 0.00305 -0.00346 -0.00164
O17 -0.00175 0.00075 -0.00367
O18 -0.00219 -0.00709 -0.00540
O19 0.02657 0.00196 -0.01258
O20 0.00159 0.00565 -0.01341
O21 -0.17015 -0.13004 0.04552
O22 0.00114 0.01174 0.01006
O23 -0.00553 0.00403 0.00137
O24 -0.00394 -0.00665 -0.00392
O25 -0.00071 0.00088 0.00289
O26 -0.00030 0.00046 0.00057
O27 0.00063 -0.00213 0.00008
Rb1 -0.00351 0.00214 -0.00162
Rb2 0.00348 -0.00121 -0.00121
Rb3 0.00024 -0.00010 -0.00269
Ag1 0.00121 -0.00161 0.00003
Ag2 -0.00189 -0.00210 -0.00083
Sb1 -0.00322 -0.00169 0.00034
Sb2 0.00881 0.00005 -0.00123
Sb3 0.03511 0.02359 -0.01066
Sb4 0.00408 0.00529 0.01548
Sb5 -0.00029 0.00050 0.00409
Sb6 -0.00477 0.00593 0.01887
Sb7 0.08184 0.05760 -0.00574
Sb8 0.00911 -0.00491 -0.00475
Sb9 -0.00146 0.00010 0.00028
Tl1 0.00116 0.00216 -0.00428
Tl2 0.00324 -0.00247 0.00205

O21 moved by -0.01500 -0.00001 0.00005
Li1 0.00230 0.00055 -0.00007
Li2 -0.00013 -0.00036 -0.00053
O1 0.00054 0.00102 0.00220
O2 -0.00297 0.00079 -0.00185
O3 -0.00226 -0.00369 0.00398
O4 0.00135 0.00184 -0.00008
O5 0.00010 -0.00107 -0.00066
O6 -0.00479 -0.00746 0.00194
O7 0.00557 0.00499 -0.00210
O8 0.00170 -0.01980 -0.00985
O9 0.00093 -0.00648 0.00204
O10 0.00845 0.00073 0.00475
O11 -0.01912 -0.00639 0.02200
O12 -0.00026 -0.00342 0.00331
O13 0.00054 -0.00007 0.00200
O14 -0.00386 0.00062 0.00145
O15 -0.00144 -0.00001 0.00045
O16 -0.00191 0.00119 0.00311
O17 -0.00334 0.00233 -0.00003
O18 0.00186 0.00799 0.00544
O19 -0.02725 -0.00294 0.01553
O20 -0.00216 -0.00512 0.01234
O21 0.17299 0.13707 -0.04804
O22 0.00124 -0.01421 -0.00779
O23 0.00531 -0.00289 -0.00233
O24 0.00119 0.00567 0.00256
O25 0.00205 -0.00102 -0.00075
O26 -0.00110 0.00066 -0.00019
O27 -0.00085 -0.00088 0.00033
Rb1 0.00380 -0.00124 0.00449
Rb2 -0.00280 0.00128 0.00519
Rb3 -0.00121 -0.00041 -0.00133
Ag1 -0.00062 0.00190 -0.00235
Ag2 0.00201 -0.00020 -0.00024
Sb1 0.00007 0.00115 -0.00283
Sb2 -0.01108 0.00111 -0.00074
Sb3 -0.03587 -0.02231 0.01093
Sb4 -0.00162 -0.00381 -0.01404
Sb5 0.00436 -0.00115 -0.00287
Sb6 0.00623 -0.00549 -0.01876
Sb7 -0.08597 -0.06389 0.00720
Sb8 -0.01101 0.00451 0.00587
Sb9 0.00196 0.00128 -0.00152
Tl1 -0.00450 -0.00224 0.00181
Tl2 0.00158 -0.00013 0.00007

O21 moved by 0.00422 0.01439 -0.00001
Li1 -0.00136 -0.00638 0.00165
Li2 -0.00046 0.00007 -0.00065
O1 0.00150 -0.00046 -0.00092
O2 -0.00207 0.00123 -0.00358
O3 0.00507 0.00266 -0.00057
O4 -0.00058 0.00257 0.00095
O5 -0.00192 0.00247 0.00019
O6 0.00816 0.01621 -0.00218
O7 -0.00706 0.02008 0.00194
O8 0.00696 0.03444 0.01857
O9 0.00655 0.01733 -0.00466
O10 0.00297 -0.00169 -0.01528
O11 0.01860 0.00039 -0.02157
O12 0.00240 0.00450 -0.00445
O13 0.00248 -0.00153 0.00018
O14 -0.00149 -0.00413 -0.00256
O15 -0.00091 -0.00014 -0.00054
O16 0.00225 -0.00424 -0.00015
O17 -0.00183 -0.00032 -0.00333
O18 -0.00745 -0.00500 0.00652
O19 0.01478 -0.00710 -0.00656
O20 0.01342 0.00291 -0.02568
O21 -0.17342 -0.33515 0.10469
O22 0.00695 0.01333 0.01477
O23 -0.00453 0.03779 0.00814
O24 -0.00786 -0.00688 0.00639
O25 -0.00019 0.00225 0.00296
O26 -0.00145 0.00262 0.00269
O27 -0.00022 -0.00233 0.00062
Rb1 0.00018 0.00278 0.00093
Rb2 -0.00014 0.00402 0.00096
Rb3 0.00008 0.00089 -0.00273
Ag1 0.00124 -0.00293 0.00088
Ag2 -0.00242 -0.00558 0.00103
Sb1 -0.00243 -0.00436 0.00110
Sb2 0.01114 -0.01590 -0.01622
Sb3 0.03901 0.12311 -0.05924
Sb4 -0.00096 0.01576 0.01463
Sb5 0.00072 0.00149 0.00222
Sb6 -0.00521 0.01701 0.01210
Sb7 0.07281 0.09136 -0.01271
Sb8 0.00497 -0.01419 -0.01981
Sb9 -0.00158 -0.00241 0.00019
Tl1 0.00007 0.00784 -0.00452
Tl2 0.00320 -0.00438 0.00361

O21 moved by -0.00422 -0.01439 0.00001
Li1 0.00419 0.00448 -0.00152
Li2 -0.00110 0.00046 0.00010
O1 0.00100 0.00104 0.00289
O2 -0.00264 0.00012 -0.00157
O3 -0.00244 -0.00335 0.00440
O4 0.00463 -0.00141 -0.00114
O5 0.00044 -0.00280 -0.00155
O6 -0.00887 -0.01492 0.00229
O7 0.00880 -0.01922 -0.00271
O8 -0.00822 -0.03378 -0.01735
O9 -0.00507 -0.01629 0.00469
O10 0.00058 0.00288 0.01761
O11 -0.01938 0.00095 0.02071
O12 -0.00179 -0.00516 0.00431
O13 0.00002 0.00144 0.00263
O14 -0.00297 0.00160 0.00100
O15 -0.00102 -0.00022 -0.00002
O16 -0.00109 0.00193 0.00158
O17 -0.00327 0.00341 -0.00037
O18 0.00706 0.00570 -0.00649
O19 -0.01452 0.00636 0.00912
O20 -0.01420 -0.00220 0.02482
O21 0.17863 0.33360 -0.10053
O22 -0.00475 -0.01573 -0.01262
O23 0.00447 -0.03772 -0.00916
O24 0.00516 0.00595 -0.00772
O25 0.00153 -0.00237 -0.00088
O26 0.00006 -0.00151 -0.00238
O27 -0.00001 -0.00068 -0.00024
Rb1 0.00009 -0.00181 0.00189
Rb2 0.00023 -0.00366 0.00302
Rb3 -0.00106 -0.00139 -0.00128
Ag1 -0.00066 0.00321 -0.00322
Ag2 0.00243 0.00333 -0.00218
Sb1 -0.00072 0.00376 -0.00358
Sb2 -0.01325 0.01694 0.01397
Sb3 -0.03573 -0.10950 0.05174
Sb4 0.00337 -0.01421 -0.01318
Sb5 0.00337 -0.00211 -0.00095
Sb6 0.00674 -0.01654 -0.01162
Sb7 -0.08350 -0.10192 0.01510
Sb8 -0.00687 0.01373 0.02113
Sb9 0.00208 0.00376 -0.00136
Tl1 -0.00340 -0.00787 0.00211
Tl2 0.00163 0.00177 -0.00145

O21 moved by 0.00120 0.00427 0.01433
Li1 0.00026 -0.00228 0.00116
Li2 0.00002 -0.00051 -0.00111
O1 0.00184 -0.00086 0.00252
O2 -0.00241 0.00069 -0.00085
O3 0.00035 -0.00073 0.00193
O4 0.00124 0.00113 -0.00087
O5 -0.00170 0.00085 0.00035
O6 0.00047 0.00286 -0.00266
O7 0.00011 -0.00070 -0.00647
O8 0.00364 0.01487 0.00125
O9 0.00059 0.00080 -0.00038
O10 -0.00373 -0.00801 0.01863
O11 -0.00567 -0.00373 -0.00262
O12 -0.00129 -0.00193 0.00197
O13 0.00085 0.00185 0.00623
O14 -0.00284 -0.00102 0.00165
O15 -0.00151 -0.00042 0.00098
O16 0.00129 -0.00128 0.00127
O17 -0.00302 0.00151 0.00098
O18 -0.00644 0.00676 0.00607
O19 -0.00133 -0.00183 -0.00617
O20 -0.00993 -0.00789 0.00948
O21 -0.00819 -0.00951 -0.07782
O22 0.00743 0.01141 0.00466
O23 -0.00011 0.00541 -0.00744
O24 -0.00680 0.00576 0.00703
O25 -0.00001 0.00105 0.00543
O26 -0.00103 0.00134 0.00118
O27 0.00049 -0.00175 0.00317
Rb1 -0.00160 0.00166 0.00116
Rb2 0.00139 -0.00021 0.00409
Rb3 -0.00085 -0.00099 -0.00519
Ag1 -0.00049 0.00126 -0.00245
Ag2 -0.00076 -0.00242 0.00035
Sb1 -0.00090 -0.00004 -0.00314
Sb2 0.00264 -0.00769 0.00356
Sb3 -0.00103 -0.01500 0.03661
Sb4 0.01228 0.00072 -0.00896
Sb5 0.00220 -0.00239 -0.00413
Sb6 0.00921 0.00111 0.00003
Sb7 0.01670 0.01678 0.02382
Sb8 0.00238 -0.01153 -0.00197
Sb9 0.00159 0.00245 -0.00587
Tl1 -0.00665 0.00130 -0.00575
Tl2 0.00130 0.00118 -0.00167

O21 moved by -0.00120 -0.00427 -0.01433
Li1 0.00256 0.00040 -0.00105
Li2 -0.00159 0.00105 0.00055
O1 0.00066 0.00142 -0.00058
O2 -0.00231 0.00065 -0.00429
O3 0.00232 0.00003 0.00190
O4 0.00282 0.00002 0.00064
O5 0.00025 -0.00119 -0.00176
O6 -0.00118 -0.00165 0.00278
O7 0.00191 0.00123 0.00573
O8 -0.00518 -0.01492 -0.00052
O9 0.00094 0.00028 0.00046
O10 0.00743 0.00957 -0.01667
O11 0.00457 0.00523 0.00216
O12 0.00193 0.00129 -0.00209
O13 0.00167 -0.00191 -0.00339
O14 -0.00162 -0.00149 -0.00317
O15 -0.00041 0.00007 -0.00155
O16 -0.00010 -0.00104 0.00013
O17 -0.00208 0.00157 -0.00470
O18 0.00588 -0.00580 -0.00589
O19 0.00167 0.00090 0.00870
O20 0.00921 0.00839 -0.01065
O21 0.00648 0.00977 0.07515
O22 -0.00524 -0.01390 -0.00226
O23 -0.00018 -0.00423 0.00653
O24 0.00422 -0.00692 -0.00856
O25 0.00134 -0.00118 -0.00325
O26 -0.00037 -0.00024 -0.00080
O27 -0.00068 -0.00128 -0.00275
Rb1 0.00190 -0.00071 0.00165
Rb2 -0.00128 0.00056 -0.00013
Rb3 -0.00010 0.00048 0.00117
Ag1 0.00108 -0.00100 0.00014
Ag2 0.00086 0.00012 -0.00142
Sb1 -0.00227 -0.00055 0.00071
Sb2 -0.00490 0.00871 -0.00558
Sb3 0.00051 0.01570 -0.03548
Sb4 -0.01007 0.00075 0.01034
Sb5 0.00182 0.00174 0.00538
Sb6 -0.00769 -0.00052 0.00045
Sb7 -0.01631 -0.01638 -0.02295
Sb8 -0.00422 0.01116 0.00300
Sb9 -0.00111 -0.00104 0.00463
Tl1 0.00330 -0.00130 0.00348
Tl2 0.00353 -0.00381 0.00383

O22 moved by 0.01500 0.00001 -0.00005
Li1 0.00357 -0.00923 -0.00071
Li2 -0.00609 0.00169 -0.00042
O1 0.00240 -0.00017 0.00030
O2 -0.00153 -0.00029 -0.00316
O3 0.00277 0.00094 0.00039
O4 0.00729 0.00051 -0.00055
O5 -0.00001 -0.00010 -0.00345
O6 0.00315 0.02056 -0.02310
O7 -0.00091 0.00410 0.00034
O8 -0.00510 0.00221 0.00121
O9 -0.00602 0.00011 0.00101
O10 0.00049 0.00374 0.00080
O11 0.00104 0.00241 0.00052
O12 0.00036 -0.00134 -0.00024
O13 0.00277 -0.00004 -0.00029
O14 0.00646 -0.00273 -0.00088
O15 -0.00049 -0.00035 -0.00040
O16 0.00189 -0.00212 -0.00155
O17 -0.00231 0.00181 -0.00199
O18 -0.00224 -0.00111 -0.00040
O19 0.00243 -0.00786 -0.01526
O20 -0.00357 0.00191 -0.00035
O21 -0.00070 0.00640 0.00417
O22 -0.19565 0.07445 -0.01020
O23 0.01445 -0.01378 0.02728
O24 0.02286 0.00699 -0.00946
O25 0.00173 -0.00403 -0.00292
O26 0.00508 -0.00433 -0.00238
O27 0.00168 -0.00081 -0.00124
Rb1 -0.00038 0.00404 0.00043
Rb2 -0.00549 -0.00015 0.00169
Rb3 0.00162 0.00010 -0.00343
Ag1 0.00104 -0.00003 -0.00105
Ag2 -0.00145 0.00217 -0.00277
Sb1 -0.00449 -0.00010 0.00009
Sb2 -0.00288 -0.00829 0.00185
Sb3 0.00232 -0.00351 -0.00204
Sb4 -0.00602 -0.01156 0.00847
Sb5 -0.00032 -0.00060 0.00181
Sb6 0.00228 0.00071 0.00879
Sb7 0.05034 -0.00448 0.03126
Sb8 0.10931 -0.06019 -0.00435
Sb9 -0.00438 0.00502 0.00231
Tl1 -0.00138 -0.00045 -0.00153
Tl2 0.00404 -0.00223 0.00140

O22 moved by -0.01500 -0.00001 0.00005
Li1 -0.00113 0.00688 0.00096
Li2 0.00455 -0.00113 -0.00010
O1 0.00010 0.00073 0.00164
O2 -0.00319 0.00163 -0.00199
O3 -0.00010 -0.00165 0.00344
O4 -0.00320 0.00064 0.00032
O5 -0.00143 -0.00023 0.00204
O6 -0.00374 -0.01937 0.02323
O7 0.00298 -0.00351 -0.00107
O8 0.00347 -0.00256 -0.00061
O9 0.00747 0.00119 -0.00096
O10 0.00314 -0.00236 0.00156
O11 -0.00222 -0.00082 -0.00096
O12 0.00026 0.00069 0.00012
O13 -0.00027 -0.00002 0.00307
O14 -0.01090 0.00025 -0.00074
O15 -0.00142 0.00001 -0.00019
O16 -0.00072 -0.00019 0.00295
O17 -0.00278 0.00126 -0.00176
O18 0.00184 0.00193 0.00043
O19 -0.00215 0.00692 0.01789
O20 0.00299 -0.00130 -0.00114
O21 -0.00058 -0.00575 -0.00548
O22 0.19126 -0.06958 0.01409
O23 -0.01454 0.01459 -0.02738
O24 -0.02479 -0.00776 0.00784
O25 -0.00040 0.00383 0.00492
O26 -0.00653 0.00546 0.00277
O27 -0.00189 -0.00222 0.00162
Rb1 0.00064 -0.00306 0.00239
Rb2 0.00563 0.00049 0.00223
Rb3 -0.00260 -0.00062 -0.00057
Ag1 -0.00044 0.00029 -0.00126
Ag2 0.00155 -0.00442 0.00168
Sb1 0.00131 -0.00047 -0.00252
Sb2 0.00058 0.00918 -0.00392
Sb3 -0.00293 0.00431 0.00240
Sb4 0.00830 0.01285 -0.00698
Sb5 0.00435 -0.00002 -0.00048
Sb6 -0.00077 -0.00014 -0.00833
Sb7 -0.05082 0.00442 -0.03110
Sb8 -0.10458 0.05327 0.00367
Sb9 0.00486 -0.00361 -0.00351
Tl1 -0.00200 0.00038 -0.00096
Tl2 0.00079 -0.00038 0.00076

O22 moved by 0.00422 0.01439 -0.00001
Li1 -0.00467 0.00146 0.00059
Li2 -0.00215 0.00142 -0.00043
O1 0.00052 0.00069 0.00184
O2 -0.00227 0.00116 -0.00264
O3 0.00041 -0.00260 0.00314
O4 0.00335 0.00086 -0.00090
O5 -0.00027 0.00051 -0.00244
O6 0.00617 0.00640 -0.01844
O7 0.00344 0.00525 -0.00249
O8 -0.00076 0.00350 -0.00129
O9 -0.00086 0.04239 -0.00696
O10 0.00723 0.00907 0.00014
O11 -0.00131 0.00513 -0.00064
O12 0.00051 0.00232 -0.00034
O13 0.00162 0.00042 0.00105
O14 -0.00166 -0.00188 -0.00168
O15 -0.00087 0.00065 -0.00064
O16 -0.00013 -0.00018 0.00243
O17 -0.00266 0.00124 -0.00118
O18 0.00088 0.00290 0.00031
O19 -0.00382 0.00254 0.01449
O20 0.00073 -0.00153 0.00233
O21 0.01201 0.01302 0.00924
O22 0.01551 -0.13439 -0.00821
O23 -0.00729 -0.00716 -0.00822
O24 0.00948 -0.00436 -0.00359
O25 -0.00494 0.00347 0.00739
O26 -0.00442 0.00207 0.00069
O27 -0.00129 -0.00311 0.00097
Rb1 0.00181 -0.00157 0.00225
Rb2 -0.00040 0.00173 0.00161
Rb3 0.00009 0.00153 -0.00204
Ag1 0.00023 0.00019 -0.00117
Ag2 0.00048 -0.00213 0.00003
Sb1 -0.00160 0.00028 -0.00061
Sb2 -0.00318 -0.00715 0.00290
Sb3 -0.00900 -0.02799 0.01214
Sb4 -0.00272 -0.00348 0.00316
Sb5 0.00184 0.00048 -0.00041
Sb6 0.00017 0.00023 -0.00863
Sb7 0.00724 0.03589 0.00587
Sb8 -0.02012 0.05648 0.00732
Sb9 0.00524 -0.00270 -0.00245
Tl1 -0.00270 -0.00004 -0.00331
Tl2 0.00010 -0.00297 -0.00119

O22 moved by -0.00422 -0.01439 0.00001
Li1 0.00691 -0.00440 -0.00021
Li2 0.00061 -0.00089 -0.00013
O1 0.00199 -0.00013 0.00010
O2 -0.00245 0.00019 -0.00251
O3 0.00224 0.00187 0.00071
O4 0.00069 0.00029 0.00067
O5 -0.00117 -0.00085 0.00102
O6 -0.00697 -0.00513 0.01869
O7 -0.00142 -0.00465 0.00182
O8 -0.00083 -0.00378 0.00198
O9 0.00251 -0.04239 0.00708
O10 -0.00348 -0.00769 0.00209
O11 0.00022 -0.00366 0.00013
O12 0.00013 -0.00296 0.00019
O13 0.00089 -0.00050 0.00178
O14 -0.00284 -0.00064 0.00015
O15 -0.00105 -0.00100 0.00007
O16 0.00130 -0.00212 -0.00100
O17 -0.00244 0.00184 -0.00255
O18 -0.00128 -0.00207 -0.00026
O19 0.00398 -0.00347 -0.01174
O20 -0.00129 0.00211 -0.00382
O21 -0.01292 -0.01216 -0.01032
O22 -0.01375 0.13416 0.01097
O23 0.00677 0.00858 0.00714
O24 -0.01220 0.00324 0.00225
O25 0.00633 -0.00361 -0.00536
O26 0.00296 -0.00090 -0.00027
O27 0.00108 0.00011 -0.00056
Rb1 -0.00155 0.00259 0.00059
Rb2 0.00054 -0.00135 0.00235
Rb3 -0.00106 -0.00204 -0.00200
Ag1 0.00037 0.00008 -0.00113
Ag2 -0.00037 -0.00021 -0.00108
Sb1 -0.00157 -0.00084 -0.00182
Sb2 0.00090 0.00804 -0.00507
Sb3 0.00835 0.02880 -0.01186
Sb4 0.00494 0.00516 -0.00169
Sb5 0.00221 -0.00113 0.00165
Sb6 0.00133 0.00033 0.00898
Sb7 -0.00761 -0.03581 -0.00559
Sb8 0.01969 -0.05733 -0.00681
Sb9 -0.00476 0.00405 0.00123
Tl1 -0.00070 -0.00003 0.00078
Tl2 0.00474 0.00034 0.00338

O22 moved by 0.00120 0.00427 0.01433
Li1 -0.00179 -0.00052 0.01255
Li2 -0.00129 -0.00054 -0.00024
O1 -0.00047 0.00234 0.00587
O2 -0.00220 0.00101 -0.00070
O3 -0.00053 -0.00203 0.00560
O4 0.00035 0.00084 0.00416
O5 -0.00069 -0.00046 0.00644
O6 -0.01239 -0.02413 0.01971
O7 0.00251 -0.00030 -0.00605
O8 0.00016 -0.00058 -0.00138
O9 0.00177 0.02566 -0.01333
O10 0.00259 0.00042 -0.00294
O11 -0.00063 0.00183 -0.00532
O12 0.00053 0.00294 -0.00055
O13 0.00079 0.00006 0.00509
O14 -0.00084 -0.00337 0.00133
O15 -0.00103 -0.00165 0.00276
O16 -0.00055 0.00022 0.00584
O17 -0.00222 0.00281 0.00330
O18 0.00112 0.00201 0.00246
O19 -0.00510 0.00753 0.01838
O20 0.00133 0.00114 0.01019
O21 0.01181 0.01539 0.00167
O22 -0.00769 -0.04813 -0.23168
O23 0.02234 -0.01827 0.00334
O24 -0.01115 -0.00525 -0.00438
O25 -0.01490 0.01744 0.01685
O26 -0.00429 0.00201 -0.00347
O27 -0.00274 -0.00330 0.00309
Rb1 0.00050 0.00078 0.00517
Rb2 0.00050 -0.00015 0.00320
Rb3 -0.00145 0.00140 -0.00209
Ag1 -0.00103 0.00107 -0.00352
Ag2 -0.00053 0.00097 -0.00220
Sb1 0.00184 -0.00024 -0.01013
Sb2 0.00127 0.01197 -0.00657
Sb3 -0.00924 -0.01759 0.02140
Sb4 0.00170 0.00683 0.00123
Sb5 0.00237 0.00002 -0.00875
Sb6 0.00161 -0.00262 -0.01870
Sb7 0.01996 0.02143 0.12491
Sb8 0.00071 0.01309 0.04989
Sb9 0.01245 -0.00825 -0.00450
Tl1 -0.00380 0.00052 -0.00596
Tl2 -0.00168 -0.00431 -0.00193

O22 moved by -0.00120 -0.00427 -0.01433
Li1 0.00451 -0.00142 -0.01242
Li2 -0.00026 0.00104 -0.00034
O1 0.00297 -0.00179 -0.00392
O2 -0.00253 0.00034 -0.00442
O3 0.00316 0.00128 -0.00172
O4 0.00365 0.00031 -0.00435
O5 -0.00074 0.00013 -0.00783
O6 0.01133 0.02478 -0.01926
O7 -0.00044 0.00091 0.00524
O8 -0.00174 0.00027 0.00198
O9 -0.00019 -0.02424 0.01341
O10 0.00109 0.00090 0.00526
O11 -0.00051 -0.00030 0.00478
O12 0.00009 -0.00363 0.00045
O13 0.00173 -0.00013 -0.00221
O14 -0.00366 0.00085 -0.00279
O15 -0.00091 0.00129 -0.00331
O16 0.00169 -0.00249 -0.00437
O17 -0.00288 0.00027 -0.00701
O18 -0.00149 -0.00115 -0.00241
O19 0.00509 -0.00820 -0.01535
O20 -0.00186 -0.00057 -0.01164
O21 -0.01262 -0.01432 -0.00295
O22 0.00725 0.04408 0.21934
O23 -0.02230 0.01904 -0.00439
O24 0.00820 0.00416 0.00313
O25 0.01644 -0.01778 -0.01497
O26 0.00283 -0.00084 0.00388
O27 0.00255 0.00032 -0.00267
Rb1 -0.00020 0.00016 -0.00231
Rb2 -0.00036 0.00051 0.00079
Rb3 0.00051 -0.00179 -0.00224
Ag1 0.00161 -0.00079 0.00120
Ag2 0.00066 -0.00326 0.00112
Sb1 -0.00499 -0.00032 0.00764
Sb2 -0.00355 -0.01093 0.00444
Sb3 0.00851 0.01813 -0.02073
Sb4 0.00060 -0.00513 0.00011
Sb5 0.00171 -0.00069 0.00991
Sb6 -0.00012 0.00316 0.01886
Sb7 -0.01789 -0.01899 -0.11005
Sb8 -0.00191 -0.01390 -0.04859
Sb9 -0.01195 0.00962 0.00321
Tl1 0.00038 -0.00059 0.00343
Tl2 0.00650 0.00174 0.00407

O23 moved by 0.01500 0.00001 -0.00005
Li1 -0.00161 -0.00378 -0.00204
Li2 -0.00288 -0.00036 0.00114
O1 0.00098 0.00092 0.00137
O2 -0.00098 -0.00060 -0.00463
O3 0.00396 0.00065 0.00168
O4 0.01397 0.00092 0.00125
O5 0.00178 -0.00028 -0.00219
O6 0.02469 0.00910 -0.00694
O7 0.00188 0.00264 -0.00026
O8 -0.00598 0.00152 -0.00108
O9 0.00065 0.00923 0.00655
O10 -0.00023 0.00288 0.00285
O11 -0.00251 0.00276 0.00027
O12 -0.00124 -0.00139 -0.00008
O13 0.00133 0.00012 0.00005
O14 0.00052 -0.00165 -0.00126
O15 -0.00062 -0.00075 -0.00003
O16 0.00035 -0.00012 -0.00073
O17 -0.00126 0.00078 -0.00252
O18 -0.00053 -0.00125 -0.00002
O19 0.00690 -0.00538 -0.00072
O20 0.00153 -0.00366 -0.00476
O21 -0.00596 -0.00280 0.00076
O22 0.01555 -0.01254 0.02643
O23 -0.17922 0.06614 -0.02768
O24 -0.00102 0.01216 -0.01337
O25 -0.00274 0.00192 0.00214
O26 0.00058 -0.00509 -0.01536
O27 0.00070 -0.00007 -0.00172
Rb1 -0.00139 0.00262 0.00124
Rb2 0.00645 0.00560 0.00142
Rb3 -0.00017 0.00031 -0.00324
Ag1 0.00148 -0.00093 -0.00063
Ag2 0.00186 -0.00444 -0.00058
Sb1 -0.00400 -0.00062 -0.00166
Sb2 -0.00852 -0.01153 0.00781
Sb3 0.00261 -0.00160 -0.00155
Sb4 0.00063 -0.00513 0.00166
Sb5 0.00001 0.00034 0.00179
Sb6 -0.00472 0.00435 0.00238
Sb7 0.08559 -0.04957 -0.00069
Sb8 0.04586 -0.01054 0.02646
Sb9 0.00369 0.00122 0.00684
Tl1 0.00004 -0.00028 -0.00066
Tl2 0.00197 -0.00183 0.00033

O23 moved by -0.01500 -0.00001 0.00005
Li1 0.00439 0.00192 0.00221
Li2 0.00134 0.00089 -0.00167
O1 0.00151 -0.00034 0.00063
O2 -0.00373 0.00195 -0.00049
O3 -0.00130 -0.00135 0.00220
O4 -0.00990 0.00022 -0.00139
O5 -0.00320 -0.00007 0.00084
O6 -0.02621 -0.00811 0.00727
O7 0.00022 -0.00210 -0.00054
O8 0.00442 -0.00188 0.00165
O9 0.00106 -0.00803 -0.00655
O10 0.00391 -0.00152 -0.00052
O11 0.00134 -0.00121 -0.00079
O12 0.00185 0.00073 -0.00003
O13 0.00118 -0.00020 0.00281
O14 -0.00502 -0.00087 -0.00025
O15 -0.00131 0.00038 -0.00051
O16 0.00081 -0.00218 0.00217
O17 -0.00385 0.00230 -0.00118
O18 0.00013 0.00207 0.00006
O19 -0.00657 0.00437 0.00331
O20 -0.00213 0.00435 0.00349
O21 0.00487 0.00340 -0.00213
O22 -0.01342 0.01055 -0.02469
O23 0.18386 -0.07164 0.02511
O24 -0.00179 -0.01326 0.01208
O25 0.00407 -0.00204 0.00008
O26 -0.00198 0.00616 0.01564
O27 -0.00092 -0.00294 0.00214
Rb1 0.00169 -0.00167 0.00161
Rb2 -0.00568 -0.00482 0.00265
Rb3 -0.00081 -0.00081 -0.00079
Ag1 -0.00089 0.00120 -0.00171
Ag2 -0.00177 0.00215 -0.00052
Sb1 0.00086 0.00004 -0.00089
Sb2 0.00621 0.01274 -0.00998
Sb3 -0.00328 0.00230 0.00202
Sb4 0.00167 0.00677 -0.00027
Sb5 0.00406 -0.00098 -0.00059
Sb6 0.00624 -0.00385 -0.00207
Sb7 -0.09084 0.05568 0.00267
Sb8 -0.04730 0.01020 -0.02484
Sb9 -0.00318 0.00012 -0.00815
Tl1 -0.00344 0.00020 -0.00185
Tl2 0.00284 -0.00079 0.00179

O23 moved by 0.00422 0.01439 -0.00001
Li1 -0.00036 0.00184 -0.00021
Li2 -0.00071 0.00233 0.00006
O1 0.00123 -0.00001 0.00147
O2 -0.00265 0.00120 -0.00111
O3 0.00019 -0.00254 0.00334
O4 -0.00323 -0.00094 -0.00232
O5 -0.00135 -0.00031 -0.00171
O6 0.00724 -0.00583 -0.00032
O7 0.00207 0.00389 -0.00061
O8 0.01186 0.01075 0.00060
O9 0.01605 0.01271 0.01367
O10 0.00238 0.00424 -0.00024
O11 0.00042 0.00442 -0.00102
O12 0.00089 0.00169 0.00006
O13 0.00146 0.00084 -0.00023
O14 -0.00145 -0.00073 -0.00212
O15 -0.00052 0.00103 -0.00099
O16 0.00115 -0.00284 0.00243
O17 -0.00308 0.00199 -0.00134
O18 0.00113 0.00397 -0.00050
O19 -0.00200 0.00189 0.00245
O20 -0.00509 0.00316 0.00483
O21 0.00117 0.03676 -0.00669
O22 -0.00833 -0.00838 -0.00795
O23 0.01540 -0.13803 -0.01175
O24 0.00293 0.00370 -0.01379
O25 0.00162 -0.00162 0.00290
O26 -0.00356 0.00172 0.00978
O27 -0.00087 -0.00361 0.00127
Rb1 0.00081 -0.00133 0.00175
Rb2 0.00582 0.00647 0.00136
Rb3 -0.00039 -0.00060 -0.00133
Ag1 0.00024 0.00123 -0.00144
Ag2 -0.00557 0.01113 -0.00747
Sb1 -0.00195 0.00199 -0.00080
Sb2 -0.00472 -0.00098 0.00041
Sb3 -0.00861 -0.02676 0.00891
Sb4 -0.00058 -0.00627 0.00372
Sb5 0.00227 -0.00059 0.00144
Sb6 0.00422 -0.00426 -0.00221
Sb7 -0.02434 0.05384 0.00443
Sb8 0.00137 0.03531 0.01159
Sb9 -0.00082 0.00046 -0.00680
Tl1 -0.00292 -0.00211 -0.00280
Tl2 0.00116 -0.00081 -0.00073

O23 moved by -0.00422 -0.01439 0.00001
Li1 0.00316 -0.00378 0.00033
Li2 -0.00085 -0.00180 -0.00062
O1 0.00128 0.00058 0.00050
O2 -0.00206 0.00014 -0.00402
O3 0.00247 0.00183 0.00051
O4 0.00731 0.00209 0.00211
O5 -0.00009 -0.00003 0.00032
O6 -0.00798 0.00707 0.00043
O7 -0.00006 -0.00322 -0.00013
O8 -0.01359 -0.01114 0.00013
O9 -0.01483 -0.01173 -0.01402
O10 0.00129 -0.00291 0.00251
O11 -0.00154 -0.00290 0.00048
O12 -0.00025 -0.00234 -0.00020
O13 0.00106 -0.00091 0.00307
O14 -0.00301 -0.00180 0.00060
O15 -0.00141 -0.00139 0.00043
O16 0.00002 0.00058 -0.00102
O17 -0.00203 0.00110 -0.00236
O18 -0.00156 -0.00315 0.00056
O19 0.00230 -0.00292 0.00013
O20 0.00444 -0.00250 -0.00612
O21 -0.00233 -0.03507 0.00529
O22 0.01080 0.00587 0.01052
O23 -0.01464 0.13817 0.00937
O24 -0.00560 -0.00477 0.01230
O25 -0.00029 0.00153 -0.00068
O26 0.00223 -0.00061 -0.00948
O27 0.00066 0.00060 -0.00086
Rb1 -0.00052 0.00230 0.00109
Rb2 -0.00529 -0.00593 0.00265
Rb3 -0.00057 0.00011 -0.00271
Ag1 0.00036 -0.00096 -0.00088
Ag2 0.00607 -0.01407 0.00691
Sb1 -0.00121 -0.00255 -0.00167
Sb2 0.00249 0.00185 -0.00255
Sb3 0.00796 0.02748 -0.00839
Sb4 0.00283 0.00789 -0.00226
Sb5 0.00178 -0.00006 -0.00021
Sb6 -0.00268 0.00480 0.00254
Sb7 0.02225 -0.05281 -0.00331
Sb8 -0.00289 -0.03569 -0.00996
Sb9 0.00131 0.00089 0.00554
Tl1 -0.00049 0.00204 0.00024
Tl2 0.00367 -0.00183 0.00289

O23 moved by 0.00120 0.00427 0.01433
Li1 -0.00203 -0.00113 0.00408
Li2 0.00154 0.00059 -0.00139
O1 0.00206 0.00175 0.00644
O2 -0.00313 0.00211 0.00264
O3 -0.00070 -0.00088 0.00381
O4 0.00688 -0.00026 0.00167
O5 -0.00117 0.00006 0.00286
O6 -0.00917 -0.00344 -0.00618
O7 0.00183 0.00102 -0.00711
O8 -0.00426 -0.00273 -0.00469
O9 0.01843 0.01964 0.00597
O10 0.00365 0.00080 -0.00056
O11 -0.00021 0.00125 -0.00481
O12 0.00123 0.00142 0.00225
O13 0.00113 -0.00035 0.00708
O14 -0.00504 -0.00174 0.00353
O15 -0.00165 -0.00157 0.00243
O16 -0.00038 0.00077 0.00157
O17 -0.00456 0.00365 0.00266
O18 -0.00023 0.00195 -0.00006
O19 -0.00184 0.00132 -0.00294
O20 -0.01447 0.01562 0.01222
O21 0.00167 0.01898 -0.01200
O22 0.02423 -0.01833 0.00475
O23 -0.01989 -0.04301 -0.22209
O24 -0.00995 -0.01966 0.01282
O25 0.00275 0.00169 0.01226
O26 -0.00473 0.00646 0.01571
O27 -0.00171 -0.00341 0.00478
Rb1 0.00059 0.00029 0.00293
Rb2 0.00282 0.00170 0.00479
Rb3 -0.00099 0.00041 -0.00489
Ag1 -0.00107 0.00278 -0.00581
Ag2 0.00102 -0.00434 0.00731
Sb1 -0.00108 -0.00001 -0.01040
Sb2 -0.00028 0.00635 -0.00040
Sb3 -0.00798 -0.01696 0.02245
Sb4 0.00445 0.01164 -0.00409
Sb5 0.00541 -0.00047 -0.00733
Sb6 0.01162 -0.00899 -0.00215
Sb7 -0.00538 0.01506 0.05156
Sb8 0.01532 0.01616 0.12516
Sb9 0.00007 -0.00356 -0.01943
Tl1 -0.00440 -0.00184 -0.00416
Tl2 -0.00043 -0.00078 -0.00325

O23 moved by -0.00120 -0.00427 -0.01433
Li1 0.00484 -0.00080 -0.00402
Li2 -0.00313 -0.00008 0.00085
O1 0.00045 -0.00118 -0.00448
O2 -0.00155 -0.00080 -0.00783
O3 0.00335 0.00015 0.00002
O4 -0.00283 0.00140 -0.00195
O5 -0.00028 -0.00041 -0.00432
O6 0.00868 0.00467 0.00622
O7 0.00022 -0.00041 0.00644
O8 0.00271 0.00245 0.00528
O9 -0.01739 -0.01897 -0.00608
O10 -0.00001 0.00053 0.00289
O11 -0.00093 0.00029 0.00438
O12 -0.00063 -0.00211 -0.00239
O13 0.00138 0.00028 -0.00428
O14 0.00062 -0.00078 -0.00509
O15 -0.00026 0.00122 -0.00302
O16 0.00158 -0.00310 -0.00017
O17 -0.00054 -0.00056 -0.00638
O18 -0.00015 -0.00108 0.00008
O19 0.00214 -0.00235 0.00554
O20 0.01369 -0.01479 -0.01341
O21 -0.00286 -0.01853 0.01065
O22 -0.02229 0.01646 -0.00207
O23 0.02214 0.04538 0.23760
O24 0.00744 0.01904 -0.01441
O25 -0.00147 -0.00178 -0.01008
O26 0.00358 -0.00556 -0.01575
O27 0.00151 0.00044 -0.00442
Rb1 -0.00031 0.00068 -0.00011
Rb2 -0.00269 -0.00136 -0.00088
Rb3 0.00003 -0.00091 0.00087
Ag1 0.00169 -0.00250 0.00345
Ag2 -0.00089 0.00190 -0.00831
Sb1 -0.00212 -0.00053 0.00804
Sb2 -0.00206 -0.00550 -0.00163
Sb3 0.00742 0.01793 -0.02235
Sb4 -0.00221 -0.01016 0.00554
Sb5 -0.00138 -0.00018 0.00862
Sb6 -0.01011 0.00951 0.00255
Sb7 0.00463 -0.01450 -0.05131
Sb8 -0.01875 -0.01820 -0.13975
Sb9 0.00047 0.00495 0.01839
Tl1 0.00101 0.00172 0.00167
Tl2 0.00527 -0.00185 0.00543

O24 moved by 0.01500 0.00001 -0.00005
Li1 -0.00172 -0.00260 -0.00018
Li2 0.03140 -0.01287 -0.01166
O1 -0.00003 0.00134 0.00131
O2 -0.00110 0.00061 -0.00193
O3 0.00233 -0.00084 0.00229
O4 0.00252 -0.00017 -0.00147
O5 -0.00010 -0.00028 -0.00160
O6 0.00269 0.00381 -0.00309
O7 0.00233 0.00024 -0.00081
O8 -0.00154 0.00105 0.00075
O9 0.00368 0.00884 -0.00195
O10 -0.00251 -0.01067 0.00237
O11 -0.00495 0.01944 0.00887
O12 0.00096 0.00716 -0.00264
O13 -0.00383 0.00135 -0.00368
O14 0.03204 0.00880 -0.03328
O15 0.00176 0.00444 -0.00449
O16 0.00089 -0.00173 -0.00067
O17 -0.00032 -0.00081 -0.00473
O18 0.00013 0.00042 -0.00087
O19 0.00246 -0.00223 -0.00120
O20 0.00058 -0.00097 -0.00248
O21 -0.00311 -0.00568 -0.00446
O22 0.02456 0.00315 -0.01196
O23 0.00023 0.00494 -0.01080
O24 -0.20296 -0.11756 0.06209
O25 0.00126 0.01674 0.01351
O26 -0.00841 -0.00014 0.00144
O27 -0.00448 -0.00946 -0.00473
Rb1 -0.00262 0.00001 0.00062
Rb2 0.00189 0.00218 0.00342
Rb3 -0.00431 0.00151 -0.00532
Ag1 0.00079 -0.00101 -0.00007
Ag2 0.00094 -0.00281 0.00049
Sb1 -0.00301 -0.00182 -0.00008
Sb2 -0.00257 -0.00104 0.00142
Sb3 0.01149 -0.00199 -0.00023
Sb4 0.03864 0.02238 -0.00949
Sb5 0.00364 0.00376 0.02030
Sb6 -0.00160 0.00122 0.00386
Sb7 -0.00341 0.00585 0.01712
Sb8 0.07581 0.06055 -0.01033
Sb9 0.01060 -0.00340 -0.00434
Tl1 -0.00045 0.00020 -0.00104
Tl2 -0.00059 -0.00189 -0.00026

O24 moved by -0.01500 -0.00001 0.00005
Li1 0.00454 0.00075 0.00030
Li2 -0.03088 0.01162 0.00996
O1 0.00253 -0.00079 0.00065
O2 -0.00363 0.00074 -0.00321
O3 0.00032 0.00013 0.00157
O4 0.00155 0.00132 0.00127
O5 -0.00132 -0.00006 0.00022
O6 -0.00345 -0.00270 0.00328
O7 -0.00026 0.00032 0.00003
O8 -0.00009 -0.00139 -0.00013
O9 -0.00213 -0.00772 0.00197
O10 0.00635 0.01181 -0.00014
O11 0.00370 -0.01781 -0.00929
O12 -0.00038 -0.00794 0.00257
O13 0.00621 -0.00146 0.00671
O14 -0.03556 -0.01108 0.03097
O15 -0.00370 -0.00477 0.00391
O16 0.00026 -0.00056 0.00212
O17 -0.00477 0.00386 0.00100
O18 -0.00053 0.00041 0.00092
O19 -0.00222 0.00128 0.00386
O20 -0.00115 0.00160 0.00108
O21 0.00202 0.00645 0.00308
O22 -0.02306 -0.00548 0.01485
O23 -0.00057 -0.00380 0.01020
O24 0.20094 0.12335 -0.06323
O25 0.00006 -0.01710 -0.01168
O26 0.00719 0.00135 -0.00115
O27 0.00421 0.00650 0.00518
Rb1 0.00292 0.00091 0.00222
Rb2 -0.00170 -0.00183 0.00071
Rb3 0.00332 -0.00204 0.00132
Ag1 -0.00020 0.00130 -0.00227
Ag2 -0.00085 0.00054 -0.00157
Sb1 -0.00016 0.00124 -0.00242
Sb2 0.00032 0.00209 -0.00357
Sb3 -0.01211 0.00291 0.00087
Sb4 -0.03636 -0.01995 0.01058
Sb5 0.00060 -0.00444 -0.01903
Sb6 0.00314 -0.00069 -0.00355
Sb7 0.00330 -0.00590 -0.01693
Sb8 -0.08073 -0.06677 0.01279
Sb9 -0.01016 0.00479 0.00309
Tl1 -0.00296 -0.00027 -0.00149
Tl2 0.00543 -0.00069 0.00240

O24 moved by 0.00422 0.01439 -0.00001
Li1 0.00046 -0.00281 0.00012
Li2 -0.00393 0.02047 0.00117
O1 0.00097 0.00242 0.00199
O2 -0.00265 0.00354 0.00157
O3 0.00113 -0.00118 0.00236
O4 0.00118 0.00064 -0.00206
O5 -0.00132 0.00059 -0.00171
O6 0.00326 0.00398 -0.00250
O7 0.00039 0.00382 0.00193
O8 -0.00137 0.00285 0.00244
O9 0.00992 0.01708 -0.00299
O10 -0.01323 0.02890 0.00428
O11 0.00352 0.03130 0.01523
O12 0.00836 0.01905 -0.00557
O13 0.00427 0.00036 -0.01443
O14 0.02745 -0.00261 -0.02706
O15 0.00270 0.00582 -0.00473
O16 0.00128 -0.00288 -0.00030
O17 -0.00249 -0.00047 -0.00483
O18 -0.00014 0.00040 -0.00023
O19 0.00089 -0.00233 -0.00021
O20 0.00080 -0.00243 -0.00246
O21 -0.00719 -0.00610 0.00651
O22 0.01497 -0.00570 -0.00611
O23 0.01201 0.00253 -0.02384
O24 -0.17065 -0.37506 0.09056
O25 0.01037 0.01710 0.02047
O26 -0.00632 0.04866 0.01520
O27 -0.00878 -0.01065 0.00898
Rb1 -0.00076 -0.00219 0.00104
Rb2 0.00104 0.00472 0.00126
Rb3 -0.00082 0.00240 -0.00193
Ag1 0.00063 -0.00241 0.00123
Ag2 0.00086 -0.00455 0.00153
Sb1 -0.00277 -0.00466 -0.00100
Sb2 -0.00149 -0.00361 0.00045
Sb3 0.01155 -0.01839 -0.01853
Sb4 0.04036 0.11164 -0.04446
Sb5 0.00169 0.01456 0.01635
Sb6 -0.00043 0.00274 0.00248
Sb7 -0.00460 0.01692 0.01060
Sb8 0.06712 0.10627 -0.01805
Sb9 0.00353 -0.01533 -0.02468
Tl1 -0.00140 0.00128 -0.00241
Tl2 -0.00038 -0.00664 0.00234

O24 moved by -0.00422 -0.01439 0.00001
Li1 0.00237 0.00088 0.00000
Li2 0.00255 -0.01993 -0.00179
O1 0.00153 -0.00185 -0.00005
O2 -0.00203 -0.00220 -0.00677
O3 0.00151 0.00048 0.00146
O4 0.00288 0.00052 0.00185
O5 -0.00012 -0.00093 0.00031
O6 -0.00401 -0.00278 0.00262
O7 0.00166 -0.00320 -0.00263
O8 -0.00028 -0.00316 -0.00178
O9 -0.00832 -0.01577 0.00297
O10 0.01641 -0.02709 -0.00201
O11 -0.00438 -0.02893 -0.01516
O12 -0.00781 -0.01982 0.00545
O13 -0.00182 -0.00055 0.01713
O14 -0.03143 -0.00024 0.02522
O15 -0.00462 -0.00617 0.00416
O16 -0.00011 0.00056 0.00172
O17 -0.00260 0.00354 0.00110
O18 -0.00026 0.00042 0.00028
O19 -0.00064 0.00134 0.00282
O20 -0.00139 0.00306 0.00106
O21 0.00602 0.00668 -0.00788
O22 -0.01256 0.00362 0.00857
O23 -0.01245 -0.00125 0.02335
O24 0.17349 0.37361 -0.08781
O25 -0.00930 -0.01734 -0.01873
O26 0.00542 -0.04898 -0.01506
O27 0.00856 0.00776 -0.00847
Rb1 0.00104 0.00316 0.00178
Rb2 -0.00091 -0.00436 0.00268
Rb3 -0.00019 -0.00288 -0.00212
Ag1 -0.00003 0.00268 -0.00355
Ag2 -0.00077 0.00227 -0.00262
Sb1 -0.00040 0.00407 -0.00142
Sb2 -0.00076 0.00458 -0.00261
Sb3 -0.01202 0.01915 0.01883
Sb4 -0.03363 -0.09706 0.03893
Sb5 0.00247 -0.01515 -0.01516
Sb6 0.00197 -0.00218 -0.00212
Sb7 0.00452 -0.01688 -0.01004
Sb8 -0.07978 -0.11885 0.02216
Sb9 -0.00306 0.01659 0.02363
Tl1 -0.00200 -0.00135 -0.00011
Tl2 0.00524 0.00399 -0.00015

O24 moved by 0.00120 0.00427 0.01433
Li1 0.00143 -0.00043 0.00096
Li2 -0.01142 0.01069 0.01358
O1 0.00082 0.00136 0.00341
O2 -0.00241 0.00175 -0.00202
O3 0.00167 -0.00042 0.00502
O4 0.00253 -0.00010 0.00214
O5 -0.00037 -0.00006 0.00134
O6 -0.00108 -0.00027 0.00070
O7 0.00065 0.00080 -0.00099
O8 -0.00165 0.00027 0.00201
O9 0.00118 0.00267 -0.00250
O10 -0.00140 0.00298 -0.00688
O11 0.00334 0.01559 -0.00031
O12 0.00055 0.00088 -0.00172
O13 -0.00293 -0.00636 0.01089
O14 -0.01028 -0.00651 -0.00466
O15 -0.00209 -0.00108 0.00107
O16 -0.00035 -0.00039 0.00364
O17 -0.00382 0.00227 0.00019
O18 -0.00066 0.00035 0.00145
O19 0.00006 0.00019 0.00264
O20 -0.00082 0.00100 0.00208
O21 -0.00568 0.00648 0.00725
O22 -0.00306 -0.00299 -0.00383
O23 -0.00869 -0.00835 0.01013
O24 0.00708 -0.03969 -0.08130
O25 0.00909 0.01475 0.00697
O26 -0.00159 0.00697 -0.00841
O27 -0.00609 0.00509 0.01093
Rb1 -0.00012 -0.00006 0.00287
Rb2 -0.00023 0.00183 0.00546
Rb3 -0.00286 0.00099 -0.00287
Ag1 -0.00047 0.00176 -0.00306
Ag2 -0.00080 0.00049 -0.00214
Sb1 -0.00004 0.00034 -0.00631
Sb2 -0.00017 0.00120 -0.00402
Sb3 0.00455 -0.00931 0.00254
Sb4 -0.00210 -0.01194 0.03215
Sb5 0.01097 0.00144 -0.00624
Sb6 0.00249 -0.00178 -0.00469
Sb7 0.00923 -0.00042 -0.00318
Sb8 0.01544 0.02175 0.02091
Sb9 0.00230 -0.01077 -0.00188
Tl1 -0.00320 -0.00001 -0.00477
Tl2 0.00092 -0.00294 0.00144

O24 moved by -0.00120 -0.00427 -0.01433
Li1 0.00137 -0.00147 -0.00083
Li2 0.01040 -0.01045 -0.01410
O1 0.00168 -0.00080 -0.00144
O2 -0.00232 -0.00041 -0.00310
O3 0.00101 -0.00030 -0.00115
O4 0.00154 0.00124 -0.00234
O5 -0.00107 -0.00028 -0.00274
O6 0.00035 0.00144 -0.00059
O7 0.00141 -0.00020 0.00022
O8 0.00002 -0.00059 -0.00141
O9 0.00041 -0.00148 0.00252
O10 0.00504 -0.00175 0.00920
O11 -0.00438 -0.01384 -0.00011
O12 0.00006 -0.00160 0.00164
O13 0.00549 0.00644 -0.00831
O14 0.00587 0.00391 0.00321
O15 0.00017 0.00072 -0.00162
O16 0.00153 -0.00191 -0.00222
O17 -0.00126 0.00082 -0.00390
O18 0.00025 0.00048 -0.00140
O19 0.00020 -0.00117 -0.00004
O20 0.00025 -0.00040 -0.00349
O21 0.00439 -0.00564 -0.00842
O22 0.00548 0.00076 0.00628
O23 0.00825 0.00942 -0.01083
O24 -0.01116 0.03902 0.07863
O25 -0.00800 -0.01518 -0.00500
O26 0.00028 -0.00582 0.00883
O27 0.00607 -0.00831 -0.01079
Rb1 0.00041 0.00100 -0.00003
Rb2 0.00061 -0.00145 -0.00103
Rb3 0.00190 -0.00150 -0.00117
Ag1 0.00107 -0.00151 0.00075
Ag2 0.00091 -0.00278 0.00108
Sb1 -0.00313 -0.00090 0.00383
Sb2 -0.00211 -0.00020 0.00190
Sb3 -0.00521 0.01006 -0.00202
Sb4 0.00425 0.01295 -0.03009
Sb5 -0.00697 -0.00213 0.00742
Sb6 -0.00100 0.00232 0.00503
Sb7 -0.00928 0.00054 0.00368
Sb8 -0.01673 -0.02150 -0.01951
Sb9 -0.00179 0.01220 0.00055
Tl1 -0.00019 -0.00006 0.00225
Tl2 0.00391 0.00033 0.00070

O25 moved by 0.01500 0.00001 -0.00005
Li1 -0.00098 -0.00128 0.00106
Li2 -0.00428 -0.00245 -0.00182
O1 0.00306 -0.00266 -0.00225
O2 0.01185 -0.00451 -0.00485
O3 0.00302 -0.00073 0.00147
O4 0.00396 -0.00004 -0.00027
O5 0.00103 0.00025 0.00146
O6 0.00053 0.00153 -0.00104
O7 0.00370 -0.00017 -0.00116
O8 -0.00103 0.00026 -0.00140
O9 0.00191 0.01464 -0.01428
O10 -0.00187 0.00371 -0.00010
O11 -0.00311 0.00319 0.00164
O12 -0.00538 -0.00635 0.00169
O13 -0.00129 0.00238 0.00004
O14 -0.00037 0.00148 0.00028
O15 0.00095 0.00002 -0.00039
O16 0.00170 -0.00122 -0.00159
O17 0.00520 0.00028 -0.00384
O18 0.00015 0.00125 -0.00044
O19 0.00149 -0.00180 -0.00037
O20 -0.00047 -0.00020 -0.00017
O21 -0.00196 -0.00014 -0.00115
O22 0.00223 -0.00733 -0.01341
O23 -0.00358 0.00258 0.00137
O24 -0.00086 0.00947 0.00523
O25 -0.21339 0.07327 -0.01458
O26 0.02027 -0.01125 0.02830
O27 0.03348 0.01455 -0.01448
Rb1 -0.00171 0.00273 0.00132
Rb2 -0.00048 -0.00026 0.00132
Rb3 0.00150 -0.00478 -0.00236
Ag1 0.00248 -0.00020 -0.00086
Ag2 0.00066 -0.00127 -0.00082
Sb1 -0.00898 0.00239 -0.00099
Sb2 -0.00325 -0.00016 -0.00136
Sb3 0.00001 -0.00511 0.00198
Sb4 0.00565 -0.00353 -0.00157
Sb5 -0.00709 -0.01558 0.00937
Sb6 -0.00153 0.00167 0.00212
Sb7 0.00296 -0.00023 0.00656
Sb8 0.04843 -0.00962 0.02387
Sb9 0.10230 -0.05651 -0.00544
Tl1 0.00072 -0.00081 -0.00045
Tl2 0.00237 0.00257 0.00238

O25 moved by -0.01500 -0.00001 0.00005
Li1 0.00377 -0.00060 -0.00094
Li2 0.00274 0.00296 0.00124
O1 -0.00056 0.00316 0.00413
O2 -0.01666 0.00590 -0.00023
O3 -0.00037 0.00002 0.00236
O4 0.00010 0.00119 0.00005
O5 -0.00248 -0.00061 -0.00290
O6 -0.00125 -0.00036 0.00115
O7 -0.00160 0.00078 0.00038
O8 -0.00059 -0.00058 0.00198
O9 -0.00022 -0.01344 0.01428
O10 0.00557 -0.00236 0.00243
O11 0.00197 -0.00167 -0.00216
O12 0.00593 0.00582 -0.00180
O13 0.00378 -0.00245 0.00285
O14 -0.00412 -0.00394 -0.00174
O15 -0.00289 -0.00039 -0.00015
O16 -0.00052 -0.00108 0.00298
O17 -0.01027 0.00278 0.00010
O18 -0.00056 -0.00042 0.00047
O19 -0.00124 0.00082 0.00297
O20 -0.00010 0.00081 -0.00128
O21 0.00081 0.00085 -0.00023
O22 0.00018 0.00508 0.01596
O23 0.00322 -0.00138 -0.00236
O24 -0.00202 -0.01057 -0.00657
O25 0.20795 -0.06637 0.01889
O26 -0.02129 0.01206 -0.02706
O27 -0.03267 -0.01719 0.01447
Rb1 0.00201 -0.00177 0.00151
Rb2 0.00061 0.00061 0.00266
Rb3 -0.00251 0.00445 -0.00171
Ag1 -0.00191 0.00047 -0.00145
Ag2 -0.00055 -0.00103 -0.00024
Sb1 0.00586 -0.00295 -0.00147
Sb2 0.00097 0.00117 -0.00071
Sb3 -0.00068 0.00577 -0.00146
Sb4 -0.00337 0.00512 0.00295
Sb5 0.01116 0.01479 -0.00815
Sb6 0.00303 -0.00113 -0.00173
Sb7 -0.00304 0.00033 -0.00603
Sb8 -0.05076 0.00909 -0.02291
Sb9 -0.09533 0.05114 0.00200
Tl1 -0.00411 0.00073 -0.00207
Tl2 0.00198 -0.00561 -0.00043

O25 moved by 0.00422 0.01439 -0.00001
Li1 0.00186 0.00125 0.00020
Li2 -0.00350 0.00265 -0.00036
O1 -0.00265 0.00261 0.00611
O2 0.00030 0.00205 -0.00136
O3 0.00029 -0.00232 0.00327
O4 0.00153 0.00111 0.00082
O5 -0.00075 0.00124 0.00015
O6 -0.00139 -0.00181 0.00162
O7 0.00176 0.00067 -0.00156
O8 -0.00092 0.00033 -0.00092
O9 0.00561 0.00392 -0.01364
O10 0.00214 0.00466 -0.00004
O11 0.00006 0.00416 -0.00196
O12 0.00161 0.03346 -0.00704
O13 0.00387 0.00549 0.00117
O14 -0.00184 0.00274 -0.00262
O15 -0.00153 0.00277 -0.00106
O16 0.00070 -0.00076 0.00046
O17 -0.00231 0.00027 -0.00312
O18 0.00013 0.00121 -0.00025
O19 -0.00038 0.00035 0.00356
O20 -0.00028 -0.00033 0.00063
O21 -0.00006 0.00226 -0.00037
O22 -0.00228 0.00177 0.01380
O23 0.00078 -0.00099 0.00225
O24 0.01524 0.01487 0.01111
O25 0.00798 -0.13636 -0.01472
O26 -0.00529 -0.00964 -0.00551
O27 0.01512 -0.00438 -0.00454
Rb1 0.00083 -0.00120 0.00197
Rb2 -0.00052 0.00051 0.00088
Rb3 -0.00289 0.00641 -0.00147
Ag1 -0.00056 -0.00074 -0.00228
Ag2 -0.00008 -0.00109 -0.00073
Sb1 0.00232 -0.00447 -0.00461
Sb2 -0.00068 0.00102 -0.00110
Sb3 -0.00146 -0.00569 0.00245
Sb4 -0.00896 -0.02586 0.01200
Sb5 0.00023 -0.00466 0.00266
Sb6 0.00091 0.00188 -0.00075
Sb7 -0.00077 -0.00059 -0.00870
Sb8 0.00174 0.03257 0.00251
Sb9 -0.03094 0.05957 0.01022
Tl1 -0.00156 0.00103 -0.00057
Tl2 0.00656 0.00809 0.00143

O25 moved by -0.00422 -0.01439 0.00001
Li1 0.00094 -0.00312 -0.00007
Li2 0.00195 -0.00206 -0.00020
O1 0.00520 -0.00212 -0.00427
O2 -0.00512 -0.00066 -0.00374
O3 0.00237 0.00162 0.00058
O4 0.00254 0.00004 -0.00104
O5 -0.00068 -0.00158 -0.00157
O6 0.00065 0.00297 -0.00149
O7 0.00031 -0.00006 0.00080
O8 -0.00071 -0.00066 0.00151
O9 -0.00410 -0.00267 0.01379
O10 0.00151 -0.00326 0.00238
O11 -0.00121 -0.00259 0.00153
O12 -0.00086 -0.03506 0.00702
O13 -0.00133 -0.00558 0.00160
O14 -0.00259 -0.00534 0.00107
O15 -0.00040 -0.00313 0.00048
O16 0.00048 -0.00155 0.00096
O17 -0.00280 0.00280 -0.00059
O18 -0.00054 -0.00039 0.00029
O19 0.00063 -0.00133 -0.00094
O20 -0.00028 0.00094 -0.00205
O21 -0.00110 -0.00156 -0.00098
O22 0.00458 -0.00402 -0.01117
O23 -0.00112 0.00216 -0.00325
O24 -0.01762 -0.01569 -0.01213
O25 -0.00734 0.13716 0.01775
O26 0.00366 0.01091 0.00574
O27 -0.01531 0.00123 0.00496
Rb1 -0.00053 0.00212 0.00085
Rb2 0.00064 -0.00015 0.00308
Rb3 0.00167 -0.00645 -0.00263
Ag1 0.00115 0.00099 -0.00002
Ag2 0.00019 -0.00121 -0.00033
Sb1 -0.00549 0.00387 0.00215
Sb2 -0.00160 0.00000 -0.00100
Sb3 0.00081 0.00634 -0.00202
Sb4 0.01124 0.02738 -0.01062
Sb5 0.00384 0.00417 -0.00142
Sb6 0.00060 -0.00134 0.00109
Sb7 0.00069 0.00068 0.00912
Sb8 -0.00392 -0.03290 -0.00167
Sb9 0.03313 -0.05874 -0.01222
Tl1 -0.00185 -0.00110 -0.00195
Tl2 -0.00230 -0.01104 0.00060

O25 moved by 0.00120 0.00427 0.01433
Li1 0.00392 -0.00045 -0.00034
Li2 -0.00431 0.00001 0.00455
O1 -0.00939 0.01166 0.01187
O2 -0.00002 0.00182 -0.00513
O3 -0.00115 -0.00191 0.00449
O4 0.00022 0.00240 0.00387
O5 -0.00145 0.00073 0.00140
O6 -0.00232 -0.00180 0.00460
O7 -0.00182 -0.00051 0.00433
O8 -0.00030 -0.00254 0.00787
O9 -0.01136 -0.02327 0.01828
O10 0.00045 0.00254 -0.00409
O11 0.00095 0.00129 -0.00198
O12 0.00319 0.01773 -0.01125
O13 0.00231 0.00055 -0.00193
O14 -0.00064 -0.00107 -0.00761
O15 -0.00117 0.00263 -0.00121
O16 -0.00094 -0.00162 0.00278
O17 -0.00345 0.00098 -0.00042
O18 0.00045 -0.00076 0.00234
O19 -0.00110 0.00138 0.00705
O20 0.00021 0.00110 0.00330
O21 0.00133 0.00233 0.00319
O22 -0.00366 0.00732 0.01922
O23 0.00116 0.00159 0.01098
O24 0.01576 0.02020 0.00299
O25 -0.01485 -0.05269 -0.22860
O26 0.02555 -0.01525 0.00181
O27 -0.01304 -0.01104 -0.00358
Rb1 0.00019 0.00061 0.00260
Rb2 -0.00065 -0.00008 -0.00106
Rb3 -0.00049 0.00049 0.00105
Ag1 -0.00189 -0.00133 -0.00234
Ag2 -0.00092 0.00023 -0.00279
Sb1 0.00935 -0.00728 -0.00544
Sb2 0.00124 0.00200 -0.00933
Sb3 0.00238 0.01264 -0.00735
Sb4 -0.00774 -0.01895 0.01903
Sb5 0.00349 0.00706 0.00165
Sb6 0.00228 0.00003 -0.00713
Sb7 -0.00036 -0.00516 -0.01878
Sb8 0.02195 0.01733 0.13177
Sb9 -0.01116 0.02527 0.05085
Tl1 -0.00510 0.00470 -0.00702
Tl2 0.00287 -0.00090 0.00555

O25 moved by -0.00120 -0.00427 -0.01433
Li1 -0.00108 -0.00142 0.00045
Li2 0.00277 0.00056 -0.00505
O1 0.01207 -0.01131 -0.01010
O2 -0.00471 -0.00044 0.00001
O3 0.00382 0.00121 -0.00061
O4 0.00385 -0.00126 -0.00406
O5 0.00001 -0.00105 -0.00275
O6 0.00157 0.00293 -0.00442
O7 0.00383 0.00112 -0.00505
O8 -0.00133 0.00225 -0.00725
O9 0.01267 0.02395 -0.01799
O10 0.00323 -0.00120 0.00633
O11 -0.00206 0.00025 0.00146
O12 -0.00250 -0.01808 0.01111
O13 0.00021 -0.00061 0.00477
O14 -0.00380 -0.00145 0.00600
O15 -0.00076 -0.00302 0.00068
O16 0.00212 -0.00069 -0.00129
O17 -0.00171 0.00210 -0.00323
O18 -0.00087 0.00158 -0.00226
O19 0.00132 -0.00233 -0.00438
O20 -0.00079 -0.00049 -0.00469
O21 -0.00248 -0.00161 -0.00455
O22 0.00578 -0.00933 -0.01629
O23 -0.00147 -0.00043 -0.01193
O24 -0.01803 -0.02077 -0.00428
O25 0.01285 0.05162 0.21456
O26 -0.02655 0.01600 -0.00168
O27 0.01253 0.00787 0.00419
Rb1 0.00012 0.00031 0.00025
Rb2 0.00076 0.00044 0.00502
Rb3 -0.00045 -0.00107 -0.00503
Ag1 0.00249 0.00160 -0.00001
Ag2 0.00102 -0.00252 0.00171
Sb1 -0.01256 0.00671 0.00288
Sb2 -0.00348 -0.00098 0.00713
Sb3 -0.00304 -0.01184 0.00777
Sb4 0.00988 0.02025 -0.01732
Sb5 0.00066 -0.00751 -0.00052
Sb6 -0.00074 0.00050 0.00736
Sb7 0.00026 0.00522 0.01901
Sb8 -0.02151 -0.01597 -0.11517
Sb9 0.01254 -0.02449 -0.05195
Tl1 0.00170 -0.00483 0.00450
Tl2 0.00185 -0.00174 -0.00331

O26 moved by 0.01500 0.00001 -0.00005
Li1 -0.00523 0.00033 -0.00059
Li2 0.00710 0.00148 -0.00316
O1 -0.00207 0.00170 0.00231
O2 0.00241 -0.00715 -0.02080
O3 0.00202 0.00056 0.00053
O4 0.00206 0.00065 0.00013
O5 0.00090 -0.00144 -0.00245
O6 0.00174 0.00097 -0.00066
O7 0.00841 -0.00114 -0.00048
O8 0.00104 -0.00044 -0.00140
O9 0.01861 0.00651 -0.00629
O10 0.00321 0.00215 0.00160
O11 -0.00216 0.00301 -0.00049
O12 0.00247 0.00991 0.00592
O13 -0.00072 0.00336 0.00321
O14 -0.00396 0.00284 -0.00074
O15 -0.00238 -0.00203 -0.00037
O16 0.00074 -0.00097 -0.00104
O17 -0.00008 0.00074 -0.00220
O18 0.00028 0.00037 -0.00008
O19 0.00133 -0.00149 0.00159
O20 0.00091 -0.00047 -0.00138
O21 -0.00018 -0.00056 -0.00079
O22 0.00701 -0.00670 -0.00131
O23 0.00113 -0.00281 -0.00386
O24 -0.00909 -0.00443 0.00016
O25 0.02123 -0.01064 0.02932
O26 -0.21002 0.06599 -0.01959
O27 -0.00104 0.01143 -0.01571
Rb1 0.00242 -0.00099 0.00059
Rb2 0.00091 -0.00125 0.00094
Rb3 -0.00192 0.00194 -0.00246
Ag1 0.00019 -0.00013 -0.00162
Ag2 0.00140 -0.00183 -0.00002
Sb1 0.00125 0.00114 0.00614
Sb2 -0.00362 0.00081 -0.00015
Sb3 -0.00640 -0.00953 0.00756
Sb4 0.00407 -0.00343 -0.00196
Sb5 -0.00044 -0.00628 0.00278
Sb6 -0.00173 0.00043 0.00074
Sb7 -0.00538 0.00448 0.00303
Sb8 0.11535 -0.05275 -0.00699
Sb9 0.05597 -0.00095 0.03336
Tl1 -0.00107 0.00027 -0.00171
Tl2 -0.00671 -0.00362 -0.00158

O26 moved by -0.01500 -0.00001 0.00005
Li1 0.00799 -0.00224 0.00068
Li2 -0.00826 -0.00018 0.00237
O1 0.00458 -0.00112 -0.00028
O2 -0.00716 0.00847 0.01563
O3 0.00063 -0.00127 0.00334
O4 0.00201 0.00051 -0.00030
O5 -0.00234 0.00110 0.00107
O6 -0.00247 0.00020 0.00083
O7 -0.00637 0.00170 -0.00019
O8 -0.00266 0.00011 0.00205
O9 -0.01764 -0.00557 0.00646
O10 0.00050 -0.00086 0.00066
O11 0.00105 -0.00150 -0.00005
O12 -0.00168 -0.01052 -0.00613
O13 0.00324 -0.00342 -0.00036
O14 -0.00053 -0.00534 -0.00083
O15 0.00044 0.00167 -0.00018
O16 0.00043 -0.00134 0.00250
O17 -0.00506 0.00234 -0.00149
O18 -0.00069 0.00043 0.00015
O19 -0.00109 0.00052 0.00104
O20 -0.00149 0.00109 -0.00001
O21 -0.00098 0.00126 -0.00057
O22 -0.00460 0.00441 0.00379
O23 -0.00151 0.00408 0.00311
O24 0.00650 0.00326 -0.00156
O25 -0.02033 0.01083 -0.02810
O26 0.21673 -0.07234 0.01844
O27 0.00066 -0.01461 0.01626
Rb1 -0.00209 0.00182 0.00228
Rb2 -0.00079 0.00159 0.00301
Rb3 0.00095 -0.00245 -0.00155
Ag1 0.00039 0.00040 -0.00072
Ag2 -0.00130 -0.00045 -0.00107
Sb1 -0.00441 -0.00176 -0.00874
Sb2 0.00136 0.00019 -0.00207
Sb3 0.00571 0.01049 -0.00717
Sb4 -0.00184 0.00489 0.00349
Sb5 0.00458 0.00576 -0.00159
Sb6 0.00328 0.00011 -0.00045
Sb7 0.00533 -0.00447 -0.00264
Sb8 -0.12521 0.05911 0.01063
Sb9 -0.05510 0.00240 -0.03470
Tl1 -0.00234 -0.00033 -0.00081
Tl2 0.01154 0.00102 0.00378

O26 moved by 0.00422 0.01439 -0.00001
Li1 -0.00058 0.00039 -0.00004
Li2 0.00144 0.01829 -0.00375
O1 0.00175 -0.00015 0.00407
O2 -0.00615 0.00295 0.00847
O3 0.00088 -0.00186 0.00310
O4 0.00240 0.00054 0.00092
O5 -0.00115 0.00053 0.00091
O6 -0.00091 -0.00041 0.00067
O7 0.00152 -0.00041 -0.00147
O8 -0.00099 -0.00022 -0.00030
O9 0.00981 -0.00172 -0.00235
O10 0.00058 0.00607 0.00113
O11 0.00325 0.00756 -0.00022
O12 0.01760 0.01914 0.01077
O13 0.00165 0.00501 0.00047
O14 0.00070 0.00456 -0.00333
O15 -0.00002 0.00237 -0.00025
O16 0.00109 -0.00066 -0.00047
O17 -0.00118 0.00107 -0.00225
O18 -0.00011 0.00085 -0.00011
O19 -0.00014 0.00025 0.00065
O20 -0.00093 0.00081 0.00005
O21 -0.00057 0.00218 -0.00052
O22 -0.00184 0.00012 0.00149
O23 -0.00521 0.00238 0.00427
O24 -0.00441 0.04808 -0.00861
O25 -0.00456 -0.01016 -0.00340
O26 0.00521 -0.15792 -0.01881
O27 0.00315 0.00387 -0.01579
Rb1 -0.00193 0.00764 0.00173
Rb2 -0.00123 -0.00133 -0.00027
Rb3 0.00034 -0.00134 -0.00173
Ag1 -0.00042 -0.00008 -0.00249
Ag2 -0.00001 -0.00028 -0.00072
Sb1 -0.00231 -0.00194 -0.00848
Sb2 -0.00158 0.00142 -0.00184
Sb3 -0.00309 -0.00434 0.00270
Sb4 -0.00922 -0.02994 0.01329
Sb5 -0.00084 -0.00677 0.00415
Sb6 0.00105 0.00079 0.00093
Sb7 0.00409 -0.00385 -0.00123
Sb8 -0.01876 0.05152 0.01034
Sb9 0.01118 0.03465 0.00967
Tl1 -0.00149 0.00001 -0.00125
Tl2 0.00190 0.00035 -0.00009

O26 moved by -0.00422 -0.01439 0.00001
Li1 0.00336 -0.00226 0.00017
Li2 -0.00183 -0.01582 0.00250
O1 0.00075 0.00076 -0.00204
O2 0.00152 -0.00162 -0.01370
O3 0.00178 0.00115 0.00076
O4 0.00167 0.00061 -0.00111
O5 -0.00028 -0.00087 -0.00230
O6 0.00019 0.00157 -0.00052
O7 0.00057 0.00102 0.00072
O8 -0.00063 -0.00010 0.00091
O9 -0.00826 0.00297 0.00234
O10 0.00302 -0.00463 0.00119
O11 -0.00443 -0.00601 -0.00021
O12 -0.01737 -0.02007 -0.01127
O13 0.00086 -0.00512 0.00228
O14 -0.00512 -0.00706 0.00173
O15 -0.00189 -0.00272 -0.00032
O16 0.00008 -0.00166 0.00190
O17 -0.00392 0.00201 -0.00146
O18 -0.00030 -0.00003 0.00016
O19 0.00040 -0.00123 0.00198
O20 0.00037 -0.00020 -0.00145
O21 -0.00060 -0.00149 -0.00081
O22 0.00428 -0.00248 0.00099
O23 0.00482 -0.00119 -0.00511
O24 0.00154 -0.04783 0.00715
O25 0.00615 0.00988 0.00576
O26 -0.00730 0.15682 0.01976
O27 -0.00337 -0.00698 0.01613
Rb1 0.00248 -0.00715 0.00118
Rb2 0.00134 0.00168 0.00419
Rb3 -0.00131 0.00087 -0.00228
Ag1 0.00101 0.00033 0.00019
Ag2 0.00012 -0.00201 -0.00036
Sb1 -0.00085 0.00134 0.00598
Sb2 -0.00070 -0.00040 -0.00031
Sb3 0.00246 0.00497 -0.00230
Sb4 0.01145 0.03141 -0.01175
Sb5 0.00491 0.00625 -0.00287
Sb6 0.00046 -0.00026 -0.00063
Sb7 -0.00417 0.00394 0.00163
Sb8 0.01612 -0.05199 -0.00872
Sb9 -0.01038 -0.03325 -0.01104
Tl1 -0.00191 -0.00007 -0.00129
Tl2 0.00288 -0.00303 0.00225

O26 moved by 0.00120 0.00427 0.01433
Li1 0.00017 -0.00129 0.00075
Li2 -0.00271 0.00243 0.01278
O1 0.00367 0.00277 0.01136
O2 -0.00806 0.00936 0.01569
O3 0.00004 -0.00170 0.00586
O4 0.00296 0.00159 0.00506
O5 -0.00176 0.00159 0.00444
O6 -0.00241 -0.00024 0.00230
O7 0.00235 -0.00181 0.00142
O8 -0.00143 -0.00085 0.00334
O9 -0.00759 -0.00292 -0.00428
O10 0.00136 0.00299 -0.00358
O11 -0.00006 0.00073 -0.00365
O12 0.01556 0.02051 0.00055
O13 0.00352 0.00101 0.00010
O14 -0.00105 -0.00105 -0.00640
O15 0.00003 0.00227 0.00128
O16 0.00003 -0.00177 0.00569
O17 -0.00539 0.00198 0.00152
O18 -0.00067 -0.00078 0.00231
O19 -0.00057 0.00046 0.00311
O20 -0.00221 0.00285 0.00402
O21 -0.00021 0.00334 -0.00041
O22 -0.00219 0.00044 -0.00251
O23 -0.01656 0.01518 0.01390
O24 -0.00105 0.02830 -0.01616
O25 0.02528 -0.01619 0.00322
O26 -0.01518 -0.05912 -0.20038
O27 -0.01027 -0.02453 0.01783
Rb1 -0.00056 0.00315 0.00470
Rb2 -0.00217 -0.00291 -0.00128
Rb3 -0.00011 -0.00011 -0.00116
Ag1 -0.00113 0.00021 -0.00409
Ag2 -0.00065 0.00200 -0.00566
Sb1 -0.00190 -0.00541 -0.01989
Sb2 -0.00099 0.00191 -0.00986
Sb3 -0.00014 0.00518 0.00067
Sb4 -0.00851 -0.02042 0.02110
Sb5 0.00820 0.01034 -0.00214
Sb6 0.00508 -0.00087 -0.00647
Sb7 0.01150 -0.01139 -0.00285
Sb8 -0.00276 0.01533 0.05117
Sb9 0.02005 0.01888 0.09916
Tl1 -0.00363 0.00129 -0.00503
Tl2 0.00209 -0.00269 0.00249

O26 moved by -0.00120 -0.00427 -0.01433
Li1 0.00263 -0.00057 -0.00060
Li2 0.00116 -0.00202 -0.01332
O1 -0.00121 -0.00218 -0.00938
O2 0.00369 -0.00830 -0.02126
O3 0.00263 0.00101 -0.00203
O4 0.00112 -0.00044 -0.00526
O5 0.00035 -0.00196 -0.00587
O6 0.00166 0.00139 -0.00218
O7 -0.00027 0.00242 -0.00223
O8 -0.00019 0.00051 -0.00277
O9 0.00930 0.00411 0.00423
O10 0.00230 -0.00165 0.00594
O11 -0.00108 0.00082 0.00314
O12 -0.01533 -0.02161 -0.00070
O13 -0.00103 -0.00108 0.00274
O14 -0.00342 -0.00149 0.00494
O15 -0.00198 -0.00267 -0.00183
O16 0.00114 -0.00054 -0.00429
O17 0.00033 0.00108 -0.00523
O18 0.00027 0.00161 -0.00227
O19 0.00083 -0.00145 -0.00051
O20 0.00163 -0.00223 -0.00542
O21 -0.00094 -0.00260 -0.00097
O22 0.00462 -0.00277 0.00498
O23 0.01597 -0.01377 -0.01456
O24 -0.00170 -0.02959 0.01471
O25 -0.02433 0.01641 -0.00089
O26 0.01761 0.06224 0.21505
O27 0.01027 0.02201 -0.01777
Rb1 0.00083 -0.00214 -0.00187
Rb2 0.00228 0.00323 0.00524
Rb3 -0.00087 -0.00037 -0.00287
Ag1 0.00173 0.00006 0.00178
Ag2 0.00079 -0.00428 0.00454
Sb1 -0.00122 0.00486 0.01755
Sb2 -0.00131 -0.00085 0.00779
Sb3 -0.00054 -0.00455 -0.00015
Sb4 0.01084 0.02216 -0.01988
Sb5 -0.00417 -0.01102 0.00335
Sb6 -0.00359 0.00141 0.00682
Sb7 -0.01157 0.01143 0.00332
Sb8 0.00011 -0.01532 -0.05020
Sb9 -0.02228 -0.01994 -0.11393
Tl1 0.00024 -0.00136 0.00251
Tl2 0.00267 0.00004 -0.00037

O27 moved by 0.01500 0.00001 -0.00005
Li1 0.00034 -0.00049 -0.00029
Li2 0.01041 0.00520 0.00523
O1 0.00114 0.01137 0.00896
O2 -0.00872 -0.00078 0.00022
O3 -0.00167 -0.00650 -0.00034
O4 0.00143 0.00142 -0.00048
O5 -0.00033 0.00002 -0.00041
O6 0.00014 0.00041 -0.00056
O7 0.00193 0.00045 -0.00156
O8 -0.00044 -0.00125 0.00041
O9 0.00346 0.00435 -0.00279
O10 0.00236 0.00053 0.00207
O11 -0.00245 0.00240 0.00089
O12 0.00433 0.00848 -0.00237
O13 -0.00651 -0.00325 0.00342
O14 -0.00338 0.02381 0.01388
O15 0.00191 0.00769 -0.00266
O16 -0.00108 0.00085 -0.00770
O17 0.03393 0.00478 -0.02694
O18 0.00473 0.00383 -0.00315
O19 0.00122 -0.00158 0.00004
O20 0.00280 -0.00169 -0.00301
O21 0.00016 0.00002 -0.00005
O22 0.00297 -0.00289 -0.00113
O23 0.00064 -0.00044 -0.00192
O24 -0.00566 -0.00831 -0.00442
O25 0.03315 0.00604 -0.01664
O26 -0.00146 0.00426 -0.01157
O27 -0.17861 -0.18280 0.06389
Rb1 -0.00010 -0.00093 0.00128
Rb2 0.00103 0.00050 0.00183
Rb3 -0.00352 0.00028 -0.00308
Ag1 -0.00144 -0.00117 -0.00148
Ag2 0.00080 -0.00266 0.00065
Sb1 0.00556 -0.00383 -0.00461
Sb2 -0.00264 -0.00074 0.00096
Sb3 -0.00053 -0.00159 0.00095
Sb4 0.01372 -0.00399 -0.00301
Sb5 0.04706 0.05425 -0.02036
Sb6 -0.00129 0.00600 0.01878
Sb7 -0.00209 0.00111 0.00335
Sb8 -0.00323 0.00508 0.01727
Sb9 0.06026 0.06733 -0.01674
Tl1 -0.00424 0.00285 -0.00381
Tl2 -0.00610 0.00165 -0.00300

O27 moved by -0.01500 -0.00001 0.00005
Li1 0.00248 -0.00140 0.00041
Li2 -0.01209 -0.00464 -0.00574
O1 0.00136 -0.01099 -0.00719
O2 0.00409 0.00228 -0.00535
O3 0.00428 0.00579 0.00422
O4 0.00264 -0.00027 0.00029
O5 -0.00111 -0.00035 -0.00097
O6 -0.00088 0.00075 0.00071
O7 0.00012 0.00015 0.00081
O8 -0.00118 0.00094 0.00020
O9 -0.00192 -0.00324 0.00285
O10 0.00133 0.00080 0.00022
O11 0.00130 -0.00086 -0.00137
O12 -0.00367 -0.00911 0.00220
O13 0.00908 0.00292 -0.00059
O14 -0.00116 -0.02601 -0.01512
O15 -0.00389 -0.00811 0.00212
O16 0.00215 -0.00316 0.00911
O17 -0.03787 -0.00159 0.02257
O18 -0.00513 -0.00296 0.00317
O19 -0.00099 0.00061 0.00259
O20 -0.00337 0.00228 0.00157
O21 -0.00132 0.00068 -0.00132
O22 -0.00059 0.00064 0.00367
O23 -0.00098 0.00165 0.00100
O24 0.00302 0.00730 0.00299
O25 -0.03299 -0.00628 0.01933
O26 0.00021 -0.00314 0.01215
O27 0.17955 0.18148 -0.06352
Rb1 0.00040 0.00188 0.00156
Rb2 -0.00091 -0.00014 0.00213
Rb3 0.00254 -0.00081 -0.00093
Ag1 0.00203 0.00148 -0.00086
Ag2 -0.00069 0.00037 -0.00173
Sb1 -0.00877 0.00323 0.00203
Sb2 0.00037 0.00172 -0.00312
Sb3 -0.00011 0.00237 -0.00053
Sb4 -0.01140 0.00563 0.00463
Sb5 -0.04224 -0.05151 0.02021
Sb6 0.00295 -0.00545 -0.01835
Sb7 0.00203 -0.00105 -0.00295
Sb8 0.00125 -0.00555 -0.01627
Sb9 -0.06170 -0.07116 0.01676
Tl1 0.00081 -0.00294 0.00128
Tl2 0.01098 -0.00419 0.00516

O27 moved by 0.00422 0.01439 -0.00001
Li1 0.00086 -0.00010 0.00023
Li2 0.00691 0.01594 0.00526
O1 0.00886 0.01674 0.01659
O2 -0.01472 0.04260 0.00658
O3 -0.00541 -0.00744 0.00848
O4 0.00134 0.00291 0.00018
O5 -0.00314 0.00263 0.00201
O6 -0.00024 0.00030 -0.00007
O7 0.00116 0.00127 -0.00202
O8 -0.00150 0.00003 -0.00029
O9 0.00494 0.00513 -0.00308
O10 0.00119 0.00297 0.00350
O11 -0.00274 0.00406 0.00160
O12 0.01080 0.01903 -0.00402
O13 -0.01373 0.03612 0.00198
O14 0.00665 0.03530 0.02352
O15 0.00929 0.01804 -0.00380
O16 0.00467 -0.00070 -0.01330
O17 0.02431 -0.00592 -0.02103
O18 0.00365 0.00461 -0.00303
O19 0.00127 -0.00245 0.00041
O20 0.00126 -0.00334 -0.00233
O21 -0.00097 -0.00039 -0.00048
O22 0.00237 -0.00344 -0.00075
O23 0.00142 -0.00219 -0.00216
O24 -0.01019 -0.00974 0.00766
O25 0.02510 -0.00542 -0.01258
O26 0.01145 0.00343 -0.02781
O27 -0.22377 -0.40822 0.10307
Rb1 -0.00028 -0.00313 0.00264
Rb2 0.00044 0.00136 0.00090
Rb3 -0.00106 -0.00106 -0.00292
Ag1 -0.00219 -0.00538 0.00092
Ag2 0.00060 -0.00399 0.00147
Sb1 0.00438 -0.01685 -0.02246
Sb2 -0.00187 -0.00320 0.00033
Sb3 -0.00008 -0.00448 0.00136
Sb4 0.01418 -0.01917 -0.01689
Sb5 0.07068 0.13190 -0.04917
Sb6 -0.00095 0.01446 0.01455
Sb7 -0.00123 0.00273 0.00199
Sb8 -0.00727 0.01718 0.01544
Sb9 0.07304 0.12228 -0.02898
Tl1 -0.00189 0.00487 -0.00291
Tl2 0.00238 0.00075 -0.00060

O27 moved by -0.00422 -0.01439 0.00001
Li1 0.00196 -0.00179 -0.00010
Li2 -0.00849 -0.01548 -0.00581
O1 -0.00659 -0.01647 -0.01504
O2 0.01061 -0.04236 -0.01178
O3 0.00809 0.00683 -0.00461
O4 0.00275 -0.00177 -0.00041
O5 0.00173 -0.00298 -0.00345
O6 -0.00049 0.00087 0.00021
O7 0.00090 -0.00067 0.00129
O8 -0.00012 -0.00037 0.00092
O9 -0.00340 -0.00397 0.00310
O10 0.00248 -0.00161 -0.00116
O11 0.00157 -0.00251 -0.00205
O12 -0.01011 -0.01953 0.00384
O13 0.01572 -0.03546 0.00077
O14 -0.01064 -0.03702 -0.02417
O15 -0.01131 -0.01858 0.00327
O16 -0.00352 -0.00171 0.01457
O17 -0.02925 0.00862 0.01726
O18 -0.00404 -0.00382 0.00311
O19 -0.00102 0.00147 0.00222
O20 -0.00182 0.00396 0.00093
O21 -0.00019 0.00109 -0.00086
O22 0.00002 0.00117 0.00327
O23 -0.00179 0.00342 0.00126
O24 0.00751 0.00857 -0.00914
O25 -0.02390 0.00564 0.01477
O26 -0.01287 -0.00218 0.02872
O27 0.22583 0.40619 -0.10035
Rb1 0.00057 0.00407 0.00017
Rb2 -0.00031 -0.00101 0.00306
Rb3 0.00008 0.00060 -0.00109
Ag1 0.00281 0.00562 -0.00320
Ag2 -0.00048 0.00169 -0.00255
Sb1 -0.00762 0.01624 0.02014
Sb2 -0.00041 0.00425 -0.00246
Sb3 -0.00055 0.00524 -0.00099
Sb4 -0.01178 0.02076 0.01826
Sb5 -0.05842 -0.11826 0.04325
Sb6 0.00251 -0.01394 -0.01434
Sb7 0.00116 -0.00268 -0.00160
Sb8 0.00537 -0.01768 -0.01420
Sb9 -0.08347 -0.13603 0.03186
Tl1 -0.00156 -0.00494 0.00036
Tl2 0.00248 -0.00345 0.00278

O27 moved by 0.00120 0.00427 0.01433
Li1 0.00045 -0.00044 -0.00127
Li2 0.00734 0.00962 0.04121
O1 0.00691 0.01100 0.00306
O2 -0.00354 0.00579 -0.01164
O3 -0.00283 0.00482 0.00946
O4 0.00123 0.00116 0.00107
O5 -0.00181 0.00038 -0.00128
O6 -0.00086 0.00058 0.00188
O7 0.00135 0.00025 0.00219
O8 -0.00049 -0.00098 0.00336
O9 -0.00139 -0.00009 0.00064
O10 0.00071 0.00222 0.00143
O11 -0.00188 0.00251 0.00235
O12 0.00074 0.00213 -0.00273
O13 -0.00127 0.00254 -0.00796
O14 0.00498 0.02154 0.00412
O15 -0.00104 0.00100 -0.00264
O16 -0.00402 -0.00689 0.00717
O17 -0.00974 -0.00275 -0.00806
O18 0.00100 -0.00114 0.00138
O19 -0.00086 0.00030 0.00438
O20 0.00000 0.00130 0.00095
O21 -0.00082 0.00059 0.00220
O22 0.00018 -0.00066 0.00331
O23 -0.00154 0.00138 0.00332
O24 -0.00876 0.00696 0.01020
O25 -0.00598 -0.00235 -0.00550
O26 -0.01232 -0.01012 0.01447
O27 -0.00642 -0.03881 -0.10480
Rb1 -0.00077 0.00079 0.00065
Rb2 -0.00083 -0.00009 -0.00102
Rb3 -0.00037 -0.00038 -0.00031
Ag1 -0.00075 -0.00149 -0.00023
Ag2 -0.00064 0.00063 -0.00223
Sb1 0.00174 -0.01061 0.00012
Sb2 0.00010 0.00202 -0.00447
Sb3 0.00174 0.00006 -0.00489
Sb4 0.00789 -0.01272 0.00282
Sb5 -0.00125 -0.00710 0.03034
Sb6 0.00892 -0.00012 -0.00296
Sb7 0.00258 -0.00237 -0.00525
Sb8 0.01309 0.00036 -0.00453
Sb9 0.01171 0.01851 0.02027
Tl1 -0.00609 0.00211 -0.00356
Tl2 0.00360 -0.00141 0.00302

O27 moved by -0.00120 -0.00427 -0.01433
Li1 0.00235 -0.00144 0.00139
Li2 -0.00785 -0.00822 -0.03725
O1 -0.00455 -0.01064 -0.00117
O2 -0.00114 -0.00435 0.00654
O3 0.00560 -0.00567 -0.00582
O4 0.00284 -0.00001 -0.00125
O5 0.00037 -0.00073 -0.00009
O6 0.00013 0.00058 -0.00174
O7 0.00071 0.00035 -0.00293
O8 -0.00113 0.00066 -0.00276
O9 0.00293 0.00125 -0.00062
O10 0.00296 -0.00086 0.00086
O11 0.00073 -0.00097 -0.00285
O12 -0.00008 -0.00272 0.00257
O13 0.00375 -0.00274 0.01078
O14 -0.00926 -0.02372 -0.00546
O15 -0.00091 -0.00140 0.00210
O16 0.00526 0.00472 -0.00586
O17 0.00456 0.00579 0.00446
O18 -0.00144 0.00196 -0.00132
O19 0.00111 -0.00127 -0.00176
O20 -0.00057 -0.00069 -0.00235
O21 -0.00036 0.00011 -0.00356
O22 0.00220 -0.00163 -0.00081
O23 0.00118 -0.00017 -0.00423
O24 0.00589 -0.00782 -0.01132
O25 0.00738 0.00231 0.00754
O26 0.01083 0.01109 -0.01380
O27 0.00496 0.03463 0.09940
Rb1 0.00107 0.00016 0.00220
Rb2 0.00095 0.00044 0.00497
Rb3 -0.00060 -0.00011 -0.00371
Ag1 0.00135 0.00177 -0.00210
Ag2 0.00075 -0.00293 0.00116
Sb1 -0.00489 0.01009 -0.00270
Sb2 -0.00237 -0.00101 0.00231
Sb3 -0.00239 0.00069 0.00532
Sb4 -0.00564 0.01419 -0.00124
Sb5 0.00489 0.00565 -0.02835
Sb6 -0.00744 0.00060 0.00321
Sb7 -0.00264 0.00243 0.00565
Sb8 -0.01488 -0.00071 0.00574
Sb9 -0.01061 -0.01618 -0.02129
Tl1 0.00272 -0.00220 0.00102
Tl2 0.00125 -0.00125 -0.00084

Rb1 moved by 0.01500 0.00001 -0.00005
Li1 0.00187 0.00047 -0.00013
Li2 -0.00092 0.00108 -0.00029
O1 0.00166 0.00049 0.00013
O2 -0.00084 0.00043 -0.00413
O3 0.00187 -0.00021 0.00172
O4 0.00321 -0.00033 -0.00112
O5 -0.00041 -0.00043 -0.00082
O6 -0.00074 -0.00018 -0.00047
O7 0.00848 0.00791 0.00607
O8 -0.00375 0.00023 -0.00007
O9 -0.00253 0.00107 0.00036
O10 -0.00190 0.00112 0.00079
O11 0.00726 0.00182 -0.00440
O12 -0.00348 0.00123 -0.00339
O13 -0.00075 0.00007 0.00082
O14 -0.00028 -0.00005 -0.00121
O15 0.00008 0.00040 -0.00154
O16 0.00093 -0.00143 0.00062
O17 -0.00128 0.00080 -0.00262
O18 -0.00008 0.00104 -0.00139
O19 0.00111 -0.00096 0.00151
O20 -0.00033 0.00043 -0.00117
O21 -0.00423 0.00148 -0.00255
O22 0.00071 0.00073 0.00109
O23 -0.00171 0.00175 -0.00021
O24 -0.00412 -0.00061 -0.00070
O25 -0.00120 0.00119 0.00089
O26 0.00153 -0.00233 0.00013
O27 -0.00036 -0.00188 -0.00063
Rb1 -0.06001 -0.00871 -0.01341
Rb2 0.00088 0.00231 0.00015
Rb3 -0.00021 -0.00315 -0.00621
Ag1 0.00084 -0.00005 -0.00067
Ag2 0.00017 -0.00161 -0.00113
Sb1 -0.00289 -0.00029 0.00001
Sb2 0.00050 0.00325 0.00457
Sb3 0.02549 0.00134 0.00320
Sb4 0.02504 0.00638 0.00826
Sb5 0.00215 0.00114 0.00499
Sb6 -0.00105 -0.00001 0.00192
Sb7 0.00109 -0.00571 0.00523
Sb8 0.00471 -0.00450 -0.00081
Sb9 0.00002 -0.00602 0.00752
Tl1 -0.00083 -0.00025 -0.00065
Tl2 0.00429 0.00060 -0.00026

Rb1 moved by -0.01500 -0.00001 0.00005
Li1 0.00094 -0.00233 0.00026
Li2 -0.00064 -0.00055 -0.00027
O1 0.00082 0.00008 0.00183
O2 -0.00390 0.00091 -0.00099
O3 0.00079 -0.00051 0.00213
O4 0.00086 0.00148 0.00092
O5 -0.00102 0.00009 -0.00058
O6 0.00001 0.00134 0.00061
O7 -0.00610 -0.00693 -0.00642
O8 0.00215 -0.00058 0.00066
O9 0.00407 0.00003 -0.00033
O10 0.00599 0.00018 0.00141
O11 -0.00954 -0.00033 0.00422
O12 0.00405 -0.00191 0.00329
O13 0.00325 -0.00012 0.00203
O14 -0.00429 -0.00257 -0.00043
O15 -0.00202 -0.00077 0.00097
O16 0.00024 -0.00087 0.00081
O17 -0.00381 0.00227 -0.00109
O18 -0.00031 -0.00021 0.00144
O19 -0.00086 0.00002 0.00104
O20 -0.00022 0.00017 -0.00023
O21 0.00306 -0.00076 0.00116
O22 0.00173 -0.00306 0.00142
O23 0.00137 -0.00054 -0.00071
O24 0.00141 -0.00035 -0.00067
O25 0.00252 -0.00132 0.00126
O26 -0.00299 0.00358 0.00023
O27 0.00015 -0.00113 0.00103
Rb1 0.06101 0.00942 0.01593
Rb2 -0.00074 -0.00198 0.00383
Rb3 -0.00079 0.00264 0.00217
Ag1 -0.00025 0.00032 -0.00165
Ag2 -0.00005 -0.00068 0.00007
Sb1 -0.00027 -0.00029 -0.00245
Sb2 -0.00279 -0.00221 -0.00669
Sb3 -0.02595 -0.00048 -0.00259
Sb4 -0.02309 -0.00505 -0.00707
Sb5 0.00191 -0.00178 -0.00376
Sb6 0.00256 0.00056 -0.00165
Sb7 -0.00126 0.00576 -0.00480
Sb8 -0.00655 0.00410 0.00192
Sb9 0.00058 0.00743 -0.00877
Tl1 -0.00257 0.00018 -0.00186
Tl2 0.00052 -0.00320 0.00238

Rb1 moved by 0.00422 0.01439 -0.00001
Li1 0.00321 0.00271 0.00014
Li2 0.00015 0.00404 -0.00062
O1 0.00184 0.00020 0.00157
O2 -0.00223 0.00286 -0.00352
O3 0.00068 -0.00176 0.00324
O4 0.00217 -0.00058 -0.00165
O5 -0.00093 0.00027 -0.00047
O6 -0.00149 -0.00278 0.00092
O7 0.00933 0.01038 0.00715
O8 -0.00274 0.00014 -0.00065
O9 -0.00001 -0.00064 0.00030
O10 0.00036 0.00261 0.00139
O11 0.00175 0.00295 -0.00147
O12 0.00112 0.00351 -0.00087
O13 -0.00015 0.00065 0.00016
O14 -0.00131 0.00301 -0.00050
O15 -0.00004 0.00222 -0.00214
O16 0.00019 -0.00065 0.00110
O17 -0.00232 0.00053 -0.00283
O18 0.00070 0.00251 -0.00115
O19 0.00044 0.00336 -0.00419
O20 0.00063 -0.00050 0.00053
O21 0.00002 0.00248 -0.00068
O22 0.00447 -0.00374 0.00215
O23 0.00145 -0.00149 -0.00004
O24 -0.00255 -0.00310 -0.00042
O25 0.00230 -0.00200 0.00167
O26 -0.00156 0.00778 0.00059
O27 -0.00152 -0.00483 0.00136
Rb1 -0.02551 -0.04673 0.00389
Rb2 0.00216 0.00276 -0.00006
Rb3 -0.00330 0.00054 0.00201
Ag1 0.00019 0.00007 -0.00101
Ag2 -0.00025 -0.00115 0.00002
Sb1 -0.00195 -0.00137 -0.00293
Sb2 0.00139 0.00364 0.00478
Sb3 0.01183 -0.00574 0.00123
Sb4 0.01506 -0.00218 0.00535
Sb5 0.00379 0.00261 0.00571
Sb6 0.00020 -0.00072 -0.00338
Sb7 -0.00620 0.00525 -0.00676
Sb8 -0.00768 0.00910 0.00221
Sb9 -0.00636 0.00367 -0.01070
Tl1 -0.00166 -0.00013 -0.00135
Tl2 0.00430 0.00028 -0.00005

Rb1 moved by -0.00422 -0.01439 0.00001
Li1 -0.00035 -0.00460 0.00000
Li2 -0.00175 -0.00348 0.00004
O1 0.00065 0.00037 0.00038
O2 -0.00250 -0.00149 -0.00173
O3 0.00197 0.00104 0.00061
O4 0.00190 0.00174 0.00144
O5 -0.00051 -0.00061 -0.00093
O6 0.00075 0.00396 -0.00080
O7 -0.00673 -0.00939 -0.00737
O8 0.00112 -0.00046 0.00127
O9 0.00155 0.00182 -0.00026
O10 0.00333 -0.00127 0.00092
O11 -0.00298 -0.00138 0.00100
O12 -0.00051 -0.00414 0.00072
O13 0.00267 -0.00073 0.00268
O14 -0.00340 -0.00585 -0.00132
O15 -0.00189 -0.00259 0.00158
O16 0.00099 -0.00166 0.00033
O17 -0.00278 0.00255 -0.00088
O18 -0.00110 -0.00168 0.00120
O19 -0.00015 -0.00436 0.00702
O20 -0.00119 0.00109 -0.00193
O21 -0.00117 -0.00180 -0.00066
O22 -0.00206 0.00135 0.00035
O23 -0.00180 0.00270 -0.00088
O24 -0.00014 0.00207 -0.00094
O25 -0.00097 0.00187 0.00048
O26 -0.00012 -0.00613 -0.00028
O27 0.00131 0.00180 -0.00094
Rb1 0.02585 0.04712 -0.00127
Rb2 -0.00206 -0.00241 0.00405
Rb3 0.00235 -0.00101 -0.00604
Ag1 0.00040 0.00020 -0.00130
Ag2 0.00036 -0.00115 -0.00110
Sb1 -0.00122 0.00079 0.00049
Sb2 -0.00364 -0.00265 -0.00688
Sb3 -0.01243 0.00642 -0.00083
Sb4 -0.01292 0.00382 -0.00390
Sb5 0.00025 -0.00325 -0.00451
Sb6 0.00132 0.00127 0.00369
Sb7 0.00618 -0.00514 0.00723
Sb8 0.00582 -0.00950 -0.00111
Sb9 0.00681 -0.00236 0.00940
Tl1 -0.00174 0.00006 -0.00118
Tl2 0.00054 -0.00292 0.00220

Rb1 moved by 0.00120 0.00427 0.01433
Li1 0.00220 0.00057 -0.00114
Li2 -0.00037 0.00140 -0.00121
O1 0.00002 0.00074 -0.00179
O2 -0.00278 -0.00017 0.00076
O3 0.00228 0.00124 -0.00054
O4 0.00225 -0.00078 -0.00351
O5 -0.00031 -0.00074 -0.00369
O6 -0.00099 0.00081 -0.00040
O7 0.00934 0.01006 0.00940
O8 -0.00246 -0.00021 -0.00120
O9 -0.00074 -0.00049 0.00194
O10 0.00134 0.00219 0.00512
O11 -0.00364 0.00201 0.00433
O12 -0.00316 0.00122 -0.00051
O13 0.00011 -0.00017 -0.00055
O14 -0.00157 0.00200 0.00186
O15 -0.00180 -0.00042 -0.00423
O16 0.00089 -0.00177 -0.00302
O17 -0.00251 0.00052 -0.00483
O18 -0.00119 0.00037 -0.00297
O19 0.00006 -0.00539 0.01414
O20 -0.00140 0.00115 -0.00349
O21 -0.00333 0.00136 -0.00078
O22 0.00124 -0.00081 0.00502
O23 0.00014 0.00036 0.00110
O24 -0.00246 -0.00142 0.00095
O25 0.00106 -0.00005 0.00225
O26 -0.00172 0.00313 0.00350
O27 -0.00066 -0.00122 -0.00061
Rb1 -0.02180 -0.00660 -0.05141
Rb2 -0.00120 -0.00082 0.00194
Rb3 -0.00548 0.00509 0.00448
Ag1 0.00085 -0.00025 0.00022
Ag2 -0.00044 -0.00042 0.00071
Sb1 -0.00262 -0.00139 0.00882
Sb2 0.00197 0.00489 0.00711
Sb3 0.01030 -0.00098 -0.00518
Sb4 0.01410 0.00232 -0.00303
Sb5 0.00395 0.00376 0.00848
Sb6 -0.00036 -0.00139 0.01086
Sb7 0.00500 -0.00798 -0.00029
Sb8 0.00011 0.00161 -0.00323
Sb9 0.00570 -0.01009 0.00290
Tl1 -0.00077 -0.00059 0.00044
Tl2 0.00081 -0.00263 0.00129

Rb1 moved by -0.00120 -0.00427 -0.01433
Li1 0.00061 -0.00246 0.00126
Li2 -0.00121 -0.00087 0.00067
O1 0.00248 -0.00018 0.00374
O2 -0.00192 0.00169 -0.00630
O3 0.00037 -0.00195 0.00439
O4 0.00181 0.00192 0.00331
O5 -0.00113 0.00039 0.00230
O6 0.00025 0.00036 0.00055
O7 -0.00667 -0.00898 -0.00974
O8 0.00084 -0.00012 0.00184
O9 0.00227 0.00165 -0.00191
O10 0.00231 -0.00084 -0.00283
O11 0.00250 -0.00048 -0.00486
O12 0.00379 -0.00188 0.00032
O13 0.00241 0.00010 0.00337
O14 -0.00311 -0.00479 -0.00362
O15 -0.00011 0.00008 0.00373
O16 0.00029 -0.00053 0.00444
O17 -0.00259 0.00258 0.00111
O18 0.00077 0.00045 0.00300
O19 0.00027 0.00398 -0.01082
O20 0.00084 -0.00054 0.00209
O21 0.00214 -0.00066 -0.00055
O22 0.00114 -0.00148 -0.00250
O23 -0.00049 0.00085 -0.00199
O24 -0.00025 0.00040 -0.00232
O25 0.00025 -0.00006 -0.00013
O26 0.00031 -0.00203 -0.00316
O27 0.00046 -0.00180 0.00099
Rb1 0.02147 0.00774 0.05394
Rb2 0.00132 0.00118 0.00199
Rb3 0.00468 -0.00574 -0.00866
Ag1 -0.00026 0.00052 -0.00253
Ag2 0.00053 -0.00187 -0.00178
Sb1 -0.00053 0.00089 -0.01133
Sb2 -0.00415 -0.00383 -0.00926
Sb3 -0.01086 0.00172 0.00549
Sb4 -0.01194 -0.00077 0.00462
Sb5 0.00004 -0.00446 -0.00722
Sb6 0.00188 0.00186 -0.01047
Sb7 -0.00505 0.00800 0.00065
Sb8 -0.00193 -0.00206 0.00434
Sb9 -0.00525 0.01156 -0.00404
Tl1 -0.00262 0.00052 -0.00297
Tl2 0.00404 0.00000 0.00089

Rb2 moved by 0.01500 0.00001 -0.00005
Li1 0.00394 -0.00356 -0.00213
Li2 -0.00277 0.00061 0.00017
O1 0.00301 0.00000 0.00109
O2 -0.00149 0.00033 -0.00395
O3 0.00533 0.00052 0.00441
O4 0.00383 0.00024 0.00067
O5 -0.00167 0.00099 -0.00168
O6 -0.00267 0.00295 0.00008
O7 -0.00084 0.00297 0.00064
O8 -0.00285 0.00212 0.00146
O9 -0.00092 0.00056 -0.00013
O10 0.00097 0.00184 0.00000
O11 0.00083 0.00055 0.00008
O12 0.00053 -0.00013 -0.00070
O13 0.00214 -0.00007 0.00024
O14 -0.00043 -0.00165 -0.00077
O15 -0.00070 -0.00015 -0.00092
O16 0.00166 -0.00299 -0.00167
O17 -0.00309 0.00116 -0.00299
O18 -0.00216 -0.00016 -0.00027
O19 0.00766 0.00443 0.00215
O20 -0.00547 0.00179 -0.00094
O21 0.00229 -0.00064 0.00074
O22 -0.00438 0.00002 0.00185
O23 0.00557 0.00444 0.00066
O24 0.00038 -0.00003 -0.00148
O25 0.00012 -0.00050 0.00053
O26 0.00014 -0.00103 -0.00173
O27 0.00086 -0.00140 -0.00084
Rb1 0.00095 0.00245 -0.00057
Rb2 -0.05985 -0.00135 -0.02028
Rb3 0.00011 -0.00048 -0.00175
Ag1 0.00095 0.00011 -0.00113
Ag2 -0.00078 0.00137 -0.00203
Sb1 -0.00572 -0.00495 0.00552
Sb2 0.00164 -0.00779 0.00017
Sb3 0.00349 -0.00944 0.00208
Sb4 -0.00182 -0.00261 0.00677
Sb5 0.00047 0.00010 0.00316
Sb6 0.01150 0.00768 0.01098
Sb7 0.03068 0.00005 -0.00299
Sb8 0.00727 0.00490 0.00810
Sb9 -0.00126 0.00152 0.00133
Tl1 -0.00077 -0.00309 -0.00574
Tl2 0.00331 -0.00167 0.00181

Rb2 moved by -0.01500 -0.00001 0.00005
Li1 -0.00114 0.00164 0.00223
Li2 0.00121 -0.00005 -0.00066
O1 -0.00051 0.00057 0.00090
O2 -0.00322 0.00102 -0.00119
O3 -0.00256 -0.00120 -0.00038
O4 0.00025 0.00097 -0.00090
O5 0.00025 -0.00133 0.00028
O6 0.00220 -0.00185 0.00010
O7 0.00292 -0.00237 -0.00138
O8 0.00121 -0.00244 -0.00085
O9 0.00246 0.00062 0.00016
O10 0.00268 -0.00049 0.00233
O11 -0.00199 0.00092 -0.00052
O12 0.00009 -0.00051 0.00057
O13 0.00037 -0.00001 0.00259
O14 -0.00404 -0.00087 -0.00080
O15 -0.00122 -0.00021 0.00037
O16 -0.00048 0.00068 0.00310
O17 -0.00199 0.00191 -0.00073
O18 0.00174 0.00096 0.00031
O19 -0.00656 -0.00504 0.00057
O20 0.00490 -0.00120 -0.00052
O21 -0.00403 0.00158 -0.00217
O22 0.00674 -0.00227 0.00071
O23 -0.00659 -0.00359 -0.00169
O24 -0.00320 -0.00102 0.00002
O25 0.00120 0.00038 0.00163
O26 -0.00156 0.00214 0.00211
O27 -0.00108 -0.00162 0.00124
Rb1 -0.00067 -0.00148 0.00338
Rb2 0.06013 0.00142 0.02408
Rb3 -0.00108 -0.00002 -0.00227
Ag1 -0.00035 0.00014 -0.00117
Ag2 0.00090 -0.00367 0.00096
Sb1 0.00248 0.00438 -0.00807
Sb2 -0.00397 0.00875 -0.00228
Sb3 -0.00409 0.01027 -0.00172
Sb4 0.00413 0.00412 -0.00527
Sb5 0.00358 -0.00073 -0.00191
Sb6 -0.00993 -0.00700 -0.01046
Sb7 -0.03079 0.00000 0.00339
Sb8 -0.00912 -0.00541 -0.00711
Sb9 0.00175 -0.00015 -0.00257
Tl1 -0.00257 0.00305 0.00328
Tl2 0.00152 -0.00096 0.00035

Rb2 moved by 0.00422 0.01439 -0.00001
Li1 -0.00052 -0.00051 0.00111
Li2 -0.00101 -0.00042 0.00259
O1 0.00115 0.00144 0.00324
O2 -0.00194 0.00038 -0.00255
O3 0.00487 0.00351 0.00338
O4 0.00088 0.01314 -0.00593
O5 0.00097 -0.00038 0.00061
O6 0.00119 0.00355 -0.00033
O7 0.00268 -0.00212 -0.00096
O8 0.00073 -0.00225 -0.00048
O9 0.00030 -0.00164 -0.00007
O10 0.00350 0.00049 0.00248
O11 -0.00131 0.01267 -0.00734
O12 -0.00047 -0.00241 0.00138
O13 0.00151 -0.00039 0.00126
O14 -0.00194 -0.00011 0.00098
O15 -0.00206 -0.00239 0.00107
O16 0.00021 -0.00320 -0.00252
O17 -0.00290 0.00190 -0.00200
O18 -0.00063 -0.00215 0.00044
O19 0.00705 0.00526 0.00092
O20 -0.00218 0.00269 -0.00134
O21 -0.00090 0.00424 -0.00180
O22 -0.00068 0.00081 0.00063
O23 0.00627 0.00635 -0.00045
O24 0.00106 0.00361 -0.00059
O25 0.00010 0.00027 0.00056
O26 -0.00183 -0.00099 -0.00297
O27 0.00047 -0.00038 -0.00071
Rb1 0.00244 0.00301 -0.00093
Rb2 -0.01804 -0.05485 0.01613
Rb3 -0.00045 -0.00023 -0.00213
Ag1 0.00045 0.00022 -0.00159
Ag2 0.00244 0.00399 -0.00192
Sb1 -0.00499 -0.00133 -0.01141
Sb2 -0.00863 0.00823 -0.00273
Sb3 -0.00932 0.00884 -0.00109
Sb4 -0.00170 -0.00137 -0.00675
Sb5 0.00236 0.00050 0.00182
Sb6 0.00830 0.00120 0.00920
Sb7 0.00892 -0.01020 -0.00038
Sb8 0.00524 0.00102 0.00826
Sb9 0.00054 0.00113 0.00015
Tl1 -0.00458 0.00013 0.00182
Tl2 0.00242 -0.00123 0.00097

Rb2 moved by -0.00422 -0.01439 0.00001
Li1 0.00332 -0.00136 -0.00098
Li2 -0.00054 0.00099 -0.00312
O1 0.00134 -0.00089 -0.00127
O2 -0.00278 0.00096 -0.00257
O3 -0.00223 -0.00425 0.00046
O4 0.00339 -0.01272 0.00622
O5 -0.00241 0.00004 -0.00201
O6 -0.00192 -0.00243 0.00049
O7 -0.00064 0.00274 0.00022
O8 -0.00232 0.00191 0.00108
O9 0.00124 0.00279 0.00010
O10 0.00017 0.00086 -0.00016
O11 -0.00002 -0.01054 0.00633
O12 0.00110 0.00176 -0.00151
O13 0.00100 0.00032 0.00156
O14 -0.00252 -0.00240 -0.00254
O15 0.00013 0.00203 -0.00164
O16 0.00096 0.00090 0.00391
O17 -0.00220 0.00119 -0.00172
O18 0.00022 0.00298 -0.00040
O19 -0.00631 -0.00609 0.00175
O20 0.00161 -0.00208 -0.00008
O21 -0.00028 -0.00352 0.00044
O22 0.00307 -0.00309 0.00189
O23 -0.00713 -0.00538 -0.00053
O24 -0.00378 -0.00463 -0.00078
O25 0.00124 -0.00040 0.00159
O26 0.00044 0.00210 0.00338
O27 -0.00068 -0.00264 0.00112
Rb1 -0.00211 -0.00206 0.00372
Rb2 0.01820 0.05547 -0.01216
Rb3 -0.00051 -0.00027 -0.00188
Ag1 0.00014 0.00005 -0.00071
Ag2 -0.00237 -0.00634 0.00088
Sb1 0.00185 0.00083 0.00895
Sb2 0.00641 -0.00723 0.00063
Sb3 0.00861 -0.00810 0.00145
Sb4 0.00394 0.00284 0.00822
Sb5 0.00170 -0.00114 -0.00054
Sb6 -0.00671 -0.00073 -0.00881
Sb7 -0.00899 0.01030 0.00078
Sb8 -0.00715 -0.00138 -0.00720
Sb9 -0.00005 0.00024 -0.00141
Tl1 0.00118 -0.00024 -0.00434
Tl2 0.00240 -0.00140 0.00118

Rb2 moved by 0.00120 0.00427 0.01433
Li1 -0.00085 0.00072 -0.00012
Li2 -0.00075 0.00281 0.00683
O1 0.00265 0.00029 -0.00359
O2 -0.00228 0.00051 -0.00558
O3 0.00854 -0.00063 0.01295
O4 0.00257 -0.00120 0.00255
O5 -0.00209 0.00104 -0.00096
O6 -0.00221 0.00146 0.00270
O7 0.00129 0.00031 0.00172
O8 -0.00086 0.00001 0.00243
O9 -0.00012 0.00055 -0.00016
O10 0.00043 0.00211 0.00030
O11 -0.00011 -0.00231 0.00354
O12 0.00062 0.00097 -0.00221
O13 0.00098 -0.00014 -0.00192
O14 -0.00183 -0.00073 -0.00651
O15 -0.00053 0.00086 -0.00208
O16 0.00025 -0.00366 -0.00244
O17 -0.00303 0.00076 -0.00443
O18 -0.00033 -0.00009 0.00088
O19 0.00060 0.00112 0.00445
O20 -0.00181 0.00105 0.00062
O21 -0.00372 0.00136 0.00139
O22 0.00040 -0.00086 0.00237
O23 0.00121 0.00185 0.00258
O24 0.00050 -0.00038 0.00255
O25 -0.00015 -0.00087 -0.00180
O26 -0.00202 -0.00181 -0.00334
O27 -0.00009 -0.00221 -0.00274
Rb1 -0.00094 -0.00032 0.00132
Rb2 -0.02660 0.00413 -0.04678
Rb3 -0.00029 -0.00027 -0.00076
Ag1 0.00018 -0.00064 -0.00067
Ag2 -0.00086 0.00010 -0.00206
Sb1 0.00033 -0.01086 0.01146
Sb2 0.00124 -0.00088 -0.00518
Sb3 0.00237 -0.00341 -0.00353
Sb4 0.00301 -0.00738 0.01236
Sb5 0.00111 0.00150 0.00861
Sb6 0.01248 0.00660 0.00518
Sb7 0.00701 -0.00247 -0.00692
Sb8 0.00835 0.00605 0.00485
Sb9 -0.00082 0.00208 0.00728
Tl1 -0.00727 0.00475 0.00252
Tl2 0.00342 -0.00186 0.00234

Rb2 moved by -0.00120 -0.00427 -0.01433
Li1 0.00366 -0.00260 0.00026
Li2 -0.00080 -0.00232 -0.00749
O1 -0.00013 0.00029 0.00554
O2 -0.00245 0.00084 0.00044
O3 -0.00533 -0.00013 -0.00828
O4 0.00149 0.00241 -0.00278
O5 0.00064 -0.00136 -0.00042
O6 0.00149 -0.00030 -0.00254
O7 0.00077 0.00029 -0.00247
O8 -0.00076 -0.00034 -0.00180
O9 0.00168 0.00061 0.00018
O10 0.00325 -0.00077 0.00199
O11 -0.00105 0.00389 -0.00403
O12 0.00002 -0.00161 0.00207
O13 0.00154 0.00006 0.00476
O14 -0.00264 -0.00181 0.00500
O15 -0.00140 -0.00122 0.00152
O16 0.00091 0.00132 0.00387
O17 -0.00208 0.00233 0.00072
O18 -0.00008 0.00091 -0.00081
O19 -0.00038 -0.00211 -0.00183
O20 0.00124 -0.00044 -0.00201
O21 0.00259 -0.00069 -0.00275
O22 0.00199 -0.00142 0.00012
O23 -0.00157 -0.00065 -0.00349
O24 -0.00355 -0.00064 -0.00443
O25 0.00149 0.00074 0.00394
O26 0.00065 0.00295 0.00373
O27 -0.00012 -0.00081 0.00315
Rb1 0.00123 0.00125 0.00153
Rb2 0.02654 -0.00382 0.05032
Rb3 -0.00067 -0.00023 -0.00326
Ag1 0.00041 0.00090 -0.00165
Ag2 0.00097 -0.00238 0.00097
Sb1 -0.00342 0.01011 -0.01382
Sb2 -0.00352 0.00194 0.00299
Sb3 -0.00300 0.00412 0.00399
Sb4 -0.00083 0.00900 -0.01099
Sb5 0.00294 -0.00212 -0.00738
Sb6 -0.01076 -0.00599 -0.00482
Sb7 -0.00707 0.00253 0.00732
Sb8 -0.01034 -0.00650 -0.00374
Sb9 0.00130 -0.00071 -0.00849
Tl1 0.00373 -0.00470 -0.00495
Tl2 0.00140 -0.00077 -0.00018

Rb3 moved by 0.01500 0.00001 -0.00005
Li1 0.00110 -0.00053 -0.00024
Li2 0.00093 0.00059 -0.00080
O1 -0.00081 0.00206 0.00104
O2 -0.00282 0.00363 -0.00227
O3 0.00072 -0.00095 0.00132
O4 0.00250 0.00085 -0.00158
O5 0.00184 0.00040 -0.00262
O6 -0.00002 0.00068 -0.00030
O7 0.00208 -0.00016 -0.00144
O8 -0.00025 -0.00058 0.00008
O9 0.00084 0.00031 -0.00051
O10 0.00393 0.00173 0.00310
O11 -0.00257 0.00096 -0.00046
O12 -0.00164 -0.00063 0.00022
O13 0.00444 0.00100 0.00004
O14 -0.00940 0.00030 -0.00001
O15 0.00496 -0.00090 0.00295
O16 -0.00198 -0.00105 -0.00059
O17 0.00394 0.00535 0.00119
O18 0.00151 0.00087 -0.00232
O19 0.00051 -0.00101 0.00111
O20 0.00106 -0.00027 -0.00153
O21 0.00015 0.00074 -0.00123
O22 0.00331 -0.00116 0.00007
O23 0.00016 0.00060 -0.00100
O24 -0.00515 0.00029 -0.00311
O25 0.00270 -0.00310 0.00177
O26 -0.00213 0.00184 0.00032
O27 -0.00313 -0.00118 0.00048
Rb1 0.00046 -0.00256 -0.00302
Rb2 0.00065 0.00003 0.00217
Rb3 -0.06061 -0.00319 -0.01854
Ag1 0.00115 0.00201 -0.00252
Ag2 0.00065 -0.00137 -0.00015
Sb1 -0.00151 -0.00960 0.00582
Sb2 -0.00324 -0.00017 0.00095
Sb3 0.00033 0.00219 0.00377
Sb4 0.02295 0.00511 0.00716
Sb5 0.03025 0.00365 0.00496
Sb6 0.00166 0.00321 0.00588
Sb7 -0.00158 -0.00003 0.00142
Sb8 -0.00163 -0.00585 0.00726
Sb9 0.00502 -0.00378 -0.00230
Tl1 -0.00186 -0.00268 -0.00560
Tl2 0.00050 0.00238 -0.00093

Rb3 moved by -0.01500 -0.00001 0.00005
Li1 0.00173 -0.00136 0.00037
Li2 -0.00250 -0.00006 0.00026
O1 0.00331 -0.00151 0.00093
O2 -0.00195 -0.00227 -0.00287
O3 0.00193 0.00023 0.00253
O4 0.00155 0.00030 0.00139
O5 -0.00331 -0.00076 0.00125
O6 -0.00072 0.00048 0.00045
O7 -0.00002 0.00077 0.00070
O8 -0.00137 0.00025 0.00053
O9 0.00071 0.00083 0.00054
O10 -0.00017 -0.00028 -0.00065
O11 0.00144 0.00056 -0.00005
O12 0.00227 -0.00008 -0.00034
O13 -0.00115 -0.00103 0.00263
O14 0.00480 -0.00281 -0.00151
O15 -0.00748 0.00074 -0.00385
O16 0.00316 -0.00124 0.00205
O17 -0.00931 -0.00257 -0.00515
O18 -0.00193 -0.00006 0.00237
O19 -0.00027 0.00003 0.00152
O20 -0.00163 0.00088 0.00013
O21 -0.00130 -0.00003 -0.00012
O22 -0.00091 -0.00112 0.00246
O23 -0.00049 0.00060 0.00009
O24 0.00247 -0.00129 0.00169
O25 -0.00131 0.00282 0.00040
O26 0.00074 -0.00072 0.00006
O27 0.00293 -0.00178 -0.00008
Rb1 -0.00012 0.00353 0.00588
Rb2 -0.00053 0.00032 0.00179
Rb3 0.05993 0.00271 0.01514
Ag1 -0.00056 -0.00171 0.00018
Ag2 -0.00055 -0.00092 -0.00092
Sb1 -0.00158 0.00908 -0.00835
Sb2 0.00098 0.00118 -0.00306
Sb3 -0.00099 -0.00142 -0.00336
Sb4 -0.02048 -0.00341 -0.00546
Sb5 -0.02656 -0.00440 -0.00395
Sb6 -0.00013 -0.00268 -0.00558
Sb7 0.00150 0.00008 -0.00107
Sb8 -0.00034 0.00542 -0.00614
Sb9 -0.00456 0.00515 0.00109
Tl1 -0.00158 0.00259 0.00303
Tl2 0.00433 -0.00501 0.00309

Rb3 moved by 0.00422 0.01439 -0.00001
Li1 0.00170 -0.00008 -0.00068
Li2 -0.00022 0.00049 -0.00058
O1 0.00239 -0.00072 0.00141
O2 -0.00029 -0.00178 -0.00192
O3 0.00044 -0.00280 0.00245
O4 0.00304 0.00068 0.00071
O5 0.00003 0.00378 -0.00405
O6 -0.00101 -0.00064 0.00125
O7 0.00082 -0.00033 -0.00158
O8 -0.00111 0.00066 0.00030
O9 -0.00040 -0.00195 0.00067
O10 0.00412 0.00414 0.00557
O11 -0.00156 0.00094 -0.00102
O12 -0.00016 -0.00213 0.00027
O13 0.00236 0.00193 0.00055
O14 -0.00466 0.00156 -0.00101
O15 -0.00012 0.00386 -0.00117
O16 -0.00062 0.00015 -0.00007
O17 0.00533 0.00915 0.00332
O18 0.00097 0.00316 -0.00211
O19 -0.00016 -0.00026 0.00127
O20 0.00001 -0.00071 -0.00144
O21 -0.00023 0.00155 -0.00191
O22 0.00213 0.00052 0.00202
O23 0.00046 0.00008 0.00017
O24 -0.00073 0.00185 -0.00089
O25 -0.00306 0.00657 0.00016
O26 0.00100 -0.00080 0.00069
O27 -0.00043 -0.00241 0.00040
Rb1 -0.00254 0.00119 0.00536
Rb2 0.00001 0.00022 0.00201
Rb3 -0.02025 -0.04992 -0.00479
Ag1 0.00202 0.00181 -0.00230
Ag2 -0.00007 -0.00138 -0.00056
Sb1 -0.00935 0.00587 -0.00889
Sb2 -0.00189 -0.00207 -0.00420
Sb3 0.00093 0.00254 0.00419
Sb4 0.01265 -0.00203 0.00479
Sb5 0.01428 -0.00653 0.00279
Sb6 0.00324 0.00338 0.00597
Sb7 -0.00011 -0.00035 -0.00166
Sb8 -0.00630 0.00346 -0.00739
Sb9 -0.00502 0.00767 0.00026
Tl1 -0.00422 0.00037 0.00237
Tl2 0.00656 0.00934 -0.00070

Rb3 moved by -0.00422 -0.01439 0.00001
Li1 0.00111 -0.00181 0.00083
Li2 -0.00135 0.00006 0.00003
O1 0.00011 0.00128 0.00057
O2 -0.00444 0.00321 -0.00322
O3 0.00222 0.00207 0.00140
O4 0.00104 0.00048 -0.00092
O5 -0.00146 -0.00399 0.00239
O6 0.00027 0.00180 -0.00111
O7 0.00124 0.00093 0.00083
O8 -0.00051 -0.00099 0.00031
O9 0.00194 0.00311 -0.00066
O10 -0.00023 -0.00256 -0.00292
O11 0.00042 0.00060 0.00052
O12 0.00077 0.00148 -0.00040
O13 0.00024 -0.00202 0.00226
O14 0.00016 -0.00409 -0.00052
O15 -0.00179 -0.00422 0.00061
O16 0.00180 -0.00247 0.00150
O17 -0.01098 -0.00656 -0.00746
O18 -0.00138 -0.00237 0.00216
O19 0.00041 -0.00072 0.00136
O20 -0.00059 0.00132 0.00005
O21 -0.00093 -0.00086 0.00055
O22 0.00025 -0.00283 0.00055
O23 -0.00081 0.00112 -0.00107
O24 -0.00198 -0.00289 -0.00047
O25 0.00469 -0.00722 0.00206
O26 -0.00240 0.00192 -0.00032
O27 0.00022 -0.00061 0.00001
Rb1 0.00282 -0.00028 -0.00252
Rb2 0.00011 0.00013 0.00195
Rb3 0.01928 0.05008 0.00100
Ag1 -0.00140 -0.00154 -0.00003
Ag2 0.00018 -0.00092 -0.00051
Sb1 0.00609 -0.00650 0.00634
Sb2 -0.00039 0.00308 0.00208
Sb3 -0.00157 -0.00179 -0.00376
Sb4 -0.01034 0.00346 -0.00331
Sb5 -0.01026 0.00603 -0.00155
Sb6 -0.00176 -0.00283 -0.00570
Sb7 0.00004 0.00041 0.00202
Sb8 0.00449 -0.00381 0.00859
Sb9 0.00553 -0.00631 -0.00149
Tl1 0.00084 -0.00040 -0.00491
Tl2 -0.00172 -0.01197 0.00288

Rb3 moved by 0.00120 0.00427 0.01433
Li1 0.00079 -0.00189 0.00080
Li2 -0.00049 -0.00028 -0.00101
O1 0.00107 0.00029 0.00285
O2 -0.00236 0.00098 0.00080
O3 0.00084 -0.00035 0.00153
O4 0.00101 0.00120 -0.00198
O5 -0.00072 -0.00218 0.00430
O6 0.00052 0.00212 -0.00253
O7 0.00113 -0.00064 -0.00393
O8 -0.00025 -0.00035 -0.00254
O9 0.00078 0.00100 -0.00039
O10 0.00412 0.00424 0.00747
O11 -0.00140 0.00031 -0.00214
O12 -0.00048 -0.00131 0.00167
O13 -0.00137 0.00069 0.00589
O14 -0.00191 -0.00049 0.00320
O15 0.00091 -0.00033 0.00377
O16 -0.00047 -0.00081 -0.00012
O17 0.00314 0.00677 0.00400
O18 -0.00070 -0.00045 -0.00524
O19 0.00033 -0.00156 -0.00241
O20 -0.00020 -0.00071 -0.00284
O21 -0.00115 0.00018 -0.00402
O22 0.00009 -0.00031 0.00171
O23 -0.00118 0.00149 -0.00337
O24 -0.00435 0.00122 -0.00162
O25 -0.00080 0.00268 0.00367
O26 -0.00062 0.00055 0.00112
O27 -0.00121 -0.00238 0.00222
Rb1 -0.00471 0.00595 0.00804
Rb2 0.00030 -0.00001 0.00328
Rb3 -0.02232 -0.01333 -0.04790
Ag1 -0.00098 -0.00024 -0.00158
Ag2 0.00059 -0.00185 0.00035
Sb1 0.00274 -0.00899 -0.00138
Sb2 -0.00245 -0.00346 0.00970
Sb3 0.00056 0.00384 0.00839
Sb4 0.01340 0.00267 -0.00219
Sb5 0.01366 -0.00067 -0.00547
Sb6 0.00460 0.00622 0.00666
Sb7 -0.00099 0.00039 0.00948
Sb8 0.00367 -0.01031 0.00388
Sb9 0.00154 0.00178 -0.00473
Tl1 -0.00674 0.00513 0.00481
Tl2 0.00203 0.00324 -0.00220

Rb3 moved by -0.00120 -0.00427 -0.01433
Li1 0.00202 0.00000 -0.00068
Li2 -0.00107 0.00082 0.00045
O1 0.00142 0.00028 -0.00090
O2 -0.00237 0.00039 -0.00593
O3 0.00181 -0.00036 0.00231
O4 0.00307 -0.00006 0.00176
O5 -0.00071 0.00205 -0.00598
O6 -0.00125 -0.00095 0.00266
O7 0.00092 0.00123 0.00319
O8 -0.00138 0.00002 0.00315
O9 0.00077 0.00016 0.00043
O10 -0.00015 -0.00254 -0.00474
O11 0.00026 0.00122 0.00165
O12 0.00110 0.00064 -0.00178
O13 0.00388 -0.00075 -0.00304
O14 -0.00258 -0.00202 -0.00469
O15 -0.00295 0.00003 -0.00439
O16 0.00166 -0.00150 0.00153
O17 -0.00859 -0.00402 -0.00791
O18 0.00028 0.00127 0.00530
O19 -0.00007 0.00060 0.00502
O20 -0.00038 0.00133 0.00142
O21 -0.00003 0.00052 0.00265
O22 0.00228 -0.00205 0.00112
O23 0.00082 -0.00027 0.00245
O24 0.00160 -0.00223 0.00028
O25 0.00212 -0.00277 -0.00150
O26 -0.00077 0.00056 -0.00072
O27 0.00101 -0.00063 -0.00182
Rb1 0.00485 -0.00485 -0.00505
Rb2 -0.00018 0.00036 0.00069
Rb3 0.02150 0.01257 0.04359
Ag1 0.00157 0.00049 -0.00071
Ag2 -0.00048 -0.00045 -0.00142
Sb1 -0.00591 0.00842 -0.00101
Sb2 0.00019 0.00457 -0.01190
Sb3 -0.00115 -0.00303 -0.00796
Sb4 -0.01101 -0.00117 0.00353
Sb5 -0.00964 0.00008 0.00680
Sb6 -0.00319 -0.00576 -0.00632
Sb7 0.00092 -0.00037 -0.00902
Sb8 -0.00547 0.00979 -0.00283
Sb9 -0.00106 -0.00038 0.00350
Tl1 0.00352 -0.00535 -0.00747
Tl2 0.00280 -0.00585 0.00434

Ag1 moved by 0.01500 0.00001 -0.00005
Li1 0.00153 -0.00077 0.00103
Li2 -0.00068 0.00027 0.00021
O1 0.01322 0.00885 -0.00124
O2 -0.00876 0.00290 -0.00331
O3 -0.00428 0.00045 0.00309
O4 -0.00479 0.00230 -0.00084
O5 0.00428 0.00494 -0.00005
O6 -0.00101 0.00134 -0.00362
O7 0.00080 -0.00010 -0.00143
O8 0.00078 -0.00262 -0.00189
O9 0.00172 0.00068 -0.00073
O10 0.00324 0.00016 0.00029
O11 0.00030 0.00056 -0.00242
O12 0.00235 0.00161 -0.00319
O13 0.00237 -0.00157 0.00162
O14 -0.00285 -0.00067 -0.00128
O15 -0.00634 0.00185 0.00037
O16 -0.00022 -0.00005 0.00201
O17 -0.00434 0.00319 -0.00048
O18 -0.00129 -0.00177 0.00001
O19 -0.00135 0.00040 0.00015
O20 0.00072 -0.00105 0.00017
O21 0.00033 0.00108 -0.00179
O22 0.00192 -0.00143 -0.00009
O23 0.00100 0.00019 -0.00188
O24 -0.00087 -0.00033 -0.00157
O25 0.00285 -0.00160 -0.00096
O26 -0.00080 -0.00015 -0.00109
O27 -0.00185 -0.00366 -0.00013
Rb1 0.00070 0.00020 0.00203
Rb2 0.00070 0.00016 0.00180
Rb3 0.00037 0.00127 -0.00385
Ag1 -0.05070 -0.00191 0.00124
Ag2 0.00226 -0.00500 -0.00717
Sb1 0.03265 -0.01026 -0.01061
Sb2 0.00657 0.00876 0.01391
Sb3 -0.00149 0.00113 0.00357
Sb4 -0.00167 -0.00308 0.00646
Sb5 0.00505 -0.00595 -0.00009
Sb6 0.00663 -0.00438 -0.00167
Sb7 -0.00264 -0.00189 0.00787
Sb8 -0.00266 0.00047 0.00362
Sb9 0.00728 0.00941 0.01502
Tl1 -0.00455 0.00375 -0.00385
Tl2 0.00350 -0.00766 -0.00924

Ag1 moved by -0.01500 -0.00001 0.00005
Li1 0.00129 -0.00113 -0.00092
Li2 -0.00088 0.00028 -0.00076
O1 -0.00930 -0.00736 0.00330
O2 0.00404 -0.00159 -0.00189
O3 0.00692 -0.00127 0.00080
O4 0.00891 -0.00112 0.00070
O5 -0.00720 -0.00573 -0.00153
O6 0.00024 -0.00022 0.00383
O7 0.00125 0.00072 0.00071
O8 -0.00244 0.00232 0.00255
O9 -0.00017 0.00046 0.00077
O10 0.00043 0.00119 0.00204
O11 -0.00144 0.00097 0.00193
O12 -0.00163 -0.00217 0.00310
O13 0.00018 0.00144 0.00127
O14 -0.00157 -0.00185 -0.00025
O15 0.00450 -0.00210 -0.00097
O16 0.00141 -0.00227 -0.00058
O17 -0.00077 -0.00008 -0.00324
O18 0.00092 0.00269 0.00004
O19 0.00155 -0.00136 0.00244
O20 -0.00139 0.00198 -0.00174
O21 -0.00148 -0.00035 0.00042
O22 0.00044 -0.00085 0.00260
O23 -0.00136 0.00101 0.00093
O24 -0.00185 -0.00071 0.00022
O25 -0.00152 0.00146 0.00307
O26 -0.00059 0.00126 0.00144
O27 0.00162 0.00056 0.00053
Rb1 -0.00040 0.00074 0.00081
Rb2 -0.00059 0.00021 0.00214
Rb3 -0.00133 -0.00180 -0.00013
Ag1 0.05130 0.00135 -0.00344
Ag2 -0.00214 0.00256 0.00586
Sb1 -0.03579 0.00975 0.00815
Sb2 -0.00895 -0.00793 -0.01639
Sb3 0.00084 -0.00039 -0.00319
Sb4 0.00386 0.00455 -0.00514
Sb5 -0.00117 0.00529 0.00140
Sb6 -0.00499 0.00491 0.00195
Sb7 0.00265 0.00201 -0.00736
Sb8 0.00083 -0.00087 -0.00247
Sb9 -0.00673 -0.00790 -0.01597
Tl1 0.00113 -0.00382 0.00132
Tl2 0.00133 0.00520 0.01165

Ag1 moved by 0.00422 0.01439 -0.00001
Li1 0.00126 -0.00094 -0.00013
Li2 -0.00077 0.00089 -0.00040
O1 0.01171 0.00908 -0.00033
O2 -0.00551 0.00239 -0.00442
O3 0.00043 -0.00010 0.00230
O4 -0.00072 0.00207 -0.00085
O5 0.00259 0.00468 -0.00021
O6 0.00105 0.00342 -0.00051
O7 0.00073 0.00048 -0.00024
O8 -0.00097 -0.00194 -0.00117
O9 0.00111 0.00127 -0.00060
O10 0.00151 0.00238 0.00281
O11 -0.00059 0.00087 -0.00041
O12 0.00341 0.00599 -0.00252
O13 0.00391 0.00800 0.00012
O14 0.00067 -0.00212 0.00144
O15 0.00034 0.00338 -0.00135
O16 0.00203 -0.00313 -0.00041
O17 -0.00140 -0.00036 -0.00295
O18 -0.00101 -0.00358 0.00039
O19 0.00236 -0.00214 0.00365
O20 -0.00177 0.00700 -0.00488
O21 -0.00200 -0.00203 0.00106
O22 0.00125 -0.00112 0.00179
O23 -0.00086 0.00189 0.00147
O24 -0.00232 -0.00268 0.00145
O25 0.00096 -0.00126 -0.00071
O26 -0.00099 0.00023 -0.00003
O27 -0.00186 -0.00722 0.00010
Rb1 0.00012 0.00039 0.00122
Rb2 0.00023 0.00026 0.00113
Rb3 0.00152 0.00133 -0.00338
Ag1 -0.01596 -0.04709 -0.00217
Ag2 -0.00287 0.00022 0.00401
Sb1 0.01567 -0.01436 -0.00451
Sb2 0.00354 0.00330 0.00694
Sb3 0.00009 0.00158 0.00056
Sb4 -0.00206 -0.00611 -0.01213
Sb5 -0.00998 0.01046 0.00231
Sb6 -0.00722 0.01009 0.00207
Sb7 -0.00127 -0.00198 -0.01171
Sb8 0.00028 0.00127 0.00036
Sb9 0.00601 0.00665 0.01389
Tl1 0.00068 0.00768 -0.00216
Tl2 -0.00333 0.00095 0.00911

Ag1 moved by -0.00422 -0.01439 0.00001
Li1 0.00155 -0.00095 0.00025
Li2 -0.00079 -0.00035 -0.00015
O1 -0.00794 -0.00802 0.00250
O2 0.00078 -0.00105 -0.00071
O3 0.00225 -0.00058 0.00153
O4 0.00478 -0.00091 0.00063
O5 -0.00452 -0.00501 -0.00132
O6 -0.00177 -0.00225 0.00065
O7 0.00134 0.00012 -0.00050
O8 -0.00065 0.00160 0.00180
O9 0.00045 -0.00011 0.00064
O10 0.00216 -0.00104 -0.00049
O11 -0.00056 0.00066 -0.00007
O12 -0.00277 -0.00664 0.00242
O13 -0.00114 -0.00883 0.00336
O14 -0.00513 -0.00041 -0.00298
O15 -0.00226 -0.00377 0.00080
O16 -0.00089 0.00082 0.00184
O17 -0.00369 0.00345 -0.00078
O18 0.00062 0.00438 -0.00033
O19 -0.00210 0.00116 -0.00104
O20 0.00081 -0.00579 0.00301
O21 0.00084 0.00272 -0.00240
O22 0.00113 -0.00115 0.00072
O23 0.00050 -0.00067 -0.00238
O24 -0.00040 0.00165 -0.00282
O25 0.00038 0.00115 0.00285
O26 -0.00042 0.00089 0.00041
O27 0.00165 0.00422 0.00029
Rb1 0.00017 0.00057 0.00161
Rb2 -0.00010 0.00009 0.00282
Rb3 -0.00252 -0.00184 -0.00061
Ag1 0.01579 0.04695 -0.00055
Ag2 0.00306 -0.00250 -0.00518
Sb1 -0.01879 0.01374 0.00205
Sb2 -0.00590 -0.00225 -0.00909
Sb3 -0.00072 -0.00080 -0.00019
Sb4 0.00435 0.00770 0.01362
Sb5 0.01413 -0.01113 -0.00104
Sb6 0.00868 -0.00951 -0.00173
Sb7 0.00117 0.00202 0.01202
Sb8 -0.00212 -0.00170 0.00076
Sb9 -0.00543 -0.00530 -0.01503
Tl1 -0.00405 -0.00768 -0.00039
Tl2 0.00805 -0.00360 -0.00682

Ag1 moved by 0.00120 0.00427 0.01433
Li1 0.00132 -0.00080 0.00087
Li2 -0.00046 -0.00003 0.00028
O1 0.00525 0.00522 0.00523
O2 -0.00385 0.00159 -0.00137
O3 -0.00110 -0.00068 0.00350
O4 0.00071 0.00124 0.00074
O5 -0.00129 0.00288 0.00307
O6 -0.00142 0.00077 -0.00214
O7 0.00077 -0.00032 -0.00215
O8 -0.00125 -0.00242 -0.00235
O9 0.00106 -0.00003 -0.00232
O10 0.00297 0.00032 -0.00161
O11 0.00003 0.00036 -0.00397
O12 0.00001 -0.00108 -0.00222
O13 -0.00034 -0.00210 0.00676
O14 -0.00386 0.00020 -0.00179
O15 -0.00403 -0.00020 0.00186
O16 0.00067 -0.00112 0.00332
O17 -0.00262 0.00138 0.00096
O18 -0.00064 -0.00009 0.00056
O19 -0.00079 0.00011 0.00021
O20 -0.00134 0.00035 0.00298
O21 0.00013 0.00136 -0.00207
O22 0.00130 -0.00118 -0.00093
O23 0.00012 0.00055 -0.00441
O24 -0.00061 0.00091 -0.00265
O25 0.00103 -0.00163 -0.00027
O26 -0.00123 -0.00075 -0.00241
O27 -0.00092 -0.00107 0.00051
Rb1 0.00062 0.00045 0.00269
Rb2 0.00013 -0.00024 0.00236
Rb3 -0.00117 -0.00053 -0.00253
Ag1 -0.00220 -0.01530 -0.04516
Ag2 -0.00676 0.00564 0.00854
Sb1 0.00964 -0.00495 -0.00908
Sb2 0.00480 0.00469 0.00333
Sb3 -0.00142 0.00203 0.00732
Sb4 -0.00004 -0.00745 0.01357
Sb5 0.00776 -0.00515 -0.00441
Sb6 0.00512 -0.00232 -0.00334
Sb7 0.00037 -0.00447 0.00786
Sb8 -0.00242 0.00110 0.00727
Sb9 0.00954 0.01061 0.00335
Tl1 -0.00347 0.00129 -0.00348
Tl2 -0.01016 0.01092 0.01354

Ag1 moved by -0.00120 -0.00427 -0.01433
Li1 0.00149 -0.00108 -0.00075
Li2 -0.00110 0.00057 -0.00084
O1 -0.00254 -0.00457 -0.00328
O2 -0.00086 -0.00025 -0.00371
O3 0.00377 -0.00001 0.00034
O4 0.00332 -0.00010 -0.00099
O5 -0.00030 -0.00324 -0.00446
O6 0.00070 0.00038 0.00227
O7 0.00131 0.00092 0.00140
O8 -0.00034 0.00213 0.00298
O9 0.00049 0.00117 0.00234
O10 0.00072 0.00104 0.00394
O11 -0.00116 0.00119 0.00346
O12 0.00068 0.00043 0.00223
O13 0.00291 0.00183 -0.00379
O14 -0.00059 -0.00269 0.00029
O15 0.00209 -0.00016 -0.00240
O16 0.00050 -0.00117 -0.00192
O17 -0.00248 0.00170 -0.00466
O18 0.00023 0.00092 -0.00052
O19 0.00103 -0.00108 0.00238
O20 0.00074 0.00037 -0.00442
O21 -0.00128 -0.00064 0.00069
O22 0.00109 -0.00111 0.00345
O23 -0.00046 0.00064 0.00353
O24 -0.00211 -0.00195 0.00130
O25 0.00030 0.00150 0.00244
O26 -0.00018 0.00185 0.00279
O27 0.00070 -0.00196 -0.00009
Rb1 -0.00031 0.00049 0.00014
Rb2 0.00000 0.00060 0.00161
Rb3 0.00021 0.00004 -0.00151
Ag1 0.00268 0.01548 0.04253
Ag2 0.00741 -0.00845 -0.01030
Sb1 -0.01280 0.00438 0.00660
Sb2 -0.00720 -0.00367 -0.00537
Sb3 0.00074 -0.00130 -0.00692
Sb4 0.00226 0.00872 -0.01205
Sb5 -0.00376 0.00455 0.00565
Sb6 -0.00355 0.00280 0.00367
Sb7 -0.00049 0.00464 -0.00740
Sb8 0.00057 -0.00149 -0.00619
Sb9 -0.00883 -0.00906 -0.00468
Tl1 0.00006 -0.00140 0.00098
Tl2 0.01433 -0.01293 -0.01072

Ag2 moved by 0.01500 0.00001 -0.00005
Li1 0.00259 -0.00136 0.00019
Li2 -0.00094 0.00031 -0.00011
O1 0.00353 -0.00238 -0.00149
O2 -0.00262 0.00003 -0.00373
O3 -0.00088 -0.00264 0.00149
O4 0.02272 0.01180 -0.00104
O5 -0.00758 0.00147 -0.00172
O6 -0.00640 0.00123 0.00115
O7 -0.00657 0.00285 -0.00055
O8 0.01616 0.00700 0.00339
O9 -0.00044 0.00128 -0.00345
O10 0.00139 0.00047 0.00004
O11 0.00058 -0.00141 -0.00300
O12 0.00103 0.00005 -0.00110
O13 0.00242 -0.00019 0.00016
O14 -0.00137 -0.00143 -0.00265
O15 -0.00036 0.00143 -0.00488
O16 0.00166 -0.00829 0.00291
O17 -0.00392 0.00256 -0.00283
O18 -0.00618 0.00214 0.00050
O19 -0.00178 0.00128 0.00273
O20 -0.00201 0.00116 0.00045
O21 -0.00251 -0.00156 -0.00078
O22 -0.00034 -0.00026 0.00049
O23 0.00160 -0.00575 0.00217
O24 -0.00046 0.00009 -0.00183
O25 0.00126 -0.00038 0.00010
O26 0.00064 0.00009 -0.00054
O27 0.00062 -0.00119 -0.00067
Rb1 0.00025 0.00012 0.00100
Rb2 -0.00079 0.00294 0.00027
Rb3 0.00012 -0.00056 -0.00141
Ag1 0.00248 -0.00356 -0.00755
Ag2 -0.07077 -0.00427 -0.01539
Sb1 0.00516 0.00937 0.01574
Sb2 0.03465 -0.00983 -0.01096
Sb3 0.00739 0.00793 0.01459
Sb4 0.00033 0.00140 0.00418
Sb5 -0.00110 -0.00338 0.00781
Sb6 0.00610 -0.00505 -0.00007
Sb7 0.00656 -0.00526 -0.00151
Sb8 -0.00311 -0.00176 0.00836
Sb9 -0.00134 0.00142 0.00194
Tl1 -0.00126 0.00380 -0.00443
Tl2 0.00346 -0.00167 0.00202

Ag2 moved by -0.01500 -0.00001 0.00005
Li1 0.00023 -0.00051 -0.00009
Li2 -0.00063 0.00023 -0.00044
O1 -0.00103 0.00294 0.00341
O2 -0.00209 0.00131 -0.00142
O3 0.00351 0.00181 0.00236
O4 -0.01647 -0.00959 0.00111
O5 0.00613 -0.00184 0.00027
O6 0.00564 -0.00017 -0.00097
O7 0.00863 -0.00222 -0.00014
O8 -0.01984 -0.00812 -0.00311
O9 0.00195 -0.00019 0.00354
O10 0.00228 0.00089 0.00229
O11 -0.00174 0.00296 0.00254
O12 -0.00040 -0.00070 0.00097
O13 0.00008 0.00014 0.00268
O14 -0.00308 -0.00107 0.00111
O15 -0.00149 -0.00170 0.00427
O16 -0.00050 0.00570 -0.00128
O17 -0.00111 0.00050 -0.00085
O18 0.00580 -0.00120 -0.00050
O19 0.00206 -0.00228 -0.00012
O20 0.00143 -0.00053 -0.00186
O21 0.00139 0.00237 -0.00057
O22 0.00264 -0.00201 0.00199
O23 -0.00204 0.00737 -0.00337
O24 -0.00223 -0.00107 0.00044
O25 0.00006 0.00025 0.00203
O26 -0.00204 0.00101 0.00088
O27 -0.00085 -0.00186 0.00109
Rb1 0.00004 0.00083 0.00183
Rb2 0.00089 -0.00258 0.00368
Rb3 -0.00108 0.00006 -0.00260
Ag1 -0.00192 0.00396 0.00547
Ag2 0.07088 0.00144 0.01424
Sb1 -0.00824 -0.00978 -0.01794
Sb2 -0.03691 0.01085 0.00886
Sb3 -0.00812 -0.00736 -0.01448
Sb4 0.00191 0.00008 -0.00275
Sb5 0.00509 0.00266 -0.00675
Sb6 -0.00478 0.00563 0.00047
Sb7 -0.00647 0.00529 0.00182
Sb8 0.00133 0.00142 -0.00708
Sb9 0.00185 -0.00002 -0.00313
Tl1 -0.00209 -0.00393 0.00196
Tl2 0.00137 -0.00096 0.00013

Ag2 moved by 0.00422 0.01439 -0.00001
Li1 0.00137 -0.00163 -0.00018
Li2 -0.00063 0.00031 -0.00115
O1 0.00190 -0.00179 -0.00152
O2 -0.00263 0.00091 -0.00231
O3 -0.00065 -0.00607 0.00203
O4 0.01365 0.00878 0.00059
O5 -0.00420 0.00087 -0.00228
O6 -0.00090 0.00120 -0.00010
O7 -0.00221 0.00220 -0.00153
O8 0.00934 0.00589 0.00375
O9 0.00213 0.00388 -0.00068
O10 0.00132 0.00070 0.00126
O11 -0.00131 -0.00122 -0.00333
O12 0.00090 0.00089 -0.00070
O13 0.00062 0.00129 0.00344
O14 -0.00228 -0.00133 -0.00043
O15 0.00152 0.00498 -0.00218
O16 -0.00273 0.01454 -0.00508
O17 0.00049 -0.00011 0.00090
O18 -0.00023 0.00272 -0.00067
O19 0.00198 -0.00326 -0.00011
O20 0.00044 -0.00215 -0.00241
O21 -0.00204 -0.00440 -0.00065
O22 0.00394 -0.00278 0.00346
O23 -0.00312 0.01264 -0.00689
O24 -0.00270 -0.00329 0.00165
O25 0.00073 -0.00006 0.00215
O26 -0.00098 0.00149 0.00287
O27 -0.00135 -0.00383 0.00258
Rb1 -0.00026 0.00051 0.00203
Rb2 0.00226 0.00543 0.00120
Rb3 -0.00053 -0.00050 -0.00247
Ag1 -0.00273 0.00149 0.00371
Ag2 -0.02263 -0.05794 0.01083
Sb1 0.00386 0.00475 0.01122
Sb2 0.01682 -0.01308 -0.00400
Sb3 0.00558 0.00342 0.00934
Sb4 0.00180 0.00246 0.00096
Sb5 -0.00048 -0.00477 -0.01386
Sb6 -0.00939 0.01163 0.00138
Sb7 -0.00896 0.01175 0.00306
Sb8 -0.00295 -0.00273 -0.01255
Sb9 0.00102 0.00221 -0.00099
Tl1 0.00205 0.00475 -0.00299
Tl2 0.00213 -0.00071 0.00067

Ag2 moved by -0.00422 -0.01439 0.00001
Li1 0.00144 -0.00027 0.00031
Li2 -0.00094 0.00023 0.00060
O1 0.00059 0.00237 0.00347
O2 -0.00210 0.00044 -0.00283
O3 0.00330 0.00537 0.00181
O4 -0.00847 -0.00744 -0.00051
O5 0.00280 -0.00121 0.00093
O6 0.00018 0.00000 0.00022
O7 0.00426 -0.00160 0.00075
O8 -0.01188 -0.00626 -0.00340
O9 -0.00057 -0.00272 0.00071
O10 0.00236 0.00065 0.00105
O11 0.00018 0.00274 0.00285
O12 -0.00027 -0.00154 0.00057
O13 0.00189 -0.00136 -0.00061
O14 -0.00219 -0.00118 -0.00110
O15 -0.00345 -0.00533 0.00162
O16 0.00451 -0.01790 0.00740
O17 -0.00558 0.00319 -0.00459
O18 -0.00017 -0.00194 0.00075
O19 -0.00174 0.00229 0.00273
O20 -0.00099 0.00276 0.00100
O21 0.00088 0.00508 -0.00069
O22 -0.00156 0.00050 -0.00096
O23 0.00225 -0.01073 0.00533
O24 -0.00001 0.00226 -0.00301
O25 0.00060 -0.00006 -0.00002
O26 -0.00043 -0.00037 -0.00251
O27 0.00113 0.00081 -0.00218
Rb1 0.00056 0.00045 0.00081
Rb2 -0.00210 -0.00504 0.00274
Rb3 -0.00044 0.00001 -0.00155
Ag1 0.00324 -0.00124 -0.00593
Ag2 0.02249 0.05583 -0.01228
Sb1 -0.00692 -0.00536 -0.01367
Sb2 -0.01910 0.01408 0.00185
Sb3 -0.00630 -0.00260 -0.00893
Sb4 0.00045 -0.00093 0.00047
Sb5 0.00457 0.00415 0.01515
Sb6 0.01095 -0.01110 -0.00101
Sb7 0.00883 -0.01166 -0.00269
Sb8 0.00106 0.00228 0.01361
Sb9 -0.00052 -0.00084 -0.00021
Tl1 -0.00550 -0.00485 0.00048
Tl2 0.00269 -0.00192 0.00149

Ag2 moved by 0.00120 0.00427 0.01433
Li1 0.00203 -0.00121 0.00032
Li2 -0.00119 -0.00003 0.00043
O1 0.00184 -0.00130 -0.00121
O2 -0.00252 -0.00002 -0.00421
O3 0.00067 0.00017 0.00214
O4 0.00764 0.00741 0.00449
O5 -0.00302 0.00038 -0.00018
O6 -0.00316 0.00030 0.00148
O7 -0.00017 0.00073 0.00005
O8 0.00381 0.00519 0.00579
O9 -0.00124 0.00076 -0.00277
O10 0.00112 0.00053 -0.00052
O11 -0.00151 -0.00152 -0.00375
O12 0.00039 -0.00034 -0.00192
O13 0.00195 -0.00054 -0.00087
O14 -0.00174 -0.00149 -0.00314
O15 -0.00256 -0.00015 -0.00343
O16 0.00012 -0.00728 0.00908
O17 -0.00375 0.00249 -0.00276
O18 -0.00272 0.00046 0.00137
O19 -0.00017 -0.00028 0.00314
O20 -0.00086 0.00108 0.00125
O21 -0.00129 0.00064 -0.00027
O22 -0.00013 -0.00045 0.00006
O23 -0.00100 -0.00293 0.00762
O24 -0.00077 0.00045 -0.00222
O25 0.00040 -0.00019 -0.00079
O26 -0.00030 0.00050 -0.00405
O27 0.00065 -0.00054 -0.00137
Rb1 -0.00054 0.00120 0.00268
Rb2 -0.00073 0.00073 0.00066
Rb3 -0.00013 -0.00046 -0.00125
Ag1 -0.00709 0.00722 0.00869
Ag2 -0.02044 -0.00261 -0.04164
Sb1 0.00556 0.00602 0.00350
Sb2 0.01065 -0.00405 -0.00771
Sb3 0.00619 0.00447 0.00471
Sb4 0.00065 0.00172 0.00708
Sb5 0.00129 -0.00611 0.01109
Sb6 0.00627 -0.00358 -0.00303
Sb7 0.00590 -0.00436 -0.00330
Sb8 0.00009 -0.00419 0.00999
Sb9 -0.00055 0.00203 0.00539
Tl1 -0.00291 0.00074 -0.00293
Tl2 0.00321 -0.00153 0.00232

Ag2 moved by -0.00120 -0.00427 -0.01433
Li1 0.00078 -0.00068 -0.00018
Li2 -0.00038 0.00058 -0.00097
O1 0.00064 0.00183 0.00314
O2 -0.00221 0.00137 -0.00092
O3 0.00199 -0.00089 0.00173
O4 -0.00334 -0.00618 -0.00474
O5 0.00161 -0.00072 -0.00117
O6 0.00244 0.00088 -0.00135
O7 0.00222 -0.00013 -0.00083
O8 -0.00566 -0.00559 -0.00511
O9 0.00279 0.00038 0.00278
O10 0.00257 0.00081 0.00282
O11 0.00040 0.00308 0.00327
O12 0.00024 -0.00031 0.00179
O13 0.00057 0.00047 0.00368
O14 -0.00273 -0.00101 0.00159
O15 0.00061 -0.00018 0.00288
O16 0.00108 0.00473 -0.00759
O17 -0.00133 0.00060 -0.00091
O18 0.00231 0.00035 -0.00131
O19 0.00042 -0.00070 -0.00053
O20 0.00029 -0.00048 -0.00264
O21 0.00013 0.00007 -0.00110
O22 0.00249 -0.00182 0.00242
O23 0.00058 0.00440 -0.00863
O24 -0.00192 -0.00146 0.00083
O25 0.00093 0.00005 0.00294
O26 -0.00109 0.00060 0.00444
O27 -0.00087 -0.00250 0.00179
Rb1 0.00085 -0.00027 0.00015
Rb2 0.00084 -0.00040 0.00332
Rb3 -0.00084 -0.00004 -0.00277
Ag1 0.00711 -0.00643 -0.01028
Ag2 0.02109 -0.00023 0.03987
Sb1 -0.00857 -0.00653 -0.00608
Sb2 -0.01294 0.00506 0.00554
Sb3 -0.00694 -0.00370 -0.00421
Sb4 0.00158 -0.00021 -0.00561
Sb5 0.00278 0.00530 -0.00985
Sb6 -0.00482 0.00419 0.00336
Sb7 -0.00593 0.00436 0.00368
Sb8 -0.00198 0.00388 -0.00881
Sb9 0.00105 -0.00062 -0.00660
Tl1 -0.00048 -0.00077 0.00038
Tl2 0.00161 -0.00109 -0.00016

Sb1 moved by 0.01500 0.00001 -0.00005
Li1 0.00095 -0.00149 -0.00148
Li2 -0.00115 0.00141 -0.00148
O1 0.09994 -0.02928 0.00730
O2 0.04587 -0.00377 0.01851
O3 0.03986 0.04979 -0.01971
O4 0.05587 0.00344 0.02426
O5 0.11072 -0.03296 0.00614
O6 0.00000 -0.00215 0.01355
O7 0.00388 -0.00056 -0.00063
O8 -0.00809 0.00934 0.00844
O9 -0.00181 0.00049 0.00122
O10 -0.00104 0.00152 0.00232
O11 -0.00258 0.00212 0.00477
O12 -0.00557 -0.00734 0.01243
O13 -0.00582 -0.00033 0.00205
O14 -0.00396 -0.00328 0.00642
O15 0.04094 0.05627 -0.02510
O16 0.00274 -0.01566 -0.00675
O17 0.00163 -0.01207 -0.00882
O18 0.00772 0.01115 -0.00001
O19 -0.00151 -0.00221 0.00571
O20 -0.00924 -0.00163 0.00059
O21 -0.00223 -0.00008 0.00031
O22 -0.00170 -0.00032 0.00485
O23 -0.00260 0.00092 0.00024
O24 -0.00279 -0.00134 0.00132
O25 -0.00677 0.00619 0.01131
O26 0.00208 -0.00099 0.00014
O27 0.00705 0.00272 0.00180
Rb1 -0.00117 0.00049 0.00039
Rb2 -0.00402 -0.00215 0.00494
Rb3 -0.00047 -0.00829 0.00491
Ag1 0.03450 0.00800 0.00537
Ag2 0.00673 0.00245 0.00521
Sb1 -0.43668 -0.01180 0.09506
Sb2 -0.02453 -0.04666 -0.08458
Sb3 0.00010 -0.00242 -0.00730
Sb4 0.00965 0.00505 -0.00808
Sb5 0.01725 0.03222 -0.00077
Sb6 0.01413 0.03231 0.00054
Sb7 0.01184 0.00459 -0.00769
Sb8 0.00177 -0.00023 -0.00755
Sb9 -0.01485 -0.03224 -0.08590
Tl1 0.00619 -0.01370 0.00737
Tl2 0.01714 0.00251 0.00840

Sb1 moved by -0.01500 -0.00001 0.00005
Li1 0.00184 -0.00040 0.00161
Li2 -0.00042 -0.00087 0.00093
O1 -0.10731 0.03591 -0.00366
O2 -0.05104 0.00484 -0.02467
O3 -0.03761 -0.04945 0.02310
O4 -0.05129 -0.00201 -0.02379
O5 -0.10145 0.02702 -0.00948
O6 -0.00070 0.00336 -0.01333
O7 -0.00178 0.00114 -0.00014
O8 0.00652 -0.00967 -0.00787
O9 0.00334 0.00068 -0.00124
O10 0.00471 -0.00015 -0.00002
O11 0.00143 -0.00056 -0.00527
O12 0.00618 0.00671 -0.01267
O13 0.00826 0.00031 0.00081
O14 -0.00056 0.00077 -0.00784
O15 -0.04286 -0.05866 0.02547
O16 -0.00165 0.01343 0.00812
O17 -0.00661 0.01504 0.00517
O18 -0.00806 -0.01033 0.00011
O19 0.00184 0.00121 -0.00318
O20 0.00871 0.00215 -0.00200
O21 0.00106 0.00076 -0.00166
O22 0.00408 -0.00199 -0.00235
O23 0.00225 0.00027 -0.00113
O24 0.00005 0.00030 -0.00269
O25 0.00801 -0.00631 -0.00916
O26 -0.00353 0.00213 0.00025
O27 -0.00730 -0.00571 -0.00140
Rb1 0.00147 0.00046 0.00245
Rb2 0.00421 0.00249 -0.00094
Rb3 -0.00054 0.00775 -0.00891
Ag1 -0.03402 -0.00782 -0.00771
Ag2 -0.00661 -0.00479 -0.00628
Sb1 0.43305 0.01188 -0.09744
Sb2 0.02199 0.04713 0.08178
Sb3 -0.00078 0.00315 0.00774
Sb4 -0.00737 -0.00366 0.00957
Sb5 -0.01305 -0.03291 0.00196
Sb6 -0.01287 -0.03167 -0.00019
Sb7 -0.01192 -0.00442 0.00806
Sb8 -0.00357 -0.00016 0.00868
Sb9 0.01568 0.03407 0.08533
Tl1 -0.00957 0.01366 -0.00987
Tl2 -0.01224 -0.00508 -0.00622

Sb1 moved by 0.00422 0.01439 -0.00001
Li1 0.00084 -0.00112 0.00067
Li2 -0.00001 0.00304 0.00079
O1 -0.00454 0.03698 0.00826
O2 0.01229 0.03222 0.02454
O3 0.06241 0.16388 -0.06766
O4 0.02380 0.04192 0.04207
O5 -0.00138 0.03627 0.00559
O6 0.00453 0.01337 0.00007
O7 0.00460 -0.00275 -0.00539
O8 0.00068 -0.00160 -0.00059
O9 0.00125 0.00229 -0.00200
O10 0.00203 0.00270 0.00207
O11 -0.00106 0.00087 0.00069
O12 0.00306 0.01245 -0.00230
O13 -0.01164 -0.00149 0.00904
O14 -0.00844 -0.00732 0.01628
O15 0.05716 0.14078 -0.05765
O16 0.00191 -0.03415 -0.01175
O17 -0.00237 -0.02885 -0.01480
O18 0.00395 -0.01451 -0.00178
O19 -0.00789 -0.00537 0.01433
O20 -0.01672 0.00220 0.00611
O21 -0.00240 -0.00343 0.00107
O22 0.00056 -0.00040 0.00213
O23 -0.00118 0.00306 -0.00069
O24 -0.00321 -0.00468 0.00179
O25 0.00112 -0.00320 -0.00181
O26 0.00145 -0.00190 -0.00449
O27 -0.00143 -0.01588 -0.00491
Rb1 -0.00023 -0.00060 0.00031
Rb2 -0.00562 -0.00027 -0.00741
Rb3 -0.00943 0.00630 -0.01063
Ag1 0.00035 -0.00887 0.00013
Ag2 0.01111 0.00225 0.00588
Sb1 -0.13444 -0.56300 0.00855
Sb2 -0.04929 0.01269 0.04001
Sb3 -0.00227 0.00344 0.00165
Sb4 0.00769 -0.00722 -0.01200
Sb5 0.04244 0.09039 -0.01435
Sb6 0.04791 0.08689 -0.00815
Sb7 0.00733 -0.00800 -0.01268
Sb8 -0.00203 0.00337 0.00342
Sb9 -0.04015 0.00878 0.04097
Tl1 -0.00742 0.00966 -0.00373
Tl2 0.01464 -0.00118 0.00833

Sb1 moved by -0.00422 -0.01439 0.00001
Li1 0.00197 -0.00077 -0.00054
Li2 -0.00155 -0.00251 -0.00131
O1 0.00721 -0.03674 -0.00640
O2 -0.01710 -0.03129 -0.02949
O3 -0.05293 -0.14756 0.06310
O4 -0.01997 -0.04101 -0.04418
O5 -0.00048 -0.03618 -0.00688
O6 -0.00526 -0.01211 0.00007
O7 -0.00251 0.00331 0.00463
O8 -0.00229 0.00123 0.00117
O9 0.00029 -0.00114 0.00202
O10 0.00163 -0.00135 0.00024
O11 -0.00008 0.00066 -0.00118
O12 -0.00249 -0.01321 0.00218
O13 0.01408 0.00142 -0.00616
O14 0.00400 0.00482 -0.01769
O15 -0.06703 -0.15749 0.06516
O16 -0.00078 0.03195 0.01315
O17 -0.00268 0.03186 0.01112
O18 -0.00447 0.01534 0.00197
O19 0.00820 0.00439 -0.01185
O20 0.01614 -0.00162 -0.00749
O21 0.00124 0.00413 -0.00240
O22 0.00183 -0.00188 0.00036
O23 0.00083 -0.00185 -0.00023
O24 0.00050 0.00366 -0.00317
O25 0.00019 0.00312 0.00397
O26 -0.00288 0.00307 0.00489
O27 0.00132 0.01286 0.00514
Rb1 0.00052 0.00156 0.00253
Rb2 0.00571 0.00057 0.01136
Rb3 0.00855 -0.00681 0.00670
Ag1 0.00026 0.00913 -0.00247
Ag2 -0.01106 -0.00451 -0.00700
Sb1 0.13308 0.56244 -0.00890
Sb2 0.04730 -0.01121 -0.04235
Sb3 0.00161 -0.00267 -0.00124
Sb4 -0.00545 0.00877 0.01348
Sb5 -0.03884 -0.09152 0.01600
Sb6 -0.04606 -0.08588 0.00803
Sb7 -0.00741 0.00805 0.01303
Sb8 0.00019 -0.00380 -0.00228
Sb9 0.04044 -0.00794 -0.04212
Tl1 0.00399 -0.00974 0.00120
Tl2 -0.00977 -0.00152 -0.00612

Sb1 moved by 0.00120 0.00427 0.01433
Li1 0.00041 -0.00042 0.00559
Li2 -0.00011 0.00313 0.00412
O1 0.00115 0.01761 0.04943
O2 0.02981 0.03057 0.15599
O3 -0.00031 -0.01160 0.02990
O4 0.03525 0.03964 0.12771
O5 -0.00061 0.01794 0.04472
O6 0.01549 0.01073 -0.00824
O7 0.00973 -0.00953 -0.01565
O8 0.00409 -0.00368 -0.00031
O9 0.00427 0.00150 -0.00660
O10 0.00315 -0.00010 -0.00657
O11 0.00016 0.00112 -0.00846
O12 0.01484 0.00980 -0.00698
O13 0.00455 -0.00121 0.00489
O14 -0.00285 -0.00176 -0.00127
O15 -0.00391 -0.00926 0.02209
O16 -0.00065 -0.00113 0.01535
O17 -0.00444 0.00493 0.00989
O18 0.00323 -0.01965 0.00723
O19 -0.00027 0.00025 0.00043
O20 0.00341 0.00034 0.00344
O21 0.00040 0.00112 -0.00279
O22 0.00222 -0.00069 -0.00755
O23 -0.00085 0.00186 -0.00987
O24 -0.00080 -0.00187 -0.00508
O25 0.00103 -0.00447 -0.00297
O26 0.00699 -0.00945 -0.01775
O27 -0.00366 -0.02618 0.00644
Rb1 0.00126 -0.00190 0.01171
Rb2 0.00493 -0.01192 0.01481
Rb3 0.00363 -0.00787 -0.00254
Ag1 -0.00879 -0.00320 -0.00770
Ag2 0.01934 0.00746 0.00249
Sb1 0.05058 -0.18423 -0.54549
Sb2 -0.09734 0.06893 0.05511
Sb3 -0.00934 0.00517 0.01520
Sb4 -0.00512 -0.01043 0.01199
Sb5 0.00945 0.00621 -0.01476
Sb6 0.00611 0.00699 -0.00925
Sb7 -0.00814 -0.01064 0.00487
Sb8 -0.01136 0.00818 0.01943
Sb9 -0.09260 0.07561 0.05863
Tl1 -0.00686 0.00600 -0.00834
Tl2 0.02250 0.00615 0.00674

Sb1 moved by -0.00120 -0.00427 -0.01433
Li1 0.00240 -0.00148 -0.00548
Li2 -0.00144 -0.00258 -0.00466
O1 0.00174 -0.01732 -0.04766
O2 -0.03214 -0.02521 -0.14378
O3 0.00242 0.00962 -0.02523
O4 -0.03445 -0.04489 -0.14334
O5 -0.00117 -0.01806 -0.04593
O6 -0.01642 -0.00960 0.00841
O7 -0.00767 0.01014 0.01487
O8 -0.00575 0.00336 0.00087
O9 -0.00273 -0.00034 0.00661
O10 0.00052 0.00146 0.00888
O11 -0.00130 0.00041 0.00797
O12 -0.01412 -0.01043 0.00686
O13 -0.00212 0.00113 -0.00194
O14 -0.00163 -0.00076 -0.00013
O15 0.00268 0.01043 -0.02349
O16 0.00177 -0.00109 -0.01401
O17 -0.00059 -0.00192 -0.01353
O18 -0.00370 0.02055 -0.00721
O19 0.00054 -0.00124 0.00206
O20 -0.00390 0.00026 -0.00494
O21 -0.00154 -0.00042 0.00142
O22 0.00015 -0.00161 0.01007
O23 0.00053 -0.00069 0.00898
O24 -0.00192 0.00083 0.00372
O25 0.00026 0.00431 0.00513
O26 -0.00839 0.01056 0.01814
O27 0.00347 0.02294 -0.00600
Rb1 -0.00096 0.00284 -0.00881
Rb2 -0.00486 0.01242 -0.01097
Rb3 -0.00460 0.00734 -0.00154
Ag1 0.00939 0.00346 0.00537
Ag2 -0.01937 -0.00986 -0.00360
Sb1 -0.05284 0.18606 0.54104
Sb2 0.09663 -0.06927 -0.05828
Sb3 0.00871 -0.00444 -0.01475
Sb4 0.00736 0.01183 -0.01059
Sb5 -0.00526 -0.00659 0.01586
Sb6 -0.00475 -0.00667 0.00968
Sb7 0.00811 0.01086 -0.00436
Sb8 0.00949 -0.00856 -0.01830
Sb9 0.09146 -0.07292 -0.05861
Tl1 0.00349 -0.00611 0.00585
Tl2 -0.01755 -0.00872 -0.00459

Sb2 moved by 0.01500 0.00001 -0.00005
Li1 -0.00634 -0.00163 -0.00597
Li2 -0.00055 0.00008 -0.00033
O1 -0.00708 0.01024 0.01194
O2 0.00144 -0.00020 -0.00239
O3 0.01198 0.00784 0.00355
O4 0.12748 -0.03544 0.00632
O5 0.05609 0.00332 0.02618
O6 0.03346 0.02986 -0.01123
O7 0.05397 -0.00167 0.02269
O8 0.10707 -0.02215 -0.00232
O9 0.00407 -0.00181 0.01132
O10 0.00566 -0.00100 0.00124
O11 -0.00580 0.00949 0.01162
O12 -0.00143 -0.00174 0.00296
O13 -0.00121 0.00033 0.00241
O14 -0.00467 -0.00041 0.00449
O15 -0.00468 -0.00734 0.01451
O16 -0.00544 -0.00292 0.00245
O17 -0.00275 -0.00083 0.00239
O18 0.03695 0.03640 -0.01558
O19 0.00332 -0.01194 -0.00490
O20 0.00331 -0.00936 -0.00527
O21 0.00940 0.01019 -0.00050
O22 -0.00051 -0.00279 0.00440
O23 -0.00754 -0.00103 0.00158
O24 -0.00280 -0.00049 0.00046
O25 -0.00143 0.00103 0.00342
O26 -0.00319 0.00083 0.00053
O27 -0.00162 -0.00183 0.00172
Rb1 0.00179 0.00259 0.00382
Rb2 0.00288 -0.00845 0.00682
Rb3 -0.00261 -0.00040 -0.00321
Ag1 0.00803 0.00277 0.00369
Ag2 0.03586 0.00705 0.00638
Sb1 -0.02471 -0.04372 -0.08761
Sb2 -0.42802 0.02990 0.08253
Sb3 -0.02812 -0.03715 -0.07614
Sb4 0.00061 -0.00178 -0.00845
Sb5 0.01255 0.00645 -0.00895
Sb6 0.00796 0.02658 -0.00083
Sb7 0.00833 0.02504 0.00001
Sb8 0.00852 0.00357 -0.00735
Sb9 0.00215 -0.00094 -0.00817
Tl1 -0.00270 -0.01635 0.01035
Tl2 0.00028 -0.00016 -0.00052

Sb2 moved by -0.01500 -0.00001 0.00005
Li1 0.00909 -0.00030 0.00623
Li2 -0.00101 0.00046 -0.00021
O1 0.00952 -0.00963 -0.00997
O2 -0.00620 0.00156 -0.00273
O3 -0.00939 -0.00853 0.00027
O4 -0.13566 0.04310 -0.00430
O5 -0.05809 -0.00393 -0.02819
O6 -0.03455 -0.02849 0.01130
O7 -0.05145 0.00255 -0.02264
O8 -0.09831 0.01679 0.00042
O9 -0.00247 0.00298 -0.01122
O10 -0.00195 0.00233 0.00106
O11 0.00468 -0.00797 -0.01213
O12 0.00205 0.00109 -0.00310
O13 0.00372 -0.00039 0.00039
O14 0.00020 -0.00209 -0.00604
O15 0.00274 0.00697 -0.01518
O16 0.00657 0.00070 -0.00104
O17 -0.00241 0.00392 -0.00602
O18 -0.03683 -0.03579 0.01576
O19 -0.00314 0.01104 0.00749
O20 -0.00379 0.00988 0.00390
O21 -0.01048 -0.00949 -0.00082
O22 0.00296 0.00049 -0.00197
O23 0.00725 0.00215 -0.00247
O24 0.00010 -0.00055 -0.00182
O25 0.00277 -0.00117 -0.00128
O26 0.00179 0.00029 -0.00013
O27 0.00140 -0.00118 -0.00133
Rb1 -0.00148 -0.00166 -0.00100
Rb2 -0.00275 0.00885 -0.00287
Rb3 0.00164 -0.00010 -0.00082
Ag1 -0.00742 -0.00248 -0.00598
Ag2 -0.03579 -0.00936 -0.00745
Sb1 0.02184 0.04367 0.08580
Sb2 0.42770 -0.03041 -0.08475
Sb3 0.02720 0.03746 0.07597
Sb4 0.00161 0.00331 0.00993
Sb5 -0.00850 -0.00720 0.01027
Sb6 -0.00621 -0.02611 0.00113
Sb7 -0.00866 -0.02490 0.00040
Sb8 -0.01040 -0.00390 0.00840
Sb9 -0.00164 0.00232 0.00696
Tl1 -0.00079 0.01621 -0.01286
Tl2 0.00451 -0.00247 0.00268

Sb2 moved by 0.00422 0.01439 -0.00001
Li1 -0.00011 -0.01030 -0.01985
Li2 -0.00118 -0.00022 -0.00200
O1 0.00415 -0.00374 0.00078
O2 0.00171 -0.00182 -0.00724
O3 0.00287 -0.01540 -0.00179
O4 -0.00103 0.03680 0.00805
O5 0.02289 0.04176 0.04444
O6 0.03075 0.11933 -0.05434
O7 0.02344 0.04159 0.03425
O8 0.00236 0.03322 0.00960
O9 0.00602 0.01398 -0.00047
O10 0.00495 -0.00231 -0.00377
O11 0.00059 -0.00046 -0.00114
O12 0.00118 0.00116 -0.00086
O13 0.00046 0.00216 0.00150
O14 -0.00304 -0.00110 0.00029
O15 0.00331 0.01180 -0.00122
O16 -0.00967 -0.00011 0.00648
O17 -0.00947 -0.00409 0.01369
O18 0.04823 0.13607 -0.05759
O19 -0.00126 -0.03104 -0.01249
O20 -0.00211 -0.02808 -0.01210
O21 0.00164 -0.01316 -0.00391
O22 -0.00761 -0.00674 0.01583
O23 -0.01389 0.00215 0.00646
O24 -0.00326 -0.00416 0.00157
O25 -0.00056 0.00094 0.00306
O26 -0.00110 0.00145 0.00139
O27 -0.00170 -0.00498 0.00324
Rb1 0.00324 0.00346 0.00552
Rb2 -0.00714 0.00782 -0.00042
Rb3 -0.00174 -0.00267 -0.00560
Ag1 0.01051 0.00127 0.00362
Ag2 0.00022 -0.00950 0.00083
Sb1 -0.05307 0.01231 0.04012
Sb2 -0.09229 -0.51345 -0.00570
Sb3 -0.04449 0.01227 0.03848
Sb4 -0.00084 0.00409 0.00208
Sb5 0.00808 -0.00821 -0.01154
Sb6 0.04508 0.08161 -0.00810
Sb7 0.04842 0.08194 -0.00607
Sb8 0.00581 -0.00744 -0.01254
Sb9 -0.00146 0.00461 -0.00174
Tl1 -0.02196 0.01641 -0.01255
Tl2 0.00303 0.00081 0.00176

Sb2 moved by -0.00422 -0.01439 0.00001
Li1 0.00291 0.00830 0.01986
Li2 -0.00038 0.00075 0.00145
O1 -0.00167 0.00438 0.00118
O2 -0.00646 0.00321 0.00212
O3 -0.00010 0.01470 0.00548
O4 0.00571 -0.03620 -0.00841
O5 -0.02409 -0.04196 -0.04383
O6 -0.02735 -0.10544 0.04727
O7 -0.02151 -0.04095 -0.03624
O8 -0.00454 -0.03315 -0.00881
O9 -0.00445 -0.01271 0.00048
O10 -0.00125 0.00361 0.00606
O11 -0.00172 0.00195 0.00062
O12 -0.00055 -0.00181 0.00073
O13 0.00206 -0.00225 0.00132
O14 -0.00142 -0.00142 -0.00182
O15 -0.00526 -0.01227 0.00068
O16 0.01084 -0.00220 -0.00509
O17 0.00434 0.00719 -0.01730
O18 -0.05366 -0.15075 0.06604
O19 0.00148 0.03027 0.01512
O20 0.00153 0.02852 0.01065
O21 -0.00294 0.01386 0.00269
O22 0.01002 0.00446 -0.01342
O23 0.01351 -0.00096 -0.00734
O24 0.00054 0.00313 -0.00291
O25 0.00190 -0.00106 -0.00094
O26 -0.00030 -0.00033 -0.00102
O27 0.00148 0.00197 -0.00287
Rb1 -0.00295 -0.00249 -0.00274
Rb2 0.00718 -0.00743 0.00434
Rb3 0.00078 0.00219 0.00160
Ag1 -0.00990 -0.00106 -0.00590
Ag2 -0.00012 0.00722 -0.00192
Sb1 0.04967 -0.01340 -0.04242
Sb2 0.09068 0.51742 0.00167
Sb3 0.04409 -0.01103 -0.03825
Sb4 0.00308 -0.00255 -0.00063
Sb5 -0.00401 0.00762 0.01288
Sb6 -0.04383 -0.08152 0.00894
Sb7 -0.04814 -0.08148 0.00604
Sb8 -0.00767 0.00699 0.01358
Sb9 0.00194 -0.00326 0.00056
Tl1 0.01873 -0.01653 0.01014
Tl2 0.00178 -0.00346 0.00041

Sb2 moved by 0.00120 0.00427 0.01433
Li1 -0.00577 -0.02150 0.02194
Li2 -0.00033 -0.00130 0.00315
O1 0.00625 -0.00218 -0.00139
O2 0.00561 -0.00701 -0.01693
O3 0.00119 -0.02021 0.00852
O4 -0.00355 0.02185 0.04456
O5 0.03885 0.05060 0.14903
O6 0.00398 -0.00662 0.03805
O7 0.04534 0.03286 0.12936
O8 -0.00059 0.01828 0.04944
O9 0.01802 0.01357 -0.01395
O10 0.00971 -0.00849 -0.01725
O11 0.00250 -0.00240 -0.00322
O12 0.00294 0.00096 -0.00601
O13 0.00159 0.00145 -0.00746
O14 -0.00195 -0.00191 -0.00929
O15 0.01406 0.00963 -0.00783
O16 0.00422 -0.00240 0.00397
O17 -0.00369 0.00239 -0.00220
O18 -0.00182 -0.01360 0.03052
O19 -0.00309 0.00352 0.01511
O20 -0.00256 0.00002 0.01265
O21 -0.00015 -0.01863 0.00738
O22 0.00132 0.00036 -0.00116
O23 0.00432 0.00004 0.00175
O24 0.00046 -0.00076 -0.00344
O25 -0.00003 0.00027 -0.00656
O26 0.00009 -0.00022 -0.00804
O27 0.00136 -0.00172 -0.00268
Rb1 0.00643 0.00555 0.00909
Rb2 -0.00090 0.00044 -0.00232
Rb3 0.00111 -0.00468 0.00871
Ag1 0.01783 0.00423 0.00228
Ag2 -0.00951 -0.00378 -0.00594
Sb1 -0.09689 0.06867 0.05603
Sb2 0.05047 -0.18040 -0.56015
Sb3 -0.09287 0.06808 0.05772
Sb4 -0.00805 0.00650 0.01804
Sb5 -0.00532 -0.01057 0.00819
Sb6 0.00645 0.00508 -0.01198
Sb7 0.00289 0.00081 -0.01280
Sb8 -0.01033 -0.00970 0.00906
Sb9 -0.00939 0.00687 0.01342
Tl1 0.00030 -0.00210 -0.00720
Tl2 0.00948 -0.00181 0.00984

Sb2 moved by -0.00120 -0.00427 -0.01433
Li1 0.00873 0.01999 -0.02221
Li2 -0.00123 0.00185 -0.00371
O1 -0.00371 0.00274 0.00339
O2 -0.01033 0.00834 0.01182
O3 0.00151 0.01941 -0.00465
O4 0.00809 -0.02101 -0.04505
O5 -0.03669 -0.04439 -0.13420
O6 -0.00496 0.00709 -0.03727
O7 -0.04645 -0.03771 -0.14622
O8 -0.00117 -0.01849 -0.04866
O9 -0.01666 -0.01246 0.01406
O10 -0.00605 0.00982 0.01952
O11 -0.00367 0.00394 0.00269
O12 -0.00230 -0.00161 0.00588
O13 0.00091 -0.00150 0.01027
O14 -0.00250 -0.00059 0.00773
O15 -0.01581 -0.00994 0.00725
O16 -0.00311 0.00009 -0.00247
O17 -0.00143 0.00070 -0.00140
O18 0.00176 0.01539 -0.03127
O19 0.00332 -0.00441 -0.01255
O20 0.00203 0.00049 -0.01401
O21 -0.00106 0.01939 -0.00875
O22 0.00107 -0.00265 0.00355
O23 -0.00460 0.00116 -0.00274
O24 -0.00317 -0.00025 0.00206
O25 0.00136 -0.00040 0.00871
O26 -0.00146 0.00131 0.00843
O27 -0.00157 -0.00130 0.00310
Rb1 -0.00618 -0.00465 -0.00630
Rb2 0.00105 -0.00011 0.00630
Rb3 -0.00207 0.00415 -0.01264
Ag1 -0.01713 -0.00390 -0.00456
Ag2 0.00961 0.00149 0.00487
Sb1 0.09216 -0.06790 -0.05744
Sb2 -0.05370 0.17980 0.55865
Sb3 0.09374 -0.06858 -0.05843
Sb4 0.01032 -0.00500 -0.01656
Sb5 0.00934 0.00976 -0.00701
Sb6 -0.00478 -0.00429 0.01225
Sb7 -0.00312 -0.00099 0.01325
Sb8 0.00852 0.00942 -0.00788
Sb9 0.00986 -0.00545 -0.01467
Tl1 -0.00378 0.00212 0.00458
Tl2 -0.00469 -0.00082 -0.00769

Sb3 moved by 0.01500 0.00001 -0.00005
Li1 -0.00670 -0.01608 0.00736
Li2 0.00073 -0.00229 0.00044
O1 -0.00108 0.00103 0.00559
O2 -0.00368 0.00141 -0.00195
O3 -0.00019 -0.00064 0.00318
O4 -0.00559 0.00956 0.01118
O5 0.00284 -0.00137 -0.00045
O6 0.01206 0.01227 0.00328
O7 0.11977 -0.03526 0.00725
O8 0.05832 0.00271 0.02347
O9 0.03620 0.01585 -0.00856
O10 0.06839 0.00502 0.03042
O11 0.17041 -0.04930 -0.01283
O12 0.00098 -0.00802 0.01487
O13 0.00581 -0.00122 0.00098
O14 -0.00823 0.00725 0.01174
O15 -0.00305 -0.00180 0.00306
O16 -0.00099 -0.00073 0.00116
O17 -0.00546 0.00278 0.00237
O18 0.00128 -0.00403 0.01306
O19 -0.00598 -0.00251 0.00416
O20 0.00001 -0.00087 0.00384
O21 0.03510 0.02908 -0.01315
O22 0.00377 -0.01096 -0.00540
O23 0.00281 -0.00900 -0.00600
O24 0.01047 0.00835 0.00080
O25 0.00104 -0.00136 0.00426
O26 -0.00675 -0.00062 0.00125
O27 -0.00031 -0.00122 0.00231
Rb1 0.02576 0.00552 0.00877
Rb2 0.00386 -0.01030 0.00760
Rb3 0.00018 0.00084 -0.00153
Ag1 -0.00090 0.00090 -0.00244
Ag2 0.00778 0.00277 0.00452
Sb1 -0.00113 -0.00245 -0.01012
Sb2 -0.02869 -0.03747 -0.08490
Sb3 -0.47799 0.07989 0.08558
Sb4 -0.03419 -0.03699 -0.08617
Sb5 0.00207 -0.00142 -0.00979
Sb6 0.01097 0.00515 -0.00931
Sb7 0.00647 0.02378 -0.00075
Sb8 0.00504 0.02230 0.00083
Sb9 0.00885 0.00622 -0.00819
Tl1 -0.00760 -0.00234 -0.00284
Tl2 -0.00246 -0.00439 0.00109

Sb3 moved by -0.01500 -0.00001 0.00005
Li1 0.00962 0.01428 -0.00725
Li2 -0.00229 0.00284 -0.00099
O1 0.00359 -0.00049 -0.00362
O2 -0.00104 -0.00008 -0.00315
O3 0.00285 -0.00005 0.00065
O4 0.00960 -0.00840 -0.01136
O5 -0.00434 0.00104 -0.00093
O6 -0.01285 -0.01107 -0.00319
O7 -0.12793 0.04228 -0.00588
O8 -0.06033 -0.00320 -0.02314
O9 -0.03490 -0.01484 0.00861
O10 -0.06431 -0.00364 -0.02816
O11 -0.15813 0.04397 0.00803
O12 -0.00031 0.00740 -0.01491
O13 -0.00326 0.00114 0.00184
O14 0.00383 -0.00979 -0.01330
O15 0.00112 0.00144 -0.00362
O16 0.00217 -0.00157 0.00021
O17 0.00035 0.00032 -0.00611
O18 -0.00174 0.00480 -0.01309
O19 0.00617 0.00167 -0.00160
O20 -0.00065 0.00150 -0.00519
O21 -0.03585 -0.02845 0.01184
O22 -0.00147 0.00879 0.00792
O23 -0.00307 0.01010 0.00512
O24 -0.01313 -0.00941 -0.00212
O25 0.00035 0.00123 -0.00220
O26 0.00542 0.00163 -0.00085
O27 0.00011 -0.00181 -0.00190
Rb1 -0.02570 -0.00465 -0.00607
Rb2 -0.00375 0.01058 -0.00362
Rb3 -0.00113 -0.00135 -0.00250
Ag1 0.00147 -0.00063 0.00013
Ag2 -0.00767 -0.00502 -0.00558
Sb1 -0.00200 0.00187 0.00766
Sb2 0.02669 0.03895 0.08336
Sb3 0.47415 -0.07837 -0.08259
Sb4 0.03609 0.03810 0.08706
Sb5 0.00196 0.00078 0.01106
Sb6 -0.00943 -0.00471 0.00975
Sb7 -0.00628 -0.02383 0.00114
Sb8 -0.00713 -0.02264 0.00030
Sb9 -0.00837 -0.00473 0.00689
Tl1 0.00417 0.00230 0.00024
Tl2 0.00734 0.00174 0.00114

Sb3 moved by 0.00422 0.01439 -0.00001
Li1 -0.01357 0.02242 -0.00116
Li2 -0.00184 0.00368 -0.00004
O1 0.00036 0.00130 0.00093
O2 -0.00139 0.00127 -0.00274
O3 -0.00030 -0.00434 0.00460
O4 0.00460 -0.00173 -0.00203
O5 0.00270 -0.00252 -0.00522
O6 0.00136 -0.01471 -0.00349
O7 -0.00932 0.04201 0.00410
O8 0.02135 0.04451 0.04125
O9 0.02439 0.09450 -0.04079
O10 0.02920 0.04176 0.03420
O11 -0.00574 0.03620 0.00937
O12 0.00498 0.01383 -0.00241
O13 0.00518 -0.00116 -0.00487
O14 -0.00099 -0.00257 -0.00277
O15 0.00013 0.00234 -0.00187
O16 -0.00052 0.00153 -0.00010
O17 -0.00381 0.00236 -0.00323
O18 0.00467 0.01443 -0.00121
O19 -0.01329 -0.00072 0.00997
O20 -0.00546 -0.00584 0.01407
O21 0.02930 0.11180 -0.05033
O22 -0.00185 -0.03113 -0.01008
O23 -0.00123 -0.02876 -0.01150
O24 -0.00046 -0.01610 -0.00433
O25 -0.00438 -0.00490 0.01600
O26 -0.01200 -0.00161 0.00675
O27 -0.00206 -0.00573 0.00193
Rb1 0.00826 -0.00440 0.00395
Rb2 -0.00831 0.00847 -0.00275
Rb3 0.00144 0.00172 0.00092
Ag1 0.00069 0.00132 -0.00019
Ag2 0.00960 0.00078 0.00414
Sb1 -0.00412 0.00293 0.00019
Sb2 -0.04465 0.01169 0.04036
Sb3 -0.05756 -0.48014 -0.03513
Sb4 -0.04562 0.00991 0.04738
Sb5 -0.00059 0.00203 0.00317
Sb6 0.00568 -0.00596 -0.01268
Sb7 0.04672 0.08102 -0.00752
Sb8 0.04489 0.07861 -0.00862
Sb9 0.00557 -0.00468 -0.01021
Tl1 -0.00685 -0.00829 -0.01067
Tl2 -0.00520 -0.00709 -0.00732

Sb3 moved by -0.00422 -0.01439 0.00001
Li1 0.01607 -0.02396 0.00117
Li2 0.00030 -0.00314 -0.00053
O1 0.00215 -0.00073 0.00102
O2 -0.00332 0.00008 -0.00239
O3 0.00296 0.00364 -0.00079
O4 -0.00055 0.00292 0.00184
O5 -0.00418 0.00221 0.00383
O6 -0.00198 0.01589 0.00347
O7 0.01161 -0.04178 -0.00491
O8 -0.02259 -0.04439 -0.03831
O9 -0.01986 -0.08235 0.03452
O10 -0.02596 -0.04060 -0.03376
O11 0.00363 -0.03400 -0.00953
O12 -0.00432 -0.01434 0.00225
O13 -0.00263 0.00105 0.00766
O14 -0.00348 0.00000 0.00123
O15 -0.00205 -0.00270 0.00131
O16 0.00170 -0.00385 0.00152
O17 -0.00129 0.00072 -0.00049
O18 -0.00509 -0.01371 0.00126
O19 0.01356 -0.00022 -0.00743
O20 0.00481 0.00642 -0.01537
O21 -0.03430 -0.12409 0.05674
O22 0.00421 0.02901 0.01263
O23 0.00089 0.02975 0.01051
O24 -0.00239 0.01507 0.00314
O25 0.00577 0.00480 -0.01393
O26 0.01058 0.00271 -0.00631
O27 0.00184 0.00270 -0.00149
Rb1 -0.00799 0.00541 -0.00114
Rb2 0.00852 -0.00814 0.00676
Rb3 -0.00241 -0.00222 -0.00497
Ag1 -0.00011 -0.00106 -0.00211
Ag2 -0.00945 -0.00313 -0.00516
Sb1 0.00095 -0.00353 -0.00263
Sb2 0.04216 -0.01110 -0.04232
Sb3 0.05880 0.48185 0.03341
Sb4 0.04806 -0.00783 -0.04605
Sb5 0.00464 -0.00265 -0.00193
Sb6 -0.00415 0.00652 0.01313
Sb7 -0.04708 -0.08138 0.00847
Sb8 -0.04644 -0.07854 0.00923
Sb9 -0.00510 0.00602 0.00888
Tl1 0.00347 0.00826 0.00813
Tl2 0.01000 0.00441 0.00950

Sb3 moved by 0.00120 0.00427 0.01433
Li1 0.00254 0.00232 -0.01005
Li2 -0.00305 0.00199 0.00004
O1 0.00094 0.00281 -0.00801
O2 -0.00071 -0.00005 -0.01004
O3 0.00262 -0.00010 -0.00079
O4 0.00675 -0.00252 -0.00328
O5 0.00635 -0.00873 -0.01575
O6 0.00023 -0.01692 0.00676
O7 -0.00912 0.01983 0.04653
O8 0.03587 0.05318 0.12300
O9 0.00141 -0.00710 0.03111
O10 0.04645 0.04325 0.11014
O11 -0.02536 0.02753 0.05162
O12 0.01440 0.01342 -0.01319
O13 0.00890 -0.00755 -0.01744
O14 0.00098 -0.00488 -0.00534
O15 0.00182 0.00248 -0.00652
O16 -0.00054 0.00109 -0.00907
O17 -0.00427 0.00441 -0.01302
O18 0.01329 0.01203 -0.01024
O19 0.00380 -0.00073 0.00483
O20 -0.00001 0.00054 -0.00338
O21 -0.00130 -0.01672 0.03561
O22 -0.00180 0.00260 0.01540
O23 -0.00212 0.00100 0.01615
O24 -0.00163 -0.02355 0.00602
O25 0.00078 0.00025 -0.00279
O26 0.00304 0.00034 0.00178
O27 0.00001 -0.00179 -0.00476
Rb1 0.00521 -0.00077 -0.00345
Rb2 -0.00066 0.00089 -0.00284
Rb3 0.00350 0.00327 0.00586
Ag1 0.00367 -0.00011 0.00613
Ag2 0.01679 0.00448 0.00265
Sb1 -0.00947 0.00422 0.01371
Sb2 -0.08716 0.06416 0.05843
Sb3 0.06232 -0.20050 -0.53114
Sb4 -0.09048 0.07134 0.08348
Sb5 -0.00510 0.00593 0.01813
Sb6 -0.00781 -0.00974 0.00961
Sb7 0.00224 0.00285 -0.01168
Sb8 0.00344 0.00137 -0.01497
Sb9 -0.00859 -0.01011 0.01334
Tl1 0.00313 -0.01695 0.01865
Tl2 0.00866 -0.01875 0.01878

Sb3 moved by -0.00120 -0.00427 -0.01433
Li1 0.00031 -0.00434 0.01016
Li2 0.00150 -0.00147 -0.00058
O1 0.00154 -0.00222 0.00998
O2 -0.00400 0.00139 0.00491
O3 0.00003 -0.00062 0.00466
O4 -0.00266 0.00367 0.00312
O5 -0.00781 0.00839 0.01440
O6 -0.00090 0.01803 -0.00658
O7 0.01142 -0.01940 -0.04747
O8 -0.03384 -0.04694 -0.10794
O9 0.00004 0.00780 -0.03057
O10 -0.04728 -0.04759 -0.12242
O11 0.02449 -0.02597 -0.05172
O12 -0.01391 -0.01413 0.01310
O13 -0.00640 0.00747 0.02022
O14 -0.00546 0.00237 0.00376
O15 -0.00375 -0.00285 0.00597
O16 0.00170 -0.00338 0.01047
O17 -0.00079 -0.00135 0.00931
O18 -0.01354 -0.01116 0.01026
O19 -0.00364 -0.00021 -0.00214
O20 -0.00059 0.00009 0.00210
O21 0.00030 0.01789 -0.03765
O22 0.00415 -0.00476 -0.01292
O23 0.00182 0.00008 -0.01702
O24 -0.00115 0.02265 -0.00739
O25 0.00056 -0.00038 0.00479
O26 -0.00437 0.00077 -0.00148
O27 -0.00021 -0.00121 0.00515
Rb1 -0.00492 0.00173 0.00635
Rb2 0.00074 -0.00051 0.00676
Rb3 -0.00449 -0.00380 -0.00990
Ag1 -0.00309 0.00035 -0.00849
Ag2 -0.01659 -0.00670 -0.00367
Sb1 0.00631 -0.00479 -0.01622
Sb2 0.08350 -0.06189 -0.05954
Sb3 -0.06296 0.20076 0.53217
Sb4 0.09434 -0.07127 -0.08363
Sb5 0.00915 -0.00656 -0.01686
Sb6 0.00928 0.01011 -0.00938
Sb7 -0.00215 -0.00257 0.01203
Sb8 -0.00549 -0.00205 0.01618
Sb9 0.00912 0.01163 -0.01451
Tl1 -0.00649 0.01675 -0.02102
Tl2 -0.00386 0.01621 -0.01672

Sb4 moved by 0.01500 0.00001 -0.00005
Li1 0.00374 -0.00371 0.00143
Li2 -0.01121 -0.01436 0.00572
O1 0.00145 -0.00125 0.00700
O2 -0.00754 -0.00007 -0.00091
O3 0.00021 -0.00068 0.00353
O4 -0.00021 0.00216 0.00513
O5 -0.00366 0.00039 -0.00026
O6 -0.00116 0.00110 0.00139
O7 -0.00580 0.00869 0.01094
O8 0.00300 -0.00226 -0.00035
O9 0.01139 0.00873 0.00040
O10 0.13712 -0.02825 -0.00573
O11 0.06385 0.00390 0.03057
O12 0.03806 0.04408 -0.01878
O13 0.05673 -0.00283 0.02170
O14 0.11959 -0.04691 0.00552
O15 -0.00656 -0.00761 0.01315
O16 0.00383 -0.00239 0.00085
O17 -0.01082 0.01105 0.00758
O18 -0.00155 -0.00080 0.00269
O19 -0.00238 0.00046 0.00126
O20 -0.00231 0.00115 0.00202
O21 0.00223 -0.00279 0.01172
O22 -0.00604 -0.00297 0.00299
O23 -0.00072 -0.00103 0.00363
O24 0.03625 0.02703 -0.01543
O25 0.00511 -0.01191 -0.00507
O26 0.00229 -0.01120 -0.00679
O27 0.01249 0.00837 0.00328
Rb1 0.02437 0.00807 0.01090
Rb2 -0.00295 -0.00186 0.00479
Rb3 0.02112 0.00528 0.00720
Ag1 -0.00247 -0.00236 -0.00141
Ag2 -0.00076 -0.00020 -0.00126
Sb1 0.00692 0.00417 -0.00988
Sb2 -0.00162 -0.00140 -0.01013
Sb3 -0.03526 -0.03814 -0.08202
Sb4 -0.46009 0.03897 0.08704
Sb5 -0.01904 -0.02815 -0.08694
Sb6 0.00257 -0.00007 -0.00683
Sb7 0.00946 0.00361 -0.00749
Sb8 0.00861 0.02624 0.00101
Sb9 0.01019 0.02653 -0.00247
Tl1 -0.00318 0.00109 -0.00281
Tl2 0.00472 -0.01783 0.01116

Sb4 moved by -0.01500 -0.00001 0.00005
Li1 -0.00093 0.00181 -0.00131
Li2 0.00952 0.01487 -0.00628
O1 0.00112 0.00180 -0.00515
O2 0.00289 0.00132 -0.00421
O3 0.00246 -0.00002 0.00032
O4 0.00429 -0.00102 -0.00531
O5 0.00220 -0.00074 -0.00110
O6 0.00042 0.00008 -0.00126
O7 0.00779 -0.00809 -0.01168
O8 -0.00468 0.00194 0.00098
O9 -0.00991 -0.00755 -0.00041
O10 -0.14559 0.03554 0.01181
O11 -0.06546 -0.00242 -0.03115
O12 -0.03792 -0.04405 0.01832
O13 -0.05390 0.00292 -0.01843
O14 -0.11470 0.03784 -0.00909
O15 0.00468 0.00724 -0.01356
O16 -0.00261 0.00007 0.00057
O17 0.00581 -0.00799 -0.01128
O18 0.00113 0.00162 -0.00263
O19 0.00262 -0.00142 0.00130
O20 0.00172 -0.00053 -0.00344
O21 -0.00345 0.00345 -0.01313
O22 0.00834 0.00081 -0.00051
O23 0.00031 0.00225 -0.00446
O24 -0.03871 -0.02839 0.01427
O25 -0.00389 0.01191 0.00720
O26 -0.00360 0.01221 0.00717
O27 -0.01266 -0.01141 -0.00284
Rb1 -0.02377 -0.00694 -0.00787
Rb2 0.00302 0.00221 -0.00084
Rb3 -0.02233 -0.00591 -0.01139
Ag1 0.00311 0.00259 -0.00083
Ag2 0.00085 -0.00209 0.00018
Sb1 -0.01010 -0.00460 0.00733
Sb2 -0.00062 0.00241 0.00799
Sb3 0.03499 0.03930 0.08298
Sb4 0.46551 -0.03733 -0.08765
Sb5 0.02273 0.02712 0.08761
Sb6 -0.00107 0.00060 0.00716
Sb7 -0.00949 -0.00365 0.00797
Sb8 -0.01021 -0.02674 0.00010
Sb9 -0.00989 -0.02509 0.00127
Tl1 -0.00018 -0.00116 0.00031
Tl2 0.00016 0.01526 -0.00900

Sb4 moved by 0.00422 0.01439 -0.00001
Li1 0.00011 0.00314 0.00059
Li2 -0.01672 0.02898 0.00205
O1 -0.00427 -0.00363 0.01833
O2 -0.01303 -0.00096 0.00579
O3 -0.00032 -0.00382 0.00446
O4 0.00204 0.00098 0.00042
O5 -0.00197 0.00115 -0.00028
O6 -0.00189 -0.00334 0.00204
O7 0.00173 -0.00130 -0.00282
O8 0.00130 -0.00378 -0.00570
O9 0.00279 -0.01430 -0.00358
O10 0.00186 0.03493 0.01086
O11 0.02789 0.04265 0.04203
O12 0.06117 0.15934 -0.06392
O13 0.01667 0.03686 0.01958
O14 -0.01678 0.04390 0.00078
O15 0.00305 0.01302 -0.00252
O16 0.00333 -0.00291 -0.00320
O17 0.00083 -0.00367 -0.00343
O18 0.00069 0.00159 -0.00068
O19 0.00026 0.00093 0.00180
O20 -0.00030 0.00001 0.00044
O21 0.00456 0.01312 -0.00164
O22 -0.01252 -0.00254 0.00898
O23 -0.00599 -0.00528 0.01376
O24 0.02710 0.09911 -0.04493
O25 -0.00225 -0.02870 -0.01239
O26 -0.00386 -0.03231 -0.01405
O27 -0.00125 -0.01733 -0.00641
Rb1 0.01247 -0.00206 0.00656
Rb2 -0.00402 -0.00154 -0.00482
Rb3 0.00970 -0.00259 0.00334
Ag1 -0.00417 -0.00643 -0.00730
Ag2 0.00046 0.00062 -0.00027
Sb1 0.00496 -0.00829 -0.01248
Sb2 -0.00371 0.00400 0.00116
Sb3 -0.04614 0.00866 0.04590
Sb4 -0.09416 -0.53569 -0.00207
Sb5 -0.03260 0.00905 0.04399
Sb6 -0.00090 0.00307 0.00129
Sb7 0.00546 -0.00768 -0.01269
Sb8 0.04724 0.08499 -0.00641
Sb9 0.04237 0.08502 -0.01425
Tl1 -0.00055 0.00203 0.00044
Tl2 -0.01065 0.01100 -0.00870

Sb4 moved by -0.00422 -0.01439 0.00001
Li1 0.00268 -0.00503 -0.00046
Li2 0.01552 -0.02895 -0.00255
O1 0.00683 0.00418 -0.01649
O2 0.00837 0.00228 -0.01088
O3 0.00298 0.00311 -0.00059
O4 0.00204 0.00018 -0.00063
O5 0.00052 -0.00148 -0.00110
O6 0.00116 0.00452 -0.00192
O7 0.00031 0.00194 0.00209
O8 -0.00296 0.00350 0.00635
O9 -0.00110 0.01544 0.00346
O10 0.00262 -0.03413 -0.00880
O11 -0.02864 -0.04091 -0.04068
O12 -0.05454 -0.14331 0.05536
O13 -0.01416 -0.03671 -0.01729
O14 0.01250 -0.04624 -0.00228
O15 -0.00492 -0.01328 0.00198
O16 -0.00213 0.00056 0.00462
O17 -0.00591 0.00669 -0.00028
O18 -0.00110 -0.00078 0.00074
O19 -0.00001 -0.00191 0.00080
O20 -0.00028 0.00060 -0.00184
O21 -0.00574 -0.01254 0.00031
O22 0.01489 0.00031 -0.00651
O23 0.00561 0.00647 -0.01457
O24 -0.03428 -0.11329 0.05050
O25 0.00356 0.02879 0.01459
O26 0.00252 0.03326 0.01439
O27 0.00092 0.01434 0.00702
Rb1 -0.01208 0.00294 -0.00366
Rb2 0.00416 0.00193 0.00879
Rb3 -0.01074 0.00216 -0.00741
Ag1 0.00475 0.00664 0.00500
Ag2 -0.00036 -0.00292 -0.00080
Sb1 -0.00814 0.00767 0.00992
Sb2 0.00144 -0.00300 -0.00330
Sb3 0.04530 -0.00842 -0.04536
Sb4 0.09318 0.53406 0.00384
Sb5 0.03681 -0.00920 -0.04282
Sb6 0.00242 -0.00251 -0.00099
Sb7 -0.00551 0.00776 0.01317
Sb8 -0.04938 -0.08583 0.00796
Sb9 -0.04165 -0.08317 0.01252
Tl1 -0.00285 -0.00208 -0.00298
Tl2 0.01535 -0.01359 0.01080

Sb4 moved by 0.00120 0.00427 0.01433
Li1 -0.00101 0.00077 -0.00104
Li2 -0.00046 0.00648 -0.01064
O1 0.00179 0.00247 0.00182
O2 0.00045 -0.00008 0.00053
O3 0.00204 -0.00029 -0.00220
O4 0.00265 0.00117 -0.00853
O5 -0.00201 -0.00031 -0.00808
O6 0.00043 0.00039 -0.00339
O7 0.00431 -0.00368 -0.00526
O8 0.00569 -0.00939 -0.01765
O9 0.00294 -0.02153 0.00801
O10 -0.01197 0.02179 0.05409
O11 0.05199 0.04455 0.13738
O12 -0.00360 -0.01454 0.02715
O13 0.03423 0.02789 0.09956
O14 -0.01451 0.01911 0.04850
O15 0.01443 0.00977 -0.00908
O16 0.00757 -0.00890 -0.01427
O17 0.00186 -0.00359 -0.00555
O18 0.00240 0.00163 -0.00528
O19 0.00188 -0.00162 -0.00672
O20 0.00000 -0.00009 -0.00852
O21 0.01507 0.01390 -0.01476
O22 0.00449 -0.00130 0.00345
O23 -0.00101 0.00158 -0.00192
O24 -0.00169 -0.00738 0.02838
O25 -0.00235 0.00339 0.01188
O26 -0.00418 0.00406 0.01278
O27 -0.00410 -0.02259 0.00541
Rb1 0.01103 0.00217 -0.00231
Rb2 0.00468 -0.00953 0.01392
Rb3 0.00846 0.00129 -0.00446
Ag1 0.00458 -0.01619 0.01360
Ag2 0.00350 -0.00136 0.00583
Sb1 -0.00804 -0.01283 0.01052
Sb2 -0.01063 0.00548 0.01649
Sb3 -0.09713 0.07458 0.08424
Sb4 0.05587 -0.18650 -0.52119
Sb5 -0.08009 0.06977 0.06299
Sb6 -0.00804 0.00744 0.01401
Sb7 -0.00984 -0.01011 0.00946
Sb8 0.00517 0.00401 -0.00960
Sb9 0.00768 0.00449 -0.01251
Tl1 0.00483 0.00188 0.00914
Tl2 0.00060 0.00177 -0.00616

Sb4 moved by -0.00120 -0.00427 -0.01433
Li1 0.00380 -0.00264 0.00115
Li2 -0.00114 -0.00581 0.01015
O1 0.00074 -0.00192 0.00002
O2 -0.00509 0.00142 -0.00573
O3 0.00062 -0.00041 0.00603
O4 0.00142 -0.00001 0.00833
O5 0.00057 -0.00005 0.00671
O6 -0.00118 0.00077 0.00354
O7 -0.00224 0.00427 0.00455
O8 -0.00732 0.00908 0.01831
O9 -0.00134 0.02258 -0.00798
O10 0.01545 -0.02041 -0.05204
O11 -0.04865 -0.03704 -0.12258
O12 0.00371 0.01254 -0.02640
O13 -0.03464 -0.03179 -0.11113
O14 0.00998 -0.02149 -0.04982
O15 -0.01645 -0.01016 0.00855
O16 -0.00639 0.00659 0.01567
O17 -0.00698 0.00669 0.00181
O18 -0.00281 -0.00081 0.00533
O19 -0.00164 0.00066 0.00933
O20 -0.00058 0.00071 0.00709
O21 -0.01606 -0.01317 0.01335
O22 -0.00220 -0.00097 -0.00087
O23 0.00064 -0.00037 0.00111
O24 -0.00079 0.00715 -0.03031
O25 0.00363 -0.00343 -0.00978
O26 0.00283 -0.00302 -0.01238
O27 0.00385 0.01974 -0.00505
Rb1 -0.01070 -0.00121 0.00507
Rb2 -0.00452 0.00978 -0.00985
Rb3 -0.00948 -0.00180 0.00049
Ag1 -0.00401 0.01658 -0.01605
Ag2 -0.00341 -0.00094 -0.00691
Sb1 0.00488 0.01238 -0.01297
Sb2 0.00835 -0.00445 -0.01864
Sb3 0.09489 -0.07232 -0.08219
Sb4 -0.05456 0.18585 0.52114
Sb5 0.08558 -0.07165 -0.06306
Sb6 0.00957 -0.00691 -0.01366
Sb7 0.00972 0.01001 -0.00911
Sb8 -0.00681 -0.00418 0.01063
Sb9 -0.00737 -0.00337 0.01142
Tl1 -0.00820 -0.00194 -0.01165
Tl2 0.00431 -0.00449 0.00839

Sb5 moved by 0.01500 0.00001 -0.00005
Li1 0.00161 -0.00123 -0.00031
Li2 -0.00927 0.00050 -0.00893
O1 0.01002 -0.01525 -0.00681
O2 0.00116 -0.01926 -0.01340
O3 0.01112 0.00606 0.00403
O4 0.00015 -0.00030 0.01162
O5 -0.01192 -0.00117 0.00031
O6 -0.00176 -0.00010 0.00183
O7 -0.00131 0.00188 0.00468
O8 -0.00411 0.00105 0.00103
O9 -0.00126 0.00004 0.00111
O10 -0.00476 0.00848 0.00876
O11 0.00204 -0.00066 -0.00002
O12 0.01006 0.01168 0.00036
O13 0.10869 -0.03722 -0.00202
O14 0.04742 -0.00773 0.01729
O15 0.08400 0.09907 -0.02569
O16 0.04393 -0.00727 0.02147
O17 0.10809 -0.04889 0.00262
O18 -0.01042 -0.00480 0.01157
O19 0.00196 -0.00147 0.00214
O20 -0.00894 0.00525 0.00779
O21 -0.00291 -0.00035 -0.00002
O22 -0.00115 -0.00064 0.00167
O23 -0.00220 0.00146 0.00305
O24 0.00010 -0.00140 0.00885
O25 -0.00853 0.00080 0.00308
O26 -0.00323 -0.00171 0.00763
O27 0.04425 0.05143 -0.02245
Rb1 0.00025 0.00228 0.00290
Rb2 -0.00150 0.00097 0.00088
Rb3 0.02812 0.00425 0.00659
Ag1 0.00345 -0.01332 0.00863
Ag2 -0.00304 -0.00283 -0.00056
Sb1 0.01354 0.03786 -0.00607
Sb2 0.00939 0.00384 -0.01067
Sb3 -0.00023 -0.00236 -0.00652
Sb4 -0.01956 -0.02930 -0.07515
Sb5 -0.48372 -0.03738 0.11480
Sb6 -0.00731 -0.02935 -0.08425
Sb7 0.00321 0.00049 -0.00674
Sb8 0.01013 0.00146 -0.00779
Sb9 0.01511 0.03570 0.00058
Tl1 0.01861 0.00446 0.01004
Tl2 0.01071 -0.01502 0.01212

Sb5 moved by -0.01500 -0.00001 0.00005
Li1 0.00119 -0.00066 0.00043
Li2 0.00780 0.00008 0.00825
O1 -0.00766 0.01591 0.00869
O2 -0.00578 0.02053 0.00833
O3 -0.00844 -0.00681 -0.00016
O4 0.00398 0.00139 -0.01194
O5 0.01057 0.00074 -0.00171
O6 0.00104 0.00127 -0.00169
O7 0.00338 -0.00130 -0.00540
O8 0.00247 -0.00141 -0.00038
O9 0.00280 0.00111 -0.00107
O10 0.00838 -0.00714 -0.00642
O11 -0.00324 0.00222 -0.00044
O12 -0.00947 -0.01235 -0.00053
O13 -0.11589 0.04327 0.00737
O14 -0.05217 0.00511 -0.01943
O15 -0.08353 -0.09333 0.02351
O16 -0.04231 0.00518 -0.01903
O17 -0.10499 0.04514 -0.00759
O18 0.01005 0.00559 -0.01134
O19 -0.00164 0.00046 0.00046
O20 0.00848 -0.00462 -0.00919
O21 0.00176 0.00105 -0.00127
O22 0.00353 -0.00163 0.00081
O23 0.00183 -0.00023 -0.00395
O24 -0.00287 0.00037 -0.01026
O25 0.00978 -0.00080 -0.00094
O26 0.00175 0.00284 -0.00714
O27 -0.04502 -0.05720 0.02407
Rb1 0.00003 -0.00132 -0.00005
Rb2 0.00164 -0.00063 0.00307
Rb3 -0.02871 -0.00463 -0.01043
Ag1 -0.00286 0.01365 -0.01096
Ag2 0.00319 0.00049 -0.00044
Sb1 -0.01672 -0.03820 0.00360
Sb2 -0.01167 -0.00265 0.00844
Sb3 -0.00037 0.00316 0.00688
Sb4 0.02213 0.03120 0.07711
Sb5 0.48686 0.03381 -0.11484
Sb6 0.00840 0.02944 0.08399
Sb7 -0.00331 -0.00046 0.00711
Sb8 -0.01194 -0.00199 0.00894
Sb9 -0.01443 -0.03441 -0.00178
Tl1 -0.02213 -0.00460 -0.01266
Tl2 -0.00591 0.01236 -0.00999

Sb5 moved by 0.00422 0.01439 -0.00001
Li1 0.00149 -0.00156 -0.00063
Li2 -0.00224 -0.00553 -0.02446
O1 0.00274 -0.02815 -0.00967
O2 -0.00132 -0.03160 -0.01495
O3 -0.00130 -0.01436 -0.00384
O4 -0.00241 -0.00142 0.01982
O5 -0.01331 -0.00358 0.00649
O6 -0.00285 -0.00278 0.00124
O7 -0.00052 0.00086 -0.00047
O8 -0.00213 0.00198 -0.00055
O9 -0.00148 -0.00288 0.00156
O10 0.00337 -0.00214 -0.00175
O11 0.00148 -0.00126 -0.00426
O12 0.00290 -0.01516 -0.00286
O13 -0.00959 0.03589 0.00268
O14 0.01104 0.03413 0.01578
O15 0.12307 0.18499 -0.04508
O16 0.00706 0.03578 0.02308
O17 -0.02623 0.04868 0.00085
O18 0.00038 0.01490 -0.00255
O19 0.00138 -0.00159 -0.00181
O20 0.00116 -0.00464 -0.00508
O21 -0.00046 0.00172 -0.00310
O22 0.00026 -0.00011 0.00149
O23 -0.00011 0.00039 0.00047
O24 0.00297 0.01289 -0.00062
O25 -0.01648 0.00006 0.01022
O26 -0.00713 -0.00490 0.01496
O27 0.05900 0.11682 -0.04632
Rb1 0.00160 0.00350 0.00512
Rb2 0.00002 0.00111 0.00324
Rb3 0.01141 -0.00644 0.00190
Ag1 -0.00427 0.00870 -0.00652
Ag2 -0.00373 -0.00526 -0.00493
Sb1 0.03403 0.09240 -0.02331
Sb2 0.00837 -0.00841 -0.01161
Sb3 -0.00135 0.00225 0.00389
Sb4 -0.03116 0.00892 0.04753
Sb5 -0.17226 -0.56319 0.01788
Sb6 -0.03016 0.00846 0.04972
Sb7 0.00022 0.00337 0.00434
Sb8 0.00589 -0.00733 -0.01165
Sb9 0.04196 0.08697 -0.00963
Tl1 0.01137 -0.00188 0.00756
Tl2 -0.00269 0.00945 -0.00416

Sb5 moved by -0.00422 -0.01439 0.00001
Li1 0.00132 -0.00032 0.00075
Li2 0.00068 0.00616 0.02412
O1 -0.00030 0.02871 0.01159
O2 -0.00334 0.03293 0.00991
O3 0.00386 0.01369 0.00787
O4 0.00646 0.00252 -0.02009
O5 0.01199 0.00323 -0.00792
O6 0.00210 0.00396 -0.00109
O7 0.00258 -0.00026 -0.00027
O8 0.00050 -0.00233 0.00117
O9 0.00303 0.00403 -0.00155
O10 0.00028 0.00353 0.00410
O11 -0.00264 0.00283 0.00377
O12 -0.00212 0.01450 0.00260
O13 0.01212 -0.03631 0.00016
O14 -0.01548 -0.03680 -0.01727
O15 -0.11147 -0.16689 0.03898
O16 -0.00570 -0.03765 -0.02135
O17 0.02214 -0.04579 -0.00461
O18 -0.00070 -0.01401 0.00265
O19 -0.00110 0.00058 0.00442
O20 -0.00171 0.00522 0.00366
O21 -0.00070 -0.00103 0.00177
O22 0.00213 -0.00217 0.00102
O23 -0.00024 0.00081 -0.00136
O24 -0.00571 -0.01403 -0.00075
O25 0.01774 -0.00011 -0.00807
O26 0.00573 0.00602 -0.01448
O27 -0.06732 -0.13416 0.05379
Rb1 -0.00129 -0.00255 -0.00224
Rb2 0.00010 -0.00074 0.00070
Rb3 -0.01234 0.00588 -0.00589
Ag1 0.00481 -0.00847 0.00418
Ag2 0.00384 0.00290 0.00391
Sb1 -0.03672 -0.09260 0.02053
Sb2 -0.01060 0.00943 0.00942
Sb3 0.00070 -0.00149 -0.00349
Sb4 0.03322 -0.00786 -0.04601
Sb5 0.16933 0.55861 -0.01889
Sb6 0.03192 -0.00743 -0.04954
Sb7 -0.00029 -0.00332 -0.00396
Sb8 -0.00775 0.00693 0.01282
Sb9 -0.04180 -0.08595 0.00879
Tl1 -0.01483 0.00190 -0.01013
Tl2 0.00756 -0.01207 0.00632

Sb5 moved by 0.00120 0.00427 0.01433
Li1 0.00287 -0.00360 0.00358
Li2 -0.01010 -0.02285 0.01775
O1 -0.00051 -0.00037 0.01051
O2 -0.00577 0.00393 0.00626
O3 -0.00348 -0.02255 0.00631
O4 0.00603 0.00428 0.00515
O5 0.00160 -0.00106 0.00479
O6 0.00038 0.00033 -0.00378
O7 0.00045 -0.00049 -0.00897
O8 -0.00321 -0.00122 -0.00696
O9 0.00301 0.00015 -0.00233
O10 0.00633 -0.00395 -0.00116
O11 0.00841 -0.00983 -0.01750
O12 0.00195 -0.02047 0.00577
O13 -0.00878 0.01699 0.05292
O14 0.03507 0.01285 0.11042
O15 0.00969 0.01485 0.01330
O16 0.02214 0.02417 0.13907
O17 -0.00945 0.01879 0.04711
O18 0.01273 0.00880 -0.00520
O19 0.00864 -0.01014 -0.01411
O20 0.00183 -0.00475 -0.00363
O21 0.00277 0.00136 -0.00661
O22 0.00197 -0.00217 -0.00770
O23 0.00096 0.00104 -0.00841
O24 0.01876 0.01369 -0.01216
O25 0.00394 -0.00045 0.00432
O26 -0.00053 0.00184 0.00080
O27 -0.00041 -0.00418 0.02809
Rb1 0.00479 0.00525 0.00887
Rb2 0.00251 0.00091 0.01001
Rb3 0.00719 -0.00118 -0.00768
Ag1 -0.00177 0.00456 -0.00829
Ag2 0.00595 -0.01880 0.01289
Sb1 0.00744 0.01216 -0.01843
Sb2 -0.00749 -0.01156 0.00704
Sb3 -0.01055 0.00642 0.01802
Sb4 -0.09241 0.07168 0.06536
Sb5 0.06085 -0.18001 -0.50948
Sb6 -0.08316 0.08004 0.05511
Sb7 -0.00903 0.00760 0.01526
Sb8 -0.01120 -0.01160 0.00988
Sb9 0.00822 0.00893 -0.01049
Tl1 0.01344 0.00602 0.00072
Tl2 -0.00210 0.00462 -0.00641

Sb5 moved by -0.00120 -0.00427 -0.01433
Li1 -0.00006 0.00170 -0.00345
Li2 0.00839 0.02300 -0.01800
O1 0.00294 0.00102 -0.00860
O2 0.00111 -0.00263 -0.01133
O3 0.00611 0.02207 -0.00251
O4 -0.00197 -0.00316 -0.00549
O5 -0.00296 0.00072 -0.00626
O6 -0.00111 0.00086 0.00392
O7 0.00161 0.00108 0.00823
O8 0.00161 0.00088 0.00759
O9 -0.00146 0.00099 0.00238
O10 -0.00262 0.00529 0.00352
O11 -0.00953 0.01136 0.01703
O12 -0.00126 0.01972 -0.00585
O13 0.01135 -0.01716 -0.05032
O14 -0.03696 -0.01241 -0.09807
O15 -0.01277 -0.01700 -0.01365
O16 -0.02277 -0.02949 -0.15482
O17 0.00403 -0.01542 -0.05055
O18 -0.01317 -0.00799 0.00526
O19 -0.00838 0.00916 0.01670
O20 -0.00240 0.00540 0.00221
O21 -0.00393 -0.00067 0.00527
O22 0.00038 -0.00009 0.01020
O23 -0.00131 0.00019 0.00750
O24 -0.02129 -0.01466 0.01074
O25 -0.00272 0.00035 -0.00211
O26 -0.00088 -0.00071 -0.00032
O27 0.00088 0.00235 -0.02834
Rb1 -0.00447 -0.00425 -0.00600
Rb2 -0.00238 -0.00055 -0.00606
Rb3 -0.00813 0.00068 0.00358
Ag1 0.00241 -0.00438 0.00601
Ag2 -0.00587 0.01660 -0.01407
Sb1 -0.01077 -0.01300 0.01617
Sb2 0.00523 0.01269 -0.00916
Sb3 0.00987 -0.00562 -0.01763
Sb4 0.09307 -0.06887 -0.06262
Sb5 -0.05673 0.17997 0.51408
Sb6 0.08616 -0.08080 -0.05593
Sb7 0.00898 -0.00758 -0.01485
Sb8 0.00930 0.01104 -0.00882
Sb9 -0.00753 -0.00732 0.00915
Tl1 -0.01691 -0.00613 -0.00321
Tl2 0.00688 -0.00720 0.00851

Sb6 moved by 0.01500 0.00001 -0.00005
Li1 0.00127 0.00031 -0.00096
Li2 -0.00149 0.00017 -0.00184
O1 -0.01434 0.00206 0.00220
O2 -0.00450 -0.00073 0.00925
O3 0.08277 0.06744 -0.00844
O4 0.01334 -0.01825 -0.00988
O5 0.01231 -0.02176 -0.01146
O6 0.00959 0.00444 0.00145
O7 -0.00064 -0.00181 0.01009
O8 -0.01438 -0.00180 0.00253
O9 -0.00117 -0.00012 0.00189
O10 -0.00064 0.00256 0.00607
O11 -0.00407 0.00189 0.00109
O12 -0.00129 -0.00063 0.00161
O13 -0.00485 0.00442 0.01104
O14 -0.00047 -0.00199 0.00082
O15 0.01019 0.00715 0.00126
O16 0.07862 -0.04152 0.00889
O17 0.03907 -0.00419 0.01891
O18 0.07078 0.06437 -0.01118
O19 0.04113 -0.00857 0.01462
O20 0.07169 -0.04161 0.00411
O21 -0.00609 -0.00428 0.01008
O22 0.00271 -0.00216 0.00239
O23 -0.00561 0.00581 0.00981
O24 -0.00372 -0.00107 0.00153
O25 -0.00161 0.00078 0.00261
O26 -0.00319 0.00161 0.00464
O27 -0.00228 -0.00274 0.00926
Rb1 -0.00166 0.00043 0.00037
Rb2 0.01073 0.00477 0.01178
Rb3 0.00040 0.00209 0.00130
Ag1 0.00614 -0.00988 0.00586
Ag2 0.00552 -0.01331 0.00845
Sb1 0.01183 0.04466 -0.01004
Sb2 0.00597 0.04500 -0.00897
Sb3 0.00988 0.00262 -0.01033
Sb4 0.00295 -0.00151 -0.00803
Sb5 -0.00563 -0.03035 -0.07816
Sb6 -0.46505 -0.02703 0.07627
Sb7 -0.00678 -0.02743 -0.07751
Sb8 0.00295 -0.00012 -0.00810
Sb9 0.01265 0.00157 -0.00818
Tl1 0.04771 0.00267 0.01014
Tl2 -0.00070 -0.00392 0.00277

Sb6 moved by -0.01500 -0.00001 0.00005
Li1 0.00155 -0.00220 0.00108
Li2 -0.00006 0.00037 0.00130
O1 0.01674 -0.00137 -0.00020
O2 -0.00024 0.00211 -0.01430
O3 -0.08450 -0.07483 0.01372
O4 -0.00934 0.01931 0.00958
O5 -0.01370 0.02148 0.01014
O6 -0.01035 -0.00333 -0.00126
O7 0.00272 0.00236 -0.01088
O8 0.01287 0.00138 -0.00195
O9 0.00272 0.00126 -0.00186
O10 0.00432 -0.00122 -0.00373
O11 0.00293 -0.00037 -0.00155
O12 0.00193 -0.00002 -0.00173
O13 0.00733 -0.00451 -0.00820
O14 -0.00404 -0.00051 -0.00233
O15 -0.01213 -0.00748 -0.00188
O16 -0.08480 0.04526 -0.00648
O17 -0.04459 0.00704 -0.02392
O18 -0.06719 -0.05747 0.01008
O19 -0.04066 0.00781 -0.01048
O20 -0.06675 0.03675 -0.00623
O21 0.00495 0.00499 -0.01130
O22 -0.00029 -0.00014 0.00009
O23 0.00530 -0.00461 -0.01076
O24 0.00102 0.00005 -0.00289
O25 0.00296 -0.00089 -0.00050
O26 0.00179 -0.00048 -0.00428
O27 0.00202 -0.00031 -0.00897
Rb1 0.00197 0.00051 0.00247
Rb2 -0.01070 -0.00453 -0.00795
Rb3 -0.00138 -0.00256 -0.00528
Ag1 -0.00555 0.01012 -0.00821
Ag2 -0.00543 0.01109 -0.00952
Sb1 -0.01509 -0.04555 0.00765
Sb2 -0.00812 -0.04369 0.00678
Sb3 -0.01052 -0.00172 0.01066
Sb4 -0.00068 0.00304 0.00946
Sb5 0.01004 0.03019 0.08001
Sb6 0.46879 0.02757 -0.07675
Sb7 0.00633 0.02708 0.07741
Sb8 -0.00483 -0.00029 0.00924
Sb9 -0.01219 -0.00032 0.00702
Tl1 -0.05067 -0.00267 -0.01260
Tl2 0.00547 0.00132 -0.00067

Sb6 moved by 0.00422 0.01439 -0.00001
Li1 0.00183 0.00144 0.00076
Li2 -0.00112 0.00000 0.00068
O1 -0.01434 0.00090 0.00792
O2 -0.00738 -0.00403 0.01093
O3 0.08936 0.10776 -0.01463
O4 0.00341 -0.02905 -0.00936
O5 0.00218 -0.03144 -0.01041
O6 -0.00224 -0.01259 -0.00630
O7 -0.00304 -0.00388 0.01553
O8 -0.01252 -0.00288 0.00718
O9 -0.00072 -0.00316 0.00257
O10 0.00095 0.00050 0.00106
O11 -0.00087 0.00246 0.00019
O12 -0.00184 -0.00430 0.00169
O13 0.00396 -0.00268 -0.00328
O14 -0.00090 -0.00208 -0.00430
O15 -0.00237 -0.01525 -0.00483
O16 -0.01748 0.04155 -0.00334
O17 0.00388 0.03646 0.02527
O18 0.07798 0.10605 -0.01746
O19 0.00607 0.03232 0.02170
O20 -0.01235 0.04756 -0.00350
O21 0.00335 0.01426 -0.00182
O22 0.00202 -0.00162 -0.00132
O23 0.00221 -0.00363 -0.00550
O24 -0.00112 0.00152 -0.00285
O25 0.00135 0.00139 0.00080
O26 -0.00125 0.00133 0.00014
O27 0.00474 0.01070 -0.00180
Rb1 -0.00064 -0.00046 -0.00020
Rb2 0.01010 0.00040 0.01078
Rb3 0.00263 0.00268 0.00406
Ag1 -0.00251 0.00843 -0.00468
Ag2 -0.00360 0.00828 -0.00532
Sb1 0.03249 0.08960 -0.02233
Sb2 0.02631 0.08737 -0.02292
Sb3 0.00729 -0.00666 -0.01083
Sb4 0.00134 0.00300 0.00464
Sb5 -0.02830 0.00714 0.05671
Sb6 -0.15673 -0.46784 -0.06785
Sb7 -0.03060 0.00660 0.05721
Sb8 -0.00052 0.00121 0.00438
Sb9 0.00713 -0.00714 -0.00966
Tl1 0.01442 -0.01957 0.00453
Tl2 -0.00258 -0.00259 -0.00419

Sb6 moved by -0.00422 -0.01439 0.00001
Li1 0.00099 -0.00332 -0.00067
Li2 -0.00044 0.00054 -0.00125
O1 0.01674 -0.00029 -0.00589
O2 0.00270 0.00538 -0.01602
O3 -0.09843 -0.12085 0.02152
O4 0.00065 0.03003 0.00906
O5 -0.00359 0.03125 0.00907
O6 0.00138 0.01376 0.00660
O7 0.00503 0.00447 -0.01626
O8 0.01098 0.00256 -0.00667
O9 0.00224 0.00431 -0.00253
O10 0.00271 0.00086 0.00126
O11 -0.00027 -0.00093 -0.00069
O12 0.00248 0.00365 -0.00182
O13 -0.00147 0.00264 0.00615
O14 -0.00358 -0.00040 0.00277
O15 0.00059 0.01489 0.00412
O16 0.01755 -0.04355 0.00487
O17 -0.00908 -0.03385 -0.02943
O18 -0.06799 -0.09415 0.01516
O19 -0.00570 -0.03287 -0.01807
O20 0.01331 -0.04792 0.00196
O21 -0.00446 -0.01347 0.00048
O22 0.00037 -0.00071 0.00382
O23 -0.00254 0.00480 0.00456
O24 -0.00159 -0.00255 0.00149
O25 -0.00004 -0.00151 0.00135
O26 -0.00014 -0.00022 0.00024
O27 -0.00500 -0.01382 0.00221
Rb1 0.00093 0.00139 0.00304
Rb2 -0.01007 -0.00001 -0.00690
Rb3 -0.00356 -0.00318 -0.00799
Ag1 0.00316 -0.00815 0.00236
Ag2 0.00363 -0.01059 0.00424
Sb1 -0.03623 -0.09057 0.02018
Sb2 -0.02797 -0.08592 0.02051
Sb3 -0.00785 0.00738 0.01124
Sb4 0.00092 -0.00148 -0.00319
Sb5 0.03207 -0.00825 -0.05535
Sb6 0.15909 0.47038 0.06697
Sb7 0.03083 -0.00606 -0.05694
Sb8 -0.00133 -0.00162 -0.00327
Sb9 -0.00669 0.00855 0.00844
Tl1 -0.01775 0.01939 -0.00703
Tl2 0.00743 0.00003 0.00632

Sb6 moved by 0.00120 0.00427 0.01433
Li1 0.00197 0.00148 0.00429
Li2 -0.00212 0.00045 0.00529
O1 0.00109 -0.00046 0.00590
O2 -0.00353 0.00011 -0.00027
O3 0.01541 0.01438 0.02298
O4 -0.00139 -0.00249 0.00680
O5 -0.00343 -0.00293 0.00559
O6 -0.00426 -0.02351 0.00419
O7 0.00305 0.00070 0.00216
O8 0.00030 -0.00161 0.00533
O9 0.00099 -0.00161 -0.00376
O10 0.00128 0.00187 -0.00935
O11 -0.00063 0.00089 -0.00790
O12 -0.00116 -0.00024 -0.00271
O13 0.00426 -0.00168 0.00016
O14 0.00491 -0.01065 -0.01623
O15 -0.00370 -0.02291 0.00499
O16 -0.00141 0.01260 0.04890
O17 0.02738 0.03482 0.17371
O18 0.01558 0.01700 0.02036
O19 0.02798 0.01321 0.16946
O20 0.00309 0.01259 0.04902
O21 0.01851 0.01103 -0.00472
O22 0.00955 -0.01244 -0.01568
O23 0.00267 -0.00364 -0.00365
O24 0.00225 0.00135 -0.00686
O25 0.00269 -0.00108 -0.00598
O26 -0.00031 0.00140 -0.00672
O27 0.01913 0.01133 -0.00775
Rb1 0.00167 -0.00381 0.01262
Rb2 0.01319 0.00614 0.00692
Rb3 0.00595 0.00484 0.00457
Ag1 -0.00233 0.00505 -0.00632
Ag2 -0.00130 0.00294 -0.00551
Sb1 0.00897 0.01824 -0.01468
Sb2 0.00587 0.01775 -0.01694
Sb3 -0.00716 -0.01183 0.01029
Sb4 -0.00546 0.00453 0.01536
Sb5 -0.08801 0.07575 0.05860
Sb6 0.02601 -0.22769 -0.58700
Sb7 -0.08991 0.08474 0.05819
Sb8 -0.01079 0.00785 0.01519
Sb9 -0.00581 -0.00998 0.00287
Tl1 -0.00273 -0.00445 -0.00935
Tl2 0.01169 -0.02001 0.01765

Sb6 moved by -0.00120 -0.00427 -0.01433
Li1 0.00084 -0.00338 -0.00419
Li2 0.00057 0.00009 -0.00583
O1 0.00133 0.00103 -0.00384
O2 -0.00119 0.00123 -0.00474
O3 -0.01193 -0.01405 -0.01914
O4 0.00539 0.00366 -0.00707
O5 0.00204 0.00257 -0.00692
O6 0.00347 0.02488 -0.00409
O7 -0.00100 -0.00013 -0.00302
O8 -0.00183 0.00127 -0.00482
O9 0.00055 0.00276 0.00377
O10 0.00237 -0.00049 0.01163
O11 -0.00049 0.00062 0.00742
O12 0.00177 -0.00042 0.00261
O13 -0.00172 0.00160 0.00274
O14 -0.00935 0.00814 0.01473
O15 0.00182 0.02235 -0.00549
O16 0.00287 -0.01518 -0.04761
O17 -0.03042 -0.02808 -0.15858
O18 -0.01668 -0.01707 -0.02039
O19 -0.02870 -0.01668 -0.18622
O20 -0.00384 -0.01180 -0.05036
O21 -0.01975 -0.01030 0.00336
O22 -0.00718 0.01015 0.01813
O23 -0.00303 0.00487 0.00268
O24 -0.00495 -0.00236 0.00550
O25 -0.00137 0.00098 0.00812
O26 -0.00109 -0.00027 0.00709
O27 -0.01919 -0.01431 0.00812
Rb1 -0.00137 0.00479 -0.00986
Rb2 -0.01322 -0.00587 -0.00299
Rb3 -0.00686 -0.00529 -0.00854
Ag1 0.00289 -0.00474 0.00396
Ag2 0.00143 -0.00528 0.00448
Sb1 -0.01197 -0.01858 0.01200
Sb2 -0.00826 -0.01694 0.01507
Sb3 0.00653 0.01272 -0.00981
Sb4 0.00770 -0.00299 -0.01396
Sb5 0.09041 -0.07502 -0.05621
Sb6 -0.02573 0.22710 0.58812
Sb7 0.09144 -0.08609 -0.05895
Sb8 0.00896 -0.00830 -0.01405
Sb9 0.00629 0.01123 -0.00418
Tl1 -0.00073 0.00437 0.00677
Tl2 -0.00683 0.01727 -0.01543

Sb7 moved by 0.01500 0.00001 -0.00005
Li1 0.00281 0.01262 0.01447
Li2 0.00224 0.00018 -0.00071
O1 -0.00261 0.00062 0.00238
O2 -0.00487 0.00257 0.00195
O3 -0.00528 -0.00644 0.01416
O4 -0.01292 -0.00033 0.00236
O5 -0.00134 -0.00167 0.01114
O6 0.07504 0.04366 0.00084
O7 0.00947 -0.02313 -0.01147
O8 0.01144 -0.01998 -0.01080
O9 0.01261 0.00191 0.00240
O10 0.00233 -0.00203 0.01259
O11 -0.01105 0.00002 0.00447
O12 -0.00098 -0.00159 0.00233
O13 -0.00114 0.00073 0.00560
O14 -0.00630 -0.00069 0.00082
O15 -0.00241 -0.00085 0.00184
O16 -0.00599 0.00501 0.01129
O17 -0.00046 0.00021 0.00043
O18 0.01265 0.00734 0.00210
O19 0.10687 -0.06614 0.01053
O20 0.04319 -0.01093 0.01444
O21 0.08561 0.06037 -0.00793
O22 0.05186 -0.00818 0.01882
O23 0.09091 -0.05256 0.00095
O24 -0.00472 -0.00428 0.01050
O25 0.00366 -0.00167 0.00102
O26 -0.00601 0.00643 0.01094
O27 -0.00216 -0.00215 0.00331
Rb1 0.00135 -0.00627 0.00858
Rb2 0.03085 0.00049 0.00671
Rb3 -0.00204 0.00014 -0.00302
Ag1 -0.00239 -0.00030 -0.00040
Ag2 0.00661 -0.01236 0.00844
Sb1 0.01028 0.00387 -0.01198
Sb2 0.00726 0.04826 -0.01282
Sb3 0.00605 0.04764 -0.01204
Sb4 0.01059 0.00380 -0.01127
Sb5 0.00529 -0.00103 -0.00893
Sb6 -0.00565 -0.02984 -0.08503
Sb7 -0.49575 0.02168 0.06628
Sb8 -0.02021 -0.01902 -0.07373
Sb9 0.00266 -0.00122 -0.00945
Tl1 0.00273 0.00474 0.00932
Tl2 -0.00011 0.00039 -0.00141

Sb7 moved by -0.01500 -0.00001 0.00005
Li1 0.00010 -0.01467 -0.01447
Li2 -0.00380 0.00034 0.00013
O1 0.00513 -0.00004 -0.00045
O2 0.00015 -0.00122 -0.00710
O3 0.00792 0.00570 -0.01047
O4 0.01687 0.00157 -0.00253
O5 -0.00013 0.00138 -0.01248
O6 -0.08030 -0.04844 0.00015
O7 -0.00746 0.02366 0.01062
O8 -0.01301 0.01976 0.01148
O9 -0.01109 -0.00084 -0.00231
O10 0.00136 0.00332 -0.01030
O11 0.01001 0.00142 -0.00502
O12 0.00162 0.00094 -0.00246
O13 0.00365 -0.00081 -0.00275
O14 0.00183 -0.00184 -0.00231
O15 0.00048 0.00049 -0.00240
O16 0.00712 -0.00731 -0.00983
O17 -0.00468 0.00289 -0.00413
O18 -0.01302 -0.00647 -0.00209
O19 -0.11365 0.07237 -0.00679
O20 -0.04398 0.01140 -0.01703
O21 -0.08221 -0.05335 0.00560
O22 -0.04921 0.00598 -0.01561
O23 -0.08555 0.04782 -0.00323
O24 0.00203 0.00328 -0.01172
O25 -0.00229 0.00153 0.00109
O26 0.00465 -0.00532 -0.01061
O27 0.00195 -0.00086 -0.00291
Rb1 -0.00102 0.00726 -0.00576
Rb2 -0.03067 -0.00012 -0.00274
Rb3 0.00107 -0.00064 -0.00098
Ag1 0.00295 0.00060 -0.00196
Ag2 -0.00650 0.01002 -0.00953
Sb1 -0.01347 -0.00460 0.00960
Sb2 -0.00962 -0.04756 0.01074
Sb3 -0.00658 -0.04657 0.01240
Sb4 -0.00833 -0.00215 0.01265
Sb5 -0.00122 0.00039 0.01014
Sb6 0.00752 0.03083 0.08593
Sb7 0.49682 -0.02325 -0.06505
Sb8 0.01795 0.01830 0.07450
Sb9 -0.00219 0.00260 0.00825
Tl1 -0.00616 -0.00476 -0.01180
Tl2 0.00494 -0.00301 0.00356

Sb7 moved by 0.00422 0.01439 -0.00001
Li1 0.01240 0.01502 0.02049
Li2 -0.00005 -0.00058 0.00161
O1 0.00036 0.00207 0.00180
O2 -0.00297 0.00089 -0.00226
O3 0.00549 0.01327 -0.00022
O4 -0.00950 -0.00212 0.00900
O5 -0.00329 -0.00277 0.01483
O6 0.06972 0.08075 -0.00486
O7 0.00284 -0.03268 -0.00882
O8 0.00096 -0.03042 -0.00840
O9 -0.00150 -0.01396 -0.00722
O10 -0.00165 -0.00249 0.01682
O11 -0.01113 -0.00261 0.00931
O12 -0.00150 -0.00487 0.00217
O13 0.00042 -0.00100 0.00136
O14 -0.00227 0.00055 -0.00046
O15 -0.00314 -0.00404 0.00166
O16 0.00374 -0.00556 -0.00425
O17 -0.00169 0.00122 -0.00370
O18 -0.00298 -0.01440 -0.00550
O19 -0.03712 0.06454 -0.00334
O20 0.00072 0.03610 0.01023
O21 0.08660 0.10130 -0.01543
O22 0.01120 0.03406 0.01594
O23 -0.02488 0.05408 -0.00124
O24 0.00333 0.01373 -0.00305
O25 0.00123 -0.00109 -0.00398
O26 0.00207 -0.00296 -0.00709
O27 0.00034 0.00071 -0.00214
Rb1 -0.00509 0.00537 -0.00618
Rb2 0.00875 -0.01000 0.00385
Rb3 -0.00097 -0.00051 -0.00179
Ag1 -0.00233 -0.00142 -0.00493
Ag2 -0.00317 0.00890 -0.00589
Sb1 0.00602 -0.00837 -0.01265
Sb2 0.02480 0.08849 -0.02761
Sb3 0.02446 0.08835 -0.02475
Sb4 0.00729 -0.00717 -0.01043
Sb5 0.00343 0.00269 0.00458
Sb6 -0.02713 0.00549 0.05997
Sb7 -0.11852 -0.48186 -0.07743
Sb8 -0.02682 0.00721 0.06076
Sb9 0.00042 0.00236 0.00457
Tl1 0.00765 0.00427 0.01300
Tl2 0.00348 -0.00051 0.00168

Sb7 moved by -0.00422 -0.01439 0.00001
Li1 -0.00985 -0.01710 -0.02073
Li2 -0.00152 0.00112 -0.00216
O1 0.00214 -0.00148 0.00017
O2 -0.00174 0.00045 -0.00287
O3 -0.00290 -0.01409 0.00406
O4 0.01349 0.00329 -0.00914
O5 0.00190 0.00245 -0.01624
O6 -0.08046 -0.08968 0.00658
O7 -0.00082 0.03314 0.00799
O8 -0.00257 0.03030 0.00908
O9 0.00293 0.01509 0.00741
O10 0.00525 0.00380 -0.01446
O11 0.01007 0.00414 -0.00989
O12 0.00211 0.00421 -0.00229
O13 0.00208 0.00093 0.00146
O14 -0.00219 -0.00306 -0.00109
O15 0.00124 0.00369 -0.00223
O16 -0.00260 0.00330 0.00571
O17 -0.00342 0.00190 0.00000
O18 0.00268 0.01522 0.00540
O19 0.03530 -0.06456 0.00621
O20 -0.00134 -0.03576 -0.01253
O21 -0.07716 -0.08981 0.01218
O22 -0.00877 -0.03615 -0.01301
O23 0.02642 -0.05395 -0.00006
O24 -0.00600 -0.01465 0.00169
O25 0.00012 0.00093 0.00609
O26 -0.00345 0.00404 0.00741
O27 -0.00055 -0.00373 0.00254
Rb1 0.00531 -0.00444 0.00896
Rb2 -0.00864 0.01035 0.00011
Rb3 0.00000 0.00000 -0.00221
Ag1 0.00293 0.00174 0.00259
Ag2 0.00334 -0.01119 0.00481
Sb1 -0.00926 0.00784 0.01020
Sb2 -0.02760 -0.08787 0.02573
Sb3 -0.02452 -0.08718 0.02490
Sb4 -0.00495 0.00864 0.01187
Sb5 0.00064 -0.00334 -0.00332
Sb6 0.02837 -0.00543 -0.05950
Sb7 0.11834 0.48159 0.07914
Sb8 0.02520 -0.00722 -0.05975
Sb9 0.00007 -0.00098 -0.00579
Tl1 -0.01097 -0.00440 -0.01541
Tl2 0.00133 -0.00208 0.00044

Sb7 moved by 0.00120 0.00427 0.01433
Li1 0.01851 0.02171 0.00392
Li2 -0.00109 0.00190 0.00301
O1 -0.00020 -0.00059 -0.00614
O2 -0.00200 0.00090 -0.00856
O3 0.01757 0.00899 -0.00276
O4 0.00211 0.00008 0.00616
O5 0.00348 0.00249 0.00282
O6 0.01593 0.01487 0.02986
O7 -0.00123 -0.00450 0.00592
O8 -0.00338 -0.00501 0.00708
O9 -0.00424 -0.02513 0.00112
O10 0.00297 0.00418 0.00238
O11 -0.00240 -0.00034 0.00480
O12 0.00047 -0.00121 -0.00367
O13 0.00133 -0.00120 -0.00634
O14 -0.00187 -0.00039 -0.00951
O15 -0.00049 -0.00017 -0.00280
O16 0.00192 -0.00451 -0.00138
O17 0.00390 -0.00733 -0.01599
O18 -0.00513 -0.01943 0.00355
O19 -0.01260 0.02364 0.04783
O20 0.01497 0.01315 0.15211
O21 0.01702 0.01608 0.02268
O22 0.03299 0.00502 0.11388
O23 -0.00939 0.02102 0.04976
O24 0.01622 0.00923 -0.00785
O25 0.00679 -0.01098 -0.01667
O26 0.00282 -0.00271 -0.00467
O27 0.00302 0.00006 -0.00648
Rb1 0.00341 -0.00640 0.00079
Rb2 -0.00054 -0.00253 -0.00445
Rb3 0.00060 -0.00251 0.00784
Ag1 0.00686 -0.01433 0.00893
Ag2 -0.00256 0.00523 -0.00652
Sb1 -0.00685 -0.01336 0.00380
Sb2 0.00645 0.02064 -0.02031
Sb3 0.00593 0.01846 -0.01648
Sb4 -0.00441 -0.01225 0.01057
Sb5 -0.00415 0.00666 0.01561
Sb6 -0.08215 0.08122 0.06012
Sb7 0.02808 -0.23839 -0.52418
Sb8 -0.08386 0.08082 0.06778
Sb9 -0.00890 0.00747 0.01645
Tl1 0.01560 0.01261 0.00558
Tl2 0.00845 -0.00315 0.01044

Sb7 moved by -0.00120 -0.00427 -0.01433
Li1 -0.01600 -0.02400 -0.00387
Li2 -0.00046 -0.00139 -0.00355
O1 0.00269 0.00117 0.00807
O2 -0.00273 0.00044 0.00341
O3 -0.01481 -0.00970 0.00662
O4 0.00188 0.00107 -0.00627
O5 -0.00490 -0.00280 -0.00413
O6 -0.01611 -0.01301 -0.02961
O7 0.00325 0.00511 -0.00674
O8 0.00181 0.00467 -0.00639
O9 0.00575 0.02647 -0.00110
O10 0.00068 -0.00289 -0.00016
O11 0.00134 0.00186 -0.00541
O12 0.00016 0.00057 0.00353
O13 0.00118 0.00111 0.00918
O14 -0.00258 -0.00216 0.00800
O15 -0.00144 -0.00020 0.00226
O16 -0.00075 0.00219 0.00286
O17 -0.00900 0.01043 0.01229
O18 0.00474 0.02007 -0.00344
O19 0.01309 -0.02494 -0.04549
O20 -0.01428 -0.01063 -0.13626
O21 -0.01876 -0.01609 -0.02416
O22 -0.03309 -0.00972 -0.12637
O23 0.00921 -0.01992 -0.05045
O24 -0.01905 -0.01023 0.00650
O25 -0.00545 0.01087 0.01878
O26 -0.00425 0.00384 0.00500
O27 -0.00324 -0.00307 0.00687
Rb1 -0.00311 0.00739 0.00209
Rb2 0.00065 0.00287 0.00840
Rb3 -0.00157 0.00202 -0.01189
Ag1 -0.00625 0.01452 -0.01117
Ag2 0.00263 -0.00746 0.00540
Sb1 0.00367 0.01268 -0.00630
Sb2 -0.00859 -0.01941 0.01790
Sb3 -0.00669 -0.01791 0.01715
Sb4 0.00668 0.01389 -0.00908
Sb5 0.00819 -0.00727 -0.01440
Sb6 0.08211 -0.07933 -0.05865
Sb7 -0.02698 0.23976 0.52262
Sb8 0.08345 -0.08268 -0.06801
Sb9 0.00941 -0.00613 -0.01765
Tl1 -0.01887 -0.01258 -0.00806
Tl2 -0.00363 0.00055 -0.00830

Sb8 moved by 0.01500 0.00001 -0.00005
Li1 0.03684 0.00695 -0.00960
Li2 0.03351 0.00848 -0.01457
O1 0.00438 -0.00141 0.00282
O2 -0.01024 0.00825 0.01057
O3 -0.00146 -0.00134 0.00447
O4 -0.00224 0.00171 0.00145
O5 -0.00350 0.00142 0.00389
O6 -0.00603 -0.00599 0.01548
O7 -0.01067 -0.00178 0.00338
O8 0.00021 -0.00210 0.01140
O9 0.08535 0.05661 -0.00896
O10 0.01099 -0.01999 -0.01071
O11 0.00766 -0.01884 -0.01138
O12 0.01220 0.00443 0.00139
O13 0.00152 -0.00326 0.01252
O14 -0.01476 -0.00306 0.00410
O15 -0.00278 -0.00056 0.00208
O16 -0.00150 0.00004 0.00592
O17 -0.00678 0.00295 0.00058
O18 -0.00072 -0.00043 0.00246
O19 -0.00646 0.00682 0.01256
O20 0.00224 -0.00064 0.00043
O21 0.00951 0.00367 0.00093
O22 0.10456 -0.05012 0.00979
O23 0.04624 -0.01091 0.01591
O24 0.07876 0.05598 -0.00706
O25 0.05044 -0.01160 0.02297
O26 0.12398 -0.05630 0.00313
O27 -0.00233 -0.00746 0.01691
Rb1 0.00580 -0.00823 0.00462
Rb2 0.00828 0.00424 0.00991
Rb3 -0.00111 -0.00564 0.00441
Ag1 -0.00147 0.00190 -0.00312
Ag2 -0.00221 -0.00251 0.00109
Sb1 0.00106 -0.00224 -0.01184
Sb2 0.00830 0.00473 -0.01302
Sb3 0.00568 0.04616 -0.00923
Sb4 0.01052 0.04856 -0.00796
Sb5 0.01305 0.00364 -0.01227
Sb6 0.00465 -0.00046 -0.01033
Sb7 -0.01893 -0.02160 -0.07926
Sb8 -0.55669 -0.01098 0.09961
Sb9 -0.02449 -0.02381 -0.08402
Tl1 -0.00445 0.00145 -0.00400
Tl2 0.01304 0.00331 0.01257

Sb8 moved by -0.01500 -0.00001 0.00005
Li1 -0.03481 -0.00905 0.01006
Li2 -0.03434 -0.00775 0.01358
O1 -0.00185 0.00195 -0.00087
O2 0.00558 -0.00692 -0.01575
O3 0.00411 0.00063 -0.00063
O4 0.00632 -0.00055 -0.00168
O5 0.00207 -0.00175 -0.00529
O6 0.00528 0.00712 -0.01551
O7 0.01261 0.00249 -0.00409
O8 -0.00186 0.00182 -0.01075
O9 -0.08809 -0.06178 0.01017
O10 -0.00739 0.02128 0.01297
O11 -0.00873 0.02044 0.01096
O12 -0.01159 -0.00515 -0.00147
O13 0.00100 0.00317 -0.00977
O14 0.01041 0.00042 -0.00565
O15 0.00086 0.00020 -0.00264
O16 0.00268 -0.00235 -0.00449
O17 0.00168 0.00012 -0.00428
O18 0.00032 0.00126 -0.00241
O19 0.00666 -0.00778 -0.00991
O20 -0.00286 0.00128 -0.00182
O21 -0.01065 -0.00289 -0.00233
O22 -0.10942 0.05424 -0.00563
O23 -0.04687 0.01198 -0.01775
O24 -0.07784 -0.05127 0.00447
O25 -0.04873 0.01155 -0.02011
O26 -0.11668 0.05080 -0.00510
O27 0.00214 0.00447 -0.01635
Rb1 -0.00550 0.00915 -0.00179
Rb2 -0.00811 -0.00381 -0.00586
Rb3 0.00018 0.00515 -0.00844
Ag1 0.00206 -0.00163 0.00081
Ag2 0.00228 0.00026 -0.00221
Sb1 -0.00426 0.00166 0.00939
Sb2 -0.01058 -0.00384 0.01093
Sb3 -0.00639 -0.04564 0.00967
Sb4 -0.00821 -0.04680 0.00939
Sb5 -0.00898 -0.00418 0.01346
Sb6 -0.00311 0.00101 0.01066
Sb7 0.01926 0.02193 0.08008
Sb8 0.55393 0.01135 -0.09740
Sb9 0.02457 0.02493 0.08235
Tl1 0.00105 -0.00153 0.00149
Tl2 -0.00823 -0.00598 -0.01045

Sb8 moved by 0.00422 0.01439 -0.00001
Li1 0.01672 -0.01591 -0.00593
Li2 0.01537 -0.01526 -0.00872
O1 0.00212 -0.00060 -0.00210
O2 -0.00115 -0.00173 -0.00768
O3 0.00127 0.00168 -0.00076
O4 0.00039 0.00233 0.00036
O5 -0.00177 -0.00104 -0.00158
O6 0.00295 0.01471 -0.00209
O7 -0.01145 -0.00378 0.01159
O8 -0.00179 -0.00197 0.01534
O9 0.08265 0.10773 -0.01664
O10 0.00461 -0.03009 -0.00846
O11 0.00157 -0.02879 -0.00957
O12 -0.00154 -0.01511 -0.00534
O13 -0.00193 -0.00563 0.01583
O14 -0.01606 -0.00528 0.01192
O15 -0.00277 -0.00494 0.00230
O16 0.00083 -0.00171 0.00122
O17 -0.00342 0.00430 -0.00023
O18 -0.00217 -0.00315 0.00161
O19 0.00168 -0.00383 -0.00457
O20 -0.00047 0.00077 -0.00455
O21 -0.00223 -0.01137 -0.00755
O22 -0.02380 0.05729 0.00000
O23 0.00294 0.03566 0.01059
O24 0.08711 0.11537 -0.01532
O25 0.00572 0.03218 0.01444
O26 -0.02008 0.05302 0.00110
O27 0.00438 0.01282 0.00025
Rb1 -0.00238 0.00854 0.00138
Rb2 0.00738 0.00104 0.01020
Rb3 -0.00615 0.00344 -0.01142
Ag1 0.00044 0.00194 -0.00086
Ag2 -0.00211 -0.00357 -0.00339
Sb1 -0.00085 0.00275 0.00311
Sb2 0.00504 -0.00653 -0.01188
Sb3 0.02255 0.08540 -0.02393
Sb4 0.02928 0.09229 -0.02310
Sb5 0.00678 -0.00686 -0.01224
Sb6 0.00196 0.00145 0.00491
Sb7 -0.02320 0.00614 0.05773
Sb8 -0.16765 -0.48016 -0.04428
Sb9 -0.02419 0.00479 0.05344
Tl1 -0.00167 0.00066 -0.00024
Tl2 0.01508 0.00101 0.01510

Sb8 moved by -0.00422 -0.01439 0.00001
Li1 -0.01399 0.01413 0.00608
Li2 -0.01684 0.01565 0.00811
O1 0.00039 0.00113 0.00405
O2 -0.00353 0.00304 0.00250
O3 0.00138 -0.00239 0.00460
O4 0.00369 -0.00117 -0.00055
O5 0.00034 0.00069 0.00020
O6 -0.00374 -0.01364 0.00221
O7 0.01343 0.00439 -0.01225
O8 0.00022 0.00167 -0.01477
O9 -0.09224 -0.11843 0.01912
O10 -0.00099 0.03124 0.01074
O11 -0.00265 0.03051 0.00915
O12 0.00207 0.01445 0.00541
O13 0.00439 0.00557 -0.01302
O14 0.01170 0.00273 -0.01352
O15 0.00084 0.00458 -0.00285
O16 0.00034 -0.00059 0.00020
O17 -0.00165 -0.00124 -0.00349
O18 0.00178 0.00397 -0.00157
O19 -0.00145 0.00289 0.00722
O20 -0.00012 -0.00011 0.00316
O21 0.00117 0.01207 0.00603
O22 0.02482 -0.05910 0.00275
O23 -0.00340 -0.03473 -0.01228
O24 -0.07909 -0.10411 0.01106
O25 -0.00428 -0.03203 -0.01165
O26 0.01946 -0.05184 -0.00087
O27 -0.00453 -0.01570 0.00016
Rb1 0.00271 -0.00759 0.00146
Rb2 -0.00717 -0.00072 -0.00616
Rb3 0.00511 -0.00396 0.00734
Ag1 0.00014 -0.00166 -0.00148
Ag2 0.00222 0.00134 0.00228
Sb1 -0.00232 -0.00333 -0.00560
Sb2 -0.00740 0.00758 0.00974
Sb3 -0.02372 -0.08496 0.02461
Sb4 -0.02657 -0.09047 0.02426
Sb5 -0.00267 0.00617 0.01347
Sb6 -0.00043 -0.00092 -0.00457
Sb7 0.02288 -0.00654 -0.05718
Sb8 0.16689 0.47869 0.04592
Sb9 0.02489 -0.00290 -0.05472
Tl1 -0.00172 -0.00075 -0.00224
Tl2 -0.01034 -0.00357 -0.01303

Sb8 moved by 0.00120 0.00427 0.01433
Li1 -0.00525 -0.00807 -0.00800
Li2 -0.00926 -0.00708 -0.00665
O1 0.00546 -0.00841 -0.01540
O2 -0.00240 -0.00249 -0.00760
O3 0.00417 0.00091 -0.00442
O4 -0.00088 0.00035 -0.00806
O5 -0.00036 -0.00140 -0.00989
O6 0.01574 0.00983 -0.00582
O7 -0.00067 0.00040 0.00685
O8 0.00405 0.00535 0.00156
O9 0.01810 0.01995 0.02261
O10 0.00080 -0.00244 0.00898
O11 -0.00219 -0.00165 0.00831
O12 -0.00575 -0.02527 0.00343
O13 0.00081 -0.00061 0.00108
O14 -0.00414 -0.00151 0.00491
O15 -0.00085 -0.00084 -0.00380
O16 0.00167 -0.00129 -0.00593
O17 -0.00074 0.00066 -0.00962
O18 -0.00010 0.00086 -0.00334
O19 0.00287 -0.00499 -0.00226
O20 0.00583 -0.00910 -0.01675
O21 -0.00615 -0.02214 0.00089
O22 -0.01006 0.02441 0.04784
O23 0.02656 0.01543 0.14040
O24 0.01168 0.01459 0.02153
O25 0.02354 0.00407 0.11980
O26 -0.01506 0.02819 0.04841
O27 0.01713 0.01278 -0.00930
Rb1 -0.00194 0.00493 -0.00288
Rb2 0.00951 0.00602 0.00643
Rb3 0.00427 -0.00895 0.00095
Ag1 0.00328 -0.00040 0.00572
Ag2 0.00686 -0.01710 0.01198
Sb1 -0.00906 0.00571 0.01808
Sb2 -0.00680 -0.01246 0.00806
Sb3 0.00679 0.01667 -0.02003
Sb4 0.00971 0.02027 -0.01412
Sb5 -0.00454 -0.01204 0.00982
Sb6 -0.00715 0.00687 0.01505
Sb7 -0.07820 0.08343 0.06797
Sb8 0.04386 -0.21453 -0.51963
Sb9 -0.07778 0.07323 0.07421
Tl1 0.00274 -0.00301 0.01072
Tl2 0.02387 0.01090 0.00791

Sb8 moved by -0.00120 -0.00427 -0.01433
Li1 0.00819 0.00619 0.00802
Li2 0.00759 0.00763 0.00623
O1 -0.00296 0.00896 0.01735
O2 -0.00228 0.00385 0.00244
O3 -0.00152 -0.00162 0.00827
O4 0.00492 0.00081 0.00784
O5 -0.00109 0.00107 0.00850
O6 -0.01639 -0.00867 0.00597
O7 0.00264 0.00021 -0.00749
O8 -0.00565 -0.00564 -0.00087
O9 -0.01581 -0.01790 -0.02246
O10 0.00281 0.00383 -0.00673
O11 0.00110 0.00316 -0.00876
O12 0.00637 0.02485 -0.00360
O13 0.00170 0.00054 0.00166
O14 -0.00023 -0.00102 -0.00657
O15 -0.00106 0.00051 0.00324
O16 -0.00049 -0.00102 0.00736
O17 -0.00437 0.00241 0.00593
O18 -0.00031 -0.00005 0.00340
O19 -0.00261 0.00400 0.00492
O20 -0.00642 0.00973 0.01538
O21 0.00502 0.02263 -0.00221
O22 0.01235 -0.02671 -0.04555
O23 -0.02500 -0.01250 -0.12497
O24 -0.01514 -0.01654 -0.02295
O25 -0.02476 -0.00601 -0.13366
O26 0.01389 -0.02712 -0.04781
O27 -0.01749 -0.01584 0.00973
Rb1 0.00224 -0.00399 0.00573
Rb2 -0.00928 -0.00561 -0.00243
Rb3 -0.00525 0.00850 -0.00494
Ag1 -0.00268 0.00066 -0.00807
Ag2 -0.00674 0.01474 -0.01294
Sb1 0.00590 -0.00631 -0.02056
Sb2 0.00452 0.01337 -0.01025
Sb3 -0.00731 -0.01564 0.02016
Sb4 -0.00761 -0.01905 0.01584
Sb5 0.00861 0.01153 -0.00854
Sb6 0.00866 -0.00630 -0.01474
Sb7 0.07673 -0.08203 -0.06621
Sb8 -0.04523 0.21434 0.52037
Sb9 0.07973 -0.07320 -0.07699
Tl1 -0.00614 0.00293 -0.01322
Tl2 -0.01920 -0.01363 -0.00580

Sb9 moved by 0.01500 0.00001 -0.00005
Li1 0.00435 -0.00112 -0.00095
Li2 0.00262 0.01778 0.01593
O1 0.05188 -0.00082 0.02429
O2 0.12546 -0.06605 -0.00096
O3 0.00018 -0.00356 0.01448
O4 0.00393 -0.00062 0.00098
O5 -0.00835 0.00659 0.00882
O6 -0.00190 -0.00002 0.00364
O7 -0.00274 0.00076 0.00182
O8 -0.00273 0.00231 0.00436
O9 -0.00350 -0.00497 0.01123
O10 -0.00551 -0.00061 0.00334
O11 -0.00077 -0.00134 0.01117
O12 0.07458 0.07780 -0.02799
O13 0.00799 -0.02152 -0.01017
O14 0.00229 -0.01983 -0.01124
O15 0.01055 0.01052 0.00056
O16 0.00034 -0.00323 0.00974
O17 -0.01377 0.00427 -0.00090
O18 -0.00183 -0.00019 0.00187
O19 -0.00302 0.00135 0.00499
O20 -0.00267 0.00107 0.00093
O21 -0.00229 -0.00106 0.00132
O22 -0.00342 0.00544 0.01248
O23 0.00322 -0.00148 -0.00025
O24 0.00904 -0.00002 0.00042
O25 0.09603 -0.05920 -0.00020
O26 0.05466 -0.00453 0.01855
O27 0.06194 0.06462 -0.01285
Rb1 -0.00016 -0.00628 0.00917
Rb2 -0.00147 0.00092 0.00075
Rb3 0.00432 -0.00715 0.00103
Ag1 0.00728 0.00398 0.00669
Ag2 -0.00155 0.00013 -0.00165
Sb1 -0.01701 -0.03825 -0.08557
Sb2 0.00074 -0.00182 -0.01067
Sb3 0.00828 0.00339 -0.01074
Sb4 0.01112 0.04159 -0.00438
Sb5 0.01674 0.03919 -0.00406
Sb6 0.01319 0.00391 -0.00833
Sb7 0.00240 -0.00053 -0.00949
Sb8 -0.02525 -0.01870 -0.07433
Sb9 -0.52525 -0.02345 0.08925
Tl1 -0.00417 -0.00471 0.00347
Tl2 0.05419 0.00546 0.01344

Sb9 moved by -0.01500 -0.00001 0.00005
Li1 -0.00154 -0.00075 0.00109
Li2 -0.00429 -0.01700 -0.01632
O1 -0.04893 0.00150 -0.02172
O2 -0.11936 0.05997 -0.00609
O3 0.00251 0.00288 -0.01052
O4 0.00019 0.00175 -0.00119
O5 0.00696 -0.00692 -0.01022
O6 0.00117 0.00119 -0.00349
O7 0.00480 -0.00016 -0.00258
O8 0.00110 -0.00263 -0.00375
O9 0.00502 0.00609 -0.01131
O10 0.00907 0.00204 -0.00100
O11 -0.00038 0.00292 -0.01158
O12 -0.07692 -0.08455 0.02983
O13 -0.00558 0.02146 0.01291
O14 -0.00666 0.01730 0.00978
O15 -0.01240 -0.01084 -0.00106
O16 0.00087 0.00090 -0.00839
O17 0.00876 -0.00131 -0.00282
O18 0.00141 0.00101 -0.00181
O19 0.00327 -0.00233 -0.00236
O20 0.00208 -0.00046 -0.00231
O21 0.00112 0.00176 -0.00267
O22 0.00577 -0.00770 -0.00993
O23 -0.00361 0.00270 -0.00064
O24 -0.01174 -0.00094 -0.00183
O25 -0.10163 0.06570 0.00446
O26 -0.05631 0.00558 -0.01859
O27 -0.06005 -0.06284 0.01211
Rb1 0.00040 0.00720 -0.00630
Rb2 0.00157 -0.00057 0.00321
Rb3 -0.00529 0.00666 -0.00504
Ag1 -0.00669 -0.00376 -0.00904
Ag2 0.00167 -0.00242 0.00057
Sb1 0.01351 0.03716 0.08238
Sb2 -0.00304 0.00283 0.00851
Sb3 -0.00891 -0.00273 0.01118
Sb4 -0.00892 -0.04030 0.00585
Sb5 -0.01275 -0.03962 0.00533
Sb6 -0.01163 -0.00325 0.00860
Sb7 -0.00244 0.00058 0.00986
Sb8 0.02377 0.01855 0.07579
Sb9 0.52288 0.02693 -0.09160
Tl1 0.00085 0.00460 -0.00593
Tl2 -0.04969 -0.00813 -0.01131

Sb9 moved by 0.00422 0.01439 -0.00001
Li1 0.00204 -0.00191 0.00043
Li2 0.01565 0.01946 0.02390
O1 0.01422 0.03457 0.02849
O2 -0.02160 0.04494 -0.00237
O3 0.00641 0.01218 0.00107
O4 0.00342 -0.00196 -0.00431
O5 0.00163 -0.00206 -0.00412
O6 0.00066 0.00233 -0.00109
O7 0.00179 0.00177 0.00101
O8 -0.00074 -0.00128 0.00235
O9 0.00560 0.01412 -0.00087
O10 -0.00918 -0.00258 0.00812
O11 -0.00500 -0.00263 0.01709
O12 0.08868 0.13244 -0.04233
O13 0.00452 -0.03323 -0.00856
O14 -0.00223 -0.03241 -0.01038
O15 -0.00094 -0.01577 -0.00380
O16 -0.00398 -0.00633 0.01201
O17 -0.01996 0.00376 0.00572
O18 -0.00017 -0.00394 0.00202
O19 -0.00005 -0.00034 0.00190
O20 -0.00033 0.00333 -0.00033
O21 -0.00160 -0.00297 0.00256
O22 0.00401 -0.00386 -0.00352
O23 0.00129 -0.00034 -0.00460
O24 -0.00232 -0.01520 -0.00724
O25 -0.02381 0.05691 0.00780
O26 0.01332 0.03347 0.01473
O27 0.08888 0.13373 -0.02608
Rb1 -0.00638 0.00350 -0.00815
Rb2 0.00044 0.00059 0.00292
Rb3 -0.00343 0.00606 -0.00216
Ag1 0.01056 0.00478 0.00914
Ag2 0.00029 0.00054 0.00003
Sb1 -0.03739 0.00706 0.04707
Sb2 -0.00216 0.00426 0.00124
Sb3 0.00728 -0.00563 -0.01218
Sb4 0.02831 0.08894 -0.02158
Sb5 0.03990 0.08758 -0.01832
Sb6 0.00514 -0.00685 -0.01054
Sb7 -0.00117 0.00207 0.00381
Sb8 -0.03111 0.00504 0.05179
Sb9 -0.17072 -0.54769 -0.04753
Tl1 -0.00974 0.00102 -0.01190
Tl2 0.00994 -0.01744 0.00680

Sb9 moved by -0.00422 -0.01439 0.00001
Li1 0.00077 0.00001 -0.00032
Li2 -0.01684 -0.01862 -0.02395
O1 -0.01176 -0.03381 -0.02701
O2 0.01720 -0.04316 -0.00277
O3 -0.00372 -0.01278 0.00277
O4 0.00067 0.00307 0.00411
O5 -0.00305 0.00167 0.00269
O6 -0.00139 -0.00116 0.00124
O7 0.00027 -0.00118 -0.00174
O8 -0.00088 0.00093 -0.00171
O9 -0.00407 -0.01308 0.00089
O10 0.01275 0.00392 -0.00570
O11 0.00393 0.00421 -0.01757
O12 -0.09992 -0.14753 0.04747
O13 -0.00206 0.03308 0.01132
O14 -0.00218 0.02996 0.00895
O15 -0.00112 0.01543 0.00340
O16 0.00515 0.00402 -0.01066
O17 0.01493 -0.00075 -0.00947
O18 -0.00022 0.00475 -0.00195
O19 0.00030 -0.00062 0.00070
O20 -0.00023 -0.00270 -0.00108
O21 0.00046 0.00367 -0.00390
O22 -0.00163 0.00162 0.00607
O23 -0.00166 0.00158 0.00371
O24 -0.00028 0.01418 0.00570
O25 0.02375 -0.05655 -0.00534
O26 -0.01477 -0.03252 -0.01453
O27 -0.07825 -0.12148 0.02254
Rb1 0.00676 -0.00252 0.01106
Rb2 -0.00031 -0.00025 0.00106
Rb3 0.00245 -0.00655 -0.00185
Ag1 -0.01005 -0.00448 -0.01153
Ag2 -0.00018 -0.00283 -0.00111
Sb1 0.03441 -0.00710 -0.04960
Sb2 -0.00012 -0.00322 -0.00340
Sb3 -0.00800 0.00643 0.01258
Sb4 -0.02661 -0.08778 0.02333
Sb5 -0.03544 -0.08780 0.01927
Sb6 -0.00361 0.00735 0.01084
Sb7 0.00110 -0.00204 -0.00341
Sb8 0.02904 -0.00590 -0.05056
Sb9 0.17318 0.54682 0.04472
Tl1 0.00630 -0.00117 0.00937
Tl2 -0.00512 0.01487 -0.00464

Sb9 moved by 0.00120 0.00427 0.01433
Li1 0.00222 0.00001 0.00227
Li2 0.01910 0.02626 0.00199
O1 0.02531 0.02776 0.12369
O2 -0.01143 0.02231 0.04379
O3 0.01753 0.01160 -0.00633
O4 0.00885 -0.00811 -0.01353
O5 0.00387 -0.00189 -0.00152
O6 0.00246 0.00149 -0.00572
O7 0.00119 0.00084 -0.00949
O8 -0.00085 0.00079 -0.00952
O9 0.01849 0.00923 -0.00544
O10 0.00249 -0.00163 0.00397
O11 0.00081 0.00191 0.00062
O12 0.00738 0.00723 0.01645
O13 0.00094 -0.00259 0.01291
O14 -0.00475 -0.00289 0.00887
O15 -0.00165 -0.02086 0.00549
O16 -0.00076 -0.00161 0.00343
O17 -0.00418 0.00138 0.00346
O18 -0.00214 0.00093 -0.00324
O19 0.00118 -0.00045 -0.00756
O20 -0.00070 0.00204 -0.00810
O21 -0.00004 -0.00011 -0.00519
O22 0.00482 -0.00462 -0.00349
O23 0.00736 -0.00791 -0.01873
O24 -0.00519 -0.02799 0.00334
O25 -0.01027 0.02923 0.05098
O26 0.03773 0.01239 0.11510
O27 0.00816 0.00987 0.02286
Rb1 0.00602 -0.01094 0.00501
Rb2 0.00207 0.00052 0.00991
Rb3 -0.00300 0.00299 -0.00644
Ag1 0.01805 0.01150 0.00164
Ag2 0.00258 -0.00174 0.00576
Sb1 -0.09307 0.06666 0.05879
Sb2 -0.00862 0.00260 0.01402
Sb3 -0.00522 -0.00888 0.01328
Sb4 0.00750 0.01415 -0.01403
Sb5 0.01417 0.01594 -0.01194
Sb6 -0.00521 -0.00867 0.00325
Sb7 -0.00879 0.00828 0.01679
Sb8 -0.08984 0.07936 0.07605
Sb9 0.03567 -0.23237 -0.49700
Tl1 0.00696 -0.01792 0.01099
Tl2 -0.00722 -0.00603 -0.00742

Sb9 moved by -0.00120 -0.00427 -0.01433
Li1 0.00059 -0.00188 -0.00216
Li2 -0.02031 -0.02528 -0.00248
O1 -0.02571 -0.03158 -0.13767
O2 0.00629 -0.02056 -0.04860
O3 -0.01506 -0.01237 0.01021
O4 -0.00477 0.00926 0.01331
O5 -0.00533 0.00155 0.00008
O6 -0.00320 -0.00032 0.00586
O7 0.00086 -0.00022 0.00873
O8 -0.00078 -0.00115 0.01017
O9 -0.01686 -0.00810 0.00548
O10 0.00110 0.00298 -0.00155
O11 -0.00194 -0.00034 -0.00100
O12 -0.00565 -0.00636 -0.01701
O13 0.00150 0.00254 -0.01017
O14 0.00033 0.00032 -0.01032
O15 -0.00030 0.02064 -0.00609
O16 0.00194 -0.00070 -0.00211
O17 -0.00082 0.00168 -0.00728
O18 0.00179 -0.00012 0.00329
O19 -0.00093 -0.00053 0.01018
O20 0.00012 -0.00143 0.00670
O21 -0.00112 0.00080 0.00386
O22 -0.00242 0.00234 0.00603
O23 -0.00771 0.00912 0.01785
O24 0.00251 0.02676 -0.00469
O25 0.01122 -0.02919 -0.04906
O26 -0.03609 -0.00871 -0.10064
O27 -0.00916 -0.01415 -0.02229
Rb1 -0.00571 0.01181 -0.00220
Rb2 -0.00195 -0.00018 -0.00596
Rb3 0.00204 -0.00349 0.00243
Ag1 -0.01761 -0.01134 -0.00399
Ag2 -0.00246 -0.00053 -0.00683
Sb1 0.09150 -0.06853 -0.06247
Sb2 0.00635 -0.00157 -0.01614
Sb3 0.00458 0.00952 -0.01292
Sb4 -0.00511 -0.01238 0.01525
Sb5 -0.01029 -0.01680 0.01335
Sb6 0.00675 0.00933 -0.00283
Sb7 0.00872 -0.00821 -0.01639
Sb8 0.08649 -0.07835 -0.07337
Sb9 -0.03512 0.23436 0.49740
Tl1 -0.01040 0.01796 -0.01356
Tl2 0.01212 0.00342 0.00960

Tl1 moved by 0.01500 0.00001 -0.00005
Li1 0.00153 -0.00124 0.00072
Li2 -0.00041 0.00037 0.00114
O1 0.00136 0.00257 0.00104
O2 -0.00456 0.00221 -0.00347
O3 -0.00618 0.00217 0.00269
O4 -0.00219 0.00488 0.00172
O5 -0.00258 0.00377 0.00180
O6 -0.00223 -0.00096 -0.00098
O7 0.00186 0.00143 -0.00365
O8 0.00484 0.00161 -0.00188
O9 0.00191 0.00112 -0.00121
O10 0.00340 -0.00001 -0.00159
O11 0.00112 0.00032 -0.00128
O12 0.00082 -0.00037 -0.00153
O13 0.00134 -0.00319 -0.00322
O14 -0.00373 -0.00156 -0.00223
O15 -0.00447 -0.00054 0.00015
O16 -0.00451 0.00107 -0.00021
O17 -0.01194 0.00407 0.00077
O18 0.00752 -0.00026 0.00321
O19 -0.00564 -0.00032 -0.00088
O20 -0.00017 -0.00045 -0.00185
O21 0.00217 0.00133 -0.00642
O22 0.00148 -0.00226 -0.00060
O23 0.00155 -0.00117 -0.00289
O24 -0.00010 -0.00055 -0.00234
O25 0.00308 -0.00063 -0.00244
O26 -0.00005 0.00059 -0.00189
O27 -0.00258 -0.00090 -0.00438
Rb1 0.00102 0.00026 0.00237
Rb2 0.00093 -0.00312 -0.00291
Rb3 -0.00059 -0.00286 -0.00659
Ag1 -0.00253 0.00344 -0.00373
Ag2 0.00045 0.00271 -0.00300
Sb1 0.00619 -0.00853 -0.00478
Sb2 -0.00199 -0.02025 0.00729
Sb3 -0.00615 -0.00325 0.00678
Sb4 -0.00036 0.00240 0.00716
Sb5 0.02246 0.00746 0.01274
Sb6 0.04970 0.00245 -0.00572
Sb7 0.00447 0.00835 0.01526
Sb8 -0.00366 0.00061 0.00511
Sb9 -0.00233 -0.00690 0.01084
Tl1 -0.05306 0.00452 -0.00927
Tl2 0.00277 -0.00036 0.00018

Tl1 moved by -0.01500 -0.00001 0.00005
Li1 0.00129 -0.00065 -0.00060
Li2 -0.00116 0.00018 -0.00167
O1 0.00126 -0.00214 0.00095
O2 -0.00013 -0.00086 -0.00167
O3 0.00885 -0.00274 0.00113
O4 0.00627 -0.00377 -0.00192
O5 0.00108 -0.00410 -0.00321
O6 0.00148 0.00216 0.00113
O7 0.00014 -0.00083 0.00295
O8 -0.00657 -0.00192 0.00249
O9 -0.00038 0.00003 0.00124
O10 0.00028 0.00136 0.00389
O11 -0.00225 0.00120 0.00077
O12 -0.00020 -0.00030 0.00141
O13 0.00124 0.00310 0.00603
O14 -0.00071 -0.00098 0.00066
O15 0.00252 0.00007 -0.00073
O16 0.00608 -0.00328 0.00154
O17 0.00684 -0.00098 -0.00459
O18 -0.00901 0.00148 -0.00349
O19 0.00586 -0.00060 0.00358
O20 -0.00083 0.00083 0.00033
O21 -0.00347 -0.00066 0.00503
O22 0.00088 -0.00002 0.00313
O23 -0.00191 0.00238 0.00199
O24 -0.00260 -0.00046 0.00097
O25 -0.00172 0.00049 0.00470
O26 -0.00131 0.00053 0.00226
O27 0.00248 -0.00206 0.00474
Rb1 -0.00072 0.00069 0.00046
Rb2 -0.00087 0.00345 0.00682
Rb3 -0.00031 0.00236 0.00261
Ag1 0.00315 -0.00317 0.00143
Ag2 -0.00039 -0.00494 0.00188
Sb1 -0.00948 0.00793 0.00241
Sb2 -0.00006 0.02149 -0.00962
Sb3 0.00556 0.00400 -0.00627
Sb4 0.00259 -0.00086 -0.00568
Sb5 -0.01829 -0.00784 -0.01105
Sb6 -0.04856 -0.00217 0.00594
Sb7 -0.00445 -0.00835 -0.01507
Sb8 0.00179 -0.00104 -0.00406
Sb9 0.00263 0.00827 -0.01215
Tl1 0.05099 -0.00492 0.00729
Tl2 0.00210 -0.00229 0.00201

Tl1 moved by 0.00422 0.01439 -0.00001
Li1 0.00127 -0.00036 -0.00034
Li2 -0.00082 0.00003 -0.00025
O1 0.00275 0.00821 0.00098
O2 0.00023 -0.00070 -0.00113
O3 0.00204 0.00078 0.00166
O4 0.00353 -0.00183 -0.00097
O5 0.00186 -0.00444 -0.00202
O6 -0.00171 -0.00471 0.00001
O7 0.00369 0.00017 0.00231
O8 0.00286 0.00370 0.00079
O9 -0.00001 -0.00201 0.00310
O10 0.00209 0.00034 0.00066
O11 -0.00054 0.00225 0.00180
O12 -0.00153 -0.00402 0.00211
O13 -0.00004 -0.00074 -0.00163
O14 -0.00305 -0.00069 -0.00137
O15 -0.00187 -0.00397 -0.00031
O16 -0.00006 0.00237 -0.00252
O17 -0.00565 0.00485 -0.00286
O18 0.00220 0.00787 -0.00212
O19 -0.00268 0.00264 -0.00012
O20 -0.00029 0.00624 -0.00307
O21 0.00228 0.00783 -0.00335
O22 0.00088 -0.00135 0.00129
O23 0.00008 -0.00191 -0.00229
O24 -0.00078 0.00072 -0.00152
O25 0.00062 0.00104 0.00456
O26 -0.00023 0.00052 0.00093
O27 0.00197 0.00272 -0.00034
Rb1 0.00019 0.00037 0.00116
Rb2 -0.00261 0.00032 0.00528
Rb3 -0.00304 0.00011 0.00183
Ag1 0.00310 0.00763 -0.00279
Ag2 0.00390 0.00365 -0.00189
Sb1 -0.01244 0.01089 0.00089
Sb2 -0.01718 0.01562 -0.00578
Sb3 -0.00427 -0.00831 -0.01241
Sb4 0.00179 0.00295 0.00387
Sb5 0.01216 -0.00139 0.01066
Sb6 0.01717 -0.01915 -0.00010
Sb7 0.00580 0.00541 0.01572
Sb8 -0.00028 0.00032 -0.00137
Sb9 -0.00496 0.00104 -0.01564
Tl1 -0.01163 -0.04494 0.00699
Tl2 0.00320 -0.00006 -0.00039

Tl1 moved by -0.00422 -0.01439 0.00001
Li1 0.00154 -0.00153 0.00046
Li2 -0.00075 0.00050 -0.00031
O1 -0.00011 -0.00819 0.00112
O2 -0.00498 0.00205 -0.00403
O3 0.00063 -0.00154 0.00220
O4 0.00051 0.00303 0.00079
O5 -0.00325 0.00411 0.00063
O6 0.00100 0.00588 0.00015
O7 -0.00161 0.00045 -0.00307
O8 -0.00446 -0.00367 -0.00052
O9 0.00155 0.00316 -0.00306
O10 0.00159 0.00102 0.00164
O11 -0.00060 -0.00071 -0.00229
O12 0.00217 0.00339 -0.00227
O13 0.00259 0.00077 0.00451
O14 -0.00142 -0.00181 -0.00018
O15 -0.00006 0.00365 -0.00025
O16 0.00142 -0.00463 0.00392
O17 0.00053 -0.00180 -0.00084
O18 -0.00273 -0.00700 0.00209
O19 0.00295 -0.00368 0.00276
O20 -0.00067 -0.00604 0.00156
O21 -0.00351 -0.00720 0.00193
O22 0.00150 -0.00094 0.00123
O23 -0.00042 0.00310 0.00143
O24 -0.00193 -0.00175 0.00015
O25 0.00071 -0.00120 -0.00236
O26 -0.00117 0.00059 -0.00054
O27 -0.00215 -0.00578 0.00080
Rb1 0.00012 0.00057 0.00168
Rb2 0.00274 0.00007 -0.00134
Rb3 0.00207 -0.00067 -0.00586
Ag1 -0.00254 -0.00746 0.00051
Ag2 -0.00373 -0.00593 0.00080
Sb1 0.00938 -0.01156 -0.00338
Sb2 0.01467 -0.01473 0.00362
Sb3 0.00357 0.00896 0.01281
Sb4 0.00045 -0.00145 -0.00237
Sb5 -0.00806 0.00063 -0.00940
Sb6 -0.01567 0.02001 0.00043
Sb7 -0.00591 -0.00529 -0.01557
Sb8 -0.00158 -0.00072 0.00242
Sb9 0.00550 0.00050 0.01458
Tl1 0.00847 0.04540 -0.00914
Tl2 0.00162 -0.00256 0.00257

Tl1 moved by 0.00120 0.00427 0.01433
Li1 0.00152 -0.00112 0.00107
Li2 -0.00046 0.00051 0.00158
O1 -0.00113 0.00720 0.00088
O2 -0.00361 0.00164 -0.00294
O3 -0.00136 -0.00055 0.00449
O4 0.00066 0.00175 0.00241
O5 -0.00127 0.00032 0.00260
O6 -0.00131 0.00059 -0.00008
O7 -0.00044 0.00242 -0.00218
O8 -0.00002 -0.00261 0.00702
O9 0.00179 0.00233 -0.00306
O10 0.00243 0.00021 -0.00442
O11 0.00109 0.00031 -0.00493
O12 0.00089 0.00084 -0.00225
O13 0.00006 -0.00168 -0.00079
O14 -0.00305 -0.00212 -0.00362
O15 -0.00231 -0.00032 0.00073
O16 -0.00670 -0.00167 0.00457
O17 -0.00399 0.00285 0.00072
O18 -0.00216 0.00066 0.00272
O19 -0.00327 0.00018 0.00218
O20 0.00097 0.00250 0.00444
O21 -0.00272 0.00011 -0.00527
O22 0.00082 -0.00315 -0.00283
O23 0.00046 -0.00180 -0.00347
O24 -0.00099 -0.00135 -0.00410
O25 0.00139 0.00075 -0.00383
O26 -0.00102 0.00071 -0.00338
O27 -0.00193 -0.00116 -0.00174
Rb1 0.00074 0.00019 0.00307
Rb2 -0.00496 0.00450 0.00575
Rb3 -0.00543 0.00478 0.00426
Ag1 -0.00133 0.00223 -0.00363
Ag2 -0.00187 -0.00059 -0.00207
Sb1 0.00335 -0.00176 -0.00695
Sb2 0.00524 -0.00950 -0.00493
Sb3 -0.00284 -0.01098 0.01899
Sb4 -0.00011 0.00357 0.01154
Sb5 0.01594 0.00500 0.00287
Sb6 0.01629 -0.00296 -0.00961
Sb7 0.01165 0.01267 0.00746
Sb8 -0.00331 0.00169 0.01170
Sb9 0.00330 -0.01127 0.01029
Tl1 -0.01246 -0.00314 -0.03702
Tl2 0.00145 -0.00275 0.00178

Tl1 moved by -0.00120 -0.00427 -0.01433
Li1 0.00129 -0.00077 -0.00094
Li2 -0.00109 0.00003 -0.00211
O1 0.00362 -0.00656 0.00122
O2 -0.00108 -0.00029 -0.00215
O3 0.00406 -0.00019 -0.00062
O4 0.00341 -0.00059 -0.00262
O5 -0.00016 -0.00066 -0.00397
O6 0.00058 0.00059 0.00020
O7 0.00250 -0.00185 0.00139
O8 -0.00166 0.00251 -0.00659
O9 -0.00023 -0.00116 0.00306
O10 0.00125 0.00112 0.00675
O11 -0.00225 0.00121 0.00444
O12 -0.00029 -0.00152 0.00215
O13 0.00244 0.00163 0.00368
O14 -0.00144 -0.00040 0.00208
O15 0.00038 -0.00006 -0.00126
O16 0.00784 -0.00062 -0.00301
O17 -0.00111 0.00023 -0.00436
O18 0.00186 0.00013 -0.00263
O19 0.00356 -0.00116 0.00037
O20 -0.00173 -0.00200 -0.00593
O21 0.00142 0.00054 0.00355
O22 0.00158 0.00088 0.00532
O23 -0.00080 0.00304 0.00254
O24 -0.00174 0.00033 0.00271
O25 -0.00007 -0.00084 0.00601
O26 -0.00040 0.00043 0.00373
O27 0.00171 -0.00185 0.00219
Rb1 -0.00045 0.00076 -0.00023
Rb2 0.00523 -0.00426 -0.00186
Rb3 0.00430 -0.00514 -0.00814
Ag1 0.00193 -0.00191 0.00129
Ag2 0.00197 -0.00174 0.00102
Sb1 -0.00656 0.00127 0.00443
Sb2 -0.00749 0.01046 0.00289
Sb3 0.00222 0.01200 -0.01873
Sb4 0.00240 -0.00199 -0.01004
Sb5 -0.01160 -0.00560 -0.00176
Sb6 -0.01477 0.00352 0.00999
Sb7 -0.01197 -0.01281 -0.00701
Sb8 0.00145 -0.00213 -0.01048
Sb9 -0.00272 0.01236 -0.01156
Tl1 0.00925 0.00294 0.03466
Tl2 0.00334 0.00012 0.00035

Tl2 moved by 0.01500 0.00001 -0.00005
Li1 -0.00137 -0.00054 0.00041
Li2 0.00210 -0.00169 -0.00241
O1 -0.00727 0.00290 0.00176
O2 -0.00480 0.00582 -0.00345
O3 -0.00067 0.00083 -0.00319
O4 0.00070 0.00029 -0.00195
O5 -0.00009 -0.00391 -0.00666
O6 0.00081 0.00078 -0.00231
O7 0.00353 0.00006 -0.00176
O8 0.00075 -0.00083 -0.00286
O9 0.00224 0.00278 -0.00707
O10 0.00532 0.00274 0.00060
O11 -0.00119 0.00240 -0.00229
O12 -0.00169 0.00350 0.00286
O13 0.00026 0.00228 0.00447
O14 -0.00502 0.00233 0.00194
O15 -0.00421 -0.00203 -0.00032
O16 -0.00193 0.00029 -0.00110
O17 -0.00296 0.00239 -0.00210
O18 0.00087 0.00091 -0.00177
O19 0.00098 -0.00103 -0.00082
O20 0.00169 0.00007 -0.00471
O21 0.00025 0.00091 -0.00206
O22 0.00281 -0.00403 -0.00231
O23 -0.00061 -0.00057 -0.00306
O24 -0.00437 -0.00260 -0.00139
O25 0.00121 0.00472 0.00028
O26 -0.00981 0.00270 -0.00005
O27 -0.00864 0.00086 0.00144
Rb1 0.00204 0.00186 -0.00082
Rb2 0.00096 -0.00007 0.00303
Rb3 -0.00239 0.00464 -0.00369
Ag1 0.00134 -0.00623 -0.01235
Ag2 0.00109 -0.00174 0.00039
Sb1 0.01311 0.00797 0.01574
Sb2 -0.00322 0.00176 0.00610
Sb3 -0.00523 -0.00608 0.00897
Sb4 0.00327 -0.01350 0.00292
Sb5 0.01033 -0.00804 -0.00249
Sb6 -0.00222 -0.00401 0.01136
Sb7 -0.00252 0.00190 0.00618
Sb8 0.00970 0.00993 0.01936
Sb9 0.05224 -0.00663 -0.01287
Tl1 -0.00139 0.00071 -0.00252
Tl2 -0.04607 -0.00475 0.00059

Tl2 moved by -0.01500 -0.00001 0.00005
Li1 0.00418 -0.00138 -0.00036
Li2 -0.00365 0.00226 0.00189
O1 0.00986 -0.00231 0.00033
O2 -0.00061 -0.00473 -0.00166
O3 0.00327 -0.00160 0.00712
O4 0.00335 0.00089 0.00177
O5 -0.00144 0.00360 0.00529
O6 -0.00155 0.00038 0.00245
O7 -0.00148 0.00055 0.00104
O8 -0.00237 0.00050 0.00348
O9 -0.00053 -0.00159 0.00713
O10 -0.00152 -0.00142 0.00173
O11 0.00011 -0.00086 0.00175
O12 0.00274 -0.00413 -0.00292
O13 0.00232 -0.00239 -0.00161
O14 0.00053 -0.00481 -0.00348
O15 0.00233 0.00180 -0.00022
O16 0.00307 -0.00260 0.00252
O17 -0.00224 0.00078 -0.00167
O18 -0.00126 -0.00007 0.00182
O19 -0.00076 0.00007 0.00342
O20 -0.00228 0.00056 0.00320
O21 -0.00140 -0.00021 0.00072
O22 -0.00041 0.00175 0.00480
O23 0.00028 0.00177 0.00211
O24 0.00165 0.00151 0.00001
O25 0.00083 -0.00442 0.00199
O26 0.00843 -0.00164 0.00033
O27 0.00841 -0.00406 -0.00098
Rb1 -0.00173 -0.00095 0.00372
Rb2 -0.00084 0.00043 0.00093
Rb3 0.00144 -0.00514 -0.00033
Ag1 -0.00082 0.00634 0.00978
Ag2 -0.00100 -0.00055 -0.00146
Sb1 -0.01634 -0.00878 -0.01869
Sb2 0.00096 -0.00077 -0.00826
Sb3 0.00451 0.00684 -0.00864
Sb4 -0.00123 0.01483 -0.00132
Sb5 -0.00618 0.00744 0.00362
Sb6 0.00388 0.00458 -0.01095
Sb7 0.00247 -0.00182 -0.00571
Sb8 -0.01160 -0.01022 -0.01790
Sb9 -0.05149 0.00819 0.01162
Tl1 -0.00205 -0.00076 -0.00005
Tl2 0.05015 0.00221 0.00164

Tl2 moved by 0.00422 0.01439 -0.00001
Li1 0.00023 -0.00192 0.00204
Li2 -0.00115 0.00018 0.00068
O1 -0.00286 0.00304 -0.00021
O2 -0.00367 0.00480 -0.00642
O3 0.00347 0.00429 0.00085
O4 0.00134 0.00058 -0.00030
O5 -0.00015 -0.00091 -0.00335
O6 0.00053 0.00205 -0.00079
O7 0.00151 0.00183 0.00269
O8 -0.00033 -0.00065 0.00072
O9 0.00538 0.00833 -0.00130
O10 0.00754 0.00220 0.00299
O11 0.00241 0.00079 0.00201
O12 0.00115 0.00637 -0.00276
O13 0.00354 -0.00244 0.00002
O14 -0.00036 -0.00419 -0.00197
O15 -0.00269 -0.00585 -0.00006
O16 0.00346 -0.00352 0.00327
O17 -0.00037 0.00938 -0.00378
O18 -0.00218 -0.00301 0.00242
O19 0.00051 -0.00082 0.00210
O20 -0.00113 0.00194 0.00301
O21 -0.00145 -0.00223 0.00234
O22 0.00075 -0.00334 -0.00232
O23 -0.00080 0.00094 -0.00081
O24 -0.00279 -0.00623 -0.00095
O25 0.00492 0.00985 -0.00154
O26 -0.00552 0.00353 -0.00176
O27 0.00028 0.00047 -0.00016
Rb1 0.00248 0.00194 -0.00100
Rb2 -0.00003 0.00028 0.00171
Rb3 0.00251 0.01074 -0.00109
Ag1 -0.00548 0.00247 0.00695
Ag2 0.00000 -0.00061 -0.00067
Sb1 0.00621 0.00121 0.01101
Sb2 -0.00062 0.00268 -0.00019
Sb3 -0.00466 -0.00623 -0.01312
Sb4 -0.01401 0.01374 0.00074
Sb5 -0.00883 0.01215 0.00244
Sb6 -0.00268 -0.00156 -0.01507
Sb7 0.00089 0.00085 -0.00017
Sb8 0.00659 0.00356 0.01758
Sb9 0.02141 -0.01957 -0.00398
Tl1 -0.00069 0.00116 -0.00343
Tl2 -0.01468 -0.04826 0.00169

Tl2 moved by -0.00422 -0.01439 0.00001
Li1 0.00258 -0.00002 -0.00196
Li2 -0.00038 0.00033 -0.00123
O1 0.00538 -0.00245 0.00217
O2 -0.00129 -0.00353 0.00126
O3 -0.00082 -0.00497 0.00297
O4 0.00273 0.00057 0.00011
O5 -0.00133 0.00052 0.00194
O6 -0.00127 -0.00088 0.00093
O7 0.00055 -0.00126 -0.00342
O8 -0.00130 0.00031 -0.00009
O9 -0.00373 -0.00716 0.00142
O10 -0.00391 -0.00114 -0.00050
O11 -0.00359 0.00072 -0.00252
O12 -0.00042 -0.00708 0.00268
O13 -0.00105 0.00234 0.00285
O14 -0.00409 0.00165 0.00042
O15 0.00078 0.00546 -0.00048
O16 -0.00228 0.00119 -0.00183
O17 -0.00490 -0.00576 -0.00023
O18 0.00176 0.00382 -0.00235
O19 -0.00027 -0.00015 0.00050
O20 0.00055 -0.00129 -0.00445
O21 0.00030 0.00294 -0.00371
O22 0.00163 0.00107 0.00478
O23 0.00045 0.00029 -0.00011
O24 0.00005 0.00522 -0.00044
O25 -0.00300 -0.00955 0.00375
O26 0.00408 -0.00238 0.00211
O27 -0.00051 -0.00347 0.00055
Rb1 -0.00221 -0.00098 0.00386
Rb2 0.00016 0.00006 0.00226
Rb3 -0.00349 -0.01124 -0.00295
Ag1 0.00619 -0.00216 -0.00937
Ag2 0.00010 -0.00168 -0.00040
Sb1 -0.00942 -0.00171 -0.01354
Sb2 -0.00164 -0.00166 -0.00198
Sb3 0.00406 0.00718 0.01360
Sb4 0.01649 -0.01218 0.00069
Sb5 0.01278 -0.01272 -0.00120
Sb6 0.00419 0.00200 0.01530
Sb7 -0.00095 -0.00081 0.00064
Sb8 -0.00841 -0.00408 -0.01621
Sb9 -0.02087 0.02074 0.00275
Tl1 -0.00270 -0.00122 0.00088
Tl2 0.01900 0.04517 0.00055

Tl2 moved by 0.00120 0.00427 0.01433
Li1 -0.00136 0.00218 0.00520
Li2 -0.00007 0.00017 -0.00124
O1 -0.00275 0.00167 0.00249
O2 -0.00914 0.00063 -0.00269
O3 -0.00108 -0.00031 -0.00126
O4 0.00206 -0.00017 -0.00217
O5 0.00130 -0.00049 -0.00153
O6 0.00009 -0.00021 -0.00311
O7 0.00293 0.00005 -0.00544
O8 -0.00063 -0.00051 -0.00447
O9 0.00159 0.00057 -0.00028
O10 0.00243 -0.00031 0.00402
O11 -0.00250 0.00298 -0.00155
O12 -0.00730 0.00226 0.00091
O13 0.00001 0.00179 0.00471
O14 -0.00332 0.00034 0.00197
O15 -0.00218 -0.00038 0.00005
O16 -0.00155 0.00015 -0.00091
O17 -0.00544 0.00518 -0.00429
O18 0.00116 0.00223 -0.00243
O19 0.00073 -0.00083 -0.00177
O20 0.00110 -0.00107 -0.00288
O21 0.00009 0.00182 -0.00327
O22 0.00136 -0.00416 -0.00210
O23 -0.00108 -0.00090 -0.00435
O24 -0.00305 -0.00059 -0.00075
O25 0.00321 0.00279 0.00458
O26 -0.00468 0.00101 0.00141
O27 -0.00388 -0.00147 0.00249
Rb1 -0.00042 0.00016 0.00122
Rb2 0.00073 -0.00010 0.00319
Rb3 -0.00153 0.00176 -0.00447
Ag1 -0.01103 0.01135 0.01066
Ag2 0.00095 -0.00166 0.00079
Sb1 0.00758 0.00523 0.00591
Sb2 -0.00249 0.00224 0.00773
Sb3 -0.00154 -0.01005 0.01655
Sb4 0.00624 -0.00790 -0.00366
Sb5 0.00936 -0.00497 -0.00468
Sb6 0.00144 -0.00587 0.01373
Sb7 -0.00209 0.00159 0.00923
Sb8 0.01239 0.01176 0.00824
Sb9 0.01816 -0.00301 -0.01175
Tl1 -0.00226 -0.00090 -0.00074
Tl2 -0.00357 -0.01404 -0.03326

Tl2 moved by -0.00120 -0.00427 -0.01433
Li1 0.00410 -0.00400 -0.00501
Li2 -0.00143 0.00033 0.00066
O1 0.00526 -0.00111 -0.00056
O2 0.00454 0.00069 -0.00255
O3 0.00377 -0.00043 0.00511
O4 0.00202 0.00133 0.00197
O5 -0.00279 0.00010 0.00007
O6 -0.00082 0.00137 0.00325
O7 -0.00083 0.00056 0.00468
O8 -0.00100 0.00019 0.00506
O9 0.00024 0.00057 0.00076
O10 0.00128 0.00165 -0.00175
O11 0.00133 -0.00141 0.00107
O12 0.00781 -0.00285 -0.00102
O13 0.00251 -0.00188 -0.00189
O14 -0.00117 -0.00281 -0.00350
O15 0.00026 0.00002 -0.00062
O16 0.00270 -0.00245 0.00231
O17 0.00038 -0.00221 0.00049
O18 -0.00155 -0.00138 0.00246
O19 -0.00047 -0.00016 0.00439
O20 -0.00167 0.00170 0.00139
O21 -0.00125 -0.00112 0.00191
O22 0.00103 0.00185 0.00462
O23 0.00071 0.00210 0.00344
O24 0.00032 -0.00044 -0.00060
O25 -0.00184 -0.00297 -0.00248
O26 0.00322 0.00011 -0.00099
O27 0.00361 -0.00153 -0.00212
Rb1 0.00072 0.00080 0.00159
Rb2 -0.00061 0.00045 0.00077
Rb3 0.00054 -0.00229 0.00046
Ag1 0.01235 -0.01178 -0.01373
Ag2 -0.00083 -0.00064 -0.00186
Sb1 -0.01095 -0.00586 -0.00834
Sb2 0.00019 -0.00127 -0.00988
Sb3 0.00090 0.01064 -0.01596
Sb4 -0.00396 0.00939 0.00504
Sb5 -0.00528 0.00424 0.00597
Sb6 0.00003 0.00661 -0.01340
Sb7 0.00203 -0.00151 -0.00885
Sb8 -0.01399 -0.01201 -0.00710
Sb9 -0.01761 0.00442 0.01050
Tl1 -0.00112 0.00083 -0.00177
Tl2 0.00733 0.01220 0.03603
```

### The stretched cell

Its vectors, as rows in Å, are:

```
 8.0638  -0.0025   0.0287
 2.3219   7.8962   0.0058
 0.9172   2.9842  10.1519
```

It returned this stress in GPa, positive in tension:

```
 0.8994  -0.0022  -0.0012
-0.0022   0.8981   0.0014
-0.0012   0.0014   0.9003
```

So its pressure is -0.8990 GPa from the relaxed cell's -0.0002, at a volume +1.20% from it. The largest force left on an atom is 3.2 meV/Å. Its displaced cells returned these forces in eV/Å, with the shifts in Å:

```
at rest
Li1 0.00134 -0.00087 0.00036
Li2 -0.00072 0.00021 -0.00052
O1 0.00107 0.00036 0.00091
O2 -0.00218 0.00053 -0.00228
O3 0.00144 -0.00023 0.00186
O4 0.00184 0.00056 -0.00007
O5 -0.00051 -0.00014 -0.00067
O6 -0.00039 0.00053 -0.00019
O7 0.00081 0.00020 -0.00046
O8 -0.00057 -0.00015 0.00030
O9 0.00069 0.00056 -0.00001
O10 0.00151 0.00051 0.00098
O11 -0.00042 0.00080 -0.00016
O12 0.00025 -0.00037 -0.00010
O13 0.00100 -0.00017 0.00113
O14 -0.00194 -0.00107 -0.00053
O15 -0.00120 -0.00027 -0.00022
O16 0.00039 -0.00119 0.00044
O17 -0.00227 0.00157 -0.00165
O18 -0.00025 0.00042 0.00004
O19 0.00002 -0.00045 0.00091
O20 -0.00011 0.00030 -0.00039
O21 -0.00052 0.00030 -0.00062
O22 0.00101 -0.00103 0.00098
O23 0.00000 0.00054 -0.00019
O24 -0.00128 -0.00050 -0.00059
O25 0.00049 -0.00001 0.00083
O26 -0.00053 0.00048 0.00034
O27 0.00017 -0.00138 0.00033
Rb1 0.00012 0.00042 0.00119
Rb2 0.00003 0.00018 0.00188
Rb3 -0.00048 -0.00023 -0.00178
Ag1 0.00031 0.00009 -0.00109
Ag2 0.00003 -0.00107 -0.00052
Sb1 -0.00149 -0.00033 -0.00135
Sb2 -0.00109 0.00056 -0.00098
Sb3 -0.00033 0.00041 0.00029
Sb4 0.00115 0.00071 0.00081
Sb5 0.00201 -0.00028 0.00069
Sb6 0.00073 0.00017 0.00032
Sb7 0.00000 0.00005 0.00005
Sb8 -0.00092 -0.00014 0.00044
Sb9 0.00006 0.00065 -0.00067
Tl1 -0.00160 0.00003 -0.00105
Tl2 0.00232 -0.00126 0.00099

Li1 moved by 0.01500 0.00000 0.00005
Li1 -0.07915 0.01983 0.00918
Li2 0.00473 -0.00207 0.00402
O1 0.00060 0.00071 0.00133
O2 -0.00204 0.00040 -0.00261
O3 0.00192 -0.00006 0.00196
O4 0.00210 0.00093 0.00181
O5 0.00004 -0.00028 -0.00088
O6 0.00930 0.00399 0.00292
O7 0.01314 -0.00044 -0.00112
O8 0.00241 0.00057 -0.00135
O9 0.03850 -0.01718 -0.00963
O10 0.00244 0.00141 0.00159
O11 -0.00228 0.00346 0.00049
O12 -0.00039 0.00011 0.00068
O13 0.00035 0.00007 0.00110
O14 -0.00347 0.00070 -0.00175
O15 -0.00118 -0.00031 -0.00011
O16 0.00035 -0.00129 0.00037
O17 -0.00208 0.00138 -0.00167
O18 -0.00016 -0.00032 0.00079
O19 0.00112 -0.00117 0.00007
O20 0.00040 0.00022 -0.00054
O21 -0.00137 -0.00232 -0.00094
O22 0.00363 -0.00778 -0.00041
O23 -0.00300 -0.00048 -0.00328
O24 -0.00421 -0.00068 -0.00026
O25 -0.00172 0.00112 0.00335
O26 -0.00663 0.00045 -0.00024
O27 -0.00081 -0.00167 -0.00026
Rb1 0.00064 0.00209 0.00152
Rb2 0.00270 -0.00267 0.00011
Rb3 -0.00081 0.00013 -0.00246
Ag1 0.00041 -0.00008 -0.00115
Ag2 0.00118 -0.00146 0.00016
Sb1 -0.00189 -0.00079 -0.00232
Sb2 -0.00882 0.00122 -0.00815
Sb3 -0.00863 -0.01257 0.00594
Sb4 0.00328 -0.00110 -0.00126
Sb5 0.00231 -0.00017 0.00191
Sb6 0.00062 0.00063 0.00072
Sb7 0.00134 0.01127 0.01449
Sb8 0.03423 0.00566 -0.01157
Sb9 0.00281 0.00031 -0.00028
Tl1 -0.00150 -0.00016 -0.00089
Tl2 -0.00038 -0.00164 -0.00137

Li1 moved by -0.01500 0.00000 -0.00005
Li1 0.07876 -0.01979 -0.00684
Li2 -0.00621 0.00252 -0.00515
O1 0.00155 0.00001 0.00050
O2 -0.00232 0.00066 -0.00193
O3 0.00095 -0.00040 0.00177
O4 0.00154 0.00020 -0.00198
O5 -0.00108 -0.00001 -0.00043
O6 -0.01015 -0.00305 -0.00365
O7 -0.01158 0.00058 0.00032
O8 -0.00351 -0.00088 0.00193
O9 -0.03471 0.01638 0.00864
O10 0.00060 -0.00039 0.00036
O11 0.00145 -0.00188 -0.00080
O12 0.00090 -0.00085 -0.00088
O13 0.00166 -0.00042 0.00117
O14 -0.00041 -0.00284 0.00070
O15 -0.00122 -0.00024 -0.00032
O16 0.00041 -0.00108 0.00051
O17 -0.00246 0.00177 -0.00162
O18 -0.00035 0.00114 -0.00070
O19 -0.00108 0.00029 0.00175
O20 -0.00060 0.00039 -0.00022
O21 0.00035 0.00291 -0.00029
O22 -0.00129 0.00588 0.00231
O23 0.00302 0.00152 0.00287
O24 0.00168 -0.00034 -0.00090
O25 0.00273 -0.00114 -0.00168
O26 0.00566 0.00053 0.00096
O27 0.00115 -0.00110 0.00094
Rb1 -0.00040 -0.00128 0.00087
Rb2 -0.00264 0.00308 0.00367
Rb3 -0.00015 -0.00058 -0.00110
Ag1 0.00021 0.00026 -0.00103
Ag2 -0.00112 -0.00070 -0.00119
Sb1 -0.00106 0.00014 -0.00038
Sb2 0.00673 -0.00002 0.00600
Sb3 0.00783 0.01345 -0.00535
Sb4 -0.00098 0.00254 0.00289
Sb5 0.00172 -0.00038 -0.00056
Sb6 0.00085 -0.00030 -0.00009
Sb7 -0.00151 -0.01110 -0.01430
Sb8 -0.03552 -0.00582 0.01216
Sb9 -0.00270 0.00097 -0.00112
Tl1 -0.00171 0.00021 -0.00121
Tl2 0.00501 -0.00088 0.00338

Li1 moved by 0.00423 0.01439 0.00001
Li1 -0.00227 -0.05552 -0.01822
Li2 -0.00156 -0.00165 -0.00099
O1 0.00113 0.00047 0.00094
O2 -0.00219 0.00041 -0.00289
O3 0.00179 0.00012 0.00106
O4 0.00194 0.00232 0.00126
O5 -0.00037 0.00008 -0.00221
O6 0.00599 0.01710 0.01319
O7 0.00491 0.00343 0.00518
O8 0.00287 0.00072 0.00386
O9 -0.00603 0.01990 0.00140
O10 0.00299 -0.00200 -0.00076
O11 0.00015 -0.00045 -0.00039
O12 0.00070 -0.00084 -0.00031
O13 0.00158 -0.00072 0.00163
O14 -0.00079 -0.00232 0.00128
O15 -0.00136 -0.00082 0.00029
O16 0.00059 -0.00168 0.00041
O17 -0.00265 0.00199 -0.00091
O18 -0.00128 -0.00232 0.00254
O19 0.00009 -0.00288 -0.00212
O20 -0.00047 -0.00023 -0.00160
O21 -0.00219 -0.00543 -0.00043
O22 -0.00586 0.00258 0.00015
O23 -0.00360 0.00387 -0.00207
O24 -0.00383 -0.00200 0.00063
O25 -0.00048 0.00256 0.00139
O26 -0.00095 0.00137 -0.00061
O27 0.00027 -0.00084 0.00037
Rb1 0.00155 0.00398 0.00171
Rb2 -0.00182 0.00055 0.00291
Rb3 -0.00021 0.00056 -0.00311
Ag1 0.00051 0.00000 -0.00095
Ag2 -0.00007 -0.00178 -0.00036
Sb1 -0.00220 -0.00053 -0.00105
Sb2 -0.00399 -0.00826 -0.02095
Sb3 -0.01702 0.02410 -0.00146
Sb4 -0.00067 0.00486 0.00068
Sb5 0.00185 -0.00074 -0.00115
Sb6 0.00190 0.00236 0.00220
Sb7 0.01359 0.01543 0.02232
Sb8 0.01669 -0.01570 -0.00569
Sb9 0.00066 -0.00031 0.00063
Tl1 -0.00185 0.00065 -0.00134
Tl2 0.00197 -0.00240 0.00354

Li1 moved by -0.00423 -0.01439 -0.00001
Li1 0.00422 0.05442 0.01805
Li2 0.00016 0.00205 -0.00002
O1 0.00102 0.00025 0.00088
O2 -0.00217 0.00064 -0.00165
O3 0.00109 -0.00057 0.00268
O4 0.00174 -0.00121 -0.00141
O5 -0.00066 -0.00038 0.00089
O6 -0.00684 -0.01618 -0.01351
O7 -0.00372 -0.00447 -0.00553
O8 -0.00404 -0.00104 -0.00326
O9 0.00745 -0.01866 -0.00146
O10 0.00000 0.00303 0.00273
O11 -0.00098 0.00204 0.00007
O12 -0.00020 0.00008 0.00011
O13 0.00043 0.00037 0.00064
O14 -0.00308 0.00019 -0.00234
O15 -0.00104 0.00027 -0.00072
O16 0.00018 -0.00070 0.00047
O17 -0.00188 0.00116 -0.00238
O18 0.00077 0.00315 -0.00247
O19 -0.00005 0.00198 0.00391
O20 0.00026 0.00084 0.00082
O21 0.00117 0.00604 -0.00080
O22 0.00860 -0.00360 0.00167
O23 0.00360 -0.00278 0.00166
O24 0.00126 0.00101 -0.00181
O25 0.00146 -0.00257 0.00027
O26 -0.00011 -0.00041 0.00127
O27 0.00007 -0.00192 0.00028
Rb1 -0.00134 -0.00315 0.00067
Rb2 0.00188 -0.00021 0.00085
Rb3 -0.00074 -0.00101 -0.00045
Ag1 0.00011 0.00018 -0.00123
Ag2 0.00012 -0.00037 -0.00067
Sb1 -0.00076 -0.00013 -0.00165
Sb2 0.00185 0.00952 0.01898
Sb3 0.01661 -0.02355 0.00214
Sb4 0.00300 -0.00344 0.00094
Sb5 0.00216 0.00018 0.00252
Sb6 -0.00045 -0.00204 -0.00154
Sb7 -0.01337 -0.01520 -0.02193
Sb8 -0.01855 0.01527 0.00658
Sb9 -0.00055 0.00162 -0.00196
Tl1 -0.00135 -0.00060 -0.00076
Tl2 0.00268 -0.00010 -0.00154

Li1 moved by 0.00130 0.00421 0.01434
Li1 0.00760 -0.03811 -0.10388
Li2 0.00287 -0.00172 0.00040
O1 0.00170 0.00010 -0.00064
O2 -0.00247 0.00017 -0.00357
O3 0.00197 -0.00071 -0.00007
O4 0.00427 0.00087 -0.00278
O5 -0.00051 -0.00055 -0.00553
O6 0.00516 0.01808 0.05659
O7 0.00077 0.00728 0.00967
O8 -0.00264 0.00345 0.00192
O9 -0.01281 0.01143 0.01086
O10 0.00152 -0.00043 0.00217
O11 0.00011 -0.00034 0.00114
O12 0.00111 -0.00111 0.00003
O13 0.00101 -0.00061 0.00034
O14 -0.00296 0.00021 -0.00109
O15 -0.00062 0.00045 -0.00145
O16 0.00049 -0.00133 -0.00103
O17 -0.00257 0.00185 -0.00341
O18 -0.00032 0.00059 -0.00041
O19 0.00005 -0.00325 -0.00009
O20 -0.00125 -0.00152 -0.00431
O21 -0.00087 0.00014 0.00011
O22 -0.00167 0.00059 0.01325
O23 -0.00304 0.00185 0.00351
O24 -0.00220 -0.00080 0.00056
O25 0.00120 0.00056 0.00047
O26 -0.00120 0.00081 0.00059
O27 0.00002 -0.00093 -0.00094
Rb1 0.00038 0.00162 0.00018
Rb2 -0.00257 0.00190 0.00155
Rb3 -0.00064 -0.00062 -0.00120
Ag1 0.00126 -0.00037 -0.00018
Ag2 0.00013 -0.00152 -0.00016
Sb1 -0.00326 0.00063 0.00399
Sb2 -0.00774 -0.02013 0.02074
Sb3 0.00153 0.00458 -0.01012
Sb4 0.00177 0.00212 -0.00028
Sb5 0.00150 -0.00086 0.00371
Sb6 0.00008 0.00186 0.00467
Sb7 0.01768 0.02100 0.00408
Sb8 -0.00553 -0.00804 -0.00736
Sb9 -0.00090 0.00099 0.00195
Tl1 -0.00105 -0.00037 -0.00008
Tl2 0.00264 0.00013 0.00610

Li1 moved by -0.00130 -0.00421 -0.01434
Li1 -0.00585 0.03467 0.09842
Li2 -0.00432 0.00214 -0.00141
O1 0.00044 0.00061 0.00246
O2 -0.00187 0.00087 -0.00099
O3 0.00091 0.00024 0.00381
O4 -0.00057 0.00027 0.00264
O5 -0.00050 0.00026 0.00423
O6 -0.00532 -0.01531 -0.05144
O7 0.00089 -0.00678 -0.01054
O8 0.00150 -0.00371 -0.00128
O9 0.01461 -0.01048 -0.01070
O10 0.00149 0.00144 -0.00026
O11 -0.00094 0.00192 -0.00147
O12 -0.00064 0.00037 -0.00026
O13 0.00099 0.00027 0.00191
O14 -0.00092 -0.00234 0.00000
O15 -0.00178 -0.00099 0.00101
O16 0.00028 -0.00105 0.00192
O17 -0.00196 0.00127 0.00012
O18 -0.00019 0.00023 0.00050
O19 -0.00001 0.00233 0.00193
O20 0.00105 0.00212 0.00357
O21 -0.00015 0.00046 -0.00133
O22 0.00366 -0.00268 -0.01119
O23 0.00303 -0.00078 -0.00384
O24 -0.00035 -0.00019 -0.00175
O25 -0.00023 -0.00058 0.00113
O26 0.00016 0.00015 0.00004
O27 0.00032 -0.00183 0.00159
Rb1 -0.00015 -0.00079 0.00222
Rb2 0.00262 -0.00153 0.00218
Rb3 -0.00031 0.00017 -0.00235
Ag1 -0.00064 0.00056 -0.00200
Ag2 -0.00007 -0.00063 -0.00089
Sb1 0.00029 -0.00129 -0.00669
Sb2 0.00548 0.02101 -0.02251
Sb3 -0.00223 -0.00355 0.01069
Sb4 0.00054 -0.00073 0.00196
Sb5 0.00251 0.00032 -0.00232
Sb6 0.00138 -0.00151 -0.00405
Sb7 -0.01751 -0.02070 -0.00398
Sb8 0.00348 0.00769 0.00835
Sb9 0.00101 0.00033 -0.00324
Tl1 -0.00215 0.00042 -0.00203
Tl2 0.00202 -0.00269 -0.00418

Li2 moved by 0.01500 0.00000 0.00005
Li1 0.00684 -0.00340 0.00441
Li2 -0.08197 -0.00699 0.00766
O1 0.00123 -0.00017 0.00032
O2 -0.00105 -0.00041 -0.00308
O3 0.00190 -0.00010 0.00168
O4 0.00218 0.00052 0.00007
O5 -0.00038 -0.00007 -0.00057
O6 -0.00149 0.00041 -0.00103
O7 -0.00034 0.00148 -0.00093
O8 -0.00124 0.00010 0.00051
O9 -0.00168 0.00016 0.00056
O10 -0.00013 0.00326 0.00120
O11 0.00086 0.00144 0.00009
O12 -0.00127 -0.00345 -0.00038
O13 0.00374 0.00060 0.00041
O14 0.01445 0.00728 -0.00362
O15 -0.00162 -0.00148 0.00065
O16 0.00125 -0.00125 0.00000
O17 -0.00146 0.00214 0.00089
O18 -0.00060 0.00019 0.00029
O19 -0.00009 -0.00060 0.00082
O20 -0.00058 0.00045 0.00036
O21 -0.00109 0.00082 0.00012
O22 -0.00398 -0.00086 0.00093
O23 -0.00195 0.00118 0.00221
O24 0.02829 -0.01178 -0.01049
O25 -0.00308 -0.00186 -0.00198
O26 0.00716 -0.00016 -0.00201
O27 0.01174 0.00330 0.00601
Rb1 -0.00003 0.00138 0.00135
Rb2 -0.00181 0.00055 0.00214
Rb3 0.00124 -0.00013 -0.00165
Ag1 0.00043 0.00006 -0.00078
Ag2 -0.00013 -0.00088 -0.00097
Sb1 -0.00182 0.00059 -0.00097
Sb2 -0.00081 0.00020 -0.00061
Sb3 0.00099 -0.00099 -0.00169
Sb4 -0.00924 -0.01297 0.00598
Sb5 -0.00681 0.00064 -0.00856
Sb6 0.00001 0.00001 -0.00113
Sb7 0.00278 -0.00018 -0.00066
Sb8 0.03163 0.00680 -0.01334
Sb9 0.00379 0.01678 0.01460
Tl1 -0.00123 -0.00011 -0.00076
Tl2 0.00535 -0.00251 0.00195

Li2 moved by -0.01500 0.00000 -0.00005
Li1 -0.00410 0.00162 -0.00361
Li2 0.08320 0.00610 -0.01016
O1 0.00090 0.00087 0.00149
O2 -0.00329 0.00144 -0.00149
O3 0.00099 -0.00036 0.00205
O4 0.00151 0.00060 -0.00021
O5 -0.00063 -0.00022 -0.00076
O6 0.00071 0.00066 0.00063
O7 0.00196 -0.00107 0.00000
O8 0.00009 -0.00040 0.00009
O9 0.00304 0.00098 -0.00059
O10 0.00314 -0.00223 0.00075
O11 -0.00172 0.00016 -0.00040
O12 0.00174 0.00273 0.00017
O13 -0.00176 -0.00092 0.00186
O14 -0.01828 -0.00890 0.00239
O15 -0.00077 0.00094 -0.00111
O16 -0.00047 -0.00113 0.00086
O17 -0.00306 0.00100 -0.00415
O18 0.00009 0.00064 -0.00022
O19 0.00014 -0.00031 0.00099
O20 0.00037 0.00014 -0.00114
O21 0.00005 -0.00022 -0.00136
O22 0.00593 -0.00122 0.00100
O23 0.00193 -0.00009 -0.00259
O24 -0.03287 0.01239 0.01037
O25 0.00404 0.00189 0.00364
O26 -0.00857 0.00076 0.00284
O27 -0.01134 -0.00608 -0.00537
Rb1 0.00025 -0.00053 0.00103
Rb2 0.00186 -0.00019 0.00158
Rb3 -0.00219 -0.00030 -0.00191
Ag1 0.00019 0.00012 -0.00139
Ag2 0.00019 -0.00128 -0.00006
Sb1 -0.00117 -0.00124 -0.00171
Sb2 -0.00139 0.00092 -0.00134
Sb3 -0.00164 0.00178 0.00228
Sb4 0.01171 0.01426 -0.00435
Sb5 0.01069 -0.00128 0.01014
Sb6 0.00142 0.00032 0.00177
Sb7 -0.00278 0.00029 0.00079
Sb8 -0.03397 -0.00723 0.01456
Sb9 -0.00350 -0.01557 -0.01604
Tl1 -0.00195 0.00016 -0.00134
Tl2 -0.00071 -0.00004 0.00005

Li2 moved by 0.00423 0.01439 0.00001
Li1 0.00067 -0.00277 0.00010
Li2 -0.02993 -0.09352 -0.00072
O1 0.00071 -0.00009 0.00016
O2 -0.00188 -0.00186 -0.00630
O3 0.00170 0.00030 0.00104
O4 0.00176 0.00082 0.00072
O5 -0.00049 -0.00064 -0.00095
O6 -0.00051 0.00118 -0.00045
O7 0.00146 -0.00062 0.00072
O8 -0.00018 -0.00037 0.00043
O9 -0.00197 -0.00101 0.00092
O10 0.00210 -0.00073 0.00076
O11 0.00132 -0.00206 -0.00188
O12 -0.00186 -0.00729 0.00074
O13 0.00413 -0.00088 0.00520
O14 0.00968 0.02009 -0.00130
O15 -0.00350 -0.00435 0.00268
O16 0.00083 -0.00072 -0.00019
O17 -0.00198 0.00322 0.00017
O18 -0.00054 0.00009 0.00036
O19 -0.00015 -0.00065 0.00030
O20 -0.00040 0.00069 -0.00048
O21 -0.00010 0.00016 -0.00113
O22 0.00105 -0.00029 -0.00017
O23 -0.00118 0.00292 0.00024
O24 -0.00397 0.01958 0.00110
O25 -0.00315 0.00251 -0.00094
O26 0.00184 0.01655 -0.00303
O27 0.00807 0.01425 0.00537
Rb1 0.00078 0.00406 0.00122
Rb2 -0.00016 -0.00054 0.00447
Rb3 0.00033 -0.00010 -0.00232
Ag1 0.00032 0.00073 -0.00147
Ag2 0.00001 -0.00100 -0.00093
Sb1 -0.00050 0.00246 0.00085
Sb2 -0.00115 0.00009 -0.00212
Sb3 -0.00224 0.00399 0.00042
Sb4 -0.01581 0.03018 0.00014
Sb5 -0.00031 -0.00577 -0.02326
Sb6 0.00039 -0.00014 0.00015
Sb7 0.00071 -0.00082 0.00166
Sb8 0.01628 -0.01568 -0.00640
Sb9 0.01792 0.01933 0.02373
Tl1 -0.00139 -0.00026 -0.00066
Tl2 0.00127 -0.00109 0.00109

Li2 moved by -0.00423 -0.01439 -0.00001
Li1 0.00198 0.00105 0.00060
Li2 0.02936 0.09306 0.00030
O1 0.00145 0.00079 0.00166
O2 -0.00247 0.00292 0.00181
O3 0.00119 -0.00077 0.00269
O4 0.00192 0.00030 -0.00086
O5 -0.00054 0.00035 -0.00037
O6 -0.00027 -0.00012 0.00007
O7 0.00016 0.00102 -0.00164
O8 -0.00096 0.00006 0.00017
O9 0.00335 0.00213 -0.00094
O10 0.00092 0.00176 0.00120
O11 -0.00213 0.00365 0.00156
O12 0.00234 0.00654 -0.00095
O13 -0.00210 0.00053 -0.00293
O14 -0.01243 -0.01954 -0.00064
O15 0.00109 0.00381 -0.00312
O16 -0.00006 -0.00165 0.00107
O17 -0.00256 -0.00007 -0.00347
O18 0.00004 0.00075 -0.00029
O19 0.00020 -0.00025 0.00152
O20 0.00018 -0.00010 -0.00030
O21 -0.00094 0.00045 -0.00010
O22 0.00096 -0.00178 0.00214
O23 0.00118 -0.00185 -0.00063
O24 0.00139 -0.02062 -0.00225
O25 0.00413 -0.00255 0.00261
O26 -0.00434 -0.01754 0.00432
O27 -0.00768 -0.01695 -0.00460
Rb1 -0.00054 -0.00323 0.00117
Rb2 0.00021 0.00088 -0.00072
Rb3 -0.00127 -0.00036 -0.00124
Ag1 0.00030 -0.00055 -0.00071
Ag2 0.00004 -0.00115 -0.00010
Sb1 -0.00247 -0.00311 -0.00358
Sb2 -0.00104 0.00104 0.00016
Sb3 0.00157 -0.00318 0.00017
Sb4 0.01786 -0.02838 0.00143
Sb5 0.00430 0.00508 0.02457
Sb6 0.00106 0.00048 0.00051
Sb7 -0.00072 0.00092 -0.00157
Sb8 -0.01807 0.01550 0.00726
Sb9 -0.01816 -0.01824 -0.02545
Tl1 -0.00180 0.00030 -0.00143
Tl2 0.00337 -0.00142 0.00089

Li2 moved by 0.00130 0.00421 0.01434
Li1 0.00556 -0.00321 0.00131
Li2 0.00003 -0.02990 -0.08621
O1 -0.00001 -0.00154 -0.00134
O2 -0.00160 -0.00260 -0.00326
O3 0.00143 -0.00079 -0.00048
O4 0.00189 0.00078 -0.00191
O5 -0.00040 -0.00051 -0.00197
O6 -0.00123 0.00114 -0.00211
O7 -0.00012 0.00128 -0.00146
O8 -0.00088 0.00007 -0.00089
O9 0.00007 0.00043 0.00093
O10 0.00244 -0.00127 0.00205
O11 0.00000 -0.00094 0.00031
O12 0.00021 -0.00080 0.00131
O13 0.00003 0.00273 0.00374
O14 -0.00124 0.00552 0.01107
O15 -0.00139 -0.00083 -0.00003
O16 0.00088 -0.00060 -0.00284
O17 0.00053 0.00136 -0.00434
O18 0.00007 0.00136 -0.00123
O19 -0.00020 -0.00118 -0.00087
O20 -0.00006 -0.00028 -0.00218
O21 -0.00016 -0.00019 -0.00151
O22 0.00093 -0.00090 0.00059
O23 0.00103 0.00116 -0.00137
O24 -0.01255 0.01002 0.01355
O25 -0.00187 0.00108 0.00518
O26 -0.00200 0.00316 0.01327
O27 0.00710 0.00606 0.03475
Rb1 0.00031 0.00113 0.00043
Rb2 0.00049 0.00247 0.00876
Rb3 -0.00072 -0.00033 -0.00258
Ag1 0.00077 0.00003 -0.00063
Ag2 0.00021 -0.00195 0.00032
Sb1 -0.00234 0.00187 0.00320
Sb2 -0.00125 -0.00110 0.00240
Sb3 -0.00037 0.00158 0.00072
Sb4 0.00180 0.01021 -0.01050
Sb5 -0.00689 -0.02372 0.01828
Sb6 -0.00090 0.00146 0.00547
Sb7 -0.00038 0.00169 0.00331
Sb8 -0.00960 -0.00926 -0.00517
Sb9 0.02055 0.02549 0.00137
Tl1 -0.00025 -0.00042 0.00082
Tl2 0.00008 0.00022 -0.00025

Li2 moved by -0.00130 -0.00421 -0.01434
Li1 -0.00285 0.00146 -0.00063
Li2 0.00040 0.03090 0.08999
O1 0.00216 0.00225 0.00315
O2 -0.00276 0.00368 -0.00129
O3 0.00145 0.00032 0.00419
O4 0.00178 0.00036 0.00175
O5 -0.00063 0.00022 0.00063
O6 0.00043 -0.00007 0.00172
O7 0.00174 -0.00087 0.00055
O8 -0.00027 -0.00037 0.00150
O9 0.00130 0.00069 -0.00094
O10 0.00057 0.00232 -0.00008
O11 -0.00082 0.00253 -0.00059
O12 0.00028 0.00006 -0.00152
O13 0.00197 -0.00310 -0.00152
O14 -0.00277 -0.00792 -0.01211
O15 -0.00100 0.00030 -0.00042
O16 -0.00009 -0.00178 0.00371
O17 -0.00509 0.00178 0.00106
O18 -0.00059 -0.00053 0.00131
O19 0.00023 0.00028 0.00269
O20 -0.00016 0.00088 0.00140
O21 -0.00087 0.00079 0.00029
O22 0.00106 -0.00116 0.00141
O23 -0.00101 -0.00008 0.00102
O24 0.00936 -0.01067 -0.01473
O25 0.00286 -0.00109 -0.00357
O26 0.00106 -0.00203 -0.01271
O27 -0.00791 -0.00955 -0.03841
Rb1 -0.00008 -0.00028 0.00194
Rb2 -0.00042 -0.00206 -0.00489
Rb3 -0.00023 -0.00012 -0.00097
Ag1 -0.00014 0.00014 -0.00155
Ag2 -0.00016 -0.00020 -0.00136
Sb1 -0.00064 -0.00254 -0.00588
Sb2 -0.00093 0.00220 -0.00435
Sb3 -0.00029 -0.00076 -0.00017
Sb4 0.00052 -0.00901 0.01207
Sb5 0.01096 0.02344 -0.01708
Sb6 0.00236 -0.00112 -0.00483
Sb7 0.00039 -0.00158 -0.00324
Sb8 0.00792 0.00902 0.00588
Sb9 -0.02071 -0.02445 -0.00274
Tl1 -0.00295 0.00048 -0.00291
Tl2 0.00457 -0.00275 0.00225

O1 moved by 0.01500 0.00000 0.00005
Li1 0.00087 -0.00067 0.00100
Li2 -0.00054 -0.00023 -0.00154
O1 -0.21498 0.03895 -0.01779
O2 0.02408 -0.00550 0.02924
O3 0.03487 0.02016 -0.01260
O4 0.00402 -0.00407 -0.00504
O5 0.00523 -0.00529 -0.00434
O6 0.00171 0.00094 -0.00145
O7 0.00299 -0.00073 -0.00123
O8 0.00153 -0.00237 0.00239
O9 0.00083 0.00095 -0.00099
O10 0.00305 0.00071 0.00036
O11 -0.00065 0.00161 -0.00203
O12 -0.00086 0.01044 -0.01637
O13 -0.00208 0.00638 -0.00266
O14 -0.00458 0.00122 0.00197
O15 -0.00812 -0.01392 0.00245
O16 -0.00277 0.00123 -0.00044
O17 -0.00001 0.00080 -0.00032
O18 0.00221 -0.00168 0.00031
O19 0.00448 -0.00085 -0.00124
O20 0.01119 -0.00803 0.00317
O21 0.00026 0.00038 -0.00008
O22 0.00213 -0.00213 -0.00063
O23 -0.00023 0.00058 0.00059
O24 -0.00251 -0.00035 -0.00094
O25 0.00211 -0.00444 -0.00901
O26 -0.00391 0.00204 0.00284
O27 -0.00007 0.00659 0.00373
Rb1 0.00050 0.00090 -0.00025
Rb2 0.00173 -0.00040 0.00326
Rb3 -0.00256 0.00156 -0.00234
Ag1 0.00868 0.00470 -0.00029
Ag2 0.00230 -0.00116 -0.00016
Sb1 0.10090 -0.03531 0.00072
Sb2 -0.00923 0.00594 0.00340
Sb3 -0.00262 0.00018 0.00035
Sb4 0.00142 -0.00504 0.00309
Sb5 0.01115 -0.00112 -0.00172
Sb6 -0.01472 -0.01127 0.00466
Sb7 -0.00389 0.00024 -0.00102
Sb8 0.00231 -0.00017 0.00455
Sb9 0.05161 -0.00063 0.02239
Tl1 -0.00179 0.00183 -0.00409
Tl2 -0.00601 -0.00300 -0.00189

O1 moved by -0.01500 0.00000 -0.00005
Li1 0.00181 -0.00106 -0.00028
Li2 -0.00088 0.00064 0.00053
O1 0.20844 -0.03171 0.02134
O2 -0.02781 0.00637 -0.03279
O3 -0.03116 -0.02015 0.01587
O4 -0.00032 0.00511 0.00481
O5 -0.00617 0.00500 0.00305
O6 -0.00250 0.00010 0.00106
O7 -0.00136 0.00113 0.00030
O8 -0.00268 0.00205 -0.00178
O9 0.00057 0.00017 0.00097
O10 0.00002 0.00030 0.00157
O11 -0.00018 -0.00001 0.00168
O12 0.00157 -0.01104 0.01607
O13 0.00410 -0.00681 0.00500
O14 0.00069 -0.00338 -0.00305
O15 0.00561 0.01334 -0.00284
O16 0.00353 -0.00357 0.00136
O17 -0.00454 0.00239 -0.00291
O18 -0.00266 0.00251 -0.00021
O19 -0.00442 -0.00002 0.00297
O20 -0.01144 0.00871 -0.00405
O21 -0.00126 0.00026 -0.00117
O22 -0.00010 0.00005 0.00257
O23 0.00024 0.00049 -0.00100
O24 -0.00003 -0.00064 -0.00025
O25 -0.00109 0.00443 0.01065
O26 0.00282 -0.00107 -0.00224
O27 0.00026 -0.00948 -0.00307
Rb1 -0.00026 -0.00006 0.00264
Rb2 -0.00166 0.00076 0.00051
Rb3 0.00160 -0.00200 -0.00121
Ag1 -0.00939 -0.00526 -0.00207
Ag2 -0.00224 -0.00097 -0.00086
Sb1 -0.09488 0.02902 -0.00514
Sb2 0.00702 -0.00478 -0.00539
Sb3 0.00193 0.00063 0.00027
Sb4 0.00083 0.00632 -0.00141
Sb5 -0.00709 0.00062 0.00299
Sb6 0.01612 0.01144 -0.00407
Sb7 0.00385 -0.00012 0.00120
Sb8 -0.00415 -0.00010 -0.00355
Sb9 -0.05184 0.00175 -0.02385
Tl1 -0.00146 -0.00186 0.00197
Tl2 0.01058 0.00048 0.00386

O1 moved by 0.00423 0.01439 0.00001
Li1 0.00154 -0.00080 0.00025
Li2 -0.00117 -0.00020 -0.00259
O1 -0.02435 -0.10465 -0.02518
O2 -0.00106 -0.01045 -0.00157
O3 0.01827 0.00259 -0.00591
O4 -0.00662 0.00502 0.00534
O5 -0.00598 0.00007 -0.00116
O6 -0.00141 -0.00039 0.00021
O7 -0.00064 0.00107 -0.00002
O8 -0.00062 0.00287 -0.00323
O9 0.00002 -0.00065 0.00020
O10 0.00225 0.00067 0.00029
O11 -0.00003 0.00107 -0.00162
O12 0.00358 0.00091 -0.01620
O13 0.00115 0.00711 -0.00342
O14 -0.00091 0.00307 -0.00154
O15 -0.00789 0.02423 -0.00688
O16 0.00091 0.00167 0.00070
O17 -0.00111 0.00504 -0.00141
O18 -0.00539 0.00267 -0.00152
O19 0.00105 -0.00060 0.00038
O20 0.00425 -0.00477 0.00101
O21 -0.00104 -0.00018 -0.00139
O22 0.00091 -0.00081 0.00248
O23 0.00050 0.00011 0.00154
O24 -0.00061 0.00140 -0.00026
O25 -0.00171 0.00181 0.00873
O26 -0.00010 0.00008 0.00364
O27 0.01121 0.01484 0.00715
Rb1 0.00039 0.00043 0.00120
Rb2 0.00022 0.00121 0.00188
Rb3 0.00062 -0.00119 -0.00156
Ag1 0.00866 0.00676 0.00144
Ag2 -0.00181 -0.00242 -0.00142
Sb1 -0.00092 0.03464 0.00573
Sb2 0.00605 -0.00451 -0.00121
Sb3 -0.00015 0.00108 0.00238
Sb4 -0.00012 -0.00413 0.00499
Sb5 -0.01047 -0.02461 0.00770
Sb6 -0.00212 -0.00302 0.00070
Sb7 -0.00069 0.00171 -0.00170
Sb8 -0.00172 -0.00060 -0.00675
Sb9 0.01344 0.03514 0.02526
Tl1 0.00108 0.00652 0.00254
Tl2 0.00251 0.00018 0.00082

O1 moved by -0.00423 -0.01439 -0.00001
Li1 0.00114 -0.00093 0.00047
Li2 -0.00027 0.00062 0.00154
O1 0.02730 0.10552 0.02659
O2 -0.00357 0.01150 -0.00319
O3 -0.01530 -0.00317 0.00955
O4 0.01039 -0.00395 -0.00559
O5 0.00496 -0.00029 -0.00011
O6 0.00063 0.00146 -0.00059
O7 0.00226 -0.00067 -0.00093
O8 -0.00053 -0.00315 0.00379
O9 0.00136 0.00176 -0.00023
O10 0.00078 0.00035 0.00166
O11 -0.00080 0.00054 0.00128
O12 -0.00307 -0.00152 0.01608
O13 0.00085 -0.00750 0.00578
O14 -0.00296 -0.00517 0.00052
O15 0.00579 -0.02528 0.00660
O16 -0.00015 -0.00409 0.00017
O17 -0.00340 -0.00195 -0.00188
O18 0.00484 -0.00183 0.00159
O19 -0.00101 -0.00031 0.00144
O20 -0.00448 0.00537 -0.00178
O21 0.00001 0.00078 0.00015
O22 0.00110 -0.00125 -0.00051
O23 -0.00051 0.00097 -0.00194
O24 -0.00195 -0.00239 -0.00090
O25 0.00261 -0.00177 -0.00696
O26 -0.00095 0.00085 -0.00305
O27 -0.01059 -0.01729 -0.00623
Rb1 -0.00015 0.00040 0.00121
Rb2 -0.00016 -0.00085 0.00186
Rb3 -0.00156 0.00072 -0.00201
Ag1 -0.00894 -0.00694 -0.00384
Ag2 0.00186 0.00029 0.00042
Sb1 -0.00203 -0.03523 -0.00877
Sb2 -0.00823 0.00559 -0.00078
Sb3 -0.00052 -0.00025 -0.00175
Sb4 0.00240 0.00540 -0.00338
Sb5 0.01447 0.02406 -0.00630
Sb6 0.00365 0.00349 -0.00006
Sb7 0.00069 -0.00163 0.00178
Sb8 -0.00015 0.00034 0.00764
Sb9 -0.01360 -0.03383 -0.02579
Tl1 -0.00437 -0.00614 -0.00470
Tl2 0.00218 -0.00267 0.00117

O1 moved by 0.00130 0.00421 0.01434
Li1 0.00180 -0.00093 -0.00124
Li2 -0.00140 -0.00050 -0.00316
O1 -0.02683 -0.05260 -0.22164
O2 0.02618 -0.01177 0.00304
O3 -0.01340 -0.01091 -0.00054
O4 -0.01410 0.01300 0.00985
O5 -0.00472 -0.00052 -0.00513
O6 -0.00265 -0.00069 0.00186
O7 -0.00144 0.00239 0.00419
O8 -0.00103 0.00151 0.00258
O9 -0.00143 -0.00048 0.00347
O10 -0.00160 0.00063 0.00426
O11 -0.00136 0.00048 0.00653
O12 -0.01305 -0.02588 0.02215
O13 -0.00001 0.00205 -0.00650
O14 0.00003 0.00003 -0.00164
O15 -0.00212 0.01005 -0.01018
O16 0.00147 -0.00046 -0.00333
O17 -0.00063 0.00157 -0.00763
O18 -0.00052 0.00232 -0.00039
O19 -0.00031 -0.00066 0.00485
O20 0.00163 -0.00383 0.00152
O21 -0.00185 -0.00134 0.00133
O22 0.00031 0.00013 0.00607
O23 0.00046 0.00077 0.00557
O24 -0.00079 0.00098 0.00153
O25 -0.00313 0.00644 0.01254
O26 0.00094 0.00299 0.01061
O27 0.01127 0.01693 -0.00048
Rb1 -0.00064 0.00121 -0.00165
Rb2 0.00016 0.00253 -0.00319
Rb3 -0.00007 -0.00014 0.00004
Ag1 0.00066 0.00135 0.00457
Ag2 -0.00277 -0.00318 -0.00232
Sb1 0.00528 0.01563 0.04742
Sb2 0.01136 -0.00401 -0.00335
Sb3 0.00421 -0.00076 -0.00825
Sb4 0.00668 0.01523 -0.00199
Sb5 -0.00949 -0.01588 0.01552
Sb6 0.00112 0.00565 0.00333
Sb7 0.00136 0.00078 -0.00778
Sb8 0.00048 -0.00385 -0.01699
Sb9 0.02764 0.03384 0.13237
Tl1 -0.00097 0.00197 -0.00051
Tl2 0.00329 -0.00209 0.00271

O1 moved by -0.00130 -0.00421 -0.01434
Li1 0.00088 -0.00080 0.00195
Li2 -0.00005 0.00091 0.00211
O1 0.02595 0.04948 0.20771
O2 -0.02991 0.01247 -0.00770
O3 0.01598 0.01025 0.00444
O4 0.01800 -0.01207 -0.01015
O5 0.00362 0.00027 0.00383
O6 0.00188 0.00177 -0.00223
O7 0.00307 -0.00199 -0.00512
O8 -0.00013 -0.00183 -0.00194
O9 0.00278 0.00158 -0.00347
O10 0.00458 0.00039 -0.00229
O11 0.00052 0.00114 -0.00680
O12 0.01320 0.02453 -0.02184
O13 0.00201 -0.00237 0.00867
O14 -0.00386 -0.00216 0.00054
O15 -0.00028 -0.01024 0.00971
O16 -0.00066 -0.00192 0.00421
O17 -0.00389 0.00159 0.00431
O18 0.00003 -0.00153 0.00051
O19 0.00033 -0.00024 -0.00296
O20 -0.00190 0.00442 -0.00225
O21 0.00080 0.00195 -0.00255
O22 0.00168 -0.00217 -0.00406
O23 -0.00047 0.00031 -0.00595
O24 -0.00174 -0.00194 -0.00270
O25 0.00392 -0.00623 -0.01056
O26 -0.00196 -0.00205 -0.00996
O27 -0.01061 -0.01927 0.00114
Rb1 0.00087 -0.00037 0.00404
Rb2 -0.00012 -0.00218 0.00695
Rb3 -0.00086 -0.00032 -0.00357
Ag1 -0.00011 -0.00124 -0.00675
Ag2 0.00283 0.00109 0.00130
Sb1 -0.00807 -0.01630 -0.04998
Sb2 -0.01356 0.00515 0.00132
Sb3 -0.00484 0.00157 0.00879
Sb4 -0.00438 -0.01374 0.00365
Sb5 0.01329 0.01508 -0.01399
Sb6 0.00045 -0.00516 -0.00271
Sb7 -0.00130 -0.00073 0.00780
Sb8 -0.00236 0.00356 0.01771
Sb9 -0.02482 -0.02822 -0.11886
Tl1 -0.00222 -0.00202 -0.00161
Tl2 0.00141 -0.00043 -0.00070

O2 moved by 0.01500 0.00000 0.00005
Li1 0.00148 -0.00093 0.00004
Li2 0.00039 0.00017 0.00000
O1 0.02675 -0.00592 0.02929
O2 -0.21362 0.05934 -0.03273
O3 -0.00152 0.00526 -0.00601
O4 -0.00136 0.00164 0.00095
O5 0.00288 -0.00803 -0.01607
O6 -0.00007 0.00138 -0.00179
O7 0.00074 0.00008 -0.00056
O8 0.00078 -0.00187 -0.00075
O9 0.00309 0.00003 0.00122
O10 0.00537 0.00021 0.00014
O11 0.00068 0.00070 -0.00252
O12 0.02157 0.00710 -0.00598
O13 0.00300 -0.00012 0.00239
O14 -0.00343 -0.00093 -0.00121
O15 -0.00364 0.01174 0.00618
O16 -0.00049 0.00072 0.00185
O17 -0.00503 0.00403 -0.00067
O18 -0.00081 -0.00131 0.00030
O19 0.00051 -0.00025 0.00031
O20 0.00175 -0.00029 -0.00125
O21 0.00008 0.00040 -0.00075
O22 0.00188 -0.00121 0.00105
O23 0.00132 -0.00014 -0.00090
O24 -0.00007 -0.00115 -0.00060
O25 0.01428 -0.00151 0.00214
O26 0.00389 -0.00455 -0.00434
O27 -0.00623 -0.01256 0.00280
Rb1 0.00178 0.00011 0.00074
Rb2 0.00087 0.00034 0.00187
Rb3 -0.00106 0.00228 -0.00241
Ag1 -0.00611 -0.00137 -0.00176
Ag2 -0.00020 -0.00129 -0.00063
Sb1 0.04840 0.00163 0.02798
Sb2 0.00274 0.00370 0.00614
Sb3 -0.00162 0.00177 0.00181
Sb4 -0.00380 -0.00878 0.00687
Sb5 0.00587 -0.00020 -0.00324
Sb6 -0.00143 -0.00434 0.00075
Sb7 -0.00252 0.00008 0.00059
Sb8 -0.00855 0.00329 0.00026
Sb9 0.11765 -0.05030 -0.00264
Tl1 -0.00377 0.00325 -0.00326
Tl2 -0.00241 -0.00224 -0.00557

O2 moved by -0.01500 0.00000 -0.00005
Li1 0.00121 -0.00081 0.00067
Li2 -0.00183 0.00023 -0.00103
O1 -0.02515 0.00676 -0.02848
O2 0.21919 -0.06588 0.02624
O3 0.00426 -0.00588 0.00992
O4 0.00504 -0.00050 -0.00101
O5 -0.00390 0.00771 0.01466
O6 -0.00073 -0.00031 0.00142
O7 0.00087 0.00033 -0.00033
O8 -0.00192 0.00157 0.00136
O9 -0.00172 0.00109 -0.00121
O10 -0.00237 0.00081 0.00185
O11 -0.00150 0.00089 0.00224
O12 -0.02162 -0.00814 0.00599
O13 -0.00095 -0.00029 -0.00019
O14 -0.00041 -0.00122 0.00010
O15 0.00162 -0.01197 -0.00662
O16 0.00129 -0.00308 -0.00094
O17 0.00047 -0.00087 -0.00264
O18 0.00027 0.00213 -0.00022
O19 -0.00051 -0.00065 0.00156
O20 -0.00201 0.00091 0.00047
O21 -0.00112 0.00020 -0.00047
O22 0.00013 -0.00085 0.00093
O23 -0.00133 0.00123 0.00055
O24 -0.00247 0.00018 -0.00059
O25 -0.01319 0.00153 -0.00049
O26 -0.00495 0.00562 0.00521
O27 0.00677 0.00977 -0.00222
Rb1 -0.00154 0.00074 0.00163
Rb2 -0.00083 0.00002 0.00186
Rb3 0.00016 -0.00278 -0.00113
Ag1 0.00678 0.00158 -0.00040
Ag2 0.00024 -0.00085 -0.00042
Sb1 -0.05096 -0.00219 -0.03039
Sb2 -0.00490 -0.00262 -0.00820
Sb3 0.00099 -0.00096 -0.00129
Sb4 0.00608 0.01037 -0.00525
Sb5 -0.00197 -0.00044 0.00472
Sb6 0.00308 0.00479 -0.00014
Sb7 0.00256 -0.00001 -0.00053
Sb8 0.00673 -0.00362 0.00058
Sb9 -0.12786 0.05888 0.00348
Tl1 0.00056 -0.00322 0.00117
Tl2 0.00746 -0.00023 0.00754

O2 moved by 0.00423 0.01439 0.00001
Li1 0.00126 -0.00096 -0.00005
Li2 -0.00128 -0.00194 -0.00284
O1 0.00285 -0.01074 0.00022
O2 -0.00283 -0.12829 -0.05523
O3 0.00180 0.00069 -0.00721
O4 0.00207 0.00041 0.00296
O5 -0.00404 0.00148 0.00571
O6 -0.00091 -0.00058 0.00071
O7 0.00035 0.00004 0.00012
O8 -0.00104 0.00034 0.00135
O9 -0.00045 -0.00069 0.00091
O10 0.00106 0.00042 0.00079
O11 -0.00008 0.00093 -0.00042
O12 0.01062 -0.00337 -0.00151
O13 0.00178 0.00402 -0.00006
O14 0.00074 0.00285 -0.00076
O15 0.02211 0.03804 0.01440
O16 0.00224 0.00341 0.00190
O17 -0.00130 0.00535 -0.00174
O18 -0.00033 0.00206 0.00043
O19 0.00015 0.00032 0.00002
O20 -0.00010 0.00040 -0.00099
O21 -0.00045 0.00089 -0.00076
O22 0.00036 -0.00040 0.00126
O23 -0.00083 0.00124 0.00096
O24 -0.00097 0.00216 -0.00034
O25 -0.00063 0.00210 0.00185
O26 -0.00679 0.00350 0.00719
O27 -0.00336 0.03713 -0.00627
Rb1 0.00027 0.00220 0.00072
Rb2 -0.00005 0.00006 0.00177
Rb3 0.00227 -0.00306 -0.00091
Ag1 0.00066 0.00070 -0.00082
Ag2 -0.00062 -0.00073 -0.00124
Sb1 0.00889 0.03367 0.02556
Sb2 -0.00090 -0.00088 -0.00594
Sb3 -0.00005 0.00113 -0.00030
Sb4 -0.00109 -0.00349 0.00233
Sb5 -0.01632 -0.02662 0.01198
Sb6 -0.00125 -0.00516 0.00138
Sb7 0.00108 -0.00019 0.00021
Sb8 0.00411 -0.00358 -0.00208
Sb9 -0.02327 0.04501 0.00698
Tl1 -0.00080 -0.00071 -0.00036
Tl2 0.00506 0.00081 -0.00186

O2 moved by -0.00423 -0.01439 -0.00001
Li1 0.00142 -0.00077 0.00076
Li2 -0.00015 0.00234 0.00177
O1 -0.00044 0.01143 0.00177
O2 -0.00100 0.12951 0.05143
O3 0.00101 -0.00121 0.01087
O4 0.00161 0.00076 -0.00305
O5 0.00308 -0.00180 -0.00712
O6 0.00013 0.00164 -0.00109
O7 0.00127 0.00037 -0.00104
O8 -0.00010 -0.00065 -0.00075
O9 0.00181 0.00181 -0.00094
O10 0.00198 0.00061 0.00117
O11 -0.00076 0.00068 0.00010
O12 -0.01015 0.00271 0.00130
O13 0.00016 -0.00429 0.00234
O14 -0.00462 -0.00495 -0.00025
O15 -0.02505 -0.03955 -0.01540
O16 -0.00148 -0.00584 -0.00113
O17 -0.00320 -0.00226 -0.00157
O18 -0.00016 -0.00123 -0.00036
O19 -0.00011 -0.00123 0.00182
O20 -0.00011 0.00018 0.00022
O21 -0.00059 -0.00029 -0.00048
O22 0.00166 -0.00168 0.00071
O23 0.00082 -0.00016 -0.00133
O24 -0.00159 -0.00316 -0.00082
O25 0.00163 -0.00217 -0.00022
O26 0.00566 -0.00251 -0.00640
O27 0.00343 -0.03893 0.00681
Rb1 -0.00003 -0.00136 0.00172
Rb2 0.00011 0.00031 0.00197
Rb3 -0.00321 0.00258 -0.00265
Ag1 -0.00009 -0.00055 -0.00135
Ag2 0.00068 -0.00143 0.00021
Sb1 -0.01149 -0.03403 -0.02882
Sb2 -0.00129 0.00199 0.00398
Sb3 -0.00061 -0.00032 0.00089
Sb4 0.00340 0.00480 -0.00071
Sb5 0.02032 0.02605 -0.01061
Sb6 0.00273 0.00560 -0.00069
Sb7 -0.00108 0.00028 -0.00014
Sb8 -0.00594 0.00332 0.00296
Sb9 0.02303 -0.04406 -0.00797
Tl1 -0.00240 0.00079 -0.00174
Tl2 -0.00032 -0.00336 0.00383

O2 moved by 0.00130 0.00421 0.01434
Li1 0.00099 -0.00142 -0.00087
Li2 -0.00163 -0.00426 -0.00097
O1 0.03098 -0.01067 0.00588
O2 -0.02920 -0.07962 -0.22929
O3 -0.00610 -0.01379 0.01382
O4 0.00300 0.00415 0.00830
O5 -0.00673 0.00632 0.01006
O6 -0.00175 -0.00021 0.00321
O7 0.00138 0.00127 0.00421
O8 -0.00120 0.00112 0.00479
O9 -0.00303 -0.00053 0.00133
O10 0.00097 0.00071 0.00198
O11 -0.00170 0.00075 0.00272
O12 -0.00910 -0.00745 -0.00182
O13 0.00216 0.00074 -0.00446
O14 -0.00063 -0.00123 -0.00467
O15 0.01925 0.03336 0.00116
O16 0.00247 -0.00065 0.00026
O17 -0.00308 0.00369 -0.00501
O18 0.00005 0.00192 0.00134
O19 -0.00207 -0.00125 0.00740
O20 -0.00185 0.00005 0.00145
O21 -0.00123 -0.00031 0.00135
O22 0.00019 -0.00062 0.00306
O23 -0.00223 0.00281 0.00502
O24 -0.00056 0.00440 -0.00127
O25 -0.00190 0.00250 -0.00168
O26 -0.01987 0.01750 0.01787
O27 0.00182 0.01784 -0.01325
Rb1 -0.00111 0.00176 0.00209
Rb2 -0.00132 0.00049 -0.00113
Rb3 0.00061 -0.00048 0.00154
Ag1 -0.00035 -0.00136 0.00071
Ag2 -0.00125 -0.00039 -0.00240
Sb1 0.02108 0.02830 0.13541
Sb2 -0.00087 -0.00446 -0.01509
Sb3 0.00055 0.00044 -0.00738
Sb4 0.00195 0.00725 0.00188
Sb5 -0.01408 -0.01699 0.01611
Sb6 0.01142 0.00889 -0.00089
Sb7 0.00486 -0.00126 -0.00598
Sb8 0.01321 -0.01001 -0.00408
Sb9 -0.00415 0.01329 0.04791
Tl1 -0.00224 0.00143 -0.00176
Tl2 0.00227 -0.00404 0.00111

O2 moved by -0.00130 -0.00421 -0.01434
Li1 0.00168 -0.00032 0.00159
Li2 0.00022 0.00462 -0.00004
O1 -0.02942 0.01169 -0.00391
O2 0.02790 0.08531 0.24132
O3 0.00912 0.01373 -0.01040
O4 0.00064 -0.00300 -0.00839
O5 0.00598 -0.00684 -0.01171
O6 0.00098 0.00128 -0.00363
O7 0.00026 -0.00087 -0.00513
O8 0.00008 -0.00145 -0.00422
O9 0.00439 0.00163 -0.00139
O10 0.00210 0.00031 -0.00008
O11 0.00086 0.00085 -0.00308
O12 0.00982 0.00683 0.00149
O13 -0.00016 -0.00111 0.00677
O14 -0.00328 -0.00092 0.00361
O15 -0.02211 -0.03468 -0.00154
O16 -0.00173 -0.00171 0.00063
O17 -0.00145 -0.00058 0.00176
O18 -0.00056 -0.00113 -0.00125
O19 0.00214 0.00035 -0.00560
O20 0.00167 0.00055 -0.00223
O21 0.00021 0.00092 -0.00260
O22 0.00185 -0.00146 -0.00112
O23 0.00223 -0.00173 -0.00538
O24 -0.00198 -0.00536 0.00006
O25 0.00289 -0.00257 0.00327
O26 0.01852 -0.01630 -0.01692
O27 -0.00157 -0.02100 0.01390
Rb1 0.00133 -0.00106 0.00059
Rb2 0.00140 -0.00012 0.00489
Rb3 -0.00156 0.00004 -0.00512
Ag1 0.00091 0.00155 -0.00292
Ag2 0.00131 -0.00176 0.00136
Sb1 -0.02618 -0.03303 -0.15445
Sb2 -0.00128 0.00565 0.01325
Sb3 -0.00124 0.00040 0.00803
Sb4 0.00030 -0.00603 -0.00013
Sb5 0.01829 0.01662 -0.01491
Sb6 -0.01004 -0.00865 0.00148
Sb7 -0.00491 0.00135 0.00611
Sb8 -0.01507 0.00973 0.00506
Sb9 0.00418 -0.01194 -0.04952
Tl1 -0.00099 -0.00137 -0.00037
Tl2 0.00228 0.00152 0.00086

O3 moved by 0.01500 0.00000 0.00005
Li1 0.00183 -0.00064 0.00079
Li2 -0.00026 0.00034 -0.00062
O1 0.03367 0.00801 -0.01947
O2 -0.00499 0.00178 -0.01036
O3 -0.17680 -0.16958 0.05224
O4 -0.00053 0.01900 0.00911
O5 -0.00711 -0.00706 0.00097
O6 -0.00236 -0.00613 -0.00379
O7 -0.00049 0.00112 -0.00037
O8 -0.00009 -0.00074 0.00030
O9 0.00135 0.00014 -0.00036
O10 0.00258 0.00011 0.00042
O11 0.00056 0.00017 -0.00108
O12 0.00268 0.00324 -0.00369
O13 0.00116 0.00066 0.00100
O14 -0.00354 0.00012 -0.00002
O15 0.00020 0.00698 -0.00255
O16 -0.00617 0.00177 0.00190
O17 -0.00221 0.01651 0.00935
O18 0.00491 0.00774 -0.00118
O19 0.00455 0.00337 -0.01048
O20 0.02788 0.00046 -0.01115
O21 0.00298 0.00320 -0.00278
O22 0.00241 -0.00245 -0.00072
O23 0.00252 -0.00138 -0.00196
O24 -0.00040 -0.00098 -0.00034
O25 0.00201 -0.00157 -0.00144
O26 0.00013 -0.00019 -0.00089
O27 -0.00285 -0.00738 -0.00179
Rb1 0.00067 -0.00042 0.00239
Rb2 0.00329 0.00260 0.00648
Rb3 -0.00111 -0.00094 -0.00202
Ag1 -0.00519 0.00083 -0.00346
Ag2 -0.00217 -0.00245 -0.00061
Sb1 0.03580 0.04229 -0.01805
Sb2 0.00967 -0.00098 -0.00155
Sb3 -0.00179 -0.00097 0.00226
Sb4 0.00011 -0.00083 0.00214
Sb5 0.01180 -0.00592 -0.00346
Sb6 0.08484 0.07273 -0.01250
Sb7 -0.00651 0.00639 0.01548
Sb8 -0.00349 0.00074 0.00349
Sb9 -0.00075 0.00622 0.01444
Tl1 -0.00916 0.00285 -0.00424
Tl2 0.00040 0.00123 -0.00186

O3 moved by -0.01500 0.00000 -0.00005
Li1 0.00086 -0.00109 -0.00008
Li2 -0.00117 0.00008 -0.00042
O1 -0.03240 -0.00753 0.02182
O2 0.00079 -0.00069 0.00566
O3 0.17580 0.16389 -0.04740
O4 0.00432 -0.01801 -0.00937
O5 0.00592 0.00700 -0.00223
O6 0.00151 0.00713 0.00343
O7 0.00212 -0.00071 -0.00055
O8 -0.00106 0.00046 0.00033
O9 0.00003 0.00098 0.00034
O10 0.00045 0.00090 0.00152
O11 -0.00139 0.00143 0.00076
O12 -0.00217 -0.00400 0.00350
O13 0.00084 -0.00101 0.00125
O14 -0.00035 -0.00225 -0.00105
O15 -0.00254 -0.00740 0.00206
O16 0.00678 -0.00413 -0.00097
O17 -0.00235 -0.01314 -0.01234
O18 -0.00542 -0.00689 0.00127
O19 -0.00446 -0.00422 0.01195
O20 -0.02717 0.00009 0.01009
O21 -0.00398 -0.00254 0.00150
O22 -0.00038 0.00036 0.00267
O23 -0.00250 0.00242 0.00154
O24 -0.00216 -0.00002 -0.00084
O25 -0.00102 0.00156 0.00310
O26 -0.00116 0.00114 0.00154
O27 0.00321 0.00456 0.00243
Rb1 -0.00043 0.00124 0.00001
Rb2 -0.00330 -0.00224 -0.00298
Rb3 0.00016 0.00047 -0.00152
Ag1 0.00585 -0.00057 0.00126
Ag2 0.00221 0.00030 -0.00043
Sb1 -0.03875 -0.04459 0.01598
Sb2 -0.01188 0.00194 -0.00061
Sb3 0.00112 0.00175 -0.00167
Sb4 0.00219 0.00225 -0.00049
Sb5 -0.00772 0.00537 0.00486
Sb6 -0.07941 -0.06570 0.01169
Sb7 0.00652 -0.00619 -0.01521
Sb8 0.00163 -0.00101 -0.00261
Sb9 0.00067 -0.00486 -0.01579
Tl1 0.00592 -0.00286 0.00213
Tl2 0.00427 -0.00372 0.00383

O3 moved by 0.00423 0.01439 0.00001
Li1 0.00164 -0.00051 -0.00010
Li2 -0.00046 0.00074 -0.00126
O1 0.02953 -0.00012 -0.01632
O2 0.00244 0.00033 -0.01857
O3 -0.21133 -0.38189 0.10893
O4 0.00812 0.02989 0.01433
O5 -0.01518 0.02441 0.00307
O6 -0.00711 -0.00546 0.00610
O7 -0.00121 0.00294 0.00011
O8 -0.00298 0.00171 0.00158
O9 0.00055 0.00024 -0.00020
O10 0.00208 0.00080 0.00044
O11 -0.00013 0.00100 -0.00154
O12 0.00366 0.00442 -0.00396
O13 -0.00032 0.00307 0.00244
O14 -0.00386 0.00134 0.00020
O15 0.00668 0.01705 -0.00455
O16 -0.00913 0.04418 0.00609
O17 0.00523 0.02027 0.01813
O18 0.00850 0.01602 -0.00265
O19 0.01663 -0.00033 -0.02208
O20 0.01744 -0.00949 -0.00596
O21 0.00369 0.00318 -0.00245
O22 0.00266 -0.00408 -0.00055
O23 0.00159 -0.00229 -0.00053
O24 -0.00145 -0.00134 -0.00030
O25 0.00055 -0.00224 -0.00082
O26 0.00056 -0.00146 -0.00100
O27 -0.00641 -0.00854 0.00678
Rb1 0.00047 -0.00127 0.00355
Rb2 0.00179 0.00457 0.00200
Rb3 -0.00122 -0.00261 -0.00117
Ag1 -0.00052 0.00034 -0.00219
Ag2 -0.00265 -0.00643 0.00166
Sb1 0.04859 0.13787 -0.05690
Sb2 0.00978 -0.01699 -0.01615
Sb3 -0.00107 -0.00385 0.00228
Sb4 0.00051 -0.00307 0.00222
Sb5 0.01072 -0.01726 -0.01856
Sb6 0.09399 0.11515 -0.02183
Sb7 -0.00773 0.01732 0.00929
Sb8 -0.00267 0.00240 0.00202
Sb9 -0.00328 0.01551 0.01174
Tl1 -0.00146 0.00128 -0.00234
Tl2 0.00275 0.00319 -0.00099

O3 moved by -0.00423 -0.01439 -0.00001
Li1 0.00104 -0.00123 0.00081
Li2 -0.00097 -0.00033 0.00022
O1 -0.02787 0.00112 0.01841
O2 -0.00672 0.00089 0.01418
O3 0.20933 0.38516 -0.11052
O4 -0.00471 -0.02958 -0.01506
O5 0.01466 -0.02505 -0.00435
O6 0.00632 0.00664 -0.00644
O7 0.00287 -0.00255 -0.00107
O8 0.00184 -0.00203 -0.00099
O9 0.00083 0.00089 0.00017
O10 0.00095 0.00022 0.00152
O11 -0.00070 0.00059 0.00124
O12 -0.00317 -0.00517 0.00377
O13 0.00231 -0.00342 -0.00013
O14 -0.00004 -0.00348 -0.00124
O15 -0.00899 -0.01745 0.00409
O16 0.00946 -0.04532 -0.00520
O17 -0.00954 -0.01696 -0.02094
O18 -0.00904 -0.01534 0.00278
O19 -0.01642 -0.00071 0.02343
O20 -0.01777 0.00988 0.00527
O21 -0.00469 -0.00260 0.00124
O22 -0.00063 0.00199 0.00251
O23 -0.00159 0.00338 0.00016
O24 -0.00109 0.00033 -0.00085
O25 0.00043 0.00223 0.00249
O26 -0.00162 0.00244 0.00167
O27 0.00674 0.00569 -0.00620
Rb1 -0.00024 0.00210 -0.00116
Rb2 -0.00172 -0.00419 0.00182
Rb3 0.00026 0.00216 -0.00240
Ag1 0.00116 -0.00018 0.00001
Ag2 0.00278 0.00424 -0.00264
Sb1 -0.05790 -0.15459 0.06244
Sb2 -0.01215 0.01811 0.01425
Sb3 0.00039 0.00469 -0.00169
Sb4 0.00180 0.00449 -0.00063
Sb5 -0.00664 0.01681 0.01982
Sb6 -0.08089 -0.10293 0.01953
Sb7 0.00773 -0.01718 -0.00938
Sb8 0.00081 -0.00269 -0.00117
Sb9 0.00327 -0.01424 -0.01302
Tl1 -0.00180 -0.00115 0.00022
Tl2 0.00193 -0.00571 0.00300

O3 moved by 0.00130 0.00421 0.01434
Li1 0.00153 -0.00159 -0.00148
Li2 -0.00081 -0.00041 -0.00283
O1 -0.00402 -0.00346 -0.00443
O2 -0.00856 -0.00639 0.00780
O3 -0.01231 -0.01815 -0.06383
O4 0.00612 0.01471 0.00003
O5 -0.00207 0.00007 -0.00780
O6 -0.00601 0.00648 0.00565
O7 -0.00006 0.00144 0.00087
O8 -0.00147 0.00059 -0.00040
O9 0.00035 0.00075 0.00180
O10 0.00175 0.00023 0.00324
O11 -0.00006 -0.00004 0.00215
O12 -0.00081 -0.00139 0.00093
O13 0.00030 0.00047 0.00122
O14 -0.00273 0.00042 0.00194
O15 -0.00142 0.00070 -0.00191
O16 -0.00036 0.00348 -0.00786
O17 0.00505 0.01635 0.00339
O18 0.00026 0.00256 -0.00232
O19 -0.01059 -0.00799 0.00938
O20 -0.00265 -0.00109 -0.00710
O21 -0.00131 -0.00065 -0.00045
O22 0.00001 -0.00027 0.00377
O23 0.00019 0.00109 0.00115
O24 -0.00112 -0.00043 0.00218
O25 0.00002 0.00071 0.00247
O26 -0.00158 0.00148 0.00353
O27 -0.00376 0.00339 0.00750
Rb1 -0.00004 0.00128 -0.00093
Rb2 0.00152 0.00221 0.00975
Rb3 -0.00128 -0.00027 -0.00212
Ag1 0.00113 0.00020 0.00001
Ag2 -0.00117 -0.00239 0.00027
Sb1 -0.00409 -0.01385 0.02821
Sb2 0.00367 -0.00842 0.00220
Sb3 0.00072 0.00134 -0.00253
Sb4 0.00255 0.00151 -0.00346
Sb5 0.00660 -0.01161 0.00114
Sb6 0.01784 0.01913 0.02053
Sb7 0.00941 -0.00057 -0.00095
Sb8 0.00114 -0.00260 -0.00453
Sb9 0.01102 0.00059 -0.00490
Tl1 -0.00096 -0.00004 0.00104
Tl2 -0.00195 0.00040 -0.00229

O3 moved by -0.00130 -0.00421 -0.01434
Li1 0.00116 -0.00014 0.00220
Li2 -0.00063 0.00082 0.00179
O1 0.00612 0.00424 0.00625
O2 0.00412 0.00728 -0.01212
O3 0.01612 0.01735 0.06932
O4 -0.00253 -0.01383 -0.00029
O5 0.00108 -0.00025 0.00647
O6 0.00536 -0.00554 -0.00616
O7 0.00169 -0.00104 -0.00178
O8 0.00032 -0.00089 0.00102
O9 0.00103 0.00037 -0.00182
O10 0.00127 0.00079 -0.00128
O11 -0.00079 0.00166 -0.00247
O12 0.00130 0.00063 -0.00113
O13 0.00170 -0.00081 0.00102
O14 -0.00115 -0.00255 -0.00301
O15 -0.00096 -0.00118 0.00144
O16 0.00106 -0.00585 0.00874
O17 -0.00938 -0.01291 -0.00652
O18 -0.00080 -0.00178 0.00241
O19 0.01075 0.00720 -0.00777
O20 0.00235 0.00163 0.00638
O21 0.00026 0.00126 -0.00077
O22 0.00200 -0.00180 -0.00180
O23 -0.00020 -0.00001 -0.00151
O24 -0.00145 -0.00056 -0.00337
O25 0.00096 -0.00072 -0.00082
O26 0.00052 -0.00052 -0.00285
O27 0.00402 -0.00605 -0.00668
Rb1 0.00027 -0.00044 0.00331
Rb2 -0.00187 -0.00185 -0.00670
Rb3 0.00033 -0.00019 -0.00142
Ag1 -0.00049 -0.00003 -0.00217
Ag2 0.00122 0.00024 -0.00131
Sb1 0.00123 0.01394 -0.03168
Sb2 -0.00588 0.00955 -0.00426
Sb3 -0.00136 -0.00053 0.00310
Sb4 -0.00024 -0.00011 0.00511
Sb5 -0.00258 0.01103 0.00031
Sb6 -0.01697 -0.01932 -0.02021
Sb7 -0.00942 0.00062 0.00094
Sb8 -0.00297 0.00233 0.00540
Sb9 -0.01087 0.00075 0.00360
Tl1 -0.00225 0.00011 -0.00314
Tl2 0.00656 -0.00291 0.00426

O4 moved by 0.01500 0.00000 0.00005
Li1 0.00162 -0.00084 0.00285
Li2 -0.00039 0.00003 -0.00045
O1 0.00329 -0.00909 -0.01323
O2 -0.00539 0.00171 -0.00110
O3 -0.00110 0.00708 0.00442
O4 -0.24294 0.03602 -0.02150
O5 0.02903 0.00012 0.02753
O6 0.02635 0.01744 -0.01256
O7 0.00387 -0.00429 -0.00506
O8 0.00407 -0.00603 -0.00320
O9 0.00353 0.00165 -0.00108
O10 0.00332 -0.00052 -0.00024
O11 0.00111 -0.00033 -0.00047
O12 0.00144 0.00099 -0.00158
O13 0.00323 -0.00138 0.00095
O14 -0.00153 -0.00091 -0.00178
O15 -0.00613 0.00665 -0.01213
O16 -0.00336 0.01239 -0.00670
O17 -0.00590 0.00369 -0.00081
O18 -0.00391 -0.01290 0.00323
O19 -0.00221 0.00162 0.00100
O20 0.00164 0.00054 0.00018
O21 0.00022 -0.00239 -0.00066
O22 0.00604 -0.00117 -0.00139
O23 0.01123 -0.00757 0.00611
O24 -0.00074 -0.00145 0.00009
O25 0.00238 -0.00111 -0.00097
O26 -0.00046 0.00082 0.00103
O27 -0.00042 -0.00193 -0.00033
Rb1 0.00127 0.00019 0.00135
Rb2 0.00192 -0.00112 0.00258
Rb3 -0.00002 0.00068 -0.00314
Ag1 -0.00671 -0.00083 -0.00174
Ag2 0.01291 0.00136 0.00093
Sb1 0.05273 0.00665 0.02808
Sb2 0.12882 -0.04073 -0.00518
Sb3 -0.00771 0.00513 0.00438
Sb4 -0.00107 0.00129 0.00159
Sb5 0.00011 -0.00420 0.00637
Sb6 0.01226 -0.00184 -0.00376
Sb7 -0.01448 -0.00773 0.00364
Sb8 -0.00512 -0.00053 -0.00171
Sb9 0.00202 0.00158 0.00620
Tl1 -0.00583 0.00277 -0.00299
Tl2 0.00103 -0.00155 0.00127

O4 moved by -0.01500 0.00000 -0.00005
Li1 0.00107 -0.00089 -0.00212
Li2 -0.00105 0.00037 -0.00059
O1 -0.00111 0.00987 0.01511
O2 0.00102 -0.00067 -0.00351
O3 0.00371 -0.00778 -0.00069
O4 0.23616 -0.02805 0.02360
O5 -0.02912 -0.00037 -0.02777
O6 -0.02647 -0.01592 0.01176
O7 -0.00219 0.00458 0.00399
O8 -0.00506 0.00575 0.00384
O9 -0.00215 -0.00054 0.00106
O10 -0.00028 0.00153 0.00218
O11 -0.00194 0.00192 0.00016
O12 -0.00094 -0.00175 0.00137
O13 -0.00117 0.00101 0.00131
O14 -0.00231 -0.00122 0.00066
O15 0.00394 -0.00699 0.01146
O16 0.00419 -0.01491 0.00764
O17 0.00134 -0.00054 -0.00248
O18 0.00330 0.01356 -0.00307
O19 0.00222 -0.00248 0.00086
O20 -0.00188 0.00011 -0.00091
O21 -0.00123 0.00302 -0.00057
O22 -0.00402 -0.00087 0.00326
O23 -0.01123 0.00869 -0.00659
O24 -0.00178 0.00048 -0.00128
O25 -0.00138 0.00109 0.00261
O26 -0.00059 0.00014 -0.00039
O27 0.00078 -0.00082 0.00097
Rb1 -0.00103 0.00065 0.00105
Rb2 -0.00184 0.00143 0.00117
Rb3 -0.00091 -0.00112 -0.00041
Ag1 0.00728 0.00098 -0.00047
Ag2 -0.01473 -0.00416 -0.00224
Sb1 -0.05608 -0.00744 -0.03081
Sb2 -0.11988 0.03577 0.00103
Sb3 0.00700 -0.00429 -0.00382
Sb4 0.00333 0.00013 0.00006
Sb5 0.00375 0.00349 -0.00496
Sb6 -0.01064 0.00225 0.00431
Sb7 0.01440 0.00769 -0.00358
Sb8 0.00324 0.00026 0.00263
Sb9 -0.00192 -0.00025 -0.00744
Tl1 0.00261 -0.00272 0.00089
Tl2 0.00361 -0.00099 0.00072

O4 moved by 0.00423 0.01439 0.00001
Li1 0.00177 0.00080 0.00084
Li2 -0.00067 0.00043 -0.00036
O1 -0.00280 0.00350 0.00825
O2 -0.00206 0.00037 0.00167
O3 0.01869 0.02673 0.00824
O4 -0.03456 -0.12243 -0.04676
O5 0.00829 -0.00999 0.00345
O6 0.01434 0.00242 -0.00765
O7 -0.00799 0.00440 0.00612
O8 -0.00505 -0.00123 -0.00117
O9 -0.00057 -0.00088 0.00078
O10 0.00032 0.00133 0.00234
O11 -0.00121 0.00243 -0.00057
O12 -0.00037 -0.00180 0.00092
O13 0.00164 -0.00067 0.00081
O14 -0.00166 -0.00065 -0.00130
O15 -0.00150 -0.00202 -0.01376
O16 -0.00038 0.01099 -0.00670
O17 -0.00141 0.00519 -0.00205
O18 -0.01047 0.02077 -0.00632
O19 0.00171 0.00278 0.00071
O20 0.00200 0.00307 -0.00081
O21 -0.00140 0.00190 -0.00068
O22 0.00233 -0.00079 0.00052
O23 0.00338 -0.00309 0.00119
O24 -0.00179 -0.00047 -0.00099
O25 0.00044 0.00038 0.00201
O26 -0.00049 0.00055 0.00152
O27 0.00083 0.00055 0.00004
Rb1 -0.00042 -0.00051 0.00024
Rb2 0.00041 0.01070 -0.00272
Rb3 -0.00011 0.00004 -0.00158
Ag1 0.00001 0.00078 -0.00101
Ag2 0.01100 0.00423 0.00379
Sb1 0.01615 0.04230 0.03680
Sb2 0.00019 0.03607 0.00808
Sb3 0.00611 -0.00304 -0.00106
Sb4 0.00212 0.00084 0.00132
Sb5 0.00075 -0.00301 0.00659
Sb6 -0.01419 -0.02440 0.00475
Sb7 -0.00496 -0.00442 0.00136
Sb8 -0.00101 0.00109 -0.00097
Sb9 -0.00056 -0.00128 -0.00663
Tl1 0.00138 -0.00278 0.00038
Tl2 0.00175 -0.00123 0.00037

O4 moved by -0.00423 -0.01439 -0.00001
Li1 0.00091 -0.00254 -0.00013
Li2 -0.00077 -0.00002 -0.00068
O1 0.00485 -0.00272 -0.00632
O2 -0.00228 0.00065 -0.00628
O3 -0.01544 -0.02649 -0.00424
O4 0.03898 0.12234 0.04497
O5 -0.00945 0.00956 -0.00488
O6 -0.01502 -0.00145 0.00716
O7 0.00969 -0.00402 -0.00714
O8 0.00386 0.00099 0.00181
O9 0.00195 0.00202 -0.00080
O10 0.00270 -0.00032 -0.00040
O11 0.00036 -0.00081 0.00024
O12 0.00086 0.00104 -0.00112
O13 0.00036 0.00034 0.00144
O14 -0.00220 -0.00148 0.00021
O15 -0.00084 0.00158 0.01336
O16 0.00108 -0.01340 0.00767
O17 -0.00311 -0.00201 -0.00117
O18 0.01027 -0.02028 0.00653
O19 -0.00164 -0.00370 0.00108
O20 -0.00218 -0.00252 0.00002
O21 0.00037 -0.00129 -0.00056
O22 -0.00033 -0.00128 0.00144
O23 -0.00340 0.00416 -0.00155
O24 -0.00077 -0.00053 -0.00020
O25 0.00053 -0.00039 -0.00035
O26 -0.00058 0.00042 -0.00086
O27 -0.00049 -0.00331 0.00063
Rb1 0.00065 0.00135 0.00216
Rb2 -0.00048 -0.00980 0.00610
Rb3 -0.00084 -0.00050 -0.00196
Ag1 0.00066 -0.00058 -0.00116
Ag2 -0.01164 -0.00652 -0.00502
Sb1 -0.01916 -0.04269 -0.03738
Sb2 -0.00282 -0.03464 -0.01019
Sb3 -0.00675 0.00381 0.00162
Sb4 0.00018 0.00058 0.00035
Sb5 0.00321 0.00232 -0.00527
Sb6 0.01555 0.02473 -0.00410
Sb7 0.00499 0.00462 -0.00125
Sb8 -0.00082 -0.00138 0.00183
Sb9 0.00067 0.00260 0.00527
Tl1 -0.00458 0.00282 -0.00248
Tl2 0.00290 -0.00128 0.00162

O4 moved by 0.00130 0.00421 0.01434
Li1 0.00327 0.00041 -0.00261
Li2 -0.00056 0.00102 -0.00254
O1 -0.00490 0.00819 0.01154
O2 -0.00123 0.00319 0.00633
O3 0.01541 0.01985 -0.00051
O4 -0.03231 -0.07773 -0.22908
O5 0.02932 -0.00657 0.00294
O6 -0.01586 -0.01114 -0.00197
O7 -0.01788 0.01410 0.01199
O8 -0.00568 -0.00014 -0.00455
O9 -0.00185 -0.00116 0.00317
O10 -0.00054 0.00251 0.00621
O11 -0.00088 0.00127 0.00284
O12 -0.00142 -0.00140 0.00325
O13 -0.00101 -0.00093 0.00398
O14 -0.00422 -0.00207 0.00650
O15 -0.01279 -0.02293 0.02334
O16 -0.00098 0.00400 -0.00771
O17 -0.00046 0.00053 -0.00353
O18 -0.00284 0.00982 -0.00931
O19 0.00119 -0.00069 -0.00288
O20 0.00105 0.00085 -0.00582
O21 -0.00083 0.00185 -0.00168
O22 0.00098 -0.00161 0.00525
O23 0.00211 -0.00289 0.00283
O24 -0.00278 -0.00205 0.00208
O25 0.00031 0.00108 0.00484
O26 -0.00040 0.00141 0.00537
O27 0.00002 -0.00038 0.00124
Rb1 -0.00101 -0.00105 -0.00198
Rb2 0.00071 -0.00180 0.00483
Rb3 -0.00182 0.00108 -0.00378
Ag1 -0.00059 -0.00032 -0.00003
Ag2 0.00181 0.00100 0.00564
Sb1 0.02759 0.04980 0.13406
Sb2 0.00624 0.01704 0.04438
Sb3 0.01230 -0.00569 -0.00280
Sb4 0.00649 -0.00021 -0.00753
Sb5 0.01327 0.01552 0.00212
Sb6 -0.01316 -0.01356 0.01107
Sb7 0.00083 0.00710 0.00390
Sb8 0.00071 0.00016 -0.00807
Sb9 0.00083 -0.00435 -0.01432
Tl1 0.00105 -0.00221 0.00214
Tl2 0.00047 -0.00091 -0.00115

O4 moved by -0.00130 -0.00421 -0.01434
Li1 -0.00062 -0.00216 0.00330
Li2 -0.00088 -0.00061 0.00150
O1 0.00679 -0.00722 -0.00945
O2 -0.00309 -0.00217 -0.01092
O3 -0.01226 -0.01985 0.00418
O4 0.03282 0.07267 0.21363
O5 -0.02967 0.00606 -0.00434
O6 0.01484 0.01206 0.00174
O7 0.01975 -0.01388 -0.01312
O8 0.00444 -0.00012 0.00519
O9 0.00324 0.00232 -0.00319
O10 0.00356 -0.00150 -0.00426
O11 0.00003 0.00033 -0.00313
O12 0.00190 0.00063 -0.00342
O13 0.00298 0.00058 -0.00171
O14 0.00033 -0.00007 -0.00749
O15 0.01011 0.02173 -0.02311
O16 0.00174 -0.00628 0.00850
O17 -0.00403 0.00258 0.00020
O18 0.00226 -0.00868 0.00935
O19 -0.00112 -0.00022 0.00469
O20 -0.00126 -0.00022 0.00502
O21 -0.00022 -0.00128 0.00047
O22 0.00102 -0.00047 -0.00322
O23 -0.00212 0.00395 -0.00315
O24 0.00020 0.00104 -0.00324
O25 0.00065 -0.00107 -0.00316
O26 -0.00067 -0.00044 -0.00470
O27 0.00034 -0.00235 -0.00059
Rb1 0.00123 0.00190 0.00437
Rb2 -0.00066 0.00216 -0.00101
Rb3 0.00086 -0.00153 0.00023
Ag1 0.00123 0.00050 -0.00213
Ag2 -0.00184 -0.00322 -0.00666
Sb1 -0.02761 -0.04412 -0.12251
Sb2 -0.00839 -0.01584 -0.04612
Sb3 -0.01295 0.00649 0.00333
Sb4 -0.00416 0.00164 0.00912
Sb5 -0.00919 -0.01594 -0.00066
Sb6 0.01441 0.01370 -0.01036
Sb7 -0.00073 -0.00685 -0.00380
Sb8 -0.00250 -0.00049 0.00886
Sb9 -0.00075 0.00562 0.01287
Tl1 -0.00419 0.00222 -0.00420
Tl2 0.00417 -0.00162 0.00313

O5 moved by 0.01500 0.00000 0.00005
Li1 0.00190 -0.00090 0.00027
Li2 -0.00059 0.00019 -0.00041
O1 0.00672 -0.00704 -0.00183
O2 0.00116 -0.00411 -0.00773
O3 -0.00501 -0.01378 0.00475
O4 0.03046 0.00123 0.02744
O5 -0.20092 0.02153 -0.03624
O6 -0.00622 0.00410 -0.00763
O7 -0.00264 0.00200 0.00174
O8 0.00119 -0.00923 -0.01355
O9 0.00183 0.00132 -0.00049
O10 0.00162 0.00024 0.00099
O11 0.00099 -0.00081 -0.00207
O12 0.00279 0.00102 -0.00106
O13 0.01029 -0.00645 0.00630
O14 0.00100 -0.00092 -0.00326
O15 0.02036 0.01571 -0.00962
O16 0.00199 -0.00127 0.00056
O17 -0.00481 0.00374 -0.00303
O18 -0.00366 0.00829 0.00288
O19 -0.00338 0.00139 0.00173
O20 -0.00456 0.01307 -0.00544
O21 -0.00135 -0.00063 -0.00129
O22 0.00167 -0.00080 0.00086
O23 0.00236 -0.00076 -0.00046
O24 -0.00065 -0.00126 -0.00012
O25 0.00228 -0.00057 0.00005
O26 0.00106 -0.00044 -0.00070
O27 0.00057 -0.00396 -0.00005
Rb1 0.00042 0.00013 0.00164
Rb2 -0.00091 0.00216 -0.00004
Rb3 0.00220 -0.00022 -0.00196
Ag1 0.00367 0.00112 -0.00285
Ag2 -0.00693 -0.00264 -0.00182
Sb1 0.09453 -0.02657 0.00130
Sb2 0.05682 0.00821 0.03098
Sb3 0.00331 0.00278 0.00663
Sb4 -0.00181 0.00032 0.00005
Sb5 -0.00929 -0.01008 0.00672
Sb6 0.01379 -0.00074 -0.00341
Sb7 -0.00047 -0.00239 0.00529
Sb8 -0.00361 -0.00041 0.00122
Sb9 -0.00750 0.00523 0.00348
Tl1 -0.00342 0.00315 -0.00243
Tl2 0.00274 -0.00098 0.00261

O5 moved by -0.01500 0.00000 -0.00005
Li1 0.00077 -0.00086 0.00040
Li2 -0.00084 0.00022 -0.00063
O1 -0.00467 0.00770 0.00362
O2 -0.00556 0.00524 0.00334
O3 0.00803 0.01347 -0.00110
O4 -0.02769 -0.00017 -0.02865
O5 0.20917 -0.02759 0.03328
O6 0.00534 -0.00316 0.00747
O7 0.00428 -0.00158 -0.00260
O8 -0.00237 0.00887 0.01407
O9 -0.00046 -0.00018 0.00049
O10 0.00139 0.00078 0.00098
O11 -0.00184 0.00242 0.00176
O12 -0.00230 -0.00175 0.00086
O13 -0.00827 0.00603 -0.00391
O14 -0.00486 -0.00123 0.00227
O15 -0.02333 -0.01663 0.00947
O16 -0.00120 -0.00116 0.00027
O17 0.00031 -0.00063 -0.00031
O18 0.00343 -0.00714 -0.00279
O19 0.00343 -0.00228 0.00009
O20 0.00426 -0.01231 0.00458
O21 0.00030 0.00123 0.00006
O22 0.00030 -0.00127 0.00115
O23 -0.00240 0.00185 0.00008
O24 -0.00193 0.00025 -0.00104
O25 -0.00131 0.00057 0.00160
O26 -0.00213 0.00142 0.00138
O27 -0.00024 0.00118 0.00070
Rb1 -0.00019 0.00072 0.00074
Rb2 0.00096 -0.00180 0.00380
Rb3 -0.00313 -0.00019 -0.00163
Ag1 -0.00183 -0.00061 0.00081
Ag2 0.00705 0.00054 0.00079
Sb1 -0.10720 0.03121 -0.00208
Sb2 -0.05856 -0.00700 -0.03294
Sb3 -0.00396 -0.00201 -0.00612
Sb4 0.00414 0.00107 0.00150
Sb5 0.01330 0.00968 -0.00531
Sb6 -0.01247 0.00098 0.00414
Sb7 0.00064 0.00259 -0.00518
Sb8 0.00183 0.00010 -0.00037
Sb9 0.00765 -0.00396 -0.00479
Tl1 0.00027 -0.00310 0.00035
Tl2 0.00188 -0.00155 -0.00063

O5 moved by 0.00423 0.01439 0.00001
Li1 0.00137 -0.00061 -0.00015
Li2 -0.00061 -0.00031 -0.00072
O1 -0.00222 -0.00012 -0.00030
O2 -0.00882 0.00307 0.00234
O3 -0.00727 0.02283 -0.00446
O4 0.01035 -0.00902 0.00443
O5 -0.03472 -0.11761 -0.05802
O6 -0.00183 -0.00124 -0.00982
O7 0.00101 0.00046 0.00394
O8 -0.00347 0.00213 0.00647
O9 0.00108 -0.00062 0.00202
O10 0.00144 -0.00015 0.00179
O11 -0.00050 0.00126 0.00114
O12 -0.00036 -0.00180 0.00046
O13 0.00273 -0.00187 0.00169
O14 -0.00122 -0.00061 -0.00122
O15 0.01023 0.00136 -0.00496
O16 0.00125 0.00278 -0.00022
O17 -0.00089 0.00474 -0.00315
O18 0.01630 0.03172 0.00746
O19 0.00126 0.00330 0.00133
O20 0.00179 0.01161 -0.00561
O21 0.00017 0.00244 -0.00061
O22 0.00123 -0.00038 0.00059
O23 0.00057 0.00005 0.00003
O24 -0.00120 0.00006 -0.00053
O25 0.00133 0.00105 0.00112
O26 -0.00134 0.00131 0.00169
O27 0.00051 0.00061 -0.00005
Rb1 -0.00004 0.00083 0.00062
Rb2 0.00083 0.00027 0.00255
Rb3 0.00069 0.00285 -0.00401
Ag1 0.00523 0.00380 0.00012
Ag2 -0.00034 -0.00096 -0.00061
Sb1 0.00165 0.03482 0.00628
Sb2 0.01837 0.04356 0.04071
Sb3 -0.00054 -0.00103 -0.00576
Sb4 0.00084 0.00171 -0.00004
Sb5 -0.00220 -0.00607 0.00257
Sb6 -0.01616 -0.02501 0.00545
Sb7 -0.00152 -0.00263 0.00506
Sb8 -0.00007 -0.00142 -0.00040
Sb9 0.00453 -0.00184 -0.00069
Tl1 0.00157 -0.00437 0.00034
Tl2 -0.00099 -0.00097 0.00114

O5 moved by -0.00423 -0.01439 -0.00001
Li1 0.00131 -0.00114 0.00084
Li2 -0.00082 0.00072 -0.00033
O1 0.00443 0.00077 0.00210
O2 0.00441 -0.00201 -0.00683
O3 0.00983 -0.02290 0.00805
O4 -0.00652 0.01028 -0.00446
O5 0.03363 0.11805 0.05881
O6 0.00100 0.00226 0.00943
O7 0.00060 -0.00002 -0.00480
O8 0.00242 -0.00248 -0.00596
O9 0.00031 0.00175 -0.00202
O10 0.00159 0.00117 0.00017
O11 -0.00033 0.00034 -0.00147
O12 0.00086 0.00105 -0.00066
O13 -0.00071 0.00153 0.00057
O14 -0.00266 -0.00152 0.00015
O15 -0.01270 -0.00182 0.00457
O16 -0.00051 -0.00512 0.00110
O17 -0.00367 -0.00159 -0.00011
O18 -0.01721 -0.03175 -0.00771
O19 -0.00124 -0.00424 0.00042
O20 -0.00191 -0.01096 0.00474
O21 -0.00119 -0.00183 -0.00065
O22 0.00078 -0.00170 0.00140
O23 -0.00056 0.00101 -0.00039
O24 -0.00136 -0.00106 -0.00064
O25 -0.00033 -0.00106 0.00053
O26 0.00028 -0.00034 -0.00100
O27 -0.00017 -0.00338 0.00071
Rb1 0.00027 0.00000 0.00176
Rb2 -0.00077 0.00012 0.00120
Rb3 -0.00163 -0.00339 0.00064
Ag1 -0.00431 -0.00360 -0.00221
Ag2 0.00035 -0.00121 -0.00043
Sb1 -0.00438 -0.03570 -0.00877
Sb2 -0.02051 -0.04263 -0.04489
Sb3 -0.00010 0.00183 0.00635
Sb4 0.00146 -0.00029 0.00168
Sb5 0.00620 0.00543 -0.00119
Sb6 0.01773 0.02537 -0.00483
Sb7 0.00156 0.00284 -0.00489
Sb8 -0.00177 0.00112 0.00125
Sb9 -0.00444 0.00317 -0.00063
Tl1 -0.00480 0.00445 -0.00244
Tl2 0.00559 -0.00154 0.00085

O5 moved by 0.00130 0.00421 0.01434
Li1 0.00116 -0.00227 -0.00420
Li2 -0.00059 -0.00027 -0.00179
O1 -0.00335 0.00069 -0.00378
O2 -0.01892 0.01204 0.00819
O3 0.00048 0.00948 -0.00816
O4 0.03050 -0.00578 0.00370
O5 -0.04196 -0.07974 -0.21863
O6 -0.00604 -0.01263 0.01851
O7 0.00152 0.00377 0.00909
O8 -0.00554 0.00802 0.01100
O9 0.00048 -0.00015 0.00533
O10 0.00191 0.00101 0.00550
O11 -0.00088 0.00210 0.00440
O12 -0.00151 -0.00191 0.00170
O13 0.00236 -0.00258 0.00285
O14 -0.00215 -0.00108 0.00247
O15 -0.01179 -0.00861 -0.00232
O16 0.00066 0.00038 -0.00524
O17 -0.00159 0.00166 -0.00747
O18 0.01290 0.02367 -0.00158
O19 0.00146 -0.00086 0.00015
O20 -0.00074 0.00396 -0.00687
O21 -0.00036 0.00179 0.00013
O22 -0.00156 -0.00175 0.00827
O23 -0.00139 -0.00006 0.00370
O24 -0.00218 -0.00111 0.00174
O25 0.00269 0.00055 0.00282
O26 -0.00248 0.00280 0.00540
O27 0.00057 0.00180 -0.00117
Rb1 -0.00008 0.00080 -0.00191
Rb2 -0.00067 0.00176 0.00137
Rb3 -0.00175 -0.00091 0.00233
Ag1 0.00178 0.00142 0.00317
Ag2 -0.00108 -0.00234 0.00041
Sb1 0.00834 0.01391 0.04445
Sb2 0.02848 0.04507 0.12782
Sb3 -0.00016 -0.00451 -0.01484
Sb4 0.00158 0.00128 -0.00699
Sb5 0.00156 0.00497 0.00477
Sb6 -0.01442 -0.01379 0.01068
Sb7 0.01084 0.01153 0.00057
Sb8 0.00388 -0.00273 -0.00865
Sb9 0.01049 -0.00603 -0.00047
Tl1 0.00171 -0.00328 0.00290
Tl2 -0.00415 -0.00208 0.00065

O5 moved by -0.00130 -0.00421 -0.01434
Li1 0.00153 0.00054 0.00493
Li2 -0.00085 0.00067 0.00075
O1 0.00559 -0.00002 0.00556
O2 0.01436 -0.01084 -0.01257
O3 0.00242 -0.01029 0.01193
O4 -0.02748 0.00711 -0.00375
O5 0.04473 0.08619 0.23281
O6 0.00540 0.01420 -0.01940
O7 0.00007 -0.00333 -0.00995
O8 0.00465 -0.00856 -0.01069
O9 0.00092 0.00128 -0.00536
O10 0.00112 0.00000 -0.00357
O11 0.00006 -0.00053 -0.00475
O12 0.00200 0.00113 -0.00192
O13 -0.00032 0.00224 -0.00066
O14 -0.00172 -0.00104 -0.00360
O15 0.00964 0.00824 0.00177
O16 0.00010 -0.00279 0.00614
O17 -0.00299 0.00148 0.00418
O18 -0.01366 -0.02332 0.00175
O19 -0.00145 0.00000 0.00172
O20 0.00051 -0.00346 0.00617
O21 -0.00070 -0.00123 -0.00135
O22 0.00360 -0.00030 -0.00635
O23 0.00142 0.00113 -0.00407
O24 -0.00036 0.00013 -0.00293
O25 -0.00166 -0.00058 -0.00119
O26 0.00142 -0.00183 -0.00472
O27 -0.00021 -0.00453 0.00180
Rb1 0.00032 0.00003 0.00430
Rb2 0.00073 -0.00139 0.00235
Rb3 0.00079 0.00026 -0.00565
Ag1 -0.00105 -0.00120 -0.00537
Ag2 0.00110 0.00021 -0.00146
Sb1 -0.01152 -0.01453 -0.04725
Sb2 -0.03393 -0.05041 -0.14491
Sb3 -0.00044 0.00539 0.01554
Sb4 0.00070 0.00017 0.00870
Sb5 0.00238 -0.00570 -0.00333
Sb6 0.01612 0.01433 -0.01011
Sb7 -0.01094 -0.01156 -0.00058
Sb8 -0.00577 0.00243 0.00954
Sb9 -0.01043 0.00736 -0.00079
Tl1 -0.00494 0.00336 -0.00503
Tl2 0.00873 -0.00046 0.00136

O6 moved by 0.01500 0.00000 0.00005
Li1 0.01114 0.00307 0.00416
Li2 -0.00182 0.00041 -0.00135
O1 0.00318 -0.00132 -0.00114
O2 -0.00184 -0.00012 -0.00355
O3 -0.00048 -0.00664 -0.00200
O4 0.02794 0.00797 -0.02051
O5 -0.00624 0.00007 -0.00621
O6 -0.16441 -0.13272 0.03340
O7 -0.00541 0.02613 0.01049
O8 -0.00568 -0.00922 0.00091
O9 -0.00259 -0.00656 -0.00402
O10 0.00006 0.00176 0.00209
O11 0.00071 -0.00013 -0.00032
O12 0.00049 -0.00084 -0.00054
O13 0.00140 0.00015 0.00038
O14 -0.00111 -0.00096 -0.00127
O15 -0.00015 0.00254 -0.00354
O16 0.00057 0.00030 -0.00018
O17 -0.00377 0.00272 -0.00168
O18 0.00045 0.00681 -0.00224
O19 -0.00564 0.00203 0.00318
O20 0.00044 0.01418 0.01083
O21 0.00378 0.00792 -0.00241
O22 0.00403 0.00466 -0.01336
O23 0.02520 0.00111 -0.01194
O24 0.00167 0.00246 -0.00255
O25 0.00132 -0.00132 -0.00093
O26 0.00142 -0.00073 -0.00174
O27 0.00066 -0.00139 -0.00027
Rb1 -0.00031 -0.00058 0.00086
Rb2 -0.00287 0.00271 -0.00050
Rb3 -0.00012 -0.00099 -0.00067
Ag1 -0.00029 0.00175 -0.00265
Ag2 -0.00582 0.00020 -0.00342
Sb1 -0.00113 0.00478 0.01364
Sb2 0.03284 0.01906 -0.00431
Sb3 0.01217 -0.00171 0.00021
Sb4 0.00042 -0.00077 0.00221
Sb5 0.00058 -0.00248 0.00231
Sb6 0.01072 -0.00470 -0.00307
Sb7 0.07597 0.05478 -0.00618
Sb8 -0.00605 0.00493 0.01619
Sb9 -0.00141 0.00220 0.00211
Tl1 -0.00346 -0.00086 -0.00163
Tl2 0.00344 -0.00070 0.00120

O6 moved by -0.01500 0.00000 -0.00005
Li1 -0.00831 -0.00467 -0.00314
Li2 0.00038 0.00000 0.00032
O1 -0.00103 0.00205 0.00298
O2 -0.00249 0.00115 -0.00103
O3 0.00338 0.00616 0.00575
O4 -0.02493 -0.00707 0.02081
O5 0.00534 -0.00032 0.00467
O6 0.15978 0.12839 -0.03330
O7 0.00721 -0.02583 -0.01151
O8 0.00439 0.00906 -0.00026
O9 0.00390 0.00762 0.00400
O10 0.00296 -0.00074 -0.00015
O11 -0.00156 0.00177 0.00003
O12 0.00000 0.00008 0.00034
O13 0.00060 -0.00049 0.00186
O14 -0.00276 -0.00117 0.00020
O15 -0.00223 -0.00309 0.00312
O16 0.00019 -0.00267 0.00106
O17 -0.00078 0.00043 -0.00161
O18 -0.00091 -0.00587 0.00227
O19 0.00555 -0.00291 -0.00133
O20 -0.00067 -0.01338 -0.01133
O21 -0.00482 -0.00730 0.00119
O22 -0.00208 -0.00667 0.01499
O23 -0.02433 -0.00007 0.01122
O24 -0.00422 -0.00341 0.00134
O25 -0.00034 0.00129 0.00256
O26 -0.00247 0.00166 0.00236
O27 -0.00032 -0.00137 0.00092
Rb1 0.00054 0.00141 0.00152
Rb2 0.00270 -0.00225 0.00425
Rb3 -0.00083 0.00053 -0.00287
Ag1 0.00094 -0.00155 0.00046
Ag2 0.00591 -0.00228 0.00236
Sb1 -0.00203 -0.00539 -0.01635
Sb2 -0.03501 -0.01870 0.00267
Sb3 -0.01282 0.00236 0.00021
Sb4 0.00187 0.00215 -0.00057
Sb5 0.00343 0.00192 -0.00092
Sb6 -0.00922 0.00501 0.00374
Sb7 -0.07218 -0.04890 0.00538
Sb8 0.00429 -0.00515 -0.01512
Sb9 0.00151 -0.00088 -0.00342
Tl1 0.00025 0.00087 -0.00045
Tl2 0.00121 -0.00182 0.00078

O6 moved by 0.00423 0.01439 0.00001
Li1 0.00744 0.01594 0.01313
Li2 -0.00116 0.00095 -0.00035
O1 0.00208 -0.00116 -0.00063
O2 -0.00127 -0.00100 -0.00306
O3 -0.00550 -0.00627 0.00859
O4 0.02515 -0.00001 -0.01806
O5 0.00144 -0.00278 -0.01519
O6 -0.17449 -0.33201 0.06764
O7 0.00331 0.04255 0.01767
O8 -0.01510 0.02142 0.00039
O9 -0.00687 -0.00665 0.00700
O10 -0.00049 0.00357 0.00343
O11 -0.00086 0.00309 0.00128
O12 -0.00007 -0.00088 0.00007
O13 0.00076 0.00092 0.00008
O14 -0.00179 -0.00011 -0.00221
O15 0.00112 0.00388 -0.00384
O16 -0.00126 0.00332 0.00151
O17 -0.00354 0.00368 -0.00114
O18 0.00596 0.01615 -0.00416
O19 -0.00262 0.03701 0.01188
O20 0.00901 0.01483 0.01910
O21 0.00843 0.01567 -0.00344
O22 0.02076 0.00066 -0.02958
O23 0.01524 -0.00803 -0.00560
O24 0.00277 0.00291 -0.00302
O25 0.00162 -0.00304 -0.00136
O26 0.00031 -0.00093 -0.00084
O27 0.00015 -0.00160 0.00021
Rb1 -0.00073 -0.00286 0.00220
Rb2 0.00164 0.00304 0.00119
Rb3 -0.00024 -0.00169 0.00044
Ag1 0.00088 0.00317 -0.00222
Ag2 -0.00094 -0.00018 -0.00186
Sb1 -0.00415 0.01463 0.00919
Sb2 0.03320 0.09913 -0.03642
Sb3 0.01407 -0.01845 -0.01277
Sb4 0.00136 -0.00375 0.00215
Sb5 0.00089 -0.00411 0.00180
Sb6 0.00734 -0.01530 -0.02075
Sb7 0.06663 0.08878 -0.01340
Sb8 -0.00868 0.01725 0.01001
Sb9 -0.00098 0.00305 0.00062
Tl1 -0.00363 -0.00505 0.00036
Tl2 0.00284 0.00022 -0.00007

O6 moved by -0.00423 -0.01439 -0.00001
Li1 -0.00472 -0.01753 -0.01256
Li2 -0.00030 -0.00054 -0.00072
O1 0.00008 0.00188 0.00246
O2 -0.00308 0.00205 -0.00150
O3 0.00836 0.00571 -0.00489
O4 -0.02187 0.00130 0.01814
O5 -0.00236 0.00266 0.01383
O6 0.16834 0.33538 -0.07267
O7 -0.00200 -0.04330 -0.01938
O8 0.01434 -0.02197 0.00028
O9 0.00823 0.00789 -0.00697
O10 0.00356 -0.00258 -0.00153
O11 0.00003 -0.00150 -0.00160
O12 0.00056 0.00013 -0.00027
O13 0.00125 -0.00127 0.00218
O14 -0.00208 -0.00204 0.00116
O15 -0.00350 -0.00442 0.00341
O16 0.00200 -0.00567 -0.00059
O17 -0.00100 -0.00054 -0.00214
O18 -0.00639 -0.01518 0.00421
O19 0.00242 -0.03677 -0.00991
O20 -0.00900 -0.01413 -0.01946
O21 -0.00948 -0.01518 0.00224
O22 -0.01860 -0.00290 0.03097
O23 -0.01527 0.00889 0.00528
O24 -0.00530 -0.00392 0.00187
O25 -0.00062 0.00300 0.00300
O26 -0.00137 0.00191 0.00153
O27 0.00019 -0.00117 0.00045
Rb1 0.00098 0.00370 0.00021
Rb2 -0.00161 -0.00262 0.00255
Rb3 -0.00070 0.00124 -0.00399
Ag1 -0.00023 -0.00297 0.00005
Ag2 0.00103 -0.00199 0.00083
Sb1 0.00103 -0.01527 -0.01181
Sb2 -0.03949 -0.11029 0.04159
Sb3 -0.01492 0.01924 0.01338
Sb4 0.00092 0.00519 -0.00052
Sb5 0.00313 0.00355 -0.00046
Sb6 -0.00585 0.01568 0.02121
Sb7 -0.05682 -0.07881 0.01183
Sb8 0.00686 -0.01748 -0.00932
Sb9 0.00108 -0.00174 -0.00197
Tl1 0.00040 0.00510 -0.00248
Tl2 0.00180 -0.00274 0.00205

O6 moved by 0.00130 0.00421 0.01434
Li1 0.00588 0.01557 0.05147
Li2 -0.00162 0.00039 -0.00230
O1 0.00017 0.00066 0.00238
O2 -0.00346 0.00143 0.00065
O3 -0.00412 0.00532 0.00797
O4 -0.00279 -0.00353 -0.00511
O5 -0.00731 -0.00851 0.01706
O6 -0.01822 -0.03636 -0.14409
O7 0.00410 0.02363 0.00149
O8 -0.00238 -0.00154 -0.00796
O9 -0.00558 0.00694 0.00719
O10 0.00064 0.00145 0.00328
O11 -0.00081 0.00150 -0.00048
O12 -0.00039 -0.00029 0.00153
O13 0.00105 -0.00011 0.00345
O14 -0.00172 -0.00126 0.00205
O15 -0.00296 -0.00150 0.00079
O16 0.00025 -0.00041 0.00054
O17 -0.00280 0.00286 0.00052
O18 -0.00026 0.00106 -0.00156
O19 0.00043 0.00348 -0.00690
O20 0.00925 0.01683 0.00799
O21 0.00027 0.00309 -0.00349
O22 -0.01468 -0.01223 0.01660
O23 -0.00233 -0.00042 -0.00775
O24 -0.00317 -0.00118 0.00016
O25 -0.00019 0.00095 0.00420
O26 -0.00105 0.00085 0.00209
O27 -0.00047 -0.00145 0.00207
Rb1 -0.00065 0.00040 0.00077
Rb2 0.00035 0.00073 0.00436
Rb3 -0.00080 0.00063 -0.00402
Ag1 -0.00303 0.00139 -0.00348
Ag2 0.00070 -0.00132 0.00057
Sb1 0.01063 0.00020 -0.00629
Sb2 -0.00030 -0.01341 0.03877
Sb3 0.00695 -0.00947 0.00406
Sb4 0.00259 0.00093 -0.00286
Sb5 0.00345 -0.00070 -0.00296
Sb6 0.00397 -0.01108 0.00030
Sb7 0.01878 0.01892 0.02760
Sb8 0.01142 -0.00147 -0.00215
Sb9 0.00319 -0.00077 -0.00566
Tl1 -0.00318 -0.00125 -0.00069
Tl2 0.00024 -0.00099 -0.00214

O6 moved by -0.00130 -0.00421 -0.01434
Li1 -0.00371 -0.01909 -0.05626
Li2 0.00021 0.00001 0.00127
O1 0.00198 0.00005 -0.00057
O2 -0.00090 -0.00037 -0.00520
O3 0.00688 -0.00565 -0.00411
O4 0.00649 0.00471 0.00493
O5 0.00621 0.00800 -0.01800
O6 0.01835 0.03932 0.15049
O7 -0.00256 -0.02359 -0.00257
O8 0.00124 0.00139 0.00856
O9 0.00707 -0.00593 -0.00733
O10 0.00239 -0.00044 -0.00133
O11 -0.00002 0.00010 0.00018
O12 0.00089 -0.00047 -0.00173
O13 0.00095 -0.00024 -0.00119
O14 -0.00216 -0.00087 -0.00311
O15 0.00055 0.00096 -0.00123
O16 0.00053 -0.00196 0.00032
O17 -0.00174 0.00028 -0.00382
O18 -0.00024 -0.00018 0.00160
O19 -0.00042 -0.00443 0.00871
O20 -0.00921 -0.01592 -0.00857
O21 -0.00134 -0.00253 0.00228
O22 0.01688 0.01032 -0.01497
O23 0.00223 0.00144 0.00747
O24 0.00062 0.00018 -0.00132
O25 0.00118 -0.00097 -0.00256
O26 -0.00002 0.00012 -0.00141
O27 0.00081 -0.00131 -0.00142
Rb1 0.00089 0.00043 0.00160
Rb2 -0.00029 -0.00035 -0.00062
Rb3 -0.00015 -0.00108 0.00047
Ag1 0.00364 -0.00121 0.00129
Ag2 -0.00063 -0.00084 -0.00160
Sb1 -0.01356 -0.00082 0.00366
Sb2 -0.00194 0.01480 -0.04154
Sb3 -0.00764 0.01030 -0.00360
Sb4 -0.00028 0.00049 0.00448
Sb5 0.00056 0.00014 0.00436
Sb6 -0.00252 0.01139 0.00043
Sb7 -0.01920 -0.01919 -0.02804
Sb8 -0.01331 0.00113 0.00291
Sb9 -0.00308 0.00208 0.00433
Tl1 -0.00002 0.00128 -0.00139
Tl2 0.00440 -0.00153 0.00413

O7 moved by 0.01500 0.00000 0.00005
Li1 0.01372 0.00009 -0.00112
Li2 -0.00187 0.00122 -0.00169
O1 0.00325 -0.00179 -0.00100
O2 -0.00225 0.00007 -0.00154
O3 0.00014 -0.00196 0.00157
O4 0.00490 -0.00949 -0.01699
O5 -0.00397 0.00109 0.00004
O6 -0.00682 0.00505 0.00247
O7 -0.24152 0.03070 -0.02757
O8 0.02917 -0.00149 0.03055
O9 0.02918 0.01919 -0.01594
O10 0.00245 -0.00237 -0.00266
O11 0.00675 -0.00289 -0.00330
O12 0.00187 -0.00012 -0.00106
O13 0.00233 -0.00065 0.00061
O14 0.00002 -0.00089 -0.00024
O15 -0.00014 0.00142 -0.00201
O16 0.00247 -0.00242 0.00042
O17 -0.00197 0.00197 -0.00245
O18 -0.00503 0.00618 -0.00815
O19 -0.00133 0.00455 -0.00024
O20 -0.00250 0.00121 -0.00004
O21 -0.00504 -0.00659 0.00087
O22 -0.00096 0.00203 0.00182
O23 0.00080 0.00138 0.00037
O24 -0.00003 -0.00142 -0.00080
O25 0.00296 0.00002 -0.00251
O26 0.00633 -0.00108 0.00128
O27 0.00109 -0.00144 0.00051
Rb1 0.00595 0.00498 0.00562
Rb2 -0.00187 0.00249 0.00164
Rb3 0.00054 -0.00074 -0.00160
Ag1 0.00012 -0.00014 -0.00124
Ag2 -0.00761 -0.00231 -0.00090
Sb1 0.00139 0.00261 0.00676
Sb2 0.05180 0.00809 0.03946
Sb3 0.12529 -0.04847 -0.00800
Sb4 -0.00530 0.00333 0.00396
Sb5 -0.00037 -0.00122 0.00077
Sb6 -0.00089 -0.00351 0.00374
Sb7 0.00856 -0.00052 -0.00289
Sb8 -0.01211 -0.00983 0.00252
Sb9 -0.00356 0.00252 -0.00037
Tl1 -0.00074 0.00258 -0.00341
Tl2 0.00477 -0.00147 0.00275

O7 moved by -0.01500 0.00000 -0.00005
Li1 -0.01101 -0.00167 0.00168
Li2 0.00043 -0.00082 0.00066
O1 -0.00110 0.00250 0.00281
O2 -0.00210 0.00098 -0.00304
O3 0.00276 0.00151 0.00214
O4 -0.00124 0.01068 0.01693
O5 0.00294 -0.00140 -0.00143
O6 0.00575 -0.00428 -0.00289
O7 0.23322 -0.02390 0.02929
O8 -0.02938 0.00119 -0.02887
O9 -0.02708 -0.01755 0.01535
O10 0.00059 0.00330 0.00447
O11 -0.00763 0.00452 0.00302
O12 -0.00137 -0.00064 0.00085
O13 -0.00032 0.00030 0.00163
O14 -0.00390 -0.00125 -0.00083
O15 -0.00226 -0.00198 0.00157
O16 -0.00167 0.00003 0.00046
O17 -0.00253 0.00118 -0.00089
O18 0.00458 -0.00524 0.00806
O19 0.00140 -0.00550 0.00206
O20 0.00226 -0.00061 -0.00077
O21 0.00391 0.00709 -0.00204
O22 0.00294 -0.00407 0.00020
O23 -0.00083 -0.00026 -0.00070
O24 -0.00253 0.00042 -0.00037
O25 -0.00197 -0.00002 0.00409
O26 -0.00737 0.00204 -0.00065
O27 -0.00074 -0.00131 0.00013
Rb1 -0.00597 -0.00445 -0.00356
Rb2 0.00192 -0.00212 0.00210
Rb3 -0.00149 0.00030 -0.00194
Ag1 0.00051 0.00031 -0.00094
Ag2 0.00763 0.00012 -0.00016
Sb1 -0.00438 -0.00324 -0.00937
Sb2 -0.05449 -0.00705 -0.04146
Sb3 -0.11658 0.04298 0.00624
Sb4 0.00758 -0.00189 -0.00233
Sb5 0.00435 0.00068 0.00064
Sb6 0.00220 0.00375 -0.00306
Sb7 -0.00838 0.00071 0.00291
Sb8 0.01025 0.00943 -0.00170
Sb9 0.00365 -0.00121 -0.00090
Tl1 -0.00241 -0.00251 0.00131
Tl2 -0.00011 -0.00106 -0.00074

O7 moved by 0.00423 0.01439 0.00001
Li1 0.00463 0.00415 0.00563
Li2 0.00018 -0.00069 0.00047
O1 0.00078 0.00089 0.00231
O2 -0.00232 0.00027 -0.00095
O3 0.00195 0.00177 0.00223
O4 -0.00163 0.00319 0.00801
O5 0.00023 -0.00008 0.00299
O6 0.02299 0.03795 0.01175
O7 -0.04007 -0.13021 -0.05831
O8 0.00498 -0.01229 0.00239
O9 0.01858 0.00254 -0.01027
O10 -0.00779 0.00513 0.00990
O11 -0.00209 0.00052 -0.00073
O12 -0.00079 -0.00294 0.00101
O13 -0.00011 0.00043 0.00285
O14 -0.00169 0.00023 0.00053
O15 -0.00186 -0.00198 0.00130
O16 0.00083 -0.00156 0.00063
O17 -0.00161 0.00191 -0.00171
O18 -0.00103 0.00030 -0.01056
O19 0.00170 0.00832 -0.00162
O20 0.00165 0.00438 0.00070
O21 -0.00622 0.01901 -0.00690
O22 0.00413 0.00362 -0.00087
O23 0.00251 0.00363 -0.00039
O24 -0.00095 0.00266 -0.00116
O25 0.00075 0.00043 -0.00095
O26 0.00030 -0.00023 -0.00112
O27 0.00055 -0.00053 0.00010
Rb1 0.00713 0.00815 0.00767
Rb2 0.00206 -0.00235 0.00251
Rb3 -0.00065 -0.00081 -0.00242
Ag1 -0.00013 0.00031 -0.00178
Ag2 0.00037 -0.00026 -0.00070
Sb1 -0.00158 -0.00236 -0.00792
Sb2 0.01133 0.04379 0.03194
Sb3 -0.00165 0.03945 0.00534
Sb4 0.00742 -0.00248 -0.00178
Sb5 0.00293 -0.00037 -0.00020
Sb6 -0.00169 -0.00438 0.00294
Sb7 -0.01993 -0.02628 0.00418
Sb8 -0.00618 -0.00611 0.00237
Sb9 -0.00047 0.00235 -0.00069
Tl1 -0.00027 0.00026 0.00047
Tl2 0.00275 0.00027 0.00078

O7 moved by -0.00423 -0.01439 -0.00001
Li1 -0.00135 -0.00453 -0.00536
Li2 -0.00161 0.00110 -0.00150
O1 0.00135 -0.00016 -0.00050
O2 -0.00204 0.00079 -0.00362
O3 0.00093 -0.00223 0.00152
O4 0.00523 -0.00205 -0.00806
O5 -0.00124 -0.00026 -0.00439
O6 -0.02327 -0.03587 -0.01175
O7 0.04131 0.12884 0.05690
O8 -0.00641 0.01192 -0.00198
O9 -0.01717 -0.00154 0.01014
O10 0.01090 -0.00416 -0.00809
O11 0.00119 0.00113 0.00046
O12 0.00128 0.00221 -0.00122
O13 0.00211 -0.00078 -0.00062
O14 -0.00220 -0.00237 -0.00161
O15 -0.00054 0.00143 -0.00173
O16 -0.00007 -0.00079 0.00023
O17 -0.00292 0.00124 -0.00162
O18 0.00058 0.00063 0.01064
O19 -0.00172 -0.00922 0.00353
O20 -0.00183 -0.00373 -0.00139
O21 0.00542 -0.01873 0.00581
O22 -0.00206 -0.00569 0.00279
O23 -0.00246 -0.00261 0.00001
O24 -0.00160 -0.00366 -0.00002
O25 0.00023 -0.00045 0.00260
O26 -0.00138 0.00120 0.00178
O27 -0.00021 -0.00223 0.00054
Rb1 -0.00731 -0.00756 -0.00566
Rb2 -0.00198 0.00270 0.00123
Rb3 -0.00031 0.00036 -0.00112
Ag1 0.00076 -0.00012 -0.00039
Ag2 -0.00027 -0.00187 -0.00033
Sb1 -0.00139 0.00172 0.00524
Sb2 -0.01371 -0.04265 -0.03253
Sb3 0.00097 -0.03849 -0.00503
Sb4 -0.00510 0.00388 0.00341
Sb5 0.00108 -0.00017 0.00161
Sb6 0.00309 0.00458 -0.00237
Sb7 0.01982 0.02637 -0.00409
Sb8 0.00437 0.00594 -0.00148
Sb9 0.00059 -0.00107 -0.00063
Tl1 -0.00292 -0.00026 -0.00256
Tl2 0.00188 -0.00280 0.00120

O7 moved by 0.00130 0.00421 0.01434
Li1 0.00152 0.00599 0.01050
Li2 -0.00090 0.00126 -0.00159
O1 0.00024 0.00119 0.00585
O2 -0.00235 0.00106 0.00262
O3 0.00168 0.00093 0.00312
O4 -0.00366 0.00930 0.01302
O5 0.00176 0.00361 0.00862
O6 0.01705 0.02702 -0.00022
O7 -0.04003 -0.08962 -0.24411
O8 0.03126 -0.00898 0.00430
O9 -0.02278 -0.01647 0.00248
O10 -0.01662 0.01426 0.01806
O11 -0.00241 0.00101 -0.00442
O12 -0.00196 -0.00235 0.00296
O13 -0.00138 0.00182 0.00678
O14 -0.00190 0.00052 0.00295
O15 -0.00274 -0.00175 0.00378
O16 -0.00042 -0.00201 0.00418
O17 -0.00374 0.00017 0.00473
O18 -0.00451 -0.01532 0.01550
O19 0.00042 0.00157 -0.00388
O20 0.00194 -0.00005 -0.00035
O21 -0.00071 0.00792 -0.00936
O22 0.00263 -0.00204 -0.00462
O23 0.00091 0.00111 -0.00700
O24 -0.00160 0.00286 -0.00197
O25 -0.00013 -0.00079 0.00525
O26 -0.00069 -0.00067 0.00222
O27 -0.00092 -0.00245 0.00323
Rb1 0.00659 0.00678 0.00963
Rb2 0.00157 -0.00138 0.00437
Rb3 -0.00155 -0.00123 -0.00510
Ag1 -0.00082 0.00061 -0.00308
Ag2 -0.00018 -0.00207 0.00018
Sb1 -0.00177 -0.00581 -0.01688
Sb2 0.02492 0.04222 0.13685
Sb3 0.00645 0.01428 0.04772
Sb4 0.01405 -0.00590 -0.00424
Sb5 0.00726 -0.00188 -0.00797
Sb6 0.01016 0.01148 -0.00077
Sb7 -0.01666 -0.01318 0.01023
Sb8 0.00119 0.00892 0.00449
Sb9 0.00216 0.00183 -0.01012
Tl1 -0.00436 0.00369 -0.00306
Tl2 0.00106 0.00253 -0.00491

O7 moved by -0.00130 -0.00421 -0.01434
Li1 0.00112 -0.00765 -0.00978
Li2 -0.00054 -0.00084 0.00054
O1 0.00188 -0.00044 -0.00400
O2 -0.00201 0.00000 -0.00717
O3 0.00123 -0.00136 0.00061
O4 0.00705 -0.00792 -0.01283
O5 -0.00274 -0.00393 -0.01001
O6 -0.01750 -0.02535 -0.00024
O7 0.03854 0.08510 0.22797
O8 -0.03178 0.00844 -0.00386
O9 0.02396 0.01748 -0.00228
O10 0.01985 -0.01347 -0.01635
O11 0.00149 0.00064 0.00415
O12 0.00245 0.00163 -0.00315
O13 0.00338 -0.00217 -0.00454
O14 -0.00199 -0.00266 -0.00400
O15 0.00032 0.00118 -0.00418
O16 0.00117 -0.00036 -0.00330
O17 -0.00081 0.00296 -0.00798
O18 0.00390 0.01568 -0.01502
O19 -0.00035 -0.00241 0.00565
O20 -0.00211 0.00063 -0.00046
O21 -0.00034 -0.00706 0.00806
O22 -0.00059 -0.00005 0.00656
O23 -0.00090 -0.00001 0.00661
O24 -0.00098 -0.00390 0.00083
O25 0.00110 0.00077 -0.00354
O26 -0.00039 0.00165 -0.00152
O27 0.00125 -0.00033 -0.00257
Rb1 -0.00687 -0.00633 -0.00755
Rb2 -0.00148 0.00173 -0.00060
Rb3 0.00060 0.00079 0.00154
Ag1 0.00145 -0.00043 0.00090
Ag2 0.00027 -0.00008 -0.00120
Sb1 -0.00124 0.00510 0.01405
Sb2 -0.02438 -0.03578 -0.12385
Sb3 -0.00665 -0.01362 -0.04701
Sb4 -0.01171 0.00729 0.00581
Sb5 -0.00321 0.00135 0.00933
Sb6 -0.00863 -0.01107 0.00146
Sb7 0.01641 0.01309 -0.01007
Sb8 -0.00289 -0.00904 -0.00364
Sb9 -0.00201 -0.00056 0.00874
Tl1 0.00115 -0.00363 0.00098
Tl2 0.00353 -0.00507 0.00691

O8 moved by 0.01500 0.00000 0.00005
Li1 0.00428 0.00187 -0.00288
Li2 -0.00138 0.00081 -0.00097
O1 0.00318 -0.00030 0.00046
O2 -0.00084 -0.00035 -0.00279
O3 0.00192 -0.00289 0.00166
O4 0.00633 -0.00544 -0.00405
O5 0.00121 -0.00365 -0.00500
O6 -0.00538 -0.01325 0.00238
O7 0.02959 -0.00243 0.03006
O8 -0.21359 0.01209 -0.03166
O9 -0.00720 0.00317 -0.00486
O10 -0.00248 0.00271 0.00367
O11 -0.00002 -0.00738 -0.01490
O12 0.00069 0.00108 -0.00140
O13 0.00080 0.00009 0.00195
O14 -0.00031 -0.00230 -0.00230
O15 0.00122 0.00104 -0.00130
O16 0.00961 -0.01000 0.00689
O17 0.00197 0.00138 -0.00420
O18 0.02130 0.01828 -0.01159
O19 0.00126 -0.00083 0.00083
O20 -0.00313 0.00177 -0.00167
O21 -0.00295 0.00897 0.00157
O22 -0.00320 0.00026 0.00207
O23 -0.00508 0.01459 -0.00761
O24 -0.00206 -0.00084 -0.00127
O25 0.00027 -0.00002 0.00134
O26 0.00112 -0.00020 -0.00025
O27 0.00057 -0.00214 0.00082
Rb1 -0.00288 -0.00064 0.00010
Rb2 -0.00198 0.00233 0.00137
Rb3 0.00008 -0.00069 -0.00115
Ag1 0.00191 -0.00055 -0.00145
Ag2 0.01417 0.00302 0.00083
Sb1 -0.00853 0.00325 0.00320
Sb2 0.09007 -0.02047 0.00106
Sb3 0.05989 0.00540 0.02897
Sb4 0.00504 0.00165 0.00680
Sb5 -0.00127 -0.00059 -0.00118
Sb6 -0.01268 -0.00795 0.00487
Sb7 0.01195 -0.00167 -0.00308
Sb8 0.00033 -0.00146 0.00563
Sb9 -0.00178 0.00124 -0.00072
Tl1 0.00417 0.00226 -0.00123
Tl2 0.00379 -0.00122 0.00099

O8 moved by -0.01500 0.00000 -0.00005
Li1 -0.00165 -0.00362 0.00360
Li2 -0.00005 -0.00040 -0.00008
O1 -0.00105 0.00106 0.00136
O2 -0.00353 0.00141 -0.00175
O3 0.00095 0.00241 0.00207
O4 -0.00281 0.00654 0.00388
O5 -0.00228 0.00347 0.00380
O6 0.00471 0.01448 -0.00283
O7 -0.02894 0.00292 -0.03223
O8 0.22104 -0.01777 0.03034
O9 0.00855 -0.00219 0.00505
O10 0.00554 -0.00169 -0.00167
O11 -0.00083 0.00896 0.01456
O12 -0.00020 -0.00182 0.00122
O13 0.00120 -0.00043 0.00035
O14 -0.00357 0.00017 0.00126
O15 -0.00362 -0.00156 0.00087
O16 -0.00882 0.00757 -0.00591
O17 -0.00650 0.00173 0.00101
O18 -0.02239 -0.01788 0.01206
O19 -0.00118 -0.00011 0.00093
O20 0.00296 -0.00120 0.00086
O21 0.00218 -0.00812 -0.00281
O22 0.00523 -0.00234 -0.00012
O23 0.00503 -0.01339 0.00717
O24 -0.00051 -0.00016 0.00010
O25 0.00069 0.00000 0.00033
O26 -0.00222 0.00117 0.00092
O27 -0.00027 -0.00064 -0.00016
Rb1 0.00312 0.00149 0.00230
Rb2 0.00206 -0.00195 0.00239
Rb3 -0.00104 0.00025 -0.00242
Ag1 -0.00130 0.00071 -0.00075
Ag2 -0.01240 -0.00460 -0.00157
Sb1 0.00562 -0.00393 -0.00588
Sb2 -0.10147 0.02624 -0.00060
Sb3 -0.06026 -0.00455 -0.02858
Sb4 -0.00276 -0.00028 -0.00528
Sb5 0.00532 0.00003 0.00250
Sb6 0.01419 0.00842 -0.00420
Sb7 -0.01212 0.00169 0.00325
Sb8 -0.00203 0.00127 -0.00477
Sb9 0.00195 0.00005 -0.00061
Tl1 -0.00732 -0.00214 -0.00092
Tl2 0.00081 -0.00131 0.00097

O8 moved by 0.00423 0.01439 0.00001
Li1 0.00287 0.00061 0.00277
Li2 -0.00067 0.00009 -0.00036
O1 -0.00045 0.00380 0.00158
O2 -0.00345 0.00126 -0.00127
O3 0.00100 0.00105 0.00200
O4 -0.00250 -0.00061 -0.00088
O5 -0.00877 0.00373 0.00581
O6 -0.01071 0.02106 -0.00734
O7 0.00790 -0.01221 0.00323
O8 -0.04764 -0.11525 -0.04989
O9 -0.00150 -0.00139 -0.00956
O10 0.00248 0.00117 0.00536
O11 -0.00209 0.00304 0.00679
O12 0.00000 -0.00166 0.00116
O13 0.00090 -0.00084 0.00250
O14 -0.00194 -0.00046 0.00077
O15 -0.00201 -0.00121 0.00049
O16 0.00405 -0.00526 0.00276
O17 -0.00073 0.00177 -0.00182
O18 0.01122 0.00280 -0.00615
O19 0.00245 0.00244 0.00044
O20 0.00141 0.00402 -0.00033
O21 0.01732 0.03031 0.00462
O22 0.00207 0.00225 -0.00026
O23 0.00018 0.01468 -0.00809
O24 -0.00031 0.00206 -0.00124
O25 0.00079 0.00030 -0.00129
O26 -0.00029 0.00031 -0.00046
O27 -0.00071 -0.00113 -0.00037
Rb1 -0.00030 0.00031 0.00079
Rb2 0.00159 -0.00185 0.00251
Rb3 -0.00071 0.00056 -0.00200
Ag1 -0.00155 -0.00120 -0.00288
Ag2 0.00957 0.00387 0.00337
Sb1 0.00557 -0.00333 -0.00311
Sb2 0.01067 0.03150 0.00748
Sb3 0.01870 0.04394 0.04076
Sb4 0.00017 -0.00196 -0.00558
Sb5 0.00219 0.00135 -0.00157
Sb6 -0.00457 -0.00433 0.00096
Sb7 -0.01551 -0.02501 0.00330
Sb8 -0.00235 -0.00175 0.00782
Sb9 0.00185 -0.00076 0.00058
Tl1 0.00169 0.00336 -0.00420
Tl2 0.00211 -0.00149 0.00079

O8 moved by -0.00423 -0.01439 -0.00001
Li1 -0.00017 -0.00229 -0.00206
Li2 -0.00077 0.00032 -0.00068
O1 0.00260 -0.00308 0.00023
O2 -0.00090 -0.00021 -0.00327
O3 0.00188 -0.00152 0.00173
O4 0.00622 0.00166 0.00069
O5 0.00766 -0.00398 -0.00705
O6 0.00961 -0.01965 0.00682
O7 -0.00605 0.01275 -0.00398
O8 0.04614 0.11595 0.05253
O9 0.00282 0.00244 0.00955
O10 0.00052 -0.00011 -0.00334
O11 0.00133 -0.00148 -0.00723
O12 0.00049 0.00092 -0.00137
O13 0.00111 0.00050 -0.00022
O14 -0.00192 -0.00169 -0.00184
O15 -0.00039 0.00066 -0.00092
O16 -0.00327 0.00289 -0.00190
O17 -0.00380 0.00137 -0.00148
O18 -0.01182 -0.00189 0.00632
O19 -0.00244 -0.00330 0.00140
O20 -0.00162 -0.00339 -0.00040
O21 -0.01878 -0.03057 -0.00614
O22 -0.00009 -0.00437 0.00216
O23 -0.00008 -0.01356 0.00760
O24 -0.00224 -0.00305 0.00005
O25 0.00018 -0.00033 0.00297
O26 -0.00076 0.00065 0.00113
O27 0.00106 -0.00164 0.00103
Rb1 0.00051 0.00050 0.00159
Rb2 -0.00154 0.00223 0.00125
Rb3 -0.00023 -0.00102 -0.00156
Ag1 0.00216 0.00136 0.00066
Ag2 -0.00897 -0.00591 -0.00422
Sb1 -0.00854 0.00269 0.00045
Sb2 -0.01250 -0.03048 -0.00921
Sb3 -0.01942 -0.04361 -0.04265
Sb4 0.00215 0.00335 0.00721
Sb5 0.00180 -0.00189 0.00296
Sb6 0.00599 0.00457 -0.00033
Sb7 0.01562 0.02511 -0.00324
Sb8 0.00056 0.00158 -0.00689
Sb9 -0.00173 0.00208 -0.00194
Tl1 -0.00488 -0.00356 0.00240
Tl2 0.00252 -0.00103 0.00118

O8 moved by 0.00130 0.00421 0.01434
Li1 0.00024 0.00357 0.00158
Li2 -0.00050 0.00025 -0.00171
O1 0.00262 -0.00271 0.00438
O2 -0.00357 0.00209 0.00222
O3 0.00131 0.00144 0.00080
O4 -0.00272 -0.00031 -0.00476
O5 -0.01626 0.01113 0.01037
O6 -0.00276 0.00618 -0.01051
O7 0.03102 -0.00949 0.00412
O8 -0.04210 -0.07330 -0.19525
O9 -0.00232 -0.01649 0.01956
O10 0.00412 0.00364 0.01173
O11 -0.00321 0.00953 0.01456
O12 -0.00119 -0.00260 0.00479
O13 0.00094 0.00028 0.00610
O14 -0.00253 0.00099 0.00472
O15 -0.00308 -0.00236 0.00183
O16 0.00202 -0.00450 0.00252
O17 -0.00220 0.00109 0.00209
O18 -0.01187 -0.00984 -0.00114
O19 0.00210 -0.00071 -0.00460
O20 -0.00041 0.00004 -0.00584
O21 0.01446 0.02405 -0.00346
O22 0.00220 -0.00197 -0.00070
O23 -0.00137 0.00538 -0.00769
O24 -0.00059 0.00220 0.00029
O25 -0.00096 -0.00060 0.00780
O26 -0.00222 0.00037 0.00333
O27 -0.00013 -0.00195 0.00328
Rb1 -0.00032 -0.00042 -0.00011
Rb2 0.00154 -0.00145 0.00439
Rb3 -0.00077 0.00009 -0.00463
Ag1 -0.00228 -0.00113 -0.00380
Ag2 0.00526 0.00277 0.00550
Sb1 0.00849 -0.00423 -0.00221
Sb2 0.00261 0.01870 0.04816
Sb3 0.02473 0.03995 0.10318
Sb4 0.00022 -0.00565 -0.01710
Sb5 0.00292 -0.00084 -0.00703
Sb6 0.00130 0.00500 0.00355
Sb7 -0.01519 -0.01286 0.01047
Sb8 0.00920 0.01129 -0.00051
Sb9 0.00460 0.00086 -0.01056
Tl1 -0.00256 0.00256 0.00424
Tl2 -0.00078 -0.00006 -0.00393

O8 moved by -0.00130 -0.00421 -0.01434
Li1 0.00246 -0.00532 -0.00093
Li2 -0.00093 0.00017 0.00067
O1 -0.00046 0.00344 -0.00257
O2 -0.00079 -0.00103 -0.00676
O3 0.00159 -0.00187 0.00290
O4 0.00649 0.00139 0.00457
O5 0.01500 -0.01125 -0.01151
O6 0.00205 -0.00542 0.01018
O7 -0.03004 0.01018 -0.00488
O8 0.04510 0.07913 0.20965
O9 0.00374 0.01807 -0.02007
O10 -0.00114 -0.00259 -0.00973
O11 0.00257 -0.00820 -0.01526
O12 0.00169 0.00188 -0.00502
O13 0.00106 -0.00065 -0.00385
O14 -0.00132 -0.00317 -0.00583
O15 0.00067 0.00178 -0.00227
O16 -0.00125 0.00215 -0.00170
O17 -0.00231 0.00206 -0.00546
O18 0.01156 0.01081 0.00109
O19 -0.00207 -0.00021 0.00643
O20 0.00016 0.00058 0.00507
O21 -0.01571 -0.02387 0.00233
O22 -0.00021 -0.00008 0.00272
O23 0.00136 -0.00442 0.00741
O24 -0.00200 -0.00324 -0.00145
O25 0.00196 0.00060 -0.00621
O26 0.00118 0.00060 -0.00266
O27 0.00048 -0.00080 -0.00265
Rb1 0.00053 0.00126 0.00248
Rb2 -0.00150 0.00184 -0.00066
Rb3 -0.00018 -0.00052 0.00108
Ag1 0.00289 0.00127 0.00159
Ag2 -0.00508 -0.00485 -0.00655
Sb1 -0.01145 0.00358 -0.00043
Sb2 -0.00533 -0.01740 -0.05017
Sb3 -0.02863 -0.04534 -0.11587
Sb4 0.00215 0.00713 0.01889
Sb5 0.00106 0.00035 0.00850
Sb6 0.00006 -0.00484 -0.00290
Sb7 0.01537 0.01314 -0.01040
Sb8 -0.01110 -0.01168 0.00129
Sb9 -0.00451 0.00041 0.00926
Tl1 -0.00059 -0.00263 -0.00627
Tl2 0.00544 -0.00248 0.00595

O9 moved by 0.01500 0.00000 0.00005
Li1 0.03676 -0.01763 -0.01151
Li2 -0.00308 -0.00189 -0.00033
O1 0.00120 -0.00038 -0.00108
O2 0.00025 -0.00137 -0.00584
O3 0.00210 -0.00057 0.00155
O4 0.00469 -0.00158 -0.00234
O5 0.00064 -0.00008 -0.00102
O6 -0.00361 -0.00638 -0.00447
O7 0.02862 0.01040 -0.03014
O8 -0.00841 -0.00010 -0.00224
O9 -0.19889 -0.10723 0.05722
O10 -0.00225 0.01874 0.01044
O11 -0.00370 -0.00949 0.00041
O12 -0.00145 -0.00795 -0.00604
O13 -0.00071 0.00082 0.00053
O14 -0.00067 -0.00129 -0.00171
O15 -0.00077 -0.00056 -0.00106
O16 0.00087 -0.00093 -0.00036
O17 -0.00041 0.00006 -0.00279
O18 -0.00009 0.00316 -0.00310
O19 0.00054 -0.00001 0.00157
O20 -0.00161 0.00099 0.00136
O21 -0.00066 0.00651 -0.00265
O22 -0.00577 -0.00087 0.00245
O23 -0.00012 0.01690 0.01392
O24 0.00152 0.00815 -0.00305
O25 0.00090 0.00456 -0.01294
O26 0.01713 0.00471 -0.01157
O27 0.00277 0.00219 -0.00317
Rb1 -0.00317 0.00066 -0.00015
Rb2 -0.00164 0.00020 0.00109
Rb3 -0.00042 -0.00139 -0.00145
Ag1 0.00123 0.00013 -0.00094
Ag2 -0.00111 0.00069 -0.00305
Sb1 -0.00374 0.00102 0.00221
Sb2 0.00224 0.00510 0.01545
Sb3 0.03523 0.01145 -0.00475
Sb4 0.01189 -0.00051 0.00221
Sb5 -0.00001 -0.00203 0.00370
Sb6 -0.00117 -0.00102 0.00110
Sb7 0.01181 -0.00577 -0.00433
Sb8 0.08366 0.06408 -0.00895
Sb9 -0.00368 0.00674 0.01619
Tl1 -0.00049 -0.00109 0.00016
Tl2 0.00361 0.00283 -0.00050

O9 moved by -0.01500 0.00000 -0.00005
Li1 -0.03647 0.01798 0.01329
Li2 0.00164 0.00226 -0.00070
O1 0.00094 0.00109 0.00289
O2 -0.00459 0.00240 0.00125
O3 0.00079 0.00010 0.00217
O4 -0.00100 0.00272 0.00221
O5 -0.00164 -0.00023 -0.00034
O6 0.00288 0.00739 0.00407
O7 -0.02774 -0.01026 0.02991
O8 0.00736 -0.00016 0.00252
O9 0.19955 0.10056 -0.05723
O10 0.00540 -0.01782 -0.00852
O11 0.00271 0.01124 -0.00063
O12 0.00187 0.00709 0.00584
O13 0.00271 -0.00117 0.00173
O14 -0.00321 -0.00081 0.00068
O15 -0.00164 0.00000 0.00062
O16 -0.00010 -0.00144 0.00123
O17 -0.00412 0.00308 -0.00050
O18 -0.00039 -0.00233 0.00319
O19 -0.00049 -0.00089 0.00025
O20 0.00139 -0.00037 -0.00214
O21 -0.00032 -0.00578 0.00136
O22 0.00763 -0.00121 -0.00043
O23 0.00009 -0.01560 -0.01398
O24 -0.00408 -0.00912 0.00189
O25 0.00002 -0.00453 0.01429
O26 -0.01756 -0.00367 0.01192
O27 -0.00240 -0.00490 0.00378
Rb1 0.00341 0.00022 0.00253
Rb2 0.00170 0.00014 0.00267
Rb3 -0.00053 0.00094 -0.00210
Ag1 -0.00061 0.00006 -0.00123
Ag2 0.00120 -0.00282 0.00201
Sb1 0.00076 -0.00166 -0.00488
Sb2 -0.00464 -0.00394 -0.01740
Sb3 -0.03591 -0.01102 0.00542
Sb4 -0.00959 0.00179 -0.00078
Sb5 0.00401 0.00146 -0.00231
Sb6 0.00263 0.00134 -0.00044
Sb7 -0.01177 0.00584 0.00446
Sb8 -0.08200 -0.05838 0.00858
Sb9 0.00384 -0.00535 -0.01731
Tl1 -0.00270 0.00110 -0.00222
Tl2 0.00098 -0.00535 0.00242

O9 moved by 0.00423 0.01439 0.00001
Li1 -0.00448 0.01806 0.00226
Li2 -0.00179 -0.00182 -0.00013
O1 0.00148 -0.00117 -0.00033
O2 -0.00199 -0.00110 -0.00400
O3 0.00122 -0.00054 0.00208
O4 0.00369 -0.00179 -0.00203
O5 0.00055 -0.00151 -0.00112
O6 -0.00814 -0.00673 0.00720
O7 0.02622 0.00009 -0.02646
O8 -0.00012 -0.00273 -0.01717
O9 -0.15922 -0.34403 0.08410
O10 0.00748 0.03229 0.01823
O11 -0.01218 0.02362 0.00393
O12 -0.00730 -0.00778 0.00834
O13 -0.00074 0.00197 0.00249
O14 -0.00237 0.00211 0.00120
O15 -0.00159 -0.00081 -0.00023
O16 0.00023 -0.00006 -0.00044
O17 -0.00103 0.00109 -0.00246
O18 0.00163 0.00452 -0.00333
O19 -0.00099 0.00281 0.00444
O20 -0.00092 0.00270 0.00138
O21 0.00614 0.01691 -0.00587
O22 -0.00157 0.04165 0.01408
O23 0.00841 0.01485 0.01970
O24 0.00743 0.01599 -0.00411
O25 0.01371 0.00051 -0.02805
O26 0.01013 -0.00229 -0.00589
O27 0.00462 0.00325 -0.00271
Rb1 -0.00026 -0.00080 0.00013
Rb2 -0.00044 -0.00196 0.00226
Rb3 -0.00066 -0.00290 -0.00058
Ag1 0.00067 0.00074 -0.00179
Ag2 0.00046 0.00252 -0.00205
Sb1 -0.00225 0.00180 0.00013
Sb2 -0.00251 0.01584 0.01278
Sb3 0.02171 0.07803 -0.02914
Sb4 0.01168 -0.01641 -0.01652
Sb5 0.00086 -0.00409 0.00210
Sb6 -0.00056 -0.00372 -0.00057
Sb7 0.00451 -0.01622 -0.02284
Sb8 0.08059 0.11568 -0.01780
Sb9 -0.00635 0.01746 0.00878
Tl1 -0.00075 -0.00300 0.00172
Tl2 0.00477 0.00697 -0.00169

O9 moved by -0.00423 -0.01439 -0.00001
Li1 0.00704 -0.01992 -0.00153
Li2 0.00034 0.00226 -0.00090
O1 0.00066 0.00188 0.00214
O2 -0.00234 0.00216 -0.00057
O3 0.00166 0.00006 0.00167
O4 -0.00002 0.00294 0.00192
O5 -0.00154 0.00124 -0.00019
O6 0.00736 0.00769 -0.00763
O7 -0.02505 0.00056 0.02591
O8 -0.00093 0.00260 0.01778
O9 0.15355 0.34436 -0.08769
O10 -0.00477 -0.03223 -0.01685
O11 0.01173 -0.02234 -0.00422
O12 0.00780 0.00716 -0.00855
O13 0.00276 -0.00231 -0.00028
O14 -0.00150 -0.00426 -0.00230
O15 -0.00081 0.00027 -0.00020
O16 0.00054 -0.00231 0.00133
O17 -0.00349 0.00201 -0.00083
O18 -0.00212 -0.00369 0.00343
O19 0.00101 -0.00369 -0.00254
O20 0.00071 -0.00211 -0.00210
O21 -0.00711 -0.01622 0.00465
O22 0.00324 -0.04244 -0.01191
O23 -0.00818 -0.01369 -0.01964
O24 -0.01003 -0.01713 0.00298
O25 -0.01260 -0.00066 0.02921
O26 -0.01118 0.00310 0.00657
O27 -0.00427 -0.00602 0.00337
Rb1 0.00051 0.00160 0.00226
Rb2 0.00049 0.00234 0.00148
Rb3 -0.00028 0.00245 -0.00295
Ag1 -0.00004 -0.00057 -0.00040
Ag2 -0.00038 -0.00464 0.00102
Sb1 -0.00076 -0.00248 -0.00285
Sb2 0.00017 -0.01474 -0.01474
Sb3 -0.02535 -0.08799 0.03600
Sb4 -0.00955 0.01782 0.01828
Sb5 0.00314 0.00356 -0.00070
Sb6 0.00201 0.00408 0.00116
Sb7 -0.00450 0.01639 0.02271
Sb8 -0.07169 -0.10454 0.01616
Sb9 0.00647 -0.01611 -0.01021
Tl1 -0.00245 0.00304 -0.00382
Tl2 -0.00024 -0.00950 0.00360

O9 moved by 0.00130 0.00421 0.01434
Li1 -0.00913 0.00869 0.01119
Li2 -0.00049 0.00037 0.00025
O1 0.00025 0.00040 0.00396
O2 -0.00097 0.00063 -0.00169
O3 0.00103 -0.00040 0.00378
O4 0.00136 0.00095 0.00229
O5 -0.00070 0.00160 0.00394
O6 -0.00660 0.00655 0.00726
O7 -0.00656 -0.00556 -0.00284
O8 -0.00532 -0.00915 0.01800
O9 0.00970 -0.03113 -0.08659
O10 0.00589 0.01487 0.00148
O11 -0.00253 0.00101 -0.00716
O12 -0.00589 0.00655 0.00699
O13 0.00028 0.00135 0.00244
O14 -0.00225 -0.00058 -0.00164
O15 -0.00172 -0.00043 0.00111
O16 0.00057 -0.00141 0.00274
O17 -0.00139 -0.00023 0.00061
O18 -0.00177 -0.00115 0.00172
O19 -0.00026 0.00049 0.00175
O20 -0.00077 0.00138 0.00379
O21 -0.00044 0.00119 -0.00133
O22 0.00114 0.00402 -0.00656
O23 0.00875 0.01668 0.00743
O24 -0.00065 0.00191 -0.00321
O25 -0.00883 -0.00932 0.01446
O26 -0.00357 -0.00091 -0.00481
O27 -0.00131 -0.00241 0.00108
Rb1 0.00029 0.00020 0.00269
Rb2 -0.00023 -0.00050 0.00191
Rb3 -0.00104 -0.00020 -0.00210
Ag1 -0.00033 -0.00006 -0.00339
Ag2 -0.00308 0.00017 -0.00353
Sb1 -0.00017 -0.00190 -0.00688
Sb2 0.00914 0.00151 -0.01033
Sb3 -0.00074 -0.00767 0.03105
Sb4 0.00470 -0.00806 0.00449
Sb5 0.00288 -0.00016 -0.00183
Sb6 0.00224 0.00076 -0.00421
Sb7 0.00353 -0.01255 -0.00301
Sb8 0.01263 0.01707 0.02341
Sb9 0.00892 0.00148 -0.00338
Tl1 -0.00256 0.00250 -0.00406
Tl2 -0.00401 0.00144 -0.00128

O9 moved by -0.00130 -0.00421 -0.01434
Li1 0.01148 -0.01028 -0.01062
Li2 -0.00094 0.00005 -0.00130
O1 0.00191 0.00032 -0.00213
O2 -0.00340 0.00043 -0.00283
O3 0.00184 -0.00006 -0.00006
O4 0.00232 0.00017 -0.00244
O5 -0.00034 -0.00190 -0.00529
O6 0.00566 -0.00534 -0.00751
O7 0.00815 0.00603 0.00185
O8 0.00413 0.00864 -0.01701
O9 -0.00748 0.03245 0.08779
O10 -0.00297 -0.01411 0.00039
O11 0.00172 0.00070 0.00685
O12 0.00656 -0.00746 -0.00735
O13 0.00173 -0.00171 -0.00016
O14 -0.00162 -0.00156 0.00061
O15 -0.00068 -0.00012 -0.00154
O16 0.00020 -0.00097 -0.00186
O17 -0.00316 0.00339 -0.00389
O18 0.00125 0.00198 -0.00165
O19 0.00030 -0.00138 0.00004
O20 0.00055 -0.00077 -0.00461
O21 -0.00057 -0.00051 0.00005
O22 0.00080 -0.00613 0.00850
O23 -0.00850 -0.01529 -0.00761
O24 -0.00194 -0.00295 0.00206
O25 0.00996 0.00949 -0.01311
O26 0.00249 0.00183 0.00554
O27 0.00165 -0.00037 -0.00040
Rb1 -0.00006 0.00063 -0.00031
Rb2 0.00030 0.00086 0.00186
Rb3 0.00009 -0.00025 -0.00147
Ag1 0.00093 0.00026 0.00123
Ag2 0.00312 -0.00231 0.00250
Sb1 -0.00278 0.00126 0.00418
Sb2 -0.01129 -0.00033 0.00845
Sb3 -0.00004 0.00852 -0.03097
Sb4 -0.00240 0.00946 -0.00300
Sb5 0.00115 -0.00038 0.00317
Sb6 -0.00078 -0.00045 0.00488
Sb7 -0.00355 0.01261 0.00322
Sb8 -0.01495 -0.01782 -0.02293
Sb9 -0.00881 -0.00022 0.00192
Tl1 -0.00064 -0.00244 0.00196
Tl2 0.00859 -0.00401 0.00300

O10 moved by 0.01500 0.00000 0.00005
Li1 0.00225 0.00042 -0.00008
Li2 -0.00235 0.00130 0.00028
O1 0.00260 0.00068 -0.00257
O2 0.00170 -0.00109 -0.00276
O3 0.00251 0.00004 0.00194
O4 0.00364 -0.00120 -0.00185
O5 -0.00040 -0.00025 -0.00023
O6 -0.00183 -0.00115 -0.00048
O7 0.00180 -0.00976 -0.01662
O8 -0.00460 0.00206 0.00278
O9 -0.00323 0.00800 0.00276
O10 -0.25233 0.03655 -0.02401
O11 0.03339 0.00049 0.02837
O12 0.01732 0.01573 -0.01171
O13 0.00165 -0.00251 -0.00244
O14 0.00475 -0.00584 -0.00378
O15 0.00079 -0.00038 -0.00091
O16 0.00164 -0.00190 0.00034
O17 0.00093 -0.00033 -0.00120
O18 -0.00028 0.00132 -0.00112
O19 0.00136 -0.00047 -0.00012
O20 -0.00031 0.00040 -0.00003
O21 -0.00707 0.00335 -0.00653
O22 -0.00041 0.00479 0.00014
O23 -0.00202 0.00169 0.00156
O24 -0.00594 -0.01442 0.00052
O25 -0.00335 0.00142 -0.00079
O26 0.00076 -0.00112 0.00026
O27 0.00064 -0.00214 -0.00064
Rb1 -0.00483 0.00017 0.00127
Rb2 -0.00084 0.00213 -0.00008
Rb3 0.00080 0.00034 -0.00148
Ag1 0.00170 -0.00067 0.00010
Ag2 -0.00039 -0.00143 -0.00108
Sb1 -0.00423 0.00074 0.00021
Sb2 0.00275 0.00264 0.00627
Sb3 0.06609 0.00847 0.03955
Sb4 0.14366 -0.04248 -0.01437
Sb5 -0.00425 0.00321 0.00489
Sb6 -0.00169 -0.00006 0.00014
Sb7 0.00056 -0.00358 0.00221
Sb8 0.00815 0.00008 -0.00155
Sb9 -0.00692 -0.00880 0.00355
Tl1 -0.00011 -0.00016 -0.00054
Tl2 0.00595 0.00365 -0.00015

O10 moved by -0.01500 0.00000 -0.00005
Li1 0.00041 -0.00214 0.00080
Li2 0.00092 -0.00089 -0.00134
O1 -0.00045 0.00004 0.00433
O2 -0.00604 0.00215 -0.00184
O3 0.00039 -0.00050 0.00178
O4 0.00004 0.00232 0.00169
O5 -0.00062 -0.00004 -0.00112
O6 0.00106 0.00221 0.00008
O7 -0.00014 0.01020 0.01572
O8 0.00343 -0.00237 -0.00222
O9 0.00438 -0.00710 -0.00276
O10 0.24387 -0.02989 0.02859
O11 -0.03320 0.00114 -0.02756
O12 -0.01638 -0.01613 0.01121
O13 0.00037 0.00211 0.00455
O14 -0.00865 0.00369 0.00272
O15 -0.00319 -0.00018 0.00047
O16 -0.00086 -0.00049 0.00054
O17 -0.00545 0.00342 -0.00209
O18 -0.00022 -0.00050 0.00118
O19 -0.00127 -0.00045 0.00195
O20 0.00013 0.00020 -0.00079
O21 0.00609 -0.00262 0.00507
O22 0.00245 -0.00692 0.00184
O23 0.00200 -0.00061 -0.00194
O24 0.00322 0.01327 -0.00161
O25 0.00431 -0.00139 0.00249
O26 -0.00185 0.00213 0.00045
O27 -0.00031 -0.00063 0.00130
Rb1 0.00471 0.00069 0.00119
Rb2 0.00092 -0.00174 0.00382
Rb3 -0.00180 -0.00086 -0.00217
Ag1 -0.00106 0.00084 -0.00225
Ag2 0.00046 -0.00073 0.00004
Sb1 0.00124 -0.00139 -0.00284
Sb2 -0.00493 -0.00148 -0.00812
Sb3 -0.06704 -0.00749 -0.03839
Sb4 -0.13028 0.03821 0.01222
Sb5 0.00824 -0.00371 -0.00348
Sb6 0.00310 0.00041 0.00050
Sb7 -0.00073 0.00359 -0.00210
Sb8 -0.00986 -0.00032 0.00234
Sb9 0.00702 0.00998 -0.00489
Tl1 -0.00306 0.00021 -0.00153
Tl2 -0.00138 -0.00624 0.00215

O10 moved by 0.00423 0.01439 0.00001
Li1 0.00248 -0.00328 0.00003
Li2 0.00146 -0.00151 -0.00174
O1 0.00170 0.00055 0.00001
O2 -0.00138 0.00006 -0.00217
O3 0.00136 0.00024 0.00152
O4 0.00135 0.00118 0.00120
O5 -0.00074 -0.00076 0.00016
O6 0.00040 0.00278 -0.00023
O7 -0.00173 0.00286 0.00760
O8 0.00040 0.00047 0.00390
O9 0.01737 0.03021 0.00591
O10 -0.03645 -0.11646 -0.05457
O11 0.00742 -0.01083 0.00243
O12 0.01097 0.00192 -0.00606
O13 -0.00608 0.00208 0.00816
O14 -0.00340 -0.00134 -0.00026
O15 -0.00167 -0.00168 0.00086
O16 -0.00075 -0.00043 0.00120
O17 -0.00392 0.00573 -0.00185
O18 -0.00045 -0.00057 0.00096
O19 0.00021 -0.00046 0.00015
O20 0.00021 0.00083 -0.00175
O21 -0.00245 -0.00085 -0.01021
O22 0.00338 0.00794 -0.00190
O23 0.00153 0.00385 -0.00054
O24 -0.01283 0.02639 -0.00599
O25 0.00231 0.00333 0.00110
O26 0.00130 0.00497 0.00109
O27 0.00023 0.00070 0.00093
Rb1 -0.00070 0.00211 0.00209
Rb2 0.00087 0.00019 0.00280
Rb3 -0.00021 0.00187 -0.00075
Ag1 0.00017 0.00171 -0.00157
Ag2 -0.00028 -0.00111 -0.00080
Sb1 -0.00155 0.00160 -0.00231
Sb2 -0.00168 -0.00130 -0.00705
Sb3 0.02155 0.04150 0.04203
Sb4 0.01038 0.03241 0.00749
Sb5 0.00761 -0.00430 -0.00185
Sb6 0.00185 -0.00046 0.00145
Sb7 -0.00240 -0.00345 0.00500
Sb8 -0.01808 -0.02489 0.00602
Sb9 -0.00319 -0.00485 -0.00088
Tl1 -0.00180 -0.00010 -0.00117
Tl2 0.00523 0.00109 -0.00044

O10 moved by -0.00423 -0.01439 -0.00001
Li1 0.00023 0.00154 0.00068
Li2 -0.00289 0.00192 0.00070
O1 0.00045 0.00016 0.00182
O2 -0.00298 0.00100 -0.00237
O3 0.00152 -0.00071 0.00220
O4 0.00232 -0.00005 -0.00134
O5 -0.00028 0.00047 -0.00150
O6 -0.00118 -0.00172 -0.00014
O7 0.00326 -0.00240 -0.00840
O8 -0.00154 -0.00082 -0.00337
O9 -0.01554 -0.02825 -0.00564
O10 0.03960 0.11678 0.05478
O11 -0.00844 0.01230 -0.00289
O12 -0.01038 -0.00274 0.00581
O13 0.00812 -0.00243 -0.00598
O14 -0.00054 -0.00074 -0.00077
O15 -0.00074 0.00114 -0.00129
O16 0.00152 -0.00194 -0.00033
O17 -0.00063 -0.00258 -0.00144
O18 -0.00005 0.00139 -0.00089
O19 -0.00016 -0.00043 0.00166
O20 -0.00042 -0.00022 0.00095
O21 0.00147 0.00152 0.00897
O22 -0.00143 -0.01003 0.00394
O23 -0.00150 -0.00273 0.00024
O24 0.01064 -0.02786 0.00496
O25 -0.00133 -0.00338 0.00051
O26 -0.00233 -0.00404 -0.00044
O27 0.00012 -0.00347 -0.00028
Rb1 0.00096 -0.00126 0.00029
Rb2 -0.00080 0.00015 0.00097
Rb3 -0.00088 -0.00246 -0.00302
Ag1 0.00044 -0.00153 -0.00061
Ag2 0.00034 -0.00103 -0.00023
Sb1 -0.00141 -0.00227 -0.00039
Sb2 -0.00053 0.00244 0.00509
Sb3 -0.02215 -0.04053 -0.03941
Sb4 -0.00867 -0.03074 -0.00599
Sb5 -0.00356 0.00374 0.00321
Sb6 -0.00039 0.00079 -0.00078
Sb7 0.00234 0.00344 -0.00496
Sb8 0.01614 0.02460 -0.00510
Sb9 0.00333 0.00623 -0.00047
Tl1 -0.00140 0.00016 -0.00091
Tl2 -0.00061 -0.00340 0.00219

O10 moved by 0.00130 0.00421 0.01434
Li1 0.00225 -0.00350 0.00199
Li2 0.00014 -0.00058 0.00024
O1 0.00067 -0.00010 0.00414
O2 -0.00276 0.00044 -0.00115
O3 0.00088 -0.00049 0.00419
O4 0.00051 0.00246 0.00516
O5 -0.00059 0.00049 0.00388
O6 0.00092 0.00336 0.00137
O7 -0.00350 0.01107 0.01660
O8 0.00224 0.00362 0.01080
O9 0.01470 0.02414 -0.00299
O10 -0.03764 -0.08317 -0.21472
O11 0.02958 -0.00767 -0.00079
O12 -0.01232 -0.01129 0.00042
O13 -0.01504 0.00954 0.01538
O14 -0.00414 -0.00115 -0.00505
O15 -0.00303 -0.00287 0.00255
O16 -0.00064 0.00015 0.00581
O17 0.00021 0.00003 0.00406
O18 -0.00184 -0.00151 0.00461
O19 -0.00241 0.00000 0.00409
O20 -0.00197 -0.00011 0.00589
O21 -0.00417 -0.01529 0.01834
O22 0.00142 0.00088 -0.00368
O23 0.00210 -0.00032 -0.00168
O24 -0.00366 0.01058 -0.01118
O25 -0.00020 0.00008 -0.00412
O26 0.00046 0.00164 -0.00424
O27 0.00100 0.00129 0.00018
Rb1 -0.00025 0.00116 0.00526
Rb2 -0.00077 0.00176 0.00099
Rb3 0.00003 0.00246 0.00165
Ag1 -0.00062 0.00249 -0.00449
Ag2 -0.00113 -0.00067 -0.00231
Sb1 -0.00027 0.00074 -0.00970
Sb2 -0.00129 -0.00495 -0.01970
Sb3 0.03473 0.03704 0.11833
Sb4 -0.00288 0.02158 0.05357
Sb5 0.01126 -0.00673 -0.00160
Sb6 0.00583 -0.00152 -0.00942
Sb7 0.01009 0.01117 -0.00174
Sb8 -0.01759 -0.01392 0.01309
Sb9 0.00127 0.00546 -0.00033
Tl1 -0.00429 0.00040 -0.00639
Tl2 0.00273 0.00176 0.00270

O10 moved by -0.00130 -0.00421 -0.01434
Li1 0.00042 0.00173 -0.00127
Li2 -0.00154 0.00098 -0.00131
O1 0.00146 0.00081 -0.00226
O2 -0.00162 0.00062 -0.00338
O3 0.00199 0.00001 -0.00045
O4 0.00313 -0.00130 -0.00526
O5 -0.00043 -0.00076 -0.00520
O6 -0.00167 -0.00225 -0.00176
O7 0.00487 -0.01033 -0.01713
O8 -0.00334 -0.00395 -0.01024
O9 -0.01308 -0.02264 0.00286
O10 0.03566 0.07923 0.20315
O11 -0.02994 0.00905 0.00020
O12 0.01268 0.01042 -0.00048
O13 0.01726 -0.01002 -0.01336
O14 0.00019 -0.00095 0.00403
O15 0.00063 0.00234 -0.00297
O16 0.00142 -0.00254 -0.00494
O17 -0.00475 0.00307 -0.00735
O18 0.00133 0.00232 -0.00451
O19 0.00243 -0.00090 -0.00227
O20 0.00175 0.00069 -0.00662
O21 0.00309 0.01548 -0.01913
O22 0.00063 -0.00288 0.00560
O23 -0.00207 0.00138 0.00125
O24 0.00104 -0.01124 0.01003
O25 0.00122 -0.00012 0.00576
O26 -0.00151 -0.00063 0.00491
O27 -0.00067 -0.00409 0.00051
Rb1 0.00053 -0.00032 -0.00286
Rb2 0.00085 -0.00141 0.00279
Rb3 -0.00122 -0.00320 -0.00552
Ag1 0.00124 -0.00232 0.00230
Ag2 0.00119 -0.00148 0.00128
Sb1 -0.00268 -0.00144 0.00695
Sb2 -0.00096 0.00602 0.01759
Sb3 -0.03127 -0.03100 -0.10423
Sb4 0.00600 -0.02039 -0.05188
Sb5 -0.00724 0.00620 0.00291
Sb6 -0.00435 0.00188 0.01003
Sb7 -0.01004 -0.01099 0.00190
Sb8 0.01554 0.01347 -0.01214
Sb9 -0.00107 -0.00401 -0.00107
Tl1 0.00107 -0.00034 0.00426
Tl2 0.00186 -0.00419 -0.00071

O11 moved by 0.01500 0.00000 0.00005
Li1 -0.00052 0.00026 0.00075
Li2 0.00058 0.00161 -0.00063
O1 0.00082 0.00082 -0.00014
O2 -0.00111 0.00057 -0.00371
O3 0.00240 -0.00023 0.00217
O4 0.00336 -0.00070 -0.00030
O5 0.00089 -0.00064 -0.00112
O6 0.00075 -0.00026 -0.00048
O7 0.00802 -0.00362 -0.00204
O8 -0.00022 -0.00197 -0.00208
O9 -0.00245 -0.01087 0.00137
O10 0.03430 -0.00102 0.02898
O11 -0.27190 0.04573 -0.01621
O12 -0.00645 0.00617 -0.00943
O13 -0.00259 0.00139 0.00284
O14 -0.00117 -0.01078 -0.01735
O15 -0.00008 0.00110 -0.00185
O16 0.00028 -0.00114 0.00091
O17 -0.00008 -0.00060 -0.00331
O18 0.00088 0.00061 -0.00080
O19 0.00557 -0.00249 0.00209
O20 0.00236 0.00033 -0.00279
O21 0.01764 0.01413 -0.01169
O22 0.00262 -0.00227 0.00114
O23 -0.00191 0.00214 -0.00016
O24 -0.00533 0.00520 0.00229
O25 -0.00203 0.00140 0.00225
O26 -0.00226 0.00486 -0.00030
O27 -0.00172 -0.00308 -0.00032
Rb1 0.00789 0.00060 -0.00237
Rb2 0.00154 -0.00061 0.00229
Rb3 -0.00244 -0.00063 -0.00235
Ag1 0.00113 -0.00021 -0.00051
Ag2 0.00112 -0.00213 -0.00121
Sb1 -0.00334 -0.00031 -0.00043
Sb2 -0.00601 0.00317 0.00181
Sb3 0.15256 -0.04808 -0.02135
Sb4 0.06640 0.01011 0.04402
Sb5 0.00470 0.00097 0.00932
Sb6 -0.00266 0.00089 0.00053
Sb7 -0.01033 -0.00792 0.00135
Sb8 0.00697 -0.00046 -0.00189
Sb9 0.00001 -0.00368 0.00200
Tl1 0.00007 -0.00039 0.00063
Tl2 0.00174 0.00202 -0.00190

O11 moved by -0.01500 0.00000 -0.00005
Li1 0.00320 -0.00200 -0.00003
Li2 -0.00200 -0.00122 -0.00042
O1 0.00129 -0.00012 0.00202
O2 -0.00328 0.00050 -0.00084
O3 0.00046 -0.00025 0.00157
O4 0.00031 0.00184 0.00016
O5 -0.00193 0.00036 -0.00020
O6 -0.00153 0.00133 0.00009
O7 -0.00635 0.00402 0.00112
O8 -0.00094 0.00176 0.00283
O9 0.00397 0.01215 -0.00149
O10 -0.03229 0.00204 -0.02819
O11 0.28307 -0.05063 0.01271
O12 0.00682 -0.00714 0.00952
O13 0.00462 -0.00172 -0.00052
O14 -0.00274 0.00860 0.01627
O15 -0.00234 -0.00165 0.00143
O16 0.00049 -0.00123 0.00000
O17 -0.00447 0.00374 0.00003
O18 -0.00139 0.00022 0.00089
O19 -0.00554 0.00158 -0.00023
O20 -0.00258 0.00025 0.00206
O21 -0.01911 -0.01389 0.01082
O22 -0.00057 0.00017 0.00079
O23 0.00194 -0.00109 -0.00026
O24 0.00302 -0.00598 -0.00347
O25 0.00305 -0.00142 -0.00058
O26 0.00117 -0.00384 0.00096
O27 0.00205 0.00031 0.00100
Rb1 -0.00664 0.00031 0.00450
Rb2 -0.00150 0.00102 0.00147
Rb3 0.00149 0.00020 -0.00120
Ag1 -0.00053 0.00040 -0.00169
Ag2 -0.00107 -0.00004 0.00016
Sb1 0.00042 -0.00036 -0.00229
Sb2 0.00386 -0.00209 -0.00380
Sb3 -0.16544 0.05549 0.02632
Sb4 -0.06368 -0.00880 -0.04290
Sb5 -0.00067 -0.00155 -0.00807
Sb6 0.00414 -0.00055 0.00006
Sb7 0.01036 0.00813 -0.00123
Sb8 -0.00896 0.00011 0.00286
Sb9 0.00026 0.00512 -0.00338
Tl1 -0.00329 0.00046 -0.00275
Tl2 0.00286 -0.00459 0.00391

O11 moved by 0.00423 0.01439 0.00001
Li1 0.00338 -0.00254 -0.00031
Li2 0.00026 -0.00243 -0.00145
O1 0.00178 0.00052 0.00020
O2 -0.00196 0.00068 -0.00276
O3 0.00112 0.00015 0.00105
O4 0.00119 0.00213 -0.00013
O5 -0.00167 0.00063 0.00040
O6 -0.00098 0.00287 -0.00024
O7 -0.00069 -0.00016 -0.00063
O8 -0.00837 0.00391 0.00793
O9 -0.01029 0.02340 -0.00624
O10 0.01069 -0.01133 0.00411
O11 -0.03258 -0.11168 -0.04135
O12 -0.00156 -0.00040 -0.01337
O13 0.00170 -0.00071 0.00564
O14 -0.00419 0.00139 0.00826
O15 -0.00191 -0.00202 0.00106
O16 0.00071 -0.00165 0.00190
O17 -0.00248 0.00205 0.00011
O18 -0.00150 -0.00132 0.00068
O19 0.00094 -0.00123 0.00044
O20 0.00008 0.00098 -0.00140
O21 0.01159 0.00207 -0.00824
O22 0.00303 0.00254 0.00080
O23 0.00133 0.00401 -0.00074
O24 0.01534 0.02554 0.00605
O25 0.00214 0.00305 0.00071
O26 0.00101 0.00769 -0.00180
O27 0.00120 0.00092 0.00092
Rb1 0.00327 0.00231 0.00081
Rb2 0.00032 0.00951 -0.00296
Rb3 -0.00081 -0.00021 -0.00239
Ag1 0.00036 0.00020 -0.00134
Ag2 -0.00167 -0.00264 -0.00234
Sb1 -0.00078 -0.00046 -0.00088
Sb2 0.00567 -0.00224 -0.00296
Sb3 0.00142 0.03368 0.00984
Sb4 0.02153 0.04290 0.03781
Sb5 0.00136 -0.00148 -0.00673
Sb6 0.00083 0.00164 -0.00008
Sb7 -0.00364 -0.00535 0.00029
Sb8 -0.01731 -0.02419 0.00633
Sb9 -0.00199 -0.00348 0.00211
Tl1 -0.00153 0.00147 -0.00144
Tl2 0.00367 -0.00076 0.00234

O11 moved by -0.00423 -0.01439 -0.00001
Li1 -0.00070 0.00082 0.00103
Li2 -0.00171 0.00285 0.00042
O1 0.00036 0.00019 0.00164
O2 -0.00240 0.00036 -0.00178
O3 0.00177 -0.00062 0.00269
O4 0.00250 -0.00102 0.00000
O5 0.00065 -0.00092 -0.00172
O6 0.00020 -0.00181 -0.00014
O7 0.00237 0.00051 -0.00032
O8 0.00715 -0.00417 -0.00721
O9 0.01136 -0.02190 0.00607
O10 -0.00748 0.01247 -0.00203
O11 0.03141 0.11449 0.04280
O12 0.00199 -0.00044 0.01316
O13 0.00029 0.00040 -0.00331
O14 0.00040 -0.00360 -0.00946
O15 -0.00049 0.00148 -0.00148
O16 0.00006 -0.00073 -0.00101
O17 -0.00204 0.00108 -0.00340
O18 0.00099 0.00214 -0.00061
O19 -0.00088 0.00033 0.00137
O20 -0.00028 -0.00038 0.00061
O21 -0.01268 -0.00138 0.00710
O22 -0.00104 -0.00457 0.00118
O23 -0.00135 -0.00291 0.00040
O24 -0.01830 -0.02723 -0.00750
O25 -0.00118 -0.00311 0.00087
O26 -0.00202 -0.00672 0.00240
O27 -0.00086 -0.00369 -0.00028
Rb1 -0.00300 -0.00152 0.00157
Rb2 -0.00013 -0.00957 0.00711
Rb3 -0.00015 -0.00026 -0.00117
Ag1 0.00026 -0.00002 -0.00085
Ag2 0.00172 0.00048 0.00127
Sb1 -0.00218 -0.00021 -0.00185
Sb2 -0.00786 0.00339 0.00102
Sb3 -0.00138 -0.03326 -0.00918
Sb4 -0.01922 -0.04160 -0.03814
Sb5 0.00267 0.00091 0.00811
Sb6 0.00061 -0.00130 0.00072
Sb7 0.00359 0.00534 -0.00021
Sb8 0.01555 0.02391 -0.00547
Sb9 0.00217 0.00491 -0.00340
Tl1 -0.00166 -0.00142 -0.00066
Tl2 0.00097 -0.00172 -0.00036

O11 moved by 0.00130 0.00421 0.01434
Li1 0.00252 -0.00176 0.00154
Li2 -0.00019 -0.00232 0.00015
O1 -0.00051 -0.00051 0.00777
O2 -0.00438 0.00098 0.00056
O3 0.00046 -0.00124 0.00434
O4 0.00135 0.00071 0.00300
O5 -0.00269 0.00193 0.00385
O6 -0.00071 0.00271 -0.00097
O7 -0.00258 0.00037 -0.00463
O8 -0.01707 0.01225 0.01554
O9 -0.00193 0.01091 -0.01001
O10 0.03079 -0.00808 0.00074
O11 -0.02131 -0.06742 -0.21703
O12 -0.00575 -0.02203 0.02285
O13 0.00280 0.00226 0.01198
O14 -0.00530 0.00763 0.01387
O15 -0.00319 -0.00227 0.00386
O16 0.00079 -0.00105 0.00599
O17 -0.00283 0.00275 0.00413
O18 -0.00274 -0.00154 0.00235
O19 -0.00066 -0.00077 0.00200
O20 -0.00098 -0.00018 0.00379
O21 -0.01855 -0.01404 0.00107
O22 0.00238 -0.00063 -0.00404
O23 0.00092 0.00059 -0.00475
O24 0.01241 0.01988 -0.00312
O25 0.00284 -0.00140 -0.00058
O26 -0.00034 0.00276 -0.00363
O27 0.00154 0.00079 0.00254
Rb1 -0.00268 0.00092 0.00583
Rb2 0.00035 -0.00247 0.00542
Rb3 -0.00074 -0.00087 -0.00358
Ag1 -0.00172 0.00064 -0.00466
Ag2 -0.00309 -0.00373 -0.00361
Sb1 0.00357 -0.00084 -0.00953
Sb2 0.01237 -0.00453 -0.00428
Sb3 -0.00916 0.02235 0.05233
Sb4 0.03416 0.04026 0.11891
Sb5 0.00209 -0.00458 -0.01738
Sb6 0.00227 0.00059 -0.00751
Sb7 0.00355 0.00675 0.00233
Sb8 -0.01645 -0.01349 0.01374
Sb9 0.01024 0.01323 -0.00426
Tl1 -0.00259 0.00281 -0.00636
Tl2 0.00073 0.00167 -0.00054

O11 moved by -0.00130 -0.00421 -0.01434
Li1 0.00012 0.00004 -0.00081
Li2 -0.00123 0.00277 -0.00121
O1 0.00267 0.00123 -0.00600
O2 0.00005 0.00007 -0.00511
O3 0.00242 0.00078 -0.00063
O4 0.00234 0.00042 -0.00317
O5 0.00167 -0.00220 -0.00516
O6 -0.00006 -0.00162 0.00056
O7 0.00428 -0.00001 0.00367
O8 0.01570 -0.01235 -0.01469
O9 0.00338 -0.01009 0.00999
O10 -0.02822 0.00932 0.00149
O11 0.02591 0.07439 0.23179
O12 0.00635 0.02187 -0.02361
O13 -0.00084 -0.00258 -0.00968
O14 0.00165 -0.01008 -0.01530
O15 0.00081 0.00176 -0.00432
O16 -0.00002 -0.00133 -0.00510
O17 -0.00167 0.00034 -0.00745
O18 0.00222 0.00235 -0.00229
O19 0.00074 -0.00014 -0.00021
O20 0.00079 0.00078 -0.00461
O21 0.01765 0.01472 -0.00244
O22 -0.00038 -0.00147 0.00601
O23 -0.00094 0.00049 0.00437
O24 -0.01522 -0.02124 0.00203
O25 -0.00190 0.00142 0.00228
O26 -0.00074 -0.00184 0.00434
O27 -0.00123 -0.00360 -0.00188
Rb1 0.00284 -0.00009 -0.00342
Rb2 -0.00027 0.00276 -0.00169
Rb3 -0.00023 0.00041 0.00001
Ag1 0.00235 -0.00047 0.00250
Ag2 0.00313 0.00152 0.00254
Sb1 -0.00657 0.00016 0.00686
Sb2 -0.01454 0.00566 0.00238
Sb3 0.00760 -0.02123 -0.05189
Sb4 -0.03600 -0.04445 -0.13171
Sb5 0.00197 0.00406 0.01890
Sb6 -0.00085 -0.00021 0.00820
Sb7 -0.00368 -0.00680 -0.00221
Sb8 0.01482 0.01338 -0.01294
Sb9 -0.01018 -0.01199 0.00287
Tl1 -0.00058 -0.00274 0.00426
Tl2 0.00390 -0.00418 0.00249

O12 moved by 0.01500 0.00000 0.00005
Li1 0.00069 -0.00021 0.00114
Li2 -0.00223 -0.00156 0.00010
O1 -0.00023 0.00411 -0.01383
O2 0.01975 0.00504 -0.01560
O3 0.00385 0.00261 -0.00030
O4 0.00303 -0.00042 -0.00161
O5 0.00204 -0.00154 -0.00233
O6 -0.00014 0.00013 -0.00077
O7 0.00244 -0.00134 -0.00244
O8 -0.00011 -0.00054 -0.00114
O9 -0.00095 -0.00678 -0.00418
O10 0.01813 0.00658 -0.01521
O11 -0.00698 0.00091 -0.00594
O12 -0.14839 -0.18062 0.07182
O13 -0.00296 0.02219 0.01499
O14 -0.00664 -0.00504 0.00025
O15 -0.00130 -0.00813 -0.00342
O16 -0.00043 -0.00074 0.00091
O17 0.00024 -0.00196 0.00075
O18 -0.00036 -0.00017 -0.00025
O19 0.00067 -0.00058 0.00074
O20 0.00039 0.00074 -0.00053
O21 0.00002 0.00234 -0.00297
O22 0.00105 -0.00085 0.00112
O23 -0.00154 0.00160 0.00059
O24 -0.00064 0.00780 -0.00287
O25 -0.00547 0.00261 0.00334
O26 0.00172 0.01856 0.01131
O27 0.00399 0.00848 -0.00253
Rb1 -0.00380 0.00238 -0.00266
Rb2 0.00025 -0.00066 0.00241
Rb3 -0.00237 -0.00009 -0.00245
Ag1 0.00199 0.00262 -0.00276
Ag2 0.00071 -0.00070 -0.00062
Sb1 -0.00690 0.00453 0.01291
Sb2 -0.00274 0.00200 0.00161
Sb3 0.00052 0.00498 0.01368
Sb4 0.03936 0.04753 -0.01940
Sb5 0.01185 -0.00087 0.00162
Sb6 -0.00093 -0.00172 -0.00034
Sb7 -0.00128 -0.00150 0.00086
Sb8 0.01101 -0.00554 -0.00530
Sb9 0.07440 0.07487 -0.02367
Tl1 -0.00104 -0.00190 0.00016
Tl2 -0.00070 0.00080 -0.00720

O12 moved by -0.01500 0.00000 -0.00005
Li1 0.00199 -0.00153 -0.00043
Li2 0.00078 0.00193 -0.00114
O1 0.00221 -0.00344 0.01545
O2 -0.02349 -0.00390 0.01075
O3 -0.00098 -0.00306 0.00400
O4 0.00065 0.00155 0.00147
O5 -0.00304 0.00123 0.00097
O6 -0.00063 0.00093 0.00038
O7 -0.00080 0.00176 0.00153
O8 -0.00101 0.00022 0.00171
O9 0.00238 0.00790 0.00419
O10 -0.01560 -0.00575 0.01761
O11 0.00633 0.00078 0.00535
O12 0.14642 0.17493 -0.07031
O13 0.00516 -0.02268 -0.01287
O14 0.00269 0.00310 -0.00125
O15 -0.00114 0.00750 0.00298
O16 0.00120 -0.00164 -0.00004
O17 -0.00480 0.00514 -0.00405
O18 -0.00014 0.00100 0.00032
O19 -0.00062 -0.00032 0.00108
O20 -0.00060 -0.00014 -0.00026
O21 -0.00101 -0.00171 0.00173
O22 0.00097 -0.00123 0.00084
O23 0.00154 -0.00051 -0.00097
O24 -0.00186 -0.00867 0.00164
O25 0.00632 -0.00264 -0.00163
O26 -0.00279 -0.01735 -0.01036
O27 -0.00368 -0.01126 0.00321
Rb1 0.00409 -0.00152 0.00504
Rb2 -0.00018 0.00101 0.00136
Rb3 0.00141 -0.00035 -0.00110
Ag1 -0.00140 -0.00242 0.00051
Ag2 -0.00065 -0.00145 -0.00041
Sb1 0.00400 -0.00514 -0.01547
Sb2 0.00053 -0.00087 -0.00357
Sb3 -0.00143 -0.00413 -0.01310
Sb4 -0.03690 -0.04741 0.02152
Sb5 -0.00781 0.00020 -0.00043
Sb6 0.00237 0.00205 0.00100
Sb7 0.00126 0.00159 -0.00076
Sb8 -0.01281 0.00528 0.00622
Sb9 -0.07172 -0.06771 0.02036
Tl1 -0.00216 0.00195 -0.00225
Tl2 0.00498 -0.00324 0.00921

O12 moved by 0.00423 0.01439 0.00001
Li1 0.00162 -0.00127 -0.00003
Li2 -0.00413 -0.00632 0.00127
O1 0.01111 -0.00055 -0.02910
O2 0.01134 -0.00349 -0.01229
O3 0.00560 0.00434 -0.00117
O4 0.00350 -0.00153 -0.00112
O5 0.00154 -0.00235 -0.00224
O6 -0.00076 0.00004 -0.00011
O7 0.00152 -0.00288 -0.00226
O8 0.00095 -0.00196 -0.00197
O9 -0.00703 -0.00692 0.00803
O10 0.02139 0.00016 -0.01513
O11 0.00424 -0.00092 -0.02377
O12 -0.21511 -0.42294 0.13790
O13 0.00855 0.03857 0.02867
O14 -0.00882 0.02046 0.00282
O15 -0.00906 -0.00884 0.00573
O16 -0.00154 0.00127 0.00178
O17 -0.00236 0.00364 0.00032
O18 -0.00081 0.00012 -0.00022
O19 0.00016 0.00028 -0.00039
O20 0.00027 0.00180 -0.00185
O21 0.00265 0.00493 -0.00437
O22 0.00018 0.00189 0.00365
O23 -0.00143 0.00312 0.00123
O24 0.00619 0.01927 -0.00576
O25 -0.00756 0.03790 0.00962
O26 0.01032 0.02252 0.01906
O27 0.00959 0.01817 -0.00382
Rb1 0.00048 0.00417 0.00054
Rb2 0.00030 -0.00212 0.00386
Rb3 -0.00118 -0.00192 -0.00233
Ag1 0.00246 0.00644 -0.00414
Ag2 0.00058 0.00010 -0.00089
Sb1 -0.00987 0.01563 0.00877
Sb2 -0.00292 0.00287 0.00066
Sb3 -0.00749 0.01785 0.01396
Sb4 0.04961 0.14128 -0.05625
Sb5 0.01604 -0.01836 -0.01457
Sb6 -0.00007 -0.00421 0.00124
Sb7 -0.00167 -0.00454 0.00063
Sb8 0.00678 -0.01750 -0.02220
Sb9 0.10052 0.14069 -0.04453
Tl1 -0.00132 -0.00393 0.00156
Tl2 0.00563 0.00505 -0.00080

O12 moved by -0.00423 -0.01439 -0.00001
Li1 0.00106 -0.00045 0.00075
Li2 0.00267 0.00674 -0.00231
O1 -0.00900 0.00097 0.03058
O2 -0.01552 0.00437 0.00775
O3 -0.00272 -0.00482 0.00492
O4 0.00019 0.00265 0.00098
O5 -0.00256 0.00207 0.00092
O6 -0.00002 0.00101 -0.00027
O7 0.00010 0.00330 0.00135
O8 -0.00209 0.00166 0.00258
O9 0.00840 0.00792 -0.00812
O10 -0.01879 0.00102 0.01741
O11 -0.00494 0.00277 0.02356
O12 0.21068 0.42472 -0.14054
O13 -0.00693 -0.03987 -0.02738
O14 0.00526 -0.02296 -0.00390
O15 0.00665 0.00840 -0.00614
O16 0.00236 -0.00367 -0.00093
O17 -0.00214 -0.00056 -0.00359
O18 0.00030 0.00070 0.00031
O19 -0.00012 -0.00118 0.00222
O20 -0.00048 -0.00121 0.00109
O21 -0.00366 -0.00431 0.00314
O22 0.00181 -0.00395 -0.00164
O23 0.00141 -0.00204 -0.00157
O24 -0.00867 -0.02011 0.00456
O25 0.00813 -0.03678 -0.00783
O26 -0.01106 -0.02128 -0.01788
O27 -0.00932 -0.02112 0.00452
Rb1 -0.00021 -0.00335 0.00188
Rb2 -0.00024 0.00249 -0.00012
Rb3 0.00025 0.00145 -0.00121
Ag1 -0.00189 -0.00630 0.00188
Ag2 -0.00052 -0.00225 -0.00015
Sb1 0.00694 -0.01631 -0.01160
Sb2 0.00071 -0.00175 -0.00264
Sb3 0.00669 -0.01710 -0.01336
Sb4 -0.05331 -0.15626 0.06627
Sb5 -0.01220 0.01782 0.01603
Sb6 0.00151 0.00458 -0.00062
Sb7 0.00167 0.00462 -0.00058
Sb8 -0.00854 0.01729 0.02289
Sb9 -0.08894 -0.12544 0.03778
Tl1 -0.00186 0.00400 -0.00363
Tl2 -0.00106 -0.00751 0.00267

O12 moved by 0.00130 0.00421 0.01434
Li1 0.00217 -0.00141 0.00045
Li2 -0.00199 -0.00080 0.00118
O1 -0.01145 -0.01124 0.01865
O2 -0.00387 -0.00035 -0.00646
O3 -0.00077 -0.00172 0.00315
O4 0.00091 0.00138 0.00266
O5 -0.00083 0.00004 0.00052
O6 -0.00093 0.00068 0.00141
O7 0.00010 0.00067 0.00174
O8 -0.00139 0.00095 0.00417
O9 -0.00735 0.00853 0.00714
O10 -0.00356 -0.00227 -0.00160
O11 -0.00828 -0.01041 0.02029
O12 0.00614 -0.00651 -0.07143
O13 0.00776 0.02360 0.00449
O14 -0.00232 -0.00185 -0.00695
O15 -0.00560 0.00372 0.00282
O16 0.00003 -0.00025 0.00215
O17 -0.00234 0.00148 -0.00131
O18 -0.00059 0.00013 0.00137
O19 -0.00026 -0.00036 0.00340
O20 0.00002 0.00000 0.00187
O21 -0.00278 -0.00174 0.00155
O22 0.00056 -0.00036 0.00131
O23 -0.00041 0.00143 0.00241
O24 -0.00156 0.00060 -0.00220
O25 -0.00021 0.00346 -0.00579
O26 0.00841 0.01618 0.00299
O27 0.00072 0.00106 -0.00230
Rb1 -0.00300 0.00170 0.00066
Rb2 -0.00050 0.00106 0.00000
Rb3 -0.00046 -0.00047 -0.00042
Ag1 -0.00256 0.00049 -0.00411
Ag2 -0.00078 -0.00103 -0.00224
Sb1 0.00795 -0.00143 -0.00460
Sb2 0.00131 -0.00037 -0.00606
Sb3 0.01150 -0.00078 -0.00807
Sb4 -0.00016 -0.00636 0.02486
Sb5 0.00667 -0.00840 0.00256
Sb6 0.00220 0.00013 -0.00246
Sb7 0.00186 0.00015 -0.00386
Sb8 0.00263 -0.01097 -0.00093
Sb9 0.00038 0.00305 0.01777
Tl1 -0.00294 0.00136 -0.00314
Tl2 0.00561 -0.00276 0.00236

O12 moved by -0.00130 -0.00421 -0.01434
Li1 0.00052 -0.00032 0.00026
Li2 0.00055 0.00120 -0.00222
O1 0.01387 0.01220 -0.01733
O2 -0.00046 0.00135 0.00195
O3 0.00366 0.00126 0.00059
O4 0.00277 -0.00026 -0.00280
O5 -0.00020 -0.00032 -0.00184
O6 0.00015 0.00038 -0.00179
O7 0.00152 -0.00027 -0.00266
O8 0.00025 -0.00125 -0.00357
O9 0.00857 -0.00725 -0.00699
O10 0.00647 0.00332 0.00359
O11 0.00739 0.01175 -0.02011
O12 -0.00485 0.00592 0.07158
O13 -0.00592 -0.02446 -0.00238
O14 -0.00150 -0.00025 0.00588
O15 0.00327 -0.00432 -0.00329
O16 0.00075 -0.00213 -0.00126
O17 -0.00219 0.00165 -0.00196
O18 0.00008 0.00069 -0.00129
O19 0.00031 -0.00053 -0.00158
O20 -0.00024 0.00059 -0.00265
O21 0.00174 0.00234 -0.00279
O22 0.00146 -0.00171 0.00065
O23 0.00041 -0.00035 -0.00280
O24 -0.00097 -0.00153 0.00099
O25 0.00112 -0.00340 0.00749
O26 -0.00925 -0.01494 -0.00218
O27 -0.00041 -0.00388 0.00298
Rb1 0.00325 -0.00086 0.00176
Rb2 0.00056 -0.00070 0.00376
Rb3 -0.00049 0.00002 -0.00314
Ag1 0.00310 -0.00029 0.00184
Ag2 0.00083 -0.00111 0.00121
Sb1 -0.01095 0.00077 0.00183
Sb2 -0.00349 0.00150 0.00409
Sb3 -0.01214 0.00160 0.00868
Sb4 0.00254 0.00845 -0.02386
Sb5 -0.00266 0.00784 -0.00126
Sb6 -0.00074 0.00020 0.00308
Sb7 -0.00187 -0.00006 0.00396
Sb8 -0.00449 0.01068 0.00184
Sb9 -0.00104 -0.00253 -0.01896
Tl1 -0.00025 -0.00131 0.00104
Tl2 -0.00102 0.00027 -0.00038

O13 moved by 0.01500 0.00000 0.00005
Li1 0.00068 -0.00007 0.00019
Li2 0.00206 0.00266 -0.00250
O1 -0.00207 0.00141 -0.00018
O2 -0.00022 0.00081 -0.00131
O3 0.00159 -0.00165 0.00154
O4 0.00404 0.00059 -0.00238
O5 0.00880 -0.00107 0.00016
O6 0.00001 0.00016 -0.00006
O7 0.00214 -0.00134 -0.00261
O8 -0.00077 -0.00020 0.00028
O9 -0.00101 -0.00076 -0.00023
O10 0.00220 -0.00704 -0.01367
O11 -0.00403 0.00261 0.00154
O12 -0.00394 0.00882 0.00469
O13 -0.20462 0.05508 -0.02675
O14 0.01907 -0.00947 0.02833
O15 0.01892 0.01257 -0.00933
O16 0.00258 -0.00471 -0.00355
O17 0.00476 -0.00411 -0.00254
O18 0.00169 0.00104 -0.00078
O19 0.00145 -0.00142 0.00032
O20 0.00112 0.00037 -0.00098
O21 0.00011 0.00135 -0.00150
O22 0.00239 -0.00111 0.00042
O23 0.00007 0.00071 -0.00040
O24 -0.00623 0.00403 -0.00574
O25 -0.00215 0.00328 0.00113
O26 -0.00245 0.00143 0.00257
O27 -0.00800 -0.01429 0.00218
Rb1 -0.00182 -0.00044 0.00044
Rb2 0.00086 0.00021 0.00152
Rb3 0.00043 0.00002 -0.00434
Ag1 0.00175 0.00262 -0.00382
Ag2 0.00120 -0.00209 0.00036
Sb1 -0.00827 -0.01191 0.00626
Sb2 -0.00351 0.00044 -0.00023
Sb3 0.00424 0.00296 0.00712
Sb4 0.05649 -0.00047 0.03116
Sb5 0.11211 -0.04447 -0.00629
Sb6 -0.00515 0.00475 0.00264
Sb7 -0.00231 -0.00005 0.00049
Sb8 -0.00069 -0.00343 0.00087
Sb9 0.00664 0.00210 -0.00211
Tl1 -0.00162 -0.00132 -0.00193
Tl2 0.00147 0.00140 -0.00098

O13 moved by -0.01500 0.00000 -0.00005
Li1 0.00199 -0.00166 0.00053
Li2 -0.00345 -0.00225 0.00145
O1 0.00414 -0.00070 0.00204
O2 -0.00417 0.00030 -0.00319
O3 0.00127 0.00117 0.00220
O4 -0.00037 0.00054 0.00219
O5 -0.00980 0.00080 -0.00153
O6 -0.00078 0.00091 -0.00033
O7 -0.00052 0.00174 0.00167
O8 -0.00037 -0.00012 0.00030
O9 0.00241 0.00188 0.00020
O10 0.00085 0.00808 0.01569
O11 0.00318 -0.00102 -0.00193
O12 0.00412 -0.00985 -0.00487
O13 0.19848 -0.04909 0.03068
O14 -0.02244 0.00713 -0.02842
O15 -0.02076 -0.01281 0.00868
O16 -0.00176 0.00227 0.00428
O17 -0.00933 0.00724 -0.00074
O18 -0.00218 -0.00022 0.00084
O19 -0.00140 0.00051 0.00149
O20 -0.00133 0.00023 0.00018
O21 -0.00113 -0.00074 0.00025
O22 -0.00034 -0.00097 0.00155
O23 -0.00005 0.00037 -0.00001
O24 0.00373 -0.00492 0.00443
O25 0.00318 -0.00334 0.00053
O26 0.00137 -0.00048 -0.00191
O27 0.00816 0.01148 -0.00147
Rb1 0.00206 0.00126 0.00194
Rb2 -0.00078 0.00016 0.00225
Rb3 -0.00203 -0.00053 0.00092
Ag1 -0.00116 -0.00251 0.00168
Ag2 -0.00113 -0.00008 -0.00137
Sb1 0.00532 0.01107 -0.00895
Sb2 0.00130 0.00069 -0.00167
Sb3 -0.00491 -0.00211 -0.00643
Sb4 -0.05455 0.00180 -0.02948
Sb5 -0.09951 0.03806 0.00523
Sb6 0.00658 -0.00437 -0.00198
Sb7 0.00226 0.00016 -0.00037
Sb8 -0.00129 0.00308 0.00004
Sb9 -0.00641 -0.00071 0.00067
Tl1 -0.00159 0.00139 -0.00017
Tl2 0.00313 -0.00392 0.00294

O13 moved by 0.00423 0.01439 0.00001
Li1 0.00139 -0.00126 0.00003
Li2 0.00076 -0.00005 0.00205
O1 0.00656 0.00611 0.00063
O2 -0.00151 0.00470 -0.00232
O3 0.00230 0.00238 0.00145
O4 0.00132 0.00040 -0.00132
O5 -0.00389 -0.00035 -0.00233
O6 0.00003 0.00143 -0.00041
O7 0.00072 0.00051 0.00076
O8 -0.00038 -0.00091 0.00096
O9 0.00115 0.00205 0.00085
O10 -0.00057 0.00129 0.00602
O11 0.00005 0.00029 0.00289
O12 0.02085 0.03561 0.01405
O13 -0.00596 -0.12596 -0.03740
O14 -0.00461 -0.01115 -0.00262
O15 0.00694 -0.00244 -0.00222
O16 -0.00436 0.00056 0.00435
O17 -0.00470 0.00278 -0.00191
O18 -0.00063 -0.00159 0.00060
O19 -0.00045 0.00009 0.00169
O20 0.00163 -0.00002 0.00094
O21 -0.00036 -0.00086 0.00125
O22 0.00139 -0.00059 0.00076
O23 0.00019 0.00136 -0.00084
O24 -0.00128 0.00102 -0.00832
O25 0.00202 0.00564 -0.00005
O26 0.00221 0.00488 0.00050
O27 -0.00430 0.03220 -0.00709
Rb1 -0.00029 0.00087 0.00070
Rb2 0.00022 -0.00012 0.00184
Rb3 0.00080 0.00154 -0.00240
Ag1 -0.00100 0.00823 -0.00520
Ag2 0.00013 -0.00001 -0.00111
Sb1 -0.00393 -0.00442 -0.00003
Sb2 -0.00143 0.00249 -0.00013
Sb3 -0.00027 0.00039 -0.00479
Sb4 0.01289 0.03752 0.02626
Sb5 -0.00435 0.03483 0.00468
Sb6 0.00339 -0.00257 0.00000
Sb7 0.00012 -0.00103 -0.00059
Sb8 -0.00396 -0.00583 0.00155
Sb9 -0.01856 -0.02609 0.00629
Tl1 -0.00447 -0.00052 -0.00292
Tl2 0.00418 -0.00344 0.00293

O13 moved by -0.00423 -0.01439 -0.00001
Li1 0.00130 -0.00048 0.00069
Li2 -0.00223 0.00040 -0.00310
O1 -0.00434 -0.00538 0.00117
O2 -0.00279 -0.00371 -0.00227
O3 0.00060 -0.00284 0.00227
O4 0.00236 0.00072 0.00118
O5 0.00283 0.00006 0.00099
O6 -0.00081 -0.00037 0.00002
O7 0.00089 -0.00010 -0.00168
O8 -0.00076 0.00061 -0.00037
O9 0.00022 -0.00093 -0.00085
O10 0.00354 -0.00026 -0.00401
O11 -0.00088 0.00126 -0.00326
O12 -0.01986 -0.03544 -0.01368
O13 0.00776 0.12476 0.03916
O14 0.00050 0.00912 0.00136
O15 -0.00930 0.00179 0.00182
O16 0.00519 -0.00296 -0.00356
O17 0.00012 0.00042 -0.00136
O18 0.00011 0.00242 -0.00052
O19 0.00050 -0.00100 0.00013
O20 -0.00184 0.00057 -0.00170
O21 -0.00068 0.00147 -0.00250
O22 0.00062 -0.00147 0.00120
O23 -0.00019 -0.00028 0.00046
O24 -0.00122 -0.00198 0.00720
O25 -0.00107 -0.00562 0.00174
O26 -0.00325 -0.00386 0.00026
O27 0.00494 -0.03575 0.00794
Rb1 0.00052 -0.00001 0.00169
Rb2 -0.00016 0.00049 0.00194
Rb3 -0.00178 -0.00197 -0.00116
Ag1 0.00139 -0.00746 0.00250
Ag2 -0.00008 -0.00215 0.00009
Sb1 0.00096 0.00387 -0.00266
Sb2 -0.00075 -0.00138 -0.00183
Sb3 -0.00039 0.00044 0.00540
Sb4 -0.01090 -0.03620 -0.02391
Sb5 0.00850 -0.03518 -0.00369
Sb6 -0.00194 0.00290 0.00064
Sb7 -0.00012 0.00114 0.00069
Sb8 0.00209 0.00544 -0.00072
Sb9 0.01866 0.02738 -0.00760
Tl1 0.00131 0.00056 0.00083
Tl2 0.00047 0.00092 -0.00093

O13 moved by 0.00130 0.00421 0.01434
Li1 0.00133 -0.00048 -0.00067
Li2 -0.00097 0.00440 0.00169
O1 -0.00097 -0.00148 -0.00540
O2 -0.00073 0.00021 -0.00756
O3 0.00156 0.00182 0.00149
O4 0.00151 0.00025 0.00252
O5 0.00341 -0.00108 0.00046
O6 -0.00099 -0.00005 0.00238
O7 0.00027 0.00217 0.00507
O8 0.00023 0.00076 0.00508
O9 0.00026 0.00256 0.00113
O10 -0.00258 0.00885 0.01489
O11 0.00130 0.00464 0.01024
O12 0.01973 0.03443 -0.00089
O13 -0.03049 -0.06871 -0.19605
O14 0.02402 -0.01467 0.00393
O15 -0.01018 -0.00517 -0.00313
O16 -0.01406 0.01041 0.00982
O17 -0.00535 0.00312 -0.00688
O18 -0.00130 -0.00042 0.00152
O19 -0.00215 0.00182 0.00548
O20 0.00056 0.00273 0.00129
O21 -0.00107 -0.00114 0.00490
O22 -0.00058 -0.00075 0.00464
O23 -0.00117 -0.00044 0.00574
O24 -0.00619 -0.01416 0.01067
O25 -0.00045 0.00208 -0.00265
O26 0.00207 0.00045 -0.00079
O27 0.00060 0.00913 -0.01158
Rb1 -0.00056 -0.00046 -0.00050
Rb2 -0.00101 0.00031 -0.00135
Rb3 -0.00104 -0.00024 0.00266
Ag1 0.00017 0.00245 0.00267
Ag2 -0.00116 0.00157 -0.00368
Sb1 -0.00161 0.00594 0.00003
Sb2 -0.00012 0.00083 -0.00967
Sb3 -0.00079 -0.00561 -0.01810
Sb4 0.02432 0.02369 0.10972
Sb5 -0.00189 0.01117 0.05380
Sb6 0.01084 -0.00822 0.00029
Sb7 0.00411 -0.00143 -0.00768
Sb8 0.00866 0.00916 -0.00376
Sb9 -0.01670 -0.01434 0.01628
Tl1 -0.00672 -0.00197 -0.00335
Tl2 0.00591 -0.00418 0.00532

O13 moved by -0.00130 -0.00421 -0.01434
Li1 0.00136 -0.00126 0.00139
Li2 -0.00048 -0.00399 -0.00268
O1 0.00313 0.00216 0.00721
O2 -0.00362 0.00087 0.00298
O3 0.00130 -0.00232 0.00228
O4 0.00217 0.00088 -0.00261
O5 -0.00444 0.00080 -0.00172
O6 0.00020 0.00110 -0.00275
O7 0.00133 -0.00174 -0.00595
O8 -0.00138 -0.00106 -0.00446
O9 0.00114 -0.00140 -0.00116
O10 0.00538 -0.00760 -0.01257
O11 -0.00209 -0.00306 -0.01059
O12 -0.01884 -0.03443 0.00061
O13 0.02882 0.06464 0.18462
O14 -0.02733 0.01220 -0.00515
O15 0.00757 0.00451 0.00284
O16 0.01505 -0.01296 -0.00913
O17 0.00075 0.00008 0.00362
O18 0.00081 0.00128 -0.00142
O19 0.00219 -0.00273 -0.00366
O20 -0.00081 -0.00213 -0.00205
O21 0.00003 0.00173 -0.00611
O22 0.00257 -0.00133 -0.00268
O23 0.00117 0.00150 -0.00609
O24 0.00356 0.01282 -0.01157
O25 0.00145 -0.00205 0.00426
O26 -0.00308 0.00050 0.00141
O27 -0.00023 -0.01149 0.01220
Rb1 0.00080 0.00130 0.00290
Rb2 0.00106 0.00007 0.00510
Rb3 0.00015 -0.00020 -0.00620
Ag1 0.00045 -0.00213 -0.00499
Ag2 0.00119 -0.00372 0.00267
Sb1 -0.00131 -0.00640 -0.00286
Sb2 -0.00204 0.00025 0.00761
Sb3 0.00007 0.00634 0.01855
Sb4 -0.01952 -0.01893 -0.09469
Sb5 0.00646 -0.01199 -0.05229
Sb6 -0.00937 0.00856 0.00028
Sb7 -0.00409 0.00155 0.00775
Sb8 -0.01045 -0.00935 0.00468
Sb9 0.01658 0.01546 -0.01749
Tl1 0.00356 0.00205 0.00121
Tl2 -0.00123 0.00161 -0.00330

O14 moved by 0.01500 0.00000 0.00005
Li1 -0.00018 0.00079 -0.00107
Li2 0.01564 0.00672 -0.00302
O1 -0.00154 0.00220 0.00265
O2 -0.00370 0.00377 -0.00172
O3 -0.00016 -0.00176 0.00165
O4 0.00222 0.00073 -0.00249
O5 0.00239 -0.00025 -0.00111
O6 0.00043 0.00043 0.00001
O7 0.00277 -0.00010 -0.00049
O8 0.00105 -0.00063 -0.00031
O9 0.00196 -0.00025 -0.00022
O10 0.00823 -0.00296 -0.00091
O11 0.00031 -0.00173 -0.00299
O12 -0.00438 -0.00631 0.00160
O13 0.02150 -0.00885 0.02827
O14 -0.22377 0.02862 -0.00796
O15 -0.00082 0.01332 -0.01643
O16 -0.00251 0.00016 0.00103
O17 -0.00043 -0.00684 -0.01644
O18 0.00131 0.00170 -0.00137
O19 0.00040 -0.00079 0.00171
O20 0.00168 -0.00093 -0.00213
O21 0.00096 0.00055 -0.00152
O22 0.00909 -0.00280 0.00196
O23 0.00257 0.00057 -0.00344
O24 0.03107 0.01981 -0.01758
O25 0.00241 -0.00021 0.00237
O26 -0.00225 0.00396 0.00065
O27 -0.00048 0.00811 0.00502
Rb1 0.00135 -0.00025 0.00078
Rb2 0.00177 -0.00001 0.00211
Rb3 -0.00771 -0.00059 -0.00066
Ag1 -0.00041 0.00338 -0.00375
Ag2 0.00087 -0.00141 -0.00003
Sb1 -0.00306 -0.00630 -0.00011
Sb2 -0.00351 0.00040 -0.00029
Sb3 -0.00599 0.00332 0.00327
Sb4 0.11236 -0.04526 -0.00609
Sb5 0.05206 -0.00172 0.03369
Sb6 0.00249 0.00092 0.00740
Sb7 -0.00386 0.00122 0.00081
Sb8 -0.01301 -0.01100 0.00270
Sb9 0.00439 -0.00086 -0.00328
Tl1 -0.00300 -0.00029 -0.00156
Tl2 -0.00050 0.00141 -0.00070

O14 moved by -0.01500 0.00000 -0.00005
Li1 0.00287 -0.00250 0.00177
Li2 -0.01709 -0.00665 0.00218
O1 0.00372 -0.00148 -0.00081
O2 -0.00067 -0.00270 -0.00284
O3 0.00303 0.00128 0.00210
O4 0.00144 0.00039 0.00239
O5 -0.00346 -0.00003 -0.00021
O6 -0.00122 0.00062 -0.00038
O7 -0.00115 0.00051 -0.00043
O8 -0.00221 0.00033 0.00093
O9 -0.00057 0.00138 0.00019
O10 -0.00516 0.00396 0.00283
O11 -0.00116 0.00341 0.00279
O12 0.00496 0.00561 -0.00184
O13 -0.02001 0.00874 -0.02692
O14 0.22903 -0.03682 0.00459
O15 -0.00175 -0.01401 0.01615
O16 0.00329 -0.00253 -0.00008
O17 -0.00413 0.00995 0.01312
O18 -0.00183 -0.00087 0.00146
O19 -0.00036 -0.00011 0.00014
O20 -0.00190 0.00153 0.00137
O21 -0.00200 0.00007 0.00030
O22 -0.00709 0.00073 0.00004
O23 -0.00258 0.00048 0.00313
O24 -0.03450 -0.02136 0.01705
O25 -0.00138 0.00015 -0.00078
O26 0.00123 -0.00303 -0.00004
O27 0.00106 -0.01072 -0.00438
Rb1 -0.00107 0.00117 0.00169
Rb2 -0.00172 0.00038 0.00164
Rb3 0.00689 0.00014 -0.00293
Ag1 0.00102 -0.00325 0.00158
Ag2 -0.00083 -0.00073 -0.00102
Sb1 0.00018 0.00578 -0.00267
Sb2 0.00135 0.00073 -0.00171
Sb3 0.00536 -0.00253 -0.00269
Sb4 -0.11852 0.05311 0.00998
Sb5 -0.04768 0.00122 -0.03245
Sb6 -0.00102 -0.00061 -0.00686
Sb7 0.00387 -0.00114 -0.00078
Sb8 0.01121 0.01086 -0.00178
Sb9 -0.00438 0.00208 0.00204
Tl1 -0.00021 0.00036 -0.00055
Tl2 0.00515 -0.00393 0.00271

O14 moved by 0.00423 0.01439 0.00001
Li1 0.00260 -0.00216 0.00159
Li2 0.01099 0.01835 0.00002
O1 0.00253 0.00431 0.00124
O2 -0.00244 0.00527 -0.00344
O3 0.00212 0.00141 0.00258
O4 0.00210 0.00098 -0.00188
O5 0.00047 0.00023 -0.00094
O6 -0.00005 0.00143 -0.00061
O7 0.00155 0.00137 0.00075
O8 -0.00130 0.00068 0.00205
O9 0.00082 0.00359 -0.00051
O10 -0.00114 0.00056 0.00043
O11 -0.00958 0.00534 0.00729
O12 -0.00506 0.02099 -0.00684
O13 -0.00094 -0.01051 -0.00145
O14 -0.03359 -0.13591 -0.01553
O15 0.00391 0.00472 -0.01828
O16 0.00093 -0.00248 0.00327
O17 -0.00581 0.00491 0.00799
O18 -0.00088 -0.00154 0.00122
O19 0.00015 -0.00097 0.00224
O20 -0.00054 0.00084 0.00118
O21 -0.00189 -0.00193 0.00024
O22 0.00216 -0.00168 -0.00048
O23 0.00040 0.00114 -0.00168
O24 0.01722 0.00139 -0.01021
O25 0.00358 0.00333 0.00021
O26 0.00292 0.00606 -0.00102
O27 0.02301 0.02893 0.01295
Rb1 0.00062 0.00297 0.00214
Rb2 0.00016 0.00132 0.00215
Rb3 -0.00103 0.00197 -0.00152
Ag1 0.00067 -0.00005 -0.00019
Ag2 0.00007 -0.00117 -0.00061
Sb1 -0.00376 -0.00739 0.00033
Sb2 -0.00094 0.00054 -0.00147
Sb3 0.00625 -0.00242 -0.00215
Sb4 -0.00632 0.04357 0.00581
Sb5 0.00955 0.03632 0.01032
Sb6 0.00048 -0.00020 -0.00686
Sb7 -0.00052 0.00186 0.00039
Sb8 -0.00609 -0.00660 0.00202
Sb9 -0.01610 -0.02566 0.00645
Tl1 -0.00226 0.00054 -0.00218
Tl2 0.00500 -0.00429 0.00298

O14 moved by -0.00423 -0.01439 -0.00001
Li1 0.00007 0.00043 -0.00089
Li2 -0.01382 -0.02049 -0.00028
O1 -0.00040 -0.00366 0.00050
O2 -0.00188 -0.00427 -0.00116
O3 0.00076 -0.00188 0.00114
O4 0.00157 0.00014 0.00176
O5 -0.00148 -0.00053 -0.00038
O6 -0.00073 -0.00038 0.00024
O7 0.00010 -0.00096 -0.00165
O8 0.00016 -0.00097 -0.00142
O9 0.00055 -0.00245 0.00049
O10 0.00422 0.00042 0.00147
O11 0.00865 -0.00366 -0.00746
O12 0.00532 -0.02136 0.00652
O13 0.00323 0.01005 0.00393
O14 0.03150 0.13661 0.01370
O15 -0.00633 -0.00543 0.01775
O16 -0.00017 0.00014 -0.00231
O17 0.00133 -0.00181 -0.01139
O18 0.00037 0.00239 -0.00115
O19 -0.00010 0.00007 -0.00039
O20 0.00034 -0.00025 -0.00196
O21 0.00086 0.00253 -0.00147
O22 -0.00012 -0.00038 0.00244
O23 -0.00040 -0.00006 0.00130
O24 -0.01978 -0.00227 0.00911
O25 -0.00264 -0.00330 0.00147
O26 -0.00404 -0.00510 0.00173
O27 -0.02317 -0.03234 -0.01269
Rb1 -0.00024 -0.00195 0.00042
Rb2 -0.00009 -0.00095 0.00160
Rb3 0.00008 -0.00244 -0.00203
Ag1 -0.00004 0.00029 -0.00201
Ag2 -0.00002 -0.00098 -0.00044
Sb1 0.00081 0.00688 -0.00302
Sb2 -0.00123 0.00056 -0.00053
Sb3 -0.00689 0.00325 0.00274
Sb4 0.00829 -0.04221 -0.00377
Sb5 -0.00524 -0.03689 -0.00926
Sb6 0.00099 0.00051 0.00748
Sb7 0.00050 -0.00175 -0.00030
Sb8 0.00422 0.00618 -0.00117
Sb9 0.01623 0.02698 -0.00776
Tl1 -0.00095 -0.00051 0.00008
Tl2 -0.00036 0.00178 -0.00098

O14 moved by 0.00130 0.00421 0.01434
Li1 0.00054 0.00090 -0.00034
Li2 0.00014 0.00649 0.01117
O1 0.00387 -0.00020 0.00023
O2 -0.00288 0.00186 -0.00665
O3 0.00211 0.00080 0.00433
O4 0.00072 0.00027 0.00659
O5 -0.00285 0.00006 0.00250
O6 -0.00099 -0.00068 0.00276
O7 0.00131 0.00152 0.00305
O8 -0.00250 0.00190 0.00572
O9 -0.00040 0.00354 -0.00181
O10 -0.00230 0.00166 -0.00380
O11 -0.01929 0.01578 0.01415
O12 -0.00055 0.00883 -0.00943
O13 0.02732 -0.01302 0.00552
O14 -0.01628 -0.05263 -0.20286
O15 -0.01314 -0.02445 0.02024
O16 0.00157 0.00059 0.01027
O17 -0.00760 0.01025 0.01220
O18 -0.00207 -0.00098 0.00342
O19 -0.00005 0.00030 0.00640
O20 -0.00096 0.00155 0.00438
O21 -0.00312 -0.00161 0.00257
O22 0.00096 -0.00199 0.00303
O23 -0.00033 -0.00045 0.00404
O24 -0.02600 -0.01689 0.00025
O25 0.00232 -0.00110 -0.00566
O26 0.00053 -0.00042 -0.00501
O27 0.02036 0.02689 0.00180
Rb1 -0.00098 0.00059 0.00329
Rb2 0.00002 0.00226 -0.00418
Rb3 -0.00001 -0.00006 0.00220
Ag1 -0.00005 0.00242 -0.00255
Ag2 -0.00171 -0.00023 -0.00295
Sb1 0.00425 0.01237 -0.00647
Sb2 0.00396 0.00000 -0.00981
Sb3 0.01375 -0.00600 -0.00448
Sb4 0.00625 0.01292 0.05089
Sb5 0.02016 0.01894 0.09197
Sb6 0.00220 -0.00371 -0.01589
Sb7 0.00155 0.00046 -0.00854
Sb8 0.00217 0.00907 0.00273
Sb9 -0.01458 -0.01404 0.01408
Tl1 -0.00309 0.00012 -0.00396
Tl2 0.00567 -0.00394 0.00463

O14 moved by -0.00130 -0.00421 -0.01434
Li1 0.00214 -0.00264 0.00107
Li2 -0.00141 -0.00598 -0.01230
O1 -0.00178 0.00091 0.00160
O2 -0.00147 -0.00082 0.00214
O3 0.00075 -0.00130 -0.00060
O4 0.00295 0.00084 -0.00677
O5 0.00187 -0.00035 -0.00383
O6 0.00023 0.00174 -0.00315
O7 0.00033 -0.00112 -0.00398
O8 0.00136 -0.00218 -0.00510
O9 0.00179 -0.00238 0.00176
O10 0.00539 -0.00068 0.00572
O11 0.01825 -0.01395 -0.01425
O12 0.00105 -0.00980 0.00928
O13 -0.02580 0.01297 -0.00314
O14 0.01515 0.05271 0.21548
O15 0.01101 0.02444 -0.02108
O16 -0.00083 -0.00294 -0.00936
O17 0.00328 -0.00739 -0.01580
O18 0.00158 0.00184 -0.00336
O19 0.00011 -0.00121 -0.00458
O20 0.00078 -0.00098 -0.00519
O21 0.00208 0.00219 -0.00382
O22 0.00109 -0.00008 -0.00111
O23 0.00035 0.00154 -0.00448
O24 0.02368 0.01605 -0.00166
O25 -0.00136 0.00108 0.00734
O26 -0.00160 0.00142 0.00571
O27 -0.02048 -0.03029 -0.00119
Rb1 0.00137 0.00045 -0.00076
Rb2 0.00007 -0.00187 0.00792
Rb3 -0.00096 -0.00040 -0.00578
Ag1 0.00066 -0.00223 0.00035
Ag2 0.00178 -0.00193 0.00192
Sb1 -0.00722 -0.01307 0.00378
Sb2 -0.00616 0.00110 0.00787
Sb3 -0.01441 0.00683 0.00513
Sb4 -0.00445 -0.01125 -0.04942
Sb5 -0.01837 -0.02237 -0.10355
Sb6 -0.00072 0.00406 0.01666
Sb7 -0.00161 -0.00033 0.00870
Sb8 -0.00416 -0.00954 -0.00183
Sb9 0.01489 0.01552 -0.01555
Tl1 -0.00011 -0.00007 0.00186
Tl2 -0.00108 0.00144 -0.00268

O15 moved by 0.01500 0.00000 0.00005
Li1 0.00136 -0.00104 0.00101
Li2 -0.00115 -0.00205 -0.00002
O1 -0.00573 -0.00488 0.00202
O2 -0.00492 0.02599 0.01224
O3 0.00279 0.00746 -0.00076
O4 -0.00330 0.00162 -0.01174
O5 0.02166 0.00545 -0.01565
O6 0.00063 0.00261 -0.00273
O7 0.00186 -0.00078 -0.00184
O8 0.00184 -0.00171 -0.00142
O9 0.00112 0.00003 -0.00043
O10 0.00350 -0.00054 -0.00077
O11 0.00071 -0.00026 -0.00202
O12 0.00018 -0.00847 -0.00233
O13 0.02054 0.00241 -0.01057
O14 -0.00140 0.00409 -0.01454
O15 -0.16428 -0.20024 0.06223
O16 -0.00051 0.01606 0.01331
O17 -0.00898 0.00229 0.00067
O18 -0.00009 -0.00731 -0.00321
O19 -0.00159 0.00072 0.00116
O20 0.00023 0.00188 -0.00050
O21 -0.00007 0.00023 -0.00123
O22 0.00153 -0.00106 0.00079
O23 0.00034 0.00088 -0.00109
O24 0.00145 0.00254 -0.00287
O25 0.00243 -0.00119 0.00077
O26 -0.00193 0.00189 0.00111
O27 0.00320 0.00851 -0.00299
Rb1 0.00110 0.00102 0.00012
Rb2 0.00030 -0.00095 0.00265
Rb3 0.00543 -0.00108 -0.00007
Ag1 -0.00523 0.00284 -0.00472
Ag2 0.00031 0.00127 -0.00295
Sb1 0.03831 0.04856 -0.02236
Sb2 -0.00413 0.00616 0.01331
Sb3 -0.00226 0.00216 0.00297
Sb4 -0.00433 0.00642 0.01552
Sb5 0.08560 0.09103 -0.02028
Sb6 0.01177 -0.00494 -0.00224
Sb7 -0.00143 -0.00186 0.00126
Sb8 -0.00269 -0.00157 0.00119
Sb9 0.01149 -0.00248 -0.00112
Tl1 -0.00491 0.00023 -0.00217
Tl2 -0.00074 -0.00199 0.00024

O15 moved by -0.01500 0.00000 -0.00005
Li1 0.00133 -0.00069 -0.00030
Li2 -0.00029 0.00246 -0.00102
O1 0.00797 0.00541 -0.00023
O2 0.00039 -0.02478 -0.01657
O3 0.00004 -0.00803 0.00454
O4 0.00678 -0.00058 0.01175
O5 -0.02206 -0.00559 0.01398
O6 -0.00144 -0.00156 0.00234
O7 -0.00025 0.00120 0.00094
O8 -0.00300 0.00139 0.00201
O9 0.00026 0.00110 0.00041
O10 -0.00048 0.00159 0.00276
O11 -0.00155 0.00187 0.00171
O12 0.00034 0.00781 0.00214
O13 -0.01915 -0.00286 0.01317
O14 -0.00231 -0.00619 0.01366
O15 0.16365 0.20429 -0.06405
O16 0.00139 -0.01864 -0.01267
O17 0.00455 0.00093 -0.00398
O18 -0.00043 0.00811 0.00326
O19 0.00164 -0.00163 0.00066
O20 -0.00046 -0.00127 -0.00028
O21 -0.00096 0.00037 0.00000
O22 0.00049 -0.00102 0.00119
O23 -0.00035 0.00020 0.00072
O24 -0.00399 -0.00356 0.00173
O25 -0.00143 0.00115 0.00086
O26 0.00086 -0.00092 -0.00043
O27 -0.00283 -0.01123 0.00360
Rb1 -0.00086 -0.00019 0.00228
Rb2 -0.00024 0.00133 0.00109
Rb3 -0.00581 0.00041 -0.00316
Ag1 0.00581 -0.00273 0.00255
Ag2 -0.00029 -0.00343 0.00191
Sb1 -0.04116 -0.04687 0.01871
Sb2 0.00212 -0.00505 -0.01522
Sb3 0.00162 -0.00136 -0.00241
Sb4 0.00653 -0.00507 -0.01404
Sb5 -0.08411 -0.09810 0.02335
Sb6 -0.01033 0.00525 0.00280
Sb7 0.00143 0.00196 -0.00119
Sb8 0.00086 0.00131 -0.00033
Sb9 -0.01139 0.00390 -0.00005
Tl1 0.00171 -0.00015 0.00006
Tl2 0.00540 -0.00055 0.00176

O15 moved by 0.00423 0.01439 0.00001
Li1 0.00131 -0.00144 0.00142
Li2 -0.00200 -0.00418 0.00025
O1 -0.01417 0.02774 0.00415
O2 0.00862 0.04365 0.02500
O3 0.00870 0.01709 -0.00301
O4 0.00696 -0.00300 -0.02534
O5 0.02138 -0.00165 -0.01392
O6 0.00260 0.00447 -0.00338
O7 0.00274 -0.00226 -0.00183
O8 0.00136 -0.00190 -0.00200
O9 0.00054 -0.00005 -0.00013
O10 0.00198 -0.00118 -0.00173
O11 0.00122 -0.00163 -0.00220
O12 -0.00727 -0.00914 0.00585
O13 0.01870 -0.00501 -0.00649
O14 0.01140 0.00173 -0.03035
O15 -0.23947 -0.45540 0.13374
O16 0.00967 0.02100 0.02413
O17 -0.01047 0.03698 0.00651
O18 -0.00775 -0.00670 0.00582
O19 -0.00191 0.00224 0.00154
O20 -0.00148 0.00497 0.00103
O21 -0.00055 0.00035 -0.00103
O22 0.00108 -0.00021 -0.00076
O23 -0.00039 0.00193 -0.00216
O24 0.00395 0.00512 -0.00391
O25 0.00129 0.00245 0.00277
O26 -0.00274 0.00396 0.00241
O27 0.00867 0.01740 -0.00480
Rb1 0.00092 0.00270 0.00003
Rb2 0.00019 -0.00222 0.00375
Rb3 0.00043 0.00365 -0.00267
Ag1 0.00047 0.00367 -0.00317
Ag2 0.00149 0.00403 -0.00264
Sb1 0.06408 0.14995 -0.06421
Sb2 -0.00849 0.01616 0.00922
Sb3 -0.00242 0.00382 0.00298
Sb4 -0.00767 0.01739 0.01101
Sb5 0.10865 0.15888 -0.03500
Sb6 0.01045 -0.01805 -0.01858
Sb7 -0.00115 -0.00412 0.00146
Sb8 -0.00182 -0.00516 0.00133
Sb9 0.01371 -0.01859 -0.01684
Tl1 -0.00263 -0.00340 -0.00034
Tl2 -0.00016 -0.00604 0.00205

O15 moved by -0.00423 -0.01439 -0.00001
Li1 0.00137 -0.00029 -0.00071
Li2 0.00057 0.00457 -0.00131
O1 0.01585 -0.02656 -0.00240
O2 -0.01250 -0.04158 -0.02856
O3 -0.00590 -0.01772 0.00678
O4 -0.00344 0.00383 0.02513
O5 -0.02204 0.00119 0.01242
O6 -0.00341 -0.00343 0.00299
O7 -0.00112 0.00267 0.00091
O8 -0.00251 0.00159 0.00258
O9 0.00083 0.00118 0.00011
O10 0.00103 0.00219 0.00367
O11 -0.00207 0.00325 0.00188
O12 0.00782 0.00828 -0.00609
O13 -0.01686 0.00489 0.00878
O14 -0.01527 -0.00359 0.02978
O15 0.24272 0.45624 -0.13159
O16 -0.00920 -0.02368 -0.02389
O17 0.00637 -0.03480 -0.00984
O18 0.00722 0.00765 -0.00569
O19 0.00197 -0.00315 0.00026
O20 0.00129 -0.00439 -0.00186
O21 -0.00048 0.00027 -0.00021
O22 0.00094 -0.00186 0.00271
O23 0.00039 -0.00085 0.00178
O24 -0.00651 -0.00610 0.00273
O25 -0.00032 -0.00243 -0.00110
O26 0.00164 -0.00297 -0.00170
O27 -0.00826 -0.02000 0.00540
Rb1 -0.00068 -0.00184 0.00239
Rb2 -0.00012 0.00260 0.00001
Rb3 -0.00142 -0.00410 -0.00090
Ag1 0.00009 -0.00346 0.00096
Ag2 -0.00148 -0.00622 0.00156
Sb1 -0.05947 -0.13470 0.05326
Sb2 0.00647 -0.01503 -0.01125
Sb3 0.00178 -0.00301 -0.00238
Sb4 0.00993 -0.01600 -0.00924
Sb5 -0.11803 -0.17698 0.04149
Sb6 -0.00906 0.01833 0.01935
Sb7 0.00114 0.00423 -0.00133
Sb8 0.00000 0.00484 -0.00046
Sb9 -0.01346 0.01996 0.01546
Tl1 -0.00054 0.00341 -0.00174
Tl2 0.00472 0.00356 -0.00013

O15 moved by 0.00130 0.00421 0.01434
Li1 0.00144 -0.00056 -0.00071
Li2 -0.00025 0.00155 -0.00094
O1 -0.00082 0.00080 -0.00610
O2 0.00714 0.02637 0.00270
O3 0.00137 0.00120 0.00004
O4 -0.00796 -0.01049 0.01945
O5 -0.00314 -0.00263 -0.00520
O6 -0.00269 -0.00098 0.00095
O7 -0.00034 0.00148 0.00267
O8 -0.00104 0.00034 0.00147
O9 -0.00016 0.00060 0.00129
O10 0.00099 0.00127 0.00262
O11 -0.00152 0.00181 0.00296
O12 -0.00506 0.00389 0.00299
O13 -0.00234 -0.00107 -0.00351
O14 -0.01378 -0.01373 0.01684
O15 -0.01196 -0.02036 -0.06705
O16 0.00893 0.01712 0.00508
O17 -0.00229 0.00312 -0.00896
O18 -0.00564 0.00539 0.00382
O19 -0.00085 0.00079 0.00303
O20 -0.00051 0.00091 -0.00068
O21 -0.00122 0.00026 0.00058
O22 0.00085 -0.00105 0.00354
O23 0.00007 0.00025 0.00212
O24 -0.00373 -0.00209 0.00103
O25 0.00059 -0.00001 0.00072
O26 -0.00125 0.00152 0.00235
O27 0.00044 0.00139 -0.00254
Rb1 -0.00079 -0.00031 -0.00238
Rb2 -0.00054 0.00095 0.00028
Rb3 0.00285 -0.00083 0.00217
Ag1 0.00097 -0.00005 0.00059
Ag2 -0.00380 -0.00007 -0.00368
Sb1 -0.00558 -0.01168 0.02314
Sb2 0.01073 0.00007 -0.00515
Sb3 0.00229 -0.00102 -0.00456
Sb4 0.01123 -0.00038 -0.00401
Sb5 0.01445 0.01825 0.01479
Sb6 0.00518 -0.01010 0.00129
Sb7 0.00175 0.00008 -0.00257
Sb8 0.00108 0.00020 -0.00346
Sb9 0.00486 -0.00862 0.00142
Tl1 -0.00153 -0.00116 0.00002
Tl2 0.00160 -0.00247 0.00156

O15 moved by -0.00130 -0.00421 -0.01434
Li1 0.00125 -0.00117 0.00142
Li2 -0.00118 -0.00115 -0.00010
O1 0.00291 -0.00014 0.00794
O2 -0.01128 -0.02485 -0.00702
O3 0.00149 -0.00175 0.00373
O4 0.01178 0.01187 -0.02016
O5 0.00221 0.00229 0.00386
O6 0.00192 0.00205 -0.00134
O7 0.00196 -0.00109 -0.00360
O8 -0.00010 -0.00065 -0.00087
O9 0.00154 0.00053 -0.00131
O10 0.00203 -0.00026 -0.00068
O11 0.00067 -0.00020 -0.00327
O12 0.00548 -0.00457 -0.00315
O13 0.00428 0.00078 0.00577
O14 0.00974 0.01139 -0.01743
O15 0.00885 0.01955 0.06584
O16 -0.00841 -0.01990 -0.00442
O17 -0.00215 -0.00002 0.00564
O18 0.00523 -0.00464 -0.00381
O19 0.00090 -0.00170 -0.00120
O20 0.00030 -0.00032 -0.00010
O21 0.00019 0.00035 -0.00182
O22 0.00117 -0.00101 -0.00158
O23 -0.00007 0.00082 -0.00250
O24 0.00116 0.00109 -0.00221
O25 0.00040 -0.00001 0.00092
O26 0.00019 -0.00055 -0.00169
O27 -0.00008 -0.00411 0.00315
Rb1 0.00101 0.00113 0.00475
Rb2 0.00061 -0.00058 0.00348
Rb3 -0.00362 0.00030 -0.00567
Ag1 -0.00037 0.00023 -0.00278
Ag2 0.00387 -0.00209 0.00265
Sb1 0.00243 0.01046 -0.02520
Sb2 -0.01293 0.00105 0.00315
Sb3 -0.00294 0.00183 0.00516
Sb4 -0.00890 0.00179 0.00569
Sb5 -0.00974 -0.01787 -0.01319
Sb6 -0.00373 0.01044 -0.00068
Sb7 -0.00176 0.00001 0.00266
Sb8 -0.00292 -0.00049 0.00435
Sb9 -0.00476 0.00996 -0.00269
Tl1 -0.00167 0.00122 -0.00213
Tl2 0.00305 -0.00005 0.00043

O16 moved by 0.01500 0.00000 0.00005
Li1 0.00131 -0.00065 0.00040
Li2 0.00015 0.00042 -0.00015
O1 -0.00206 0.00184 0.00186
O2 -0.00307 0.00271 -0.00065
O3 -0.00510 -0.00794 0.00398
O4 -0.00201 0.00090 -0.00126
O5 0.00105 0.00033 -0.00064
O6 -0.00021 -0.00124 0.00017
O7 0.00288 0.00007 -0.00145
O8 0.00868 0.00096 0.00084
O9 0.00117 0.00026 0.00023
O10 0.00276 -0.00104 0.00025
O11 -0.00052 0.00117 0.00017
O12 -0.00055 -0.00216 0.00012
O13 0.00321 -0.00576 -0.01257
O14 -0.00484 0.00036 0.00056
O15 -0.00225 0.00983 0.00598
O16 -0.16339 0.06318 -0.03482
O17 0.01587 -0.01118 0.02695
O18 0.02622 0.00617 -0.00361
O19 0.00515 -0.00637 -0.00317
O20 0.00984 -0.00294 0.00074
O21 0.00194 0.00127 -0.00042
O22 0.00228 -0.00214 0.00003
O23 -0.00014 0.00112 -0.00143
O24 -0.00094 0.00015 -0.00178
O25 0.00162 -0.00025 -0.00049
O26 -0.00031 0.00095 -0.00048
O27 -0.00132 0.00363 -0.00606
Rb1 0.00048 -0.00009 0.00161
Rb2 0.00105 -0.00048 0.00166
Rb3 -0.00299 -0.00076 -0.00255
Ag1 -0.00060 0.00188 -0.00151
Ag2 0.00182 -0.00444 -0.00037
Sb1 0.00067 0.00031 -0.00311
Sb2 -0.00700 -0.00871 0.00596
Sb3 -0.00190 -0.00022 -0.00039
Sb4 0.00438 0.00249 0.00742
Sb5 0.04551 -0.00691 0.02228
Sb6 0.07961 -0.04149 0.00426
Sb7 -0.00642 0.00518 0.00057
Sb8 -0.00303 0.00067 0.00145
Sb9 -0.00044 -0.00400 -0.00066
Tl1 -0.00836 0.00066 -0.00786
Tl2 -0.00019 0.00223 -0.00203

O16 moved by -0.01500 0.00000 -0.00005
Li1 0.00137 -0.00109 0.00032
Li2 -0.00157 0.00000 -0.00087
O1 0.00425 -0.00113 -0.00004
O2 -0.00129 -0.00169 -0.00392
O3 0.00787 0.00760 -0.00022
O4 0.00559 0.00024 0.00115
O5 -0.00214 -0.00056 -0.00064
O6 -0.00059 0.00227 -0.00054
O7 -0.00126 0.00035 0.00049
O8 -0.00981 -0.00126 -0.00027
O9 0.00022 0.00087 -0.00026
O10 0.00026 0.00205 0.00169
O11 -0.00031 0.00042 -0.00051
O12 0.00107 0.00142 -0.00033
O13 -0.00120 0.00544 0.01493
O14 0.00097 -0.00251 -0.00170
O15 -0.00039 -0.01053 -0.00636
O16 0.15804 -0.05934 0.03675
O17 -0.02018 0.01406 -0.02941
O18 -0.02611 -0.00517 0.00357
O19 -0.00505 0.00537 0.00482
O20 -0.01012 0.00351 -0.00152
O21 -0.00296 -0.00066 -0.00083
O22 -0.00025 0.00005 0.00191
O23 0.00016 -0.00005 0.00102
O24 -0.00160 -0.00115 0.00059
O25 -0.00060 0.00023 0.00214
O26 -0.00072 0.00002 0.00110
O27 0.00176 -0.00630 0.00663
Rb1 -0.00025 0.00092 0.00080
Rb2 -0.00099 0.00085 0.00208
Rb3 0.00205 0.00029 -0.00101
Ag1 0.00121 -0.00170 -0.00069
Ag2 -0.00174 0.00226 -0.00063
Sb1 -0.00358 -0.00086 0.00031
Sb2 0.00486 0.00966 -0.00793
Sb3 0.00121 0.00103 0.00102
Sb4 -0.00210 -0.00105 -0.00570
Sb5 -0.04190 0.00617 -0.02141
Sb6 -0.07190 0.03599 -0.00473
Sb7 0.00638 -0.00503 -0.00045
Sb8 0.00115 -0.00094 -0.00054
Sb9 0.00042 0.00523 -0.00065
Tl1 0.00494 -0.00060 0.00582
Tl2 0.00484 -0.00473 0.00401

O16 moved by 0.00423 0.01439 0.00001
Li1 0.00123 -0.00127 0.00037
Li2 -0.00054 0.00075 0.00005
O1 0.00247 0.00301 0.00107
O2 -0.00060 0.00525 -0.00262
O3 0.00254 0.04094 -0.00596
O4 0.01393 0.00901 0.00108
O5 -0.00008 0.00391 -0.00024
O6 0.00111 0.00412 -0.00065
O7 0.00022 0.00011 -0.00144
O8 -0.00641 -0.00145 -0.00166
O9 0.00107 0.00153 -0.00050
O10 0.00118 0.00103 0.00190
O11 -0.00041 0.00043 0.00021
O12 0.00044 0.00146 0.00018
O13 -0.00180 0.00100 0.00853
O14 -0.00148 -0.00237 0.00191
O15 0.01535 0.02024 0.01372
O16 0.01331 -0.13292 -0.02163
O17 -0.00976 -0.00573 -0.01054
O18 0.00803 -0.00637 0.00114
O19 -0.00606 0.00328 0.00579
O20 -0.00296 0.00368 0.00064
O21 -0.00203 -0.00175 0.00025
O22 0.00041 -0.00008 0.00179
O23 0.00072 -0.00097 0.00179
O24 -0.00176 -0.00188 0.00031
O25 0.00078 0.00033 -0.00009
O26 -0.00029 0.00105 -0.00062
O27 0.00172 -0.00001 -0.00741
Rb1 -0.00006 0.00085 0.00058
Rb2 -0.00134 -0.00149 0.00006
Rb3 -0.00104 0.00094 -0.00203
Ag1 0.00114 -0.00175 -0.00054
Ag2 -0.00573 0.01319 -0.00905
Sb1 -0.01426 -0.02895 0.00801
Sb2 -0.00473 -0.00003 -0.00046
Sb3 -0.00035 0.00267 0.00134
Sb4 0.00079 -0.00015 -0.00469
Sb5 0.00748 0.03684 0.02091
Sb6 -0.01515 0.04228 0.00157
Sb7 0.00413 -0.00474 -0.00191
Sb8 -0.00035 -0.00072 0.00076
Sb9 -0.00203 -0.00528 0.00042
Tl1 -0.00182 0.00291 -0.00442
Tl2 0.00296 -0.00295 0.00209

O16 moved by -0.00423 -0.01439 -0.00001
Li1 0.00145 -0.00046 0.00035
Li2 -0.00090 -0.00033 -0.00108
O1 -0.00036 -0.00224 0.00077
O2 -0.00375 -0.00417 -0.00186
O3 0.00046 -0.04250 0.00981
O4 -0.01013 -0.00786 -0.00130
O5 -0.00087 -0.00427 -0.00110
O6 -0.00186 -0.00304 0.00025
O7 0.00140 0.00028 0.00052
O8 0.00523 0.00113 0.00224
O9 0.00031 -0.00040 0.00047
O10 0.00184 0.00000 0.00004
O11 -0.00043 0.00117 -0.00054
O12 0.00004 -0.00221 -0.00038
O13 0.00374 -0.00133 -0.00616
O14 -0.00240 0.00020 -0.00303
O15 -0.01735 -0.02039 -0.01366
O16 -0.01350 0.13094 0.02334
O17 0.00505 0.00909 0.00710
O18 -0.00854 0.00711 -0.00103
O19 0.00617 -0.00421 -0.00408
O20 0.00272 -0.00302 -0.00139
O21 0.00100 0.00235 -0.00148
O22 0.00162 -0.00200 0.00016
O23 -0.00070 0.00199 -0.00214
O24 -0.00080 0.00087 -0.00148
O25 0.00021 -0.00034 0.00174
O26 -0.00077 -0.00007 0.00129
O27 -0.00135 -0.00273 0.00814
Rb1 0.00029 -0.00001 0.00181
Rb2 0.00142 0.00186 0.00372
Rb3 0.00010 -0.00137 -0.00153
Ag1 -0.00051 0.00191 -0.00165
Ag2 0.00536 -0.01457 0.00740
Sb1 0.01131 0.02825 -0.01077
Sb2 0.00250 0.00128 -0.00149
Sb3 -0.00031 -0.00186 -0.00074
Sb4 0.00152 0.00157 0.00633
Sb5 -0.00387 -0.03754 -0.01977
Sb6 0.01796 -0.04238 -0.00141
Sb7 -0.00417 0.00483 0.00199
Sb8 -0.00150 0.00045 0.00011
Sb9 0.00213 0.00650 -0.00178
Tl1 -0.00144 -0.00286 0.00233
Tl2 0.00169 0.00038 -0.00008

O16 moved by 0.00130 0.00421 0.01434
Li1 0.00125 -0.00099 -0.00111
Li2 -0.00107 -0.00014 -0.00345
O1 0.00063 0.00165 -0.00291
O2 -0.00037 0.00303 -0.00301
O3 0.00316 0.01735 -0.01041
O4 -0.00151 -0.00213 -0.00571
O5 -0.00023 0.00036 -0.00606
O6 -0.00056 0.00278 -0.00050
O7 0.00061 0.00039 0.00296
O8 0.00387 0.00001 0.00117
O9 0.00003 0.00018 0.00242
O10 0.00129 0.00146 0.00642
O11 -0.00001 0.00202 0.00507
O12 0.00076 0.00140 0.00128
O13 -0.00369 0.00531 0.01173
O14 -0.00129 0.00117 0.00918
O15 0.01627 0.02632 0.00152
O16 -0.03090 -0.05352 -0.23818
O17 0.02302 -0.01641 0.00399
O18 -0.00789 -0.00308 -0.00394
O19 -0.01665 0.01490 0.01171
O20 -0.00323 0.00221 -0.00471
O21 -0.00324 -0.00055 0.00054
O22 -0.00131 0.00159 0.00580
O23 -0.00102 0.00193 0.00093
O24 -0.00280 -0.00157 0.00288
O25 -0.00172 0.00051 0.00275
O26 -0.00208 -0.00003 0.00538
O27 -0.00740 -0.01288 0.00866
Rb1 -0.00007 0.00094 -0.00274
Rb2 -0.00249 -0.00266 -0.00086
Rb3 -0.00189 -0.00024 -0.00239
Ag1 0.00178 -0.00197 0.00203
Ag2 -0.00008 -0.00157 0.00621
Sb1 -0.01222 -0.01935 0.02018
Sb2 -0.00028 0.00578 0.00056
Sb3 0.00035 0.00013 -0.00891
Sb4 0.00122 -0.00328 -0.01449
Sb5 0.02344 0.02728 0.15250
Sb6 0.00434 0.00521 0.05086
Sb7 0.01116 -0.00918 -0.00125
Sb8 0.00428 -0.00132 -0.00640
Sb9 0.00798 0.00790 -0.00087
Tl1 -0.00221 -0.00206 0.00223
Tl2 0.00076 0.00109 -0.00105

O16 moved by -0.00130 -0.00421 -0.01434
Li1 0.00144 -0.00074 0.00181
Li2 -0.00038 0.00056 0.00239
O1 0.00152 -0.00092 0.00468
O2 -0.00395 -0.00197 -0.00154
O3 -0.00022 -0.01746 0.01411
O4 0.00513 0.00321 0.00556
O5 -0.00079 -0.00064 0.00468
O6 -0.00024 -0.00175 0.00015
O7 0.00101 0.00002 -0.00383
O8 -0.00502 -0.00029 -0.00051
O9 0.00134 0.00094 -0.00242
O10 0.00170 -0.00041 -0.00443
O11 -0.00084 -0.00041 -0.00539
O12 -0.00025 -0.00210 -0.00149
O13 0.00545 -0.00542 -0.00914
O14 -0.00254 -0.00334 -0.01027
O15 -0.01816 -0.02618 -0.00188
O16 0.02935 0.04817 0.22224
O17 -0.02700 0.01909 -0.00737
O18 0.00714 0.00382 0.00412
O19 0.01690 -0.01598 -0.01004
O20 0.00297 -0.00155 0.00397
O21 0.00221 0.00117 -0.00176
O22 0.00332 -0.00367 -0.00384
O23 0.00099 -0.00082 -0.00128
O24 0.00023 0.00055 -0.00402
O25 0.00267 -0.00052 -0.00110
O26 0.00100 0.00099 -0.00467
O27 0.00758 0.00976 -0.00778
Rb1 0.00029 -0.00011 0.00514
Rb2 0.00256 0.00307 0.00460
Rb3 0.00095 -0.00020 -0.00115
Ag1 -0.00114 0.00211 -0.00417
Ag2 0.00013 -0.00048 -0.00730
Sb1 0.00912 0.01847 -0.02261
Sb2 -0.00184 -0.00449 -0.00263
Sb3 -0.00096 0.00063 0.00941
Sb4 0.00105 0.00465 0.01597
Sb5 -0.01796 -0.02507 -0.13492
Sb6 -0.00274 -0.00502 -0.05008
Sb7 -0.01113 0.00927 0.00127
Sb8 -0.00608 0.00106 0.00724
Sb9 -0.00781 -0.00651 -0.00042
Tl1 -0.00090 0.00210 -0.00435
Tl2 0.00389 -0.00362 0.00305

O17 moved by 0.01500 0.00000 0.00005
Li1 0.00153 -0.00132 0.00015
Li2 0.00007 0.00027 0.00231
O1 0.00335 0.00086 0.00220
O2 -0.00492 0.00231 -0.00345
O3 0.00160 0.00754 0.00712
O4 -0.00178 0.00252 0.00156
O5 -0.00309 0.00206 -0.00037
O6 -0.00189 -0.00036 -0.00033
O7 0.00109 0.00080 -0.00216
O8 0.00364 0.00021 -0.00010
O9 0.00253 0.00129 0.00055
O10 0.00470 -0.00214 0.00410
O11 0.00177 -0.00006 -0.00068
O12 0.00277 -0.00122 -0.00016
O13 0.00807 -0.00477 -0.00139
O14 -0.00013 -0.00525 -0.00504
O15 -0.00792 -0.00707 0.00227
O16 0.01828 -0.01409 0.02846
O17 -0.19615 0.05633 -0.02284
O18 0.00490 0.01623 -0.01801
O19 -0.00289 0.00091 0.00185
O20 0.00349 -0.00657 -0.01295
O21 0.00026 0.00086 -0.00139
O22 0.00127 -0.00121 0.00126
O23 0.00127 -0.00041 -0.00214
O24 0.00082 -0.00108 -0.00197
O25 0.00794 -0.00170 -0.00034
O26 0.00178 0.00115 -0.00303
O27 0.03423 0.01501 -0.01467
Rb1 0.00132 0.00028 0.00117
Rb2 -0.00048 0.00002 0.00150
Rb3 0.00477 0.00463 0.00093
Ag1 -0.00143 0.00180 -0.00161
Ag2 -0.00145 0.00252 -0.00277
Sb1 0.00235 -0.00155 -0.00349
Sb2 -0.00116 -0.00663 -0.00009
Sb3 -0.00314 -0.00001 -0.00089
Sb4 -0.00673 0.00647 0.00447
Sb5 0.09911 -0.05046 0.00330
Sb6 0.04313 -0.00571 0.02879
Sb7 0.00213 0.00031 0.00657
Sb8 -0.00497 0.00010 0.00285
Sb9 -0.01082 -0.01433 0.00318
Tl1 -0.01066 -0.00041 -0.00163
Tl2 0.00144 0.00182 -0.00305

O17 moved by -0.01500 0.00000 -0.00005
Li1 0.00115 -0.00041 0.00056
Li2 -0.00152 0.00013 -0.00337
O1 -0.00118 -0.00019 -0.00044
O2 0.00058 -0.00128 -0.00116
O3 0.00142 -0.00792 -0.00343
O4 0.00547 -0.00137 -0.00168
O5 0.00204 -0.00234 -0.00097
O6 0.00110 0.00141 -0.00004
O7 0.00052 -0.00040 0.00126
O8 -0.00482 -0.00050 0.00072
O9 -0.00116 -0.00018 -0.00056
O10 -0.00166 0.00317 -0.00212
O11 -0.00261 0.00167 0.00038
O12 -0.00229 0.00048 -0.00005
O13 -0.00603 0.00440 0.00361
O14 -0.00377 0.00319 0.00409
O15 0.00561 0.00646 -0.00272
O16 -0.01777 0.01204 -0.02836
O17 0.19915 -0.06036 0.01748
O18 -0.00555 -0.01545 0.01809
O19 0.00293 -0.00180 0.00003
O20 -0.00370 0.00711 0.01211
O21 -0.00131 -0.00025 0.00016
O22 0.00074 -0.00086 0.00073
O23 -0.00127 0.00148 0.00179
O24 -0.00338 0.00009 0.00082
O25 -0.00698 0.00167 0.00204
O26 -0.00284 -0.00021 0.00376
O27 -0.03492 -0.01818 0.01585
Rb1 -0.00109 0.00055 0.00121
Rb2 0.00053 0.00036 0.00224
Rb3 -0.00550 -0.00480 -0.00426
Ag1 0.00206 -0.00162 -0.00055
Ag2 0.00150 -0.00471 0.00173
Sb1 -0.00534 0.00081 0.00088
Sb2 -0.00098 0.00787 -0.00196
Sb3 0.00250 0.00081 0.00144
Sb4 0.00904 -0.00508 -0.00284
Sb5 -0.10216 0.05660 -0.00058
Sb6 -0.04119 0.00623 -0.02742
Sb7 -0.00212 -0.00024 -0.00656
Sb8 0.00316 -0.00039 -0.00204
Sb9 0.01095 0.01581 -0.00447
Tl1 0.00745 0.00045 -0.00041
Tl2 0.00323 -0.00427 0.00502

O17 moved by 0.00423 0.01439 0.00001
Li1 0.00121 -0.00052 0.00047
Li2 0.00006 0.00171 -0.00041
O1 0.00093 0.00425 0.00026
O2 -0.00061 0.00416 -0.00157
O3 0.01550 0.01626 0.01234
O4 0.00285 0.00409 -0.00174
O5 0.00088 0.00302 -0.00144
O6 0.00029 0.00206 0.00044
O7 0.00128 0.00060 -0.00243
O8 0.00046 0.00020 -0.00035
O9 -0.00022 0.00074 -0.00152
O10 0.00063 0.00444 -0.00087
O11 -0.00189 0.00166 0.00078
O12 -0.00244 0.00249 -0.00080
O13 -0.00243 0.00129 0.00161
O14 -0.00954 0.00350 0.00614
O15 -0.00249 0.03392 -0.00854
O16 -0.00650 -0.00882 -0.00707
O17 -0.00173 -0.12485 -0.02744
O18 0.00746 0.00499 -0.01667
O19 0.00035 -0.00179 0.00286
O20 -0.00413 0.00364 0.00849
O21 -0.00110 -0.00125 -0.00020
O22 0.00128 -0.00140 0.00235
O23 -0.00038 0.00097 0.00128
O24 -0.00290 -0.00206 0.00035
O25 0.00124 -0.00137 0.00041
O26 -0.00060 0.00044 0.00006
O27 0.01257 -0.00505 -0.00583
Rb1 -0.00023 -0.00035 0.00050
Rb2 -0.00049 0.00056 0.00086
Rb3 0.00351 0.00666 0.00130
Ag1 0.00131 -0.00174 -0.00067
Ag2 0.00059 -0.00202 0.00024
Sb1 -0.01306 -0.02718 0.01069
Sb2 -0.00331 -0.00618 0.00176
Sb3 0.00009 0.00073 0.00224
Sb4 0.00783 -0.00513 -0.00186
Sb5 -0.01335 0.04518 0.00403
Sb6 0.00692 0.03558 0.02653
Sb7 -0.00066 0.00012 -0.00700
Sb8 -0.00066 0.00212 -0.00068
Sb9 -0.00072 -0.00207 -0.00032
Tl1 -0.00175 0.00242 -0.00091
Tl2 0.00400 0.00396 0.00233

O17 moved by -0.00423 -0.01439 -0.00001
Li1 0.00148 -0.00121 0.00024
Li2 -0.00149 -0.00129 -0.00062
O1 0.00117 -0.00348 0.00157
O2 -0.00375 -0.00308 -0.00295
O3 -0.01294 -0.01697 -0.00896
O4 0.00082 -0.00302 0.00153
O5 -0.00188 -0.00333 0.00008
O6 -0.00107 -0.00101 -0.00082
O7 0.00035 -0.00019 0.00154
O8 -0.00159 -0.00050 0.00098
O9 0.00161 0.00039 0.00152
O10 0.00241 -0.00343 0.00286
O11 0.00105 -0.00004 -0.00107
O12 0.00294 -0.00323 0.00061
O13 0.00449 -0.00168 0.00061
O14 0.00559 -0.00558 -0.00707
O15 -0.00007 -0.03364 0.00800
O16 0.00745 0.00625 0.00809
O17 -0.00214 0.12690 0.02348
O18 -0.00791 -0.00429 0.01663
O19 -0.00032 0.00092 -0.00097
O20 0.00402 -0.00311 -0.00939
O21 0.00008 0.00187 -0.00103
O22 0.00074 -0.00066 -0.00036
O23 0.00039 0.00010 -0.00166
O24 0.00034 0.00105 -0.00152
O25 -0.00023 0.00135 0.00122
O26 -0.00045 0.00054 0.00060
O27 -0.01221 0.00241 0.00649
Rb1 0.00047 0.00118 0.00187
Rb2 0.00056 -0.00020 0.00289
Rb3 -0.00406 -0.00674 -0.00455
Ag1 -0.00069 0.00192 -0.00150
Ag2 -0.00053 -0.00009 -0.00130
Sb1 0.01006 0.02652 -0.01334
Sb2 0.00113 0.00742 -0.00374
Sb3 -0.00074 0.00006 -0.00171
Sb4 -0.00552 0.00656 0.00350
Sb5 0.01601 -0.04530 -0.00215
Sb6 -0.00513 -0.03506 -0.02585
Sb7 0.00067 -0.00004 0.00708
Sb8 -0.00119 -0.00239 0.00156
Sb9 0.00079 0.00322 -0.00101
Tl1 -0.00146 -0.00240 -0.00120
Tl2 0.00076 -0.00673 -0.00019

O17 moved by 0.00130 0.00421 0.01434
Li1 0.00128 -0.00002 -0.00159
Li2 0.00196 0.00176 -0.00372
O1 0.00230 0.00135 -0.00530
O2 -0.00079 0.00122 -0.00544
O3 0.01575 0.02081 0.00416
O4 0.00291 0.00093 -0.00228
O5 -0.00141 -0.00033 -0.00624
O6 -0.00025 0.00147 0.00201
O7 0.00018 0.00049 0.00531
O8 -0.00273 0.00051 0.00393
O9 -0.00068 0.00013 0.00202
O10 0.00166 0.00134 0.00618
O11 -0.00246 0.00328 0.00540
O12 0.00176 0.00175 -0.00057
O13 -0.00079 0.00020 -0.00392
O14 -0.01842 0.01418 0.01270
O15 0.00066 0.01690 -0.01231
O16 0.02505 -0.01992 0.00654
O17 -0.02047 -0.05346 -0.24897
O18 -0.01301 -0.02181 0.01781
O19 -0.00031 0.00108 0.00976
O20 -0.00604 0.00797 0.01074
O21 -0.00239 -0.00112 0.00272
O22 0.00091 -0.00040 0.00623
O23 -0.00072 0.00135 0.00458
O24 -0.00451 -0.00312 0.00258
O25 -0.00118 -0.00102 0.00268
O26 -0.00085 0.00016 0.00359
O27 -0.01886 -0.01398 -0.00253
Rb1 -0.00070 -0.00050 -0.00162
Rb2 -0.00117 0.00049 -0.00094
Rb3 0.00268 0.00513 0.00311
Ag1 0.00190 -0.00190 0.00218
Ag2 -0.00077 0.00172 -0.00210
Sb1 -0.01156 -0.01912 0.01797
Sb2 0.00211 0.01251 -0.00514
Sb3 0.00383 -0.00194 -0.00983
Sb4 0.01225 -0.00527 -0.00313
Sb5 0.00406 0.01311 0.04991
Sb6 0.02193 0.02886 0.15380
Sb7 0.00194 -0.00232 -0.01531
Sb8 0.00147 0.00134 -0.00815
Sb9 0.00067 0.00719 0.00240
Tl1 0.00084 -0.00101 0.00165
Tl2 0.00194 0.00002 -0.00089

O17 moved by -0.00130 -0.00421 -0.01434
Li1 0.00140 -0.00170 0.00230
Li2 -0.00333 -0.00134 0.00268
O1 -0.00016 -0.00066 0.00717
O2 -0.00360 -0.00019 0.00089
O3 -0.01332 -0.02180 -0.00050
O4 0.00073 0.00018 0.00214
O5 0.00037 0.00005 0.00495
O6 -0.00056 -0.00044 -0.00240
O7 0.00145 -0.00010 -0.00626
O8 0.00164 -0.00082 -0.00335
O9 0.00206 0.00100 -0.00207
O10 0.00135 -0.00029 -0.00427
O11 0.00161 -0.00166 -0.00570
O12 -0.00126 -0.00246 0.00035
O13 0.00286 -0.00059 0.00614
O14 0.01432 -0.01607 -0.01356
O15 -0.00310 -0.01780 0.01192
O16 -0.02478 0.01800 -0.00555
O17 0.01776 0.05944 0.26423
O18 0.01284 0.02313 -0.01800
O19 0.00033 -0.00194 -0.00786
O20 0.00610 -0.00766 -0.01183
O21 0.00138 0.00176 -0.00398
O22 0.00112 -0.00167 -0.00426
O23 0.00075 -0.00030 -0.00500
O24 0.00194 0.00211 -0.00377
O25 0.00224 0.00099 -0.00107
O26 -0.00019 0.00081 -0.00298
O27 0.01949 0.01139 0.00293
Rb1 0.00094 0.00132 0.00401
Rb2 0.00124 -0.00013 0.00470
Rb3 -0.00334 -0.00532 -0.00654
Ag1 -0.00131 0.00212 -0.00439
Ag2 0.00080 -0.00386 0.00107
Sb1 0.00876 0.01873 -0.02090
Sb2 -0.00428 -0.01141 0.00320
Sb3 -0.00449 0.00274 0.01047
Sb4 -0.00992 0.00667 0.00481
Sb5 -0.00031 -0.01358 -0.04865
Sb6 -0.02212 -0.03201 -0.17111
Sb7 -0.00193 0.00242 0.01555
Sb8 -0.00336 -0.00158 0.00909
Sb9 -0.00068 -0.00606 -0.00371
Tl1 -0.00408 0.00105 -0.00378
Tl2 0.00270 -0.00249 0.00287

O18 moved by 0.01500 0.00000 0.00005
Li1 0.00145 -0.00194 0.00060
Li2 -0.00106 0.00001 -0.00010
O1 0.00351 -0.00573 0.00217
O2 -0.00271 0.00059 -0.00192
O3 0.00662 0.00737 -0.00030
O4 -0.00168 -0.00930 0.00038
O5 -0.00415 0.01840 0.00812
O6 0.00026 0.00669 -0.00208
O7 -0.00408 0.00071 -0.00441
O8 0.02158 0.00552 -0.01579
O9 0.00081 0.00246 -0.00215
O10 0.00147 0.00032 -0.00058
O11 0.00072 -0.00084 -0.00238
O12 0.00014 -0.00092 -0.00027
O13 0.00293 -0.00111 0.00015
O14 -0.00037 -0.00217 -0.00224
O15 -0.00100 -0.00805 -0.00360
O16 0.02620 -0.00024 -0.00997
O17 0.00296 0.00797 -0.01727
O18 -0.16161 -0.13179 0.04163
O19 -0.00043 0.01761 0.01330
O20 -0.00565 0.00552 0.00090
O21 -0.00276 -0.00646 -0.00473
O22 -0.00101 0.00069 0.00200
O23 -0.00030 0.00193 -0.00068
O24 -0.00098 -0.00055 -0.00110
O25 0.00093 0.00021 0.00127
O26 -0.00004 0.00046 -0.00021
O27 0.00490 0.00126 0.00022
Rb1 0.00018 0.00128 -0.00004
Rb2 -0.00188 0.00037 0.00190
Rb3 0.00117 0.00042 -0.00272
Ag1 -0.00079 -0.00045 -0.00129
Ag2 -0.00585 0.00046 -0.00314
Sb1 0.00656 0.00178 0.00105
Sb2 0.03569 0.04055 -0.01684
Sb3 0.00166 0.00495 0.01284
Sb4 -0.00010 0.00205 0.00340
Sb5 -0.00764 0.00360 0.01414
Sb6 0.06504 0.04725 -0.00342
Sb7 0.01272 -0.00669 -0.00412
Sb8 -0.00145 -0.00204 0.00125
Sb9 -0.00158 0.00080 -0.00251
Tl1 0.00624 0.00039 -0.00437
Tl2 0.00341 -0.00338 0.00294

O18 moved by -0.01500 0.00000 -0.00005
Li1 0.00125 0.00024 0.00011
Li2 -0.00037 0.00041 -0.00096
O1 -0.00135 0.00638 -0.00037
O2 -0.00164 0.00045 -0.00262
O3 -0.00372 -0.00785 0.00402
O4 0.00551 0.01025 -0.00060
O5 0.00297 -0.01863 -0.00938
O6 -0.00110 -0.00575 0.00174
O7 0.00556 -0.00037 0.00371
O8 -0.02213 -0.00562 0.01595
O9 0.00052 -0.00135 0.00214
O10 0.00153 0.00071 0.00257
O11 -0.00156 0.00243 0.00205
O12 0.00036 0.00017 0.00007
O13 -0.00094 0.00079 0.00214
O14 -0.00351 0.00004 0.00119
O15 -0.00134 0.00760 0.00318
O16 -0.02618 -0.00213 0.01107
O17 -0.00746 -0.00488 0.01434
O18 0.16396 0.13842 -0.04276
O19 0.00055 -0.01872 -0.01178
O20 0.00558 -0.00499 -0.00173
O21 0.00170 0.00708 0.00347
O22 0.00303 -0.00277 -0.00005
O23 0.00031 -0.00086 0.00031
O24 -0.00159 -0.00045 -0.00006
O25 0.00005 -0.00022 0.00039
O26 -0.00102 0.00051 0.00090
O27 -0.00456 -0.00406 0.00049
Rb1 0.00004 -0.00046 0.00242
Rb2 0.00194 0.00002 0.00186
Rb3 -0.00211 -0.00087 -0.00079
Ag1 0.00144 0.00063 -0.00089
Ag2 0.00587 -0.00269 0.00212
Sb1 -0.00955 -0.00227 -0.00355
Sb2 -0.03803 -0.03861 0.01461
Sb3 -0.00209 -0.00418 -0.01227
Sb4 0.00244 -0.00065 -0.00179
Sb5 0.01160 -0.00424 -0.01292
Sb6 -0.06722 -0.05279 0.00520
Sb7 -0.01277 0.00677 0.00419
Sb8 -0.00038 0.00177 -0.00039
Sb9 0.00171 0.00055 0.00114
Tl1 -0.00851 -0.00070 0.00249
Tl2 0.00122 0.00088 -0.00097

O18 moved by 0.00423 0.01439 0.00001
Li1 0.00066 -0.00369 0.00142
Li2 -0.00103 -0.00011 0.00065
O1 -0.00027 0.00153 0.00254
O2 -0.00401 0.00268 -0.00111
O3 0.00994 0.01560 -0.00123
O4 -0.01210 0.02220 0.00334
O5 0.00598 0.03511 0.01637
O6 0.00587 0.01610 -0.00473
O7 0.00494 -0.00153 -0.01718
O8 0.02322 -0.00142 -0.01546
O9 0.00337 0.00442 -0.00341
O10 0.00238 -0.00078 -0.00111
O11 0.00010 -0.00145 -0.00224
O12 -0.00034 -0.00065 -0.00035
O13 0.00215 -0.00263 0.00058
O14 -0.00026 -0.00370 -0.00185
O15 -0.00857 -0.00752 0.00599
O16 0.01318 -0.00918 -0.00406
O17 0.01440 0.00364 -0.02982
O18 -0.17386 -0.35741 0.10818
O19 0.00664 0.02031 0.02127
O20 -0.00703 0.03311 0.00422
O21 -0.00816 -0.00489 0.00600
O22 -0.00099 0.00235 0.00214
O23 -0.00155 0.00475 0.00012
O24 -0.00121 -0.00057 -0.00078
O25 0.00140 0.00058 -0.00044
O26 -0.00037 0.00092 -0.00108
O27 0.00481 0.00259 -0.00241
Rb1 0.00070 0.00249 0.00025
Rb2 -0.00100 -0.00211 0.00215
Rb3 0.00040 0.00250 -0.00364
Ag1 -0.00215 -0.00343 -0.00040
Ag2 -0.00026 0.00105 -0.00197
Sb1 0.01103 -0.01733 -0.01609
Sb2 0.04415 0.14812 -0.06395
Sb3 -0.00382 0.01685 0.01129
Sb4 -0.00036 0.00260 0.00244
Sb5 -0.00567 0.01667 0.00861
Sb6 0.06727 0.08528 -0.01115
Sb7 0.01000 -0.01827 -0.01632
Sb8 -0.00190 -0.00395 0.00210
Sb9 -0.00097 -0.00348 0.00056
Tl1 0.00010 0.00771 -0.00369
Tl2 0.00319 -0.00507 0.00425

O18 moved by -0.00423 -0.01439 -0.00001
Li1 0.00203 0.00198 -0.00070
Li2 -0.00040 0.00053 -0.00169
O1 0.00239 -0.00073 -0.00073
O2 -0.00040 -0.00162 -0.00342
O3 -0.00704 -0.01593 0.00491
O4 0.01534 -0.02081 -0.00354
O5 -0.00674 -0.03445 -0.01704
O6 -0.00672 -0.01517 0.00436
O7 -0.00341 0.00172 0.01619
O8 -0.02389 0.00095 0.01575
O9 -0.00201 -0.00331 0.00338
O10 0.00063 0.00180 0.00306
O11 -0.00093 0.00304 0.00190
O12 0.00084 -0.00010 0.00014
O13 -0.00015 0.00227 0.00167
O14 -0.00363 0.00158 0.00080
O15 0.00617 0.00689 -0.00645
O16 -0.01248 0.00697 0.00488
O17 -0.01912 -0.00032 0.02708
O18 0.17837 0.35348 -0.10240
O19 -0.00684 -0.02141 -0.01999
O20 0.00710 -0.03354 -0.00504
O21 0.00714 0.00561 -0.00719
O22 0.00303 -0.00442 -0.00020
O23 0.00157 -0.00369 -0.00054
O24 -0.00135 -0.00042 -0.00040
O25 -0.00041 -0.00060 0.00207
O26 -0.00069 0.00005 0.00175
O27 -0.00451 -0.00535 0.00302
Rb1 -0.00048 -0.00167 0.00213
Rb2 0.00109 0.00247 0.00160
Rb3 -0.00134 -0.00292 0.00013
Ag1 0.00268 0.00366 -0.00183
Ag2 0.00027 -0.00317 0.00091
Sb1 -0.01379 0.01666 0.01333
Sb2 -0.04149 -0.13195 0.05375
Sb3 0.00332 -0.01600 -0.01075
Sb4 0.00269 -0.00119 -0.00079
Sb5 0.00971 -0.01723 -0.00707
Sb6 -0.07581 -0.09529 0.01405
Sb7 -0.01009 0.01832 0.01659
Sb8 0.00005 0.00367 -0.00119
Sb9 0.00111 0.00474 -0.00184
Tl1 -0.00324 -0.00771 0.00165
Tl2 0.00142 0.00256 -0.00229

O18 moved by 0.00130 0.00421 0.01434
Li1 0.00186 0.00059 -0.00052
Li2 -0.00056 0.00036 -0.00154
O1 0.00094 -0.00095 0.00139
O2 -0.00247 0.00148 -0.00076
O3 0.00280 0.00208 -0.00062
O4 0.00082 -0.00050 -0.00652
O5 0.00411 0.01703 0.00045
O6 -0.00071 0.00156 -0.00186
O7 -0.00577 -0.00844 0.01286
O8 -0.00485 -0.00338 -0.00359
O9 -0.00153 -0.00077 0.00167
O10 0.00066 0.00138 0.00465
O11 -0.00108 0.00102 0.00136
O12 -0.00021 -0.00064 0.00123
O13 0.00057 -0.00011 0.00227
O14 -0.00280 -0.00027 0.00212
O15 -0.00651 0.00427 0.00376
O16 0.00084 -0.00144 -0.00526
O17 -0.01477 -0.00941 0.01297
O18 -0.01186 -0.01109 -0.07238
O19 0.00837 0.01751 0.00764
O20 -0.00046 0.00316 -0.00696
O21 -0.00770 0.00651 0.00512
O22 0.00002 0.00037 0.00356
O23 -0.00054 0.00133 -0.00005
O24 -0.00209 -0.00052 0.00081
O25 0.00034 0.00004 0.00282
O26 -0.00065 0.00053 0.00218
O27 -0.00147 -0.00230 0.00163
Rb1 -0.00103 0.00032 -0.00156
Rb2 -0.00058 0.00001 0.00264
Rb3 -0.00239 -0.00081 -0.00687
Ag1 -0.00044 -0.00059 -0.00053
Ag2 0.00045 -0.00120 0.00057
Sb1 0.00228 -0.00707 0.00201
Sb2 -0.00201 -0.01325 0.03041
Sb3 0.01087 0.00037 -0.00614
Sb4 0.00327 -0.00017 -0.00369
Sb5 0.01058 -0.00105 -0.00115
Sb6 0.01356 0.01521 0.02216
Sb7 0.00496 -0.01127 0.00030
Sb8 0.00112 -0.00039 -0.00283
Sb9 0.00151 0.00084 -0.00400
Tl1 0.00167 -0.00059 0.00131
Tl2 0.00088 0.00025 -0.00108

O18 moved by -0.00130 -0.00421 -0.01434
Li1 0.00083 -0.00232 0.00124
Li2 -0.00087 0.00005 0.00050
O1 0.00121 0.00167 0.00042
O2 -0.00190 -0.00042 -0.00380
O3 0.00012 -0.00250 0.00433
O4 0.00281 0.00155 0.00638
O5 -0.00504 -0.01699 -0.00161
O6 -0.00009 -0.00057 0.00151
O7 0.00746 0.00905 -0.01412
O8 0.00380 0.00304 0.00415
O9 0.00292 0.00191 -0.00170
O10 0.00237 -0.00036 -0.00270
O11 0.00024 0.00058 -0.00168
O12 0.00070 -0.00011 -0.00144
O13 0.00144 -0.00025 -0.00002
O14 -0.00108 -0.00187 -0.00319
O15 0.00400 -0.00474 -0.00413
O16 -0.00004 -0.00089 0.00610
O17 0.01005 0.01239 -0.01594
O18 0.01099 0.01226 0.07143
O19 -0.00859 -0.01878 -0.00605
O20 0.00029 -0.00261 0.00617
O21 0.00681 -0.00604 -0.00650
O22 0.00200 -0.00244 -0.00159
O23 0.00054 -0.00026 -0.00033
O24 -0.00046 -0.00048 -0.00199
O25 0.00065 -0.00006 -0.00119
O26 -0.00041 0.00044 -0.00151
O27 0.00181 -0.00046 -0.00099
Rb1 0.00127 0.00051 0.00396
Rb2 0.00064 0.00036 0.00111
Rb3 0.00143 0.00038 0.00334
Ag1 0.00105 0.00077 -0.00165
Ag2 -0.00042 -0.00094 -0.00162
Sb1 -0.00521 0.00642 -0.00462
Sb2 -0.00017 0.01377 -0.03154
Sb3 -0.01156 0.00042 0.00673
Sb4 -0.00097 0.00158 0.00534
Sb5 -0.00655 0.00055 0.00261
Sb6 -0.01160 -0.01447 -0.02117
Sb7 -0.00497 0.01139 -0.00025
Sb8 -0.00297 0.00011 0.00370
Sb9 -0.00140 0.00045 0.00269
Tl1 -0.00488 0.00063 -0.00344
Tl2 0.00376 -0.00278 0.00307

O19 moved by 0.01500 0.00000 0.00005
Li1 0.00244 -0.00112 0.00035
Li2 -0.00083 0.00006 -0.00069
O1 0.00553 0.00013 0.00024
O2 -0.00166 0.00051 -0.00450
O3 0.00600 0.01560 -0.01431
O4 -0.00036 0.00295 0.00063
O5 -0.00392 0.00214 0.00047
O6 -0.00602 -0.00036 0.00102
O7 -0.00058 0.00239 -0.00057
O8 0.00062 0.00206 0.00173
O9 0.00120 -0.00062 0.00001
O10 0.00282 0.00032 -0.00162
O11 0.00516 0.00012 -0.00122
O12 0.00090 -0.00042 -0.00044
O13 0.00243 -0.00109 -0.00099
O14 -0.00155 -0.00105 -0.00065
O15 -0.00281 -0.00181 -0.00053
O16 0.00550 -0.00901 -0.01518
O17 -0.00517 0.00277 -0.00208
O18 -0.00081 0.00760 0.00686
O19 -0.19743 0.08204 -0.02057
O20 0.01190 -0.01291 0.02691
O21 0.02627 0.00770 -0.00667
O22 0.00315 -0.00570 -0.00311
O23 0.00651 -0.00373 -0.00163
O24 0.00094 -0.00041 -0.00103
O25 0.00185 -0.00094 -0.00032
O26 0.00071 -0.00019 -0.00036
O27 0.00127 -0.00052 -0.00106
Rb1 0.00139 0.00044 0.00092
Rb2 0.00487 0.00391 0.00047
Rb3 -0.00007 -0.00063 -0.00149
Ag1 -0.00119 0.00292 -0.00281
Ag2 -0.00193 0.00139 -0.00145
Sb1 -0.00311 -0.00834 0.00078
Sb2 0.00222 -0.00174 -0.00397
Sb3 -0.00608 -0.01198 0.00825
Sb4 -0.00126 0.00153 0.00295
Sb5 0.00380 0.00040 0.00926
Sb6 0.04173 -0.00609 0.02723
Sb7 0.11021 -0.07085 -0.00205
Sb8 -0.00733 0.00342 0.00293
Sb9 -0.00312 0.00140 0.00058
Tl1 -0.00728 -0.00118 -0.00380
Tl2 0.00309 -0.00112 0.00149

O19 moved by -0.01500 0.00000 -0.00005
Li1 0.00025 -0.00060 0.00035
Li2 -0.00060 0.00036 -0.00034
O1 -0.00336 0.00060 0.00155
O2 -0.00269 0.00054 -0.00006
O3 -0.00305 -0.01605 0.01806
O4 0.00407 -0.00184 -0.00075
O5 0.00289 -0.00246 -0.00182
O6 0.00516 0.00154 -0.00137
O7 0.00216 -0.00196 -0.00031
O8 -0.00181 -0.00231 -0.00108
O9 0.00017 0.00174 -0.00002
O10 0.00019 0.00071 0.00354
O11 -0.00597 0.00150 0.00084
O12 -0.00040 -0.00032 0.00022
O13 -0.00043 0.00074 0.00324
O14 -0.00232 -0.00110 -0.00044
O15 0.00042 0.00128 0.00009
O16 -0.00477 0.00670 0.01616
O17 0.00064 0.00036 -0.00128
O18 0.00013 -0.00685 -0.00675
O19 0.19159 -0.07521 0.02422
O20 -0.01203 0.01323 -0.02702
O21 -0.02644 -0.00687 0.00526
O22 -0.00111 0.00352 0.00491
O23 -0.00657 0.00482 0.00128
O24 -0.00350 -0.00058 -0.00017
O25 -0.00086 0.00091 0.00194
O26 -0.00177 0.00115 0.00102
O27 -0.00093 -0.00226 0.00170
Rb1 -0.00115 0.00036 0.00152
Rb2 -0.00552 -0.00391 0.00320
Rb3 -0.00087 0.00018 -0.00205
Ag1 0.00181 -0.00272 0.00063
Ag2 0.00198 -0.00354 0.00040
Sb1 0.00009 0.00758 -0.00342
Sb2 -0.00438 0.00296 0.00194
Sb3 0.00548 0.01258 -0.00763
Sb4 0.00355 -0.00012 -0.00124
Sb5 0.00019 -0.00093 -0.00781
Sb6 -0.04067 0.00630 -0.02755
Sb7 -0.10392 0.06387 0.00078
Sb8 0.00547 -0.00365 -0.00204
Sb9 0.00322 -0.00008 -0.00187
Tl1 0.00411 0.00121 0.00167
Tl2 0.00156 -0.00140 0.00050

O19 moved by 0.00423 0.01439 0.00001
Li1 0.00096 -0.00316 -0.00171
Li2 -0.00089 0.00000 -0.00124
O1 0.00193 0.00026 0.00055
O2 -0.00184 0.00124 -0.00394
O3 0.00637 0.00340 -0.01035
O4 0.00317 0.00391 -0.00105
O5 0.00030 0.00377 -0.00186
O6 0.00045 0.03594 -0.00669
O7 0.00528 0.00818 -0.00114
O8 -0.00054 0.00340 -0.00039
O9 0.00126 0.00335 -0.00004
O10 0.00187 0.00044 0.00070
O11 -0.00081 0.00039 -0.00053
O12 0.00031 0.00038 -0.00033
O13 0.00047 0.00039 0.00266
O14 -0.00216 -0.00148 0.00035
O15 -0.00053 0.00166 0.00015
O16 -0.00389 0.00202 0.01049
O17 -0.00180 0.00016 0.00012
O18 0.01718 0.01831 0.01417
O19 0.01962 -0.13794 -0.01446
O20 -0.00915 -0.00568 -0.01108
O21 0.00912 -0.00501 -0.00168
O22 -0.00538 0.00276 0.00670
O23 -0.00285 0.00310 0.00051
O24 -0.00234 -0.00180 0.00051
O25 -0.00037 0.00094 0.00210
O26 -0.00113 0.00127 0.00088
O27 -0.00060 -0.00284 0.00131
Rb1 0.00005 0.00385 -0.00302
Rb2 0.00505 0.00524 0.00156
Rb3 -0.00085 0.00001 -0.00282
Ag1 0.00074 -0.00104 -0.00047
Ag2 0.00119 -0.00359 0.00028
Sb1 -0.00351 -0.00692 0.00131
Sb2 -0.01105 -0.02713 0.01094
Sb3 -0.00412 -0.00247 0.00238
Sb4 0.00132 0.00201 -0.00028
Sb5 0.00154 -0.00082 -0.00634
Sb6 0.00403 0.03341 0.01156
Sb7 -0.03247 0.06263 0.00412
Sb8 0.00422 -0.00451 -0.00236
Sb9 0.00091 0.00058 -0.00037
Tl1 -0.00307 0.00276 -0.00208
Tl2 0.00203 -0.00141 0.00087

O19 moved by -0.00423 -0.01439 -0.00001
Li1 0.00172 0.00143 0.00245
Li2 -0.00055 0.00041 0.00021
O1 0.00021 0.00045 0.00125
O2 -0.00252 -0.00019 -0.00062
O3 -0.00353 -0.00378 0.01419
O4 0.00048 -0.00277 0.00095
O5 -0.00131 -0.00403 0.00059
O6 -0.00120 -0.03590 0.00640
O7 -0.00360 -0.00776 0.00013
O8 -0.00054 -0.00378 0.00099
O9 0.00013 -0.00223 0.00000
O10 0.00115 0.00057 0.00125
O11 -0.00004 0.00120 0.00022
O12 0.00019 -0.00113 0.00012
O13 0.00153 -0.00073 -0.00040
O14 -0.00172 -0.00066 -0.00142
O15 -0.00187 -0.00220 -0.00058
O16 0.00457 -0.00436 -0.00951
O17 -0.00274 0.00295 -0.00347
O18 -0.01733 -0.01723 -0.01370
O19 -0.02140 0.13864 0.01731
O20 0.00885 0.00651 0.01021
O21 -0.01015 0.00555 0.00048
O22 0.00748 -0.00490 -0.00489
O23 0.00281 -0.00197 -0.00085
O24 -0.00021 0.00082 -0.00169
O25 0.00136 -0.00096 -0.00048
O26 0.00007 -0.00031 -0.00021
O27 0.00094 0.00006 -0.00066
Rb1 0.00015 -0.00302 0.00529
Rb2 -0.00533 -0.00498 0.00216
Rb3 -0.00010 -0.00046 -0.00074
Ag1 -0.00011 0.00119 -0.00169
Ag2 -0.00113 0.00142 -0.00132
Sb1 0.00054 0.00616 -0.00402
Sb2 0.00888 0.02830 -0.01302
Sb3 0.00343 0.00341 -0.00180
Sb4 0.00099 -0.00061 0.00192
Sb5 0.00247 0.00028 0.00772
Sb6 -0.00286 -0.03324 -0.01153
Sb7 0.03468 -0.06338 -0.00463
Sb8 -0.00609 0.00424 0.00323
Sb9 -0.00080 0.00074 -0.00093
Tl1 -0.00012 -0.00267 -0.00002
Tl2 0.00262 -0.00112 0.00113

O19 moved by 0.00130 0.00421 0.01434
Li1 0.00043 -0.00429 -0.00039
Li2 -0.00084 -0.00044 -0.00234
O1 -0.00071 0.00040 0.00488
O2 -0.00270 0.00002 0.00400
O3 -0.00799 -0.01883 0.01360
O4 0.00231 0.00135 -0.00412
O5 0.00052 0.00124 -0.00194
O6 0.00204 0.02140 -0.01310
O7 0.00102 0.00029 -0.00465
O8 -0.00059 0.00044 -0.00530
O9 0.00148 0.00465 -0.00017
O10 0.00062 0.00003 0.00432
O11 0.00057 -0.00011 0.00100
O12 0.00009 -0.00141 0.00271
O13 0.00027 0.00094 0.00593
O14 -0.00127 -0.00010 0.00483
O15 -0.00076 0.00087 0.00182
O16 -0.00484 0.00590 0.01291
O17 -0.00128 0.00279 0.00708
O18 0.01705 0.02297 0.00496
O19 -0.01569 -0.05155 -0.27773
O20 0.02328 -0.02063 0.00642
O21 -0.01116 -0.00512 -0.00603
O22 -0.01655 0.01767 0.01551
O23 -0.00279 0.00305 -0.00461
O24 -0.00405 -0.00174 0.00162
O25 -0.00132 0.00298 0.00623
O26 -0.00051 0.00008 0.00262
O27 -0.00129 -0.00238 0.00389
Rb1 0.00008 -0.00213 0.01032
Rb2 0.00220 0.00109 0.00519
Rb3 -0.00083 -0.00010 -0.00564
Ag1 -0.00065 0.00248 -0.00278
Ag2 0.00172 -0.00361 0.00203
Sb1 0.00202 0.00966 -0.00529
Sb2 -0.00992 -0.01962 0.02060
Sb3 0.00135 0.00740 0.00175
Sb4 0.00147 0.00164 -0.00773
Sb5 0.00271 -0.00357 -0.01554
Sb6 0.01345 0.02611 0.17740
Sb7 -0.00044 0.01065 0.04983
Sb8 0.01145 -0.01044 -0.00241
Sb9 0.00399 -0.00005 -0.00955
Tl1 -0.00414 0.00001 0.00010
Tl2 0.00019 -0.00003 -0.00224

O19 moved by -0.00130 -0.00421 -0.01434
Li1 0.00225 0.00259 0.00107
Li2 -0.00059 0.00085 0.00129
O1 0.00281 0.00032 -0.00305
O2 -0.00166 0.00104 -0.00854
O3 0.01063 0.01797 -0.00966
O4 0.00138 -0.00022 0.00393
O5 -0.00150 -0.00151 0.00061
O6 -0.00279 -0.02005 0.01273
O7 0.00060 0.00009 0.00374
O8 -0.00054 -0.00075 0.00584
O9 -0.00012 -0.00356 0.00018
O10 0.00240 0.00099 -0.00231
O11 -0.00145 0.00171 -0.00125
O12 0.00039 0.00065 -0.00289
O13 0.00171 -0.00127 -0.00363
O14 -0.00261 -0.00204 -0.00588
O15 -0.00162 -0.00138 -0.00225
O16 0.00531 -0.00800 -0.01172
O17 -0.00322 0.00030 -0.01046
O18 -0.01702 -0.02154 -0.00476
O19 0.01474 0.04812 0.26125
O20 -0.02304 0.02073 -0.00731
O21 0.00980 0.00563 0.00491
O22 0.01878 -0.02000 -0.01381
O23 0.00274 -0.00191 0.00427
O24 0.00150 0.00077 -0.00277
O25 0.00230 -0.00300 -0.00460
O26 -0.00057 0.00091 -0.00192
O27 0.00162 -0.00040 -0.00321
Rb1 0.00009 0.00331 -0.00846
Rb2 -0.00214 -0.00071 -0.00139
Rb3 -0.00013 -0.00034 0.00208
Ag1 0.00129 -0.00230 0.00060
Ag2 -0.00165 0.00143 -0.00304
Sb1 -0.00499 -0.01028 0.00260
Sb2 0.00764 0.02051 -0.02228
Sb3 -0.00194 -0.00639 -0.00130
Sb4 0.00087 -0.00026 0.00928
Sb5 0.00129 0.00301 0.01677
Sb6 -0.01152 -0.02336 -0.15858
Sb7 0.00068 -0.01074 -0.04953
Sb8 -0.01327 0.01014 0.00320
Sb9 -0.00384 0.00135 0.00820
Tl1 0.00096 0.00007 -0.00216
Tl2 0.00444 -0.00249 0.00421

O20 moved by 0.01500 0.00000 0.00005
Li1 0.00185 -0.00141 -0.00076
Li2 -0.00119 0.00004 -0.00039
O1 0.01242 0.00158 0.00142
O2 -0.00029 -0.00003 -0.00411
O3 0.02857 0.00994 -0.00619
O4 0.00362 0.00220 0.00044
O5 -0.00491 0.00304 -0.00190
O6 0.00025 0.00984 0.00670
O7 -0.00158 0.00274 0.00115
O8 -0.00363 0.00232 -0.00047
O9 -0.00080 0.00015 -0.00042
O10 0.00130 0.00089 -0.00103
O11 0.00203 0.00026 -0.00111
O12 0.00074 -0.00014 -0.00006
O13 0.00223 0.00130 0.00133
O14 -0.00015 -0.00204 -0.00129
O15 -0.00085 -0.00182 -0.00022
O16 0.01040 -0.00710 -0.00201
O17 0.00129 -0.00365 -0.00668
O18 -0.00584 -0.00534 0.00180
O19 0.01194 -0.01328 0.02757
O20 -0.15125 0.04871 -0.02590
O21 0.00101 0.01384 -0.01457
O22 -0.00229 0.00102 0.00241
O23 0.00158 -0.00469 -0.01320
O24 -0.00047 0.00040 -0.00153
O25 0.00039 0.00006 0.00129
O26 0.00062 -0.00053 -0.00148
O27 0.00320 -0.00065 0.00014
Rb1 0.00000 0.00141 -0.00028
Rb2 -0.00500 -0.00026 0.00086
Rb3 0.00086 -0.00033 -0.00179
Ag1 0.00154 -0.00106 -0.00209
Ag2 -0.00173 0.00023 -0.00134
Sb1 -0.01013 -0.01454 0.00757
Sb2 0.00239 -0.00237 -0.00284
Sb3 0.00009 -0.00495 0.00210
Sb4 -0.00083 0.00129 0.00129
Sb5 -0.00645 0.00381 0.00246
Sb6 0.06277 -0.02646 0.00907
Sb7 0.04430 -0.01187 0.01527
Sb8 0.00171 -0.00113 0.00686
Sb9 -0.00229 0.00127 -0.00095
Tl1 -0.00149 -0.00014 0.00031
Tl2 0.00412 -0.00258 0.00257

O20 moved by -0.01500 0.00000 -0.00005
Li1 0.00084 -0.00033 0.00144
Li2 -0.00024 0.00037 -0.00067
O1 -0.01024 -0.00086 0.00047
O2 -0.00406 0.00107 -0.00042
O3 -0.02647 -0.01057 0.01010
O4 0.00010 -0.00112 -0.00064
O5 0.00394 -0.00336 0.00053
O6 -0.00089 -0.00872 -0.00710
O7 0.00319 -0.00230 -0.00205
O8 0.00246 -0.00263 0.00106
O9 0.00217 0.00097 0.00042
O10 0.00172 0.00012 0.00301
O11 -0.00289 0.00134 0.00083
O12 -0.00025 -0.00062 -0.00012
O13 -0.00022 -0.00162 0.00096
O14 -0.00373 -0.00009 0.00024
O15 -0.00154 0.00127 -0.00022
O16 -0.00959 0.00469 0.00285
O17 -0.00586 0.00688 0.00350
O18 0.00540 0.00606 -0.00173
O19 -0.01199 0.01264 -0.02642
O20 0.15601 -0.05381 0.02403
O21 -0.00214 -0.01326 0.01332
O22 0.00431 -0.00308 -0.00037
O23 -0.00159 0.00572 0.01277
O24 -0.00210 -0.00139 0.00037
O25 0.00060 -0.00007 0.00039
O26 -0.00168 0.00150 0.00217
O27 -0.00285 -0.00211 0.00054
Rb1 0.00023 -0.00057 0.00265
Rb2 0.00505 0.00063 0.00292
Rb3 -0.00181 -0.00013 -0.00177
Ag1 -0.00088 0.00124 -0.00008
Ag2 0.00179 -0.00237 0.00032
Sb1 0.00711 0.01406 -0.01026
Sb2 -0.00461 0.00342 0.00095
Sb3 -0.00071 0.00586 -0.00161
Sb4 0.00315 0.00012 0.00029
Sb5 0.01045 -0.00440 -0.00108
Sb6 -0.06614 0.03202 -0.00759
Sb7 -0.04400 0.01209 -0.01458
Sb8 -0.00353 0.00082 -0.00608
Sb9 0.00242 0.00003 -0.00044
Tl1 -0.00143 0.00038 -0.00228
Tl2 0.00050 0.00007 -0.00060

O20 moved by 0.00423 0.01439 0.00001
Li1 0.00141 -0.00153 -0.00162
Li2 -0.00070 0.00051 -0.00119
O1 -0.00373 -0.00200 -0.00158
O2 -0.00222 0.00065 -0.00308
O3 0.00940 -0.00702 0.00103
O4 0.00252 0.00380 -0.00021
O5 0.01034 0.00844 -0.00061
O6 0.01281 0.01366 0.01372
O7 0.00102 0.00470 -0.00157
O8 0.00001 0.00381 -0.00130
O9 0.00092 0.00266 0.00024
O10 0.00155 0.00112 -0.00014
O11 0.00032 0.00131 -0.00111
O12 0.00081 0.00107 -0.00083
O13 0.00141 -0.00006 0.00371
O14 -0.00262 -0.00045 0.00037
O15 0.00040 0.00352 -0.00098
O16 0.00015 0.00138 0.00065
O17 -0.00788 0.00541 0.00386
O18 0.00322 0.03106 -0.00643
O19 -0.00903 -0.00665 -0.01035
O20 0.00616 -0.12036 -0.00500
O21 0.00492 0.00501 -0.01323
O22 0.00166 -0.00272 0.00275
O23 -0.00308 0.00277 0.01017
O24 -0.00224 -0.00258 0.00064
O25 -0.00004 -0.00043 0.00191
O26 -0.00092 0.00090 0.00219
O27 -0.00094 -0.00418 0.00229
Rb1 0.00022 -0.00014 0.00183
Rb2 0.00002 0.00196 0.00167
Rb3 -0.00065 -0.00108 -0.00249
Ag1 -0.00015 0.00480 -0.00214
Ag2 0.00038 -0.00345 0.00072
Sb1 -0.00585 -0.00177 0.00057
Sb2 -0.00926 -0.02576 0.00669
Sb3 -0.00132 -0.00671 0.00284
Sb4 0.00145 0.00042 0.00066
Sb5 0.00453 -0.00544 -0.00236
Sb6 -0.01566 0.04760 0.00063
Sb7 0.00158 0.03604 0.00489
Sb8 -0.00124 0.00028 -0.00720
Sb9 0.00014 0.00351 -0.00006
Tl1 -0.00239 0.00602 -0.00036
Tl2 0.00259 -0.00010 -0.00020

O20 moved by -0.00423 -0.01439 -0.00001
Li1 0.00127 -0.00021 0.00233
Li2 -0.00073 -0.00010 0.00014
O1 0.00593 0.00273 0.00339
O2 -0.00213 0.00040 -0.00147
O3 -0.00647 0.00667 0.00266
O4 0.00111 -0.00261 0.00006
O5 -0.01152 -0.00878 -0.00064
O6 -0.01388 -0.01276 -0.01444
O7 0.00060 -0.00432 0.00060
O8 -0.00113 -0.00415 0.00186
O9 0.00046 -0.00154 -0.00026
O10 0.00148 -0.00010 0.00211
O11 -0.00115 0.00029 0.00081
O12 -0.00032 -0.00183 0.00063
O13 0.00060 -0.00025 -0.00145
O14 -0.00126 -0.00168 -0.00142
O15 -0.00282 -0.00407 0.00056
O16 0.00071 -0.00381 0.00019
O17 0.00327 -0.00222 -0.00703
O18 -0.00376 -0.02940 0.00640
O19 0.00918 0.00548 0.01227
O20 -0.00535 0.11978 0.00315
O21 -0.00591 -0.00448 0.01187
O22 0.00035 0.00069 -0.00071
O23 0.00315 -0.00171 -0.01066
O24 -0.00032 0.00160 -0.00181
O25 0.00102 0.00042 -0.00025
O26 -0.00013 0.00006 -0.00152
O27 0.00129 0.00141 -0.00162
Rb1 0.00001 0.00099 0.00053
Rb2 0.00003 -0.00161 0.00208
Rb3 -0.00030 0.00063 -0.00109
Ag1 0.00100 -0.00506 0.00025
Ag2 -0.00034 0.00131 -0.00175
Sb1 0.00291 0.00094 -0.00325
Sb2 0.00707 0.02688 -0.00854
Sb3 0.00067 0.00764 -0.00227
Sb4 0.00086 0.00098 0.00095
Sb5 -0.00051 0.00489 0.00372
Sb6 0.01541 -0.04628 0.00058
Sb7 -0.00127 -0.03602 -0.00430
Sb8 -0.00058 -0.00058 0.00805
Sb9 -0.00002 -0.00219 -0.00127
Tl1 -0.00051 -0.00566 -0.00162
Tl2 0.00205 -0.00241 0.00217

O20 moved by 0.00130 0.00421 0.01434
Li1 0.00123 -0.00222 -0.00380
Li2 0.00001 -0.00001 -0.00247
O1 0.00316 0.00004 0.00161
O2 -0.00301 0.00020 -0.00052
O3 -0.00611 -0.00476 -0.00351
O4 0.00259 0.00094 -0.00538
O5 -0.00207 -0.00134 -0.00565
O6 0.01387 0.02028 0.00648
O7 0.00120 0.00246 -0.00102
O8 -0.00161 0.00142 -0.00560
O9 0.00241 0.00241 0.00374
O10 0.00186 -0.00077 0.00728
O11 -0.00251 0.00063 0.00405
O12 0.00028 -0.00137 0.00236
O13 0.00057 0.00133 0.00315
O14 -0.00382 0.00117 0.00405
O15 -0.00082 0.00232 -0.00117
O16 0.00147 0.00022 -0.00416
O17 -0.01599 0.01519 0.00872
O18 0.00201 0.01335 -0.00974
O19 0.02289 -0.02021 0.00763
O20 -0.02135 -0.03111 -0.22495
O21 -0.01069 -0.01924 0.01257
O22 0.00162 0.00141 0.01138
O23 -0.00450 0.00735 0.01334
O24 -0.00322 -0.00233 0.00301
O25 0.00092 0.00104 0.00479
O26 -0.00127 0.00150 0.00531
O27 -0.00234 -0.00322 0.00298
Rb1 -0.00031 0.00156 -0.00165
Rb2 -0.00025 0.00015 0.00325
Rb3 -0.00132 -0.00098 -0.00384
Ag1 0.00057 -0.00136 0.00324
Ag2 0.00120 -0.00376 0.00236
Sb1 -0.00153 0.00537 0.00132
Sb2 -0.00785 -0.01707 0.01801
Sb3 0.00364 0.01155 -0.00581
Sb4 0.00392 0.00095 -0.00727
Sb5 0.01094 -0.00854 -0.00167
Sb6 0.00200 0.00894 0.05128
Sb7 0.01491 0.01587 0.12850
Sb8 0.00003 -0.00399 -0.01644
Sb9 0.00159 0.00143 -0.00795
Tl1 -0.00290 -0.00040 0.00502
Tl2 -0.00140 0.00356 -0.00281

O20 moved by -0.00130 -0.00421 -0.01434
Li1 0.00146 0.00049 0.00453
Li2 -0.00145 0.00042 0.00144
O1 -0.00099 0.00067 0.00014
O2 -0.00134 0.00085 -0.00409
O3 0.00929 0.00440 0.00713
O4 0.00109 0.00019 0.00529
O5 0.00110 0.00109 0.00433
O6 -0.01512 -0.01972 -0.00700
O7 0.00040 -0.00208 0.00011
O8 0.00045 -0.00172 0.00626
O9 -0.00104 -0.00131 -0.00377
O10 0.00117 0.00177 -0.00534
O11 0.00171 0.00096 -0.00439
O12 0.00022 0.00063 -0.00259
O13 0.00144 -0.00170 -0.00092
O14 -0.00006 -0.00330 -0.00512
O15 -0.00156 -0.00283 0.00071
O16 -0.00064 -0.00265 0.00502
O17 0.01126 -0.01187 -0.01185
O18 -0.00256 -0.01279 0.00986
O19 -0.02332 0.01980 -0.00571
O20 0.02255 0.03309 0.24091
O21 0.00987 0.02020 -0.01398
O22 0.00036 -0.00343 -0.00937
O23 0.00471 -0.00653 -0.01403
O24 0.00068 0.00137 -0.00422
O25 0.00007 -0.00106 -0.00317
O26 0.00023 -0.00056 -0.00470
O27 0.00267 0.00043 -0.00236
Rb1 0.00055 -0.00072 0.00404
Rb2 0.00029 0.00021 0.00048
Rb3 0.00037 0.00052 0.00030
Ag1 0.00009 0.00144 -0.00540
Ag2 -0.00117 0.00165 -0.00343
Sb1 -0.00153 -0.00623 -0.00391
Sb2 0.00577 0.01841 -0.02027
Sb3 -0.00429 -0.01075 0.00640
Sb4 -0.00163 0.00045 0.00895
Sb5 -0.00694 0.00801 0.00311
Sb6 -0.00084 -0.00834 -0.05071
Sb7 -0.01580 -0.01757 -0.14458
Sb8 -0.00185 0.00370 0.01748
Sb9 -0.00151 -0.00009 0.00673
Tl1 -0.00021 0.00049 -0.00711
Tl2 0.00604 -0.00602 0.00479

O21 moved by 0.01500 0.00000 0.00005
Li1 0.00049 -0.00234 0.00050
Li2 -0.00129 0.00081 -0.00028
O1 0.00184 -0.00042 -0.00031
O2 -0.00157 0.00042 -0.00304
O3 0.00491 0.00308 -0.00022
O4 0.00257 -0.00059 -0.00014
O5 -0.00133 0.00080 -0.00068
O6 0.00391 0.00857 -0.00212
O7 -0.00361 -0.00467 0.00109
O8 -0.00323 0.01949 0.01057
O9 0.00049 0.00743 -0.00194
O10 -0.00513 0.00035 -0.00199
O11 0.01822 0.00811 -0.02312
O12 0.00075 0.00275 -0.00343
O13 0.00161 -0.00017 0.00054
O14 -0.00046 -0.00294 -0.00283
O15 -0.00076 -0.00043 -0.00094
O16 0.00283 -0.00347 -0.00193
O17 -0.00148 0.00073 -0.00342
O18 -0.00244 -0.00683 -0.00520
O19 0.02594 0.00184 -0.01296
O20 0.00146 0.00541 -0.01258
O21 -0.16489 -0.12483 0.04320
O22 0.00104 0.01181 0.00969
O23 -0.00532 0.00382 0.00143
O24 -0.00400 -0.00641 -0.00358
O25 -0.00087 0.00099 0.00256
O26 -0.00016 0.00040 0.00071
O27 0.00087 -0.00200 0.00023
Rb1 -0.00345 0.00199 -0.00165
Rb2 0.00188 -0.00038 -0.00122
Rb3 0.00020 -0.00011 -0.00245
Ag1 0.00123 -0.00162 0.00010
Ag2 -0.00193 -0.00207 -0.00075
Sb1 -0.00310 -0.00180 0.00034
Sb2 0.00882 -0.00006 -0.00107
Sb3 0.03497 0.02156 -0.00920
Sb4 0.00451 0.00515 0.01536
Sb5 -0.00019 0.00051 0.00418
Sb6 -0.00443 0.00584 0.01880
Sb7 0.07941 0.05424 -0.00527
Sb8 0.00899 -0.00491 -0.00489
Sb9 -0.00158 0.00000 0.00019
Tl1 0.00113 0.00222 -0.00416
Tl2 0.00313 -0.00232 0.00187

O21 moved by -0.01500 0.00000 -0.00005
Li1 0.00221 0.00065 0.00021
Li2 -0.00014 -0.00040 -0.00077
O1 0.00030 0.00113 0.00214
O2 -0.00279 0.00063 -0.00150
O3 -0.00206 -0.00360 0.00400
O4 0.00112 0.00168 -0.00003
O5 0.00031 -0.00110 -0.00064
O6 -0.00469 -0.00755 0.00173
O7 0.00533 0.00489 -0.00207
O8 0.00195 -0.01966 -0.00990
O9 0.00084 -0.00643 0.00197
O10 0.00806 0.00062 0.00419
O11 -0.01861 -0.00633 0.02231
O12 -0.00029 -0.00350 0.00322
O13 0.00037 -0.00016 0.00175
O14 -0.00343 0.00079 0.00175
O15 -0.00165 -0.00011 0.00051
O16 -0.00209 0.00113 0.00286
O17 -0.00305 0.00242 0.00014
O18 0.00201 0.00774 0.00525
O19 -0.02681 -0.00274 0.01512
O20 -0.00167 -0.00489 0.01213
O21 0.16776 0.13158 -0.04561
O22 0.00098 -0.01407 -0.00797
O23 0.00545 -0.00281 -0.00186
O24 0.00141 0.00546 0.00241
O25 0.00186 -0.00102 -0.00091
O26 -0.00090 0.00057 -0.00004
O27 -0.00054 -0.00076 0.00043
Rb1 0.00367 -0.00119 0.00406
Rb2 -0.00133 0.00051 0.00498
Rb3 -0.00116 -0.00035 -0.00111
Ag1 -0.00062 0.00182 -0.00229
Ag2 0.00200 -0.00008 -0.00029
Sb1 0.00015 0.00118 -0.00305
Sb2 -0.01100 0.00133 -0.00071
Sb3 -0.03570 -0.02027 0.00966
Sb4 -0.00200 -0.00377 -0.01374
Sb5 0.00422 -0.00108 -0.00282
Sb6 0.00584 -0.00560 -0.01838
Sb7 -0.08338 -0.06030 0.00642
Sb8 -0.01088 0.00463 0.00576
Sb9 0.00171 0.00131 -0.00154
Tl1 -0.00428 -0.00218 0.00212
Tl2 0.00150 -0.00017 0.00009

O21 moved by 0.00423 0.01439 0.00001
Li1 -0.00141 -0.00628 0.00194
Li2 -0.00038 0.00008 -0.00090
O1 0.00136 -0.00035 -0.00094
O2 -0.00190 0.00106 -0.00329
O3 0.00517 0.00280 -0.00056
O4 -0.00056 0.00260 0.00103
O5 -0.00166 0.00253 0.00024
O6 0.00815 0.01614 -0.00249
O7 -0.00716 0.01979 0.00197
O8 0.00703 0.03388 0.01857
O9 0.00652 0.01729 -0.00460
O10 0.00251 -0.00164 -0.01500
O11 0.01845 0.00051 -0.02175
O12 0.00234 0.00455 -0.00446
O13 0.00217 -0.00164 -0.00015
O14 -0.00129 -0.00390 -0.00244
O15 -0.00115 -0.00026 -0.00047
O16 0.00200 -0.00417 -0.00050
O17 -0.00151 -0.00038 -0.00313
O18 -0.00740 -0.00504 0.00642
O19 0.01447 -0.00703 -0.00695
O20 0.01332 0.00271 -0.02486
O21 -0.16787 -0.32467 0.10073
O22 0.00678 0.01326 0.01434
O23 -0.00430 0.03756 0.00835
O24 -0.00770 -0.00701 0.00640
O25 -0.00033 0.00232 0.00266
O26 -0.00117 0.00248 0.00289
O27 0.00002 -0.00221 0.00073
Rb1 0.00005 0.00254 0.00072
Rb2 0.00016 0.00377 0.00089
Rb3 0.00004 0.00084 -0.00244
Ag1 0.00131 -0.00294 0.00098
Ag2 -0.00250 -0.00556 0.00121
Sb1 -0.00240 -0.00436 0.00094
Sb2 0.01097 -0.01558 -0.01609
Sb3 0.03738 0.11790 -0.05597
Sb4 -0.00058 0.01545 0.01489
Sb5 0.00076 0.00158 0.00241
Sb6 -0.00511 0.01673 0.01208
Sb7 0.06922 0.08733 -0.01251
Sb8 0.00478 -0.01380 -0.02000
Sb9 -0.00181 -0.00252 0.00007
Tl1 0.00012 0.00784 -0.00436
Tl2 0.00309 -0.00423 0.00340

O21 moved by -0.00423 -0.01439 -0.00001
Li1 0.00411 0.00455 -0.00122
Li2 -0.00105 0.00032 -0.00014
O1 0.00079 0.00108 0.00277
O2 -0.00245 -0.00001 -0.00127
O3 -0.00231 -0.00325 0.00427
O4 0.00422 -0.00147 -0.00116
O5 0.00059 -0.00280 -0.00153
O6 -0.00890 -0.01496 0.00207
O7 0.00848 -0.01912 -0.00292
O8 -0.00783 -0.03323 -0.01737
O9 -0.00521 -0.01628 0.00458
O10 0.00039 0.00250 0.01697
O11 -0.01893 0.00090 0.02106
O12 -0.00187 -0.00531 0.00425
O13 -0.00019 0.00128 0.00240
O14 -0.00259 0.00175 0.00135
O15 -0.00126 -0.00029 0.00004
O16 -0.00124 0.00178 0.00138
O17 -0.00303 0.00353 -0.00015
O18 0.00690 0.00575 -0.00637
O19 -0.01440 0.00635 0.00871
O20 -0.01373 -0.00202 0.02461
O21 0.17304 0.32308 -0.09667
O22 -0.00493 -0.01544 -0.01273
O23 0.00458 -0.03760 -0.00885
O24 0.00515 0.00611 -0.00753
O25 0.00132 -0.00234 -0.00106
O26 0.00013 -0.00152 -0.00228
O27 0.00030 -0.00054 -0.00010
Rb1 0.00016 -0.00169 0.00165
Rb2 -0.00011 -0.00341 0.00289
Rb3 -0.00101 -0.00129 -0.00111
Ag1 -0.00070 0.00314 -0.00318
Ag2 0.00246 0.00345 -0.00232
Sb1 -0.00055 0.00368 -0.00364
Sb2 -0.01300 0.01673 0.01403
Sb3 -0.03423 -0.10454 0.04888
Sb4 0.00305 -0.01402 -0.01326
Sb5 0.00330 -0.00211 -0.00101
Sb6 0.00658 -0.01646 -0.01130
Sb7 -0.07958 -0.09758 0.01458
Sb8 -0.00667 0.01347 0.02106
Sb9 0.00192 0.00380 -0.00136
Tl1 -0.00324 -0.00775 0.00238
Tl2 0.00155 0.00172 -0.00141

O21 moved by 0.00130 0.00421 0.01434
Li1 0.00022 -0.00218 0.00148
Li2 0.00009 -0.00055 -0.00139
O1 0.00167 -0.00078 0.00251
O2 -0.00223 0.00058 -0.00056
O3 0.00050 -0.00057 0.00184
O4 0.00110 0.00111 -0.00082
O5 -0.00149 0.00085 0.00033
O6 0.00042 0.00281 -0.00292
O7 -0.00010 -0.00089 -0.00660
O8 0.00375 0.01462 0.00118
O9 0.00048 0.00079 -0.00048
O10 -0.00381 -0.00791 0.01769
O11 -0.00563 -0.00372 -0.00246
O12 -0.00139 -0.00200 0.00189
O13 0.00050 0.00152 0.00572
O14 -0.00262 -0.00079 0.00186
O15 -0.00177 -0.00050 0.00103
O16 0.00106 -0.00127 0.00103
O17 -0.00280 0.00162 0.00114
O18 -0.00636 0.00660 0.00584
O19 -0.00128 -0.00178 -0.00661
O20 -0.00961 -0.00762 0.00945
O21 -0.00846 -0.00950 -0.07600
O22 0.00719 0.01134 0.00424
O23 0.00004 0.00528 -0.00732
O24 -0.00651 0.00553 0.00699
O25 -0.00013 0.00114 0.00491
O26 -0.00090 0.00128 0.00133
O27 0.00069 -0.00161 0.00325
Rb1 -0.00152 0.00153 0.00096
Rb2 0.00121 -0.00011 0.00405
Rb3 -0.00081 -0.00091 -0.00482
Ag1 -0.00047 0.00125 -0.00240
Ag2 -0.00080 -0.00236 0.00036
Sb1 -0.00075 -0.00006 -0.00326
Sb2 0.00264 -0.00747 0.00368
Sb3 -0.00035 -0.01385 0.03633
Sb4 0.01208 0.00069 -0.00873
Sb5 0.00244 -0.00234 -0.00401
Sb6 0.00905 0.00087 0.00036
Sb7 0.01623 0.01584 0.02417
Sb8 0.00238 -0.01132 -0.00196
Sb9 0.00150 0.00227 -0.00592
Tl1 -0.00662 0.00137 -0.00568
Tl2 0.00120 0.00114 -0.00170

O21 moved by -0.00130 -0.00421 -0.01434
Li1 0.00247 0.00046 -0.00078
Li2 -0.00153 0.00096 0.00034
O1 0.00048 0.00149 -0.00071
O2 -0.00212 0.00047 -0.00400
O3 0.00238 0.00011 0.00186
O4 0.00258 0.00001 0.00065
O5 0.00046 -0.00114 -0.00167
O6 -0.00118 -0.00171 0.00252
O7 0.00169 0.00122 0.00568
O8 -0.00481 -0.01466 -0.00046
O9 0.00088 0.00026 0.00051
O10 0.00687 0.00914 -0.01606
O11 0.00483 0.00529 0.00217
O12 0.00189 0.00125 -0.00208
O13 0.00152 -0.00185 -0.00345
O14 -0.00125 -0.00134 -0.00291
O15 -0.00063 -0.00004 -0.00146
O16 -0.00028 -0.00112 -0.00018
O17 -0.00174 0.00152 -0.00444
O18 0.00571 -0.00563 -0.00565
O19 0.00142 0.00093 0.00834
O20 0.00925 0.00811 -0.00999
O21 0.00688 0.00968 0.07345
O22 -0.00535 -0.01361 -0.00238
O23 0.00002 -0.00422 0.00694
O24 0.00407 -0.00666 -0.00833
O25 0.00112 -0.00116 -0.00323
O26 -0.00016 -0.00032 -0.00064
O27 -0.00033 -0.00116 -0.00258
Rb1 0.00176 -0.00071 0.00140
Rb2 -0.00115 0.00046 -0.00030
Rb3 -0.00013 0.00046 0.00126
Ag1 0.00110 -0.00107 0.00023
Ag2 0.00086 0.00021 -0.00139
Sb1 -0.00222 -0.00061 0.00060
Sb2 -0.00483 0.00861 -0.00552
Sb3 -0.00016 0.01462 -0.03506
Sb4 -0.00981 0.00067 0.01029
Sb5 0.00155 0.00178 0.00540
Sb6 -0.00758 -0.00049 0.00044
Sb7 -0.01581 -0.01544 -0.02362
Sb8 -0.00421 0.01108 0.00275
Sb9 -0.00140 -0.00093 0.00456
Tl1 0.00347 -0.00126 0.00383
Tl2 0.00344 -0.00367 0.00368

O22 moved by 0.01500 0.00000 0.00005
Li1 0.00361 -0.00936 -0.00011
Li2 -0.00566 0.00172 -0.00057
O1 0.00219 -0.00007 0.00023
O2 -0.00130 -0.00041 -0.00295
O3 0.00284 0.00107 0.00032
O4 0.00688 0.00047 -0.00051
O5 0.00019 -0.00011 -0.00341
O6 0.00277 0.02006 -0.02267
O7 -0.00113 0.00399 0.00027
O8 -0.00479 0.00220 0.00123
O9 -0.00605 0.00014 0.00090
O10 0.00006 0.00343 0.00067
O11 0.00115 0.00248 0.00066
O12 0.00028 -0.00123 -0.00032
O13 0.00237 -0.00016 -0.00065
O14 0.00617 -0.00225 -0.00101
O15 -0.00068 -0.00035 -0.00041
O16 0.00166 -0.00219 -0.00180
O17 -0.00200 0.00177 -0.00184
O18 -0.00227 -0.00108 -0.00038
O19 0.00221 -0.00774 -0.01557
O20 -0.00341 0.00196 0.00008
O21 -0.00053 0.00642 0.00416
O22 -0.19421 0.07323 -0.01147
O23 0.01541 -0.01426 0.02783
O24 0.02228 0.00704 -0.00966
O25 0.00115 -0.00353 -0.00283
O26 0.00509 -0.00429 -0.00230
O27 0.00180 -0.00079 -0.00114
Rb1 -0.00064 0.00417 0.00021
Rb2 -0.00556 -0.00013 0.00169
Rb3 0.00159 0.00010 -0.00318
Ag1 0.00105 -0.00009 -0.00095
Ag2 -0.00144 0.00238 -0.00292
Sb1 -0.00433 -0.00020 0.00004
Sb2 -0.00278 -0.00795 0.00181
Sb3 0.00231 -0.00350 -0.00189
Sb4 -0.00554 -0.01176 0.00833
Sb5 -0.00026 -0.00048 0.00225
Sb6 0.00224 0.00056 0.00888
Sb7 0.05075 -0.00460 0.03165
Sb8 0.10821 -0.05886 -0.00481
Sb9 -0.00427 0.00473 0.00227
Tl1 -0.00132 -0.00036 -0.00139
Tl2 0.00390 -0.00218 0.00126

O22 moved by -0.01500 0.00000 -0.00005
Li1 -0.00129 0.00718 0.00095
Li2 0.00425 -0.00128 -0.00044
O1 -0.00004 0.00078 0.00157
O2 -0.00305 0.00145 -0.00162
O3 0.00005 -0.00154 0.00340
O4 -0.00317 0.00066 0.00035
O5 -0.00121 -0.00017 0.00207
O6 -0.00340 -0.01896 0.02225
O7 0.00277 -0.00359 -0.00118
O8 0.00364 -0.00253 -0.00065
O9 0.00734 0.00114 -0.00090
O10 0.00292 -0.00239 0.00133
O11 -0.00203 -0.00082 -0.00093
O12 0.00020 0.00048 0.00013
O13 -0.00037 -0.00017 0.00287
O14 -0.01002 0.00014 -0.00013
O15 -0.00172 -0.00018 -0.00004
O16 -0.00089 -0.00019 0.00266
O17 -0.00253 0.00136 -0.00148
O18 0.00177 0.00192 0.00044
O19 -0.00213 0.00688 0.01739
O20 0.00319 -0.00136 -0.00093
O21 -0.00061 -0.00585 -0.00536
O22 0.18953 -0.06828 0.01484
O23 -0.01513 0.01493 -0.02738
O24 -0.02408 -0.00777 0.00823
O25 -0.00016 0.00345 0.00435
O26 -0.00620 0.00528 0.00300
O27 -0.00146 -0.00198 0.00177
Rb1 0.00083 -0.00331 0.00216
Rb2 0.00564 0.00048 0.00202
Rb3 -0.00254 -0.00056 -0.00036
Ag1 -0.00042 0.00027 -0.00122
Ag2 0.00149 -0.00448 0.00186
Sb1 0.00134 -0.00046 -0.00269
Sb2 0.00056 0.00896 -0.00369
Sb3 -0.00293 0.00435 0.00243
Sb4 0.00788 0.01296 -0.00667
Sb5 0.00426 -0.00006 -0.00079
Sb6 -0.00080 -0.00020 -0.00812
Sb7 -0.05116 0.00458 -0.03171
Sb8 -0.10356 0.05218 0.00378
Sb9 0.00437 -0.00340 -0.00359
Tl1 -0.00187 0.00041 -0.00069
Tl2 0.00074 -0.00033 0.00072

O22 moved by 0.00423 0.01439 0.00001
Li1 -0.00479 0.00130 0.00109
Li2 -0.00193 0.00131 -0.00064
O1 0.00034 0.00076 0.00180
O2 -0.00211 0.00095 -0.00223
O3 0.00048 -0.00251 0.00309
O4 0.00310 0.00083 -0.00085
O5 -0.00009 0.00046 -0.00238
O6 0.00593 0.00628 -0.01835
O7 0.00318 0.00507 -0.00260
O8 -0.00050 0.00348 -0.00133
O9 -0.00095 0.04185 -0.00698
O10 0.00676 0.00868 0.00006
O11 -0.00111 0.00513 -0.00056
O12 0.00045 0.00225 -0.00035
O13 0.00132 0.00028 0.00080
O14 -0.00136 -0.00156 -0.00141
O15 -0.00107 0.00054 -0.00054
O16 -0.00032 -0.00020 0.00217
O17 -0.00237 0.00131 -0.00096
O18 0.00084 0.00290 0.00033
O19 -0.00389 0.00265 0.01413
O20 0.00092 -0.00153 0.00264
O21 0.01201 0.01281 0.00912
O22 0.01439 -0.13170 -0.00948
O23 -0.00701 -0.00721 -0.00774
O24 0.00952 -0.00420 -0.00367
O25 -0.00500 0.00350 0.00710
O26 -0.00418 0.00187 0.00084
O27 -0.00105 -0.00301 0.00109
Rb1 0.00197 -0.00195 0.00206
Rb2 -0.00040 0.00170 0.00157
Rb3 0.00002 0.00129 -0.00123
Ag1 0.00024 0.00017 -0.00114
Ag2 0.00042 -0.00200 0.00000
Sb1 -0.00147 0.00032 -0.00084
Sb2 -0.00311 -0.00694 0.00291
Sb3 -0.00901 -0.02778 0.01218
Sb4 -0.00262 -0.00356 0.00318
Sb5 0.00186 0.00045 -0.00039
Sb6 0.00014 0.00009 -0.00846
Sb7 0.00722 0.03573 0.00518
Sb8 -0.01929 0.05567 0.00763
Sb9 0.00503 -0.00260 -0.00255
Tl1 -0.00259 0.00000 -0.00305
Tl2 0.00005 -0.00289 -0.00123

O22 moved by -0.00423 -0.01439 -0.00001
Li1 0.00691 -0.00407 -0.00012
Li2 0.00051 -0.00092 -0.00042
O1 0.00181 -0.00006 0.00000
O2 -0.00225 0.00010 -0.00233
O3 0.00240 0.00203 0.00063
O4 0.00055 0.00030 0.00068
O5 -0.00094 -0.00075 0.00102
O6 -0.00677 -0.00511 0.01807
O7 -0.00159 -0.00466 0.00175
O8 -0.00062 -0.00374 0.00200
O9 0.00243 -0.04185 0.00704
O10 -0.00367 -0.00764 0.00180
O11 0.00033 -0.00360 0.00023
O12 0.00006 -0.00299 0.00014
O13 0.00068 -0.00064 0.00147
O14 -0.00255 -0.00058 0.00036
O15 -0.00133 -0.00108 0.00010
O16 0.00108 -0.00217 -0.00129
O17 -0.00217 0.00183 -0.00235
O18 -0.00134 -0.00206 -0.00025
O19 0.00384 -0.00350 -0.01217
O20 -0.00113 0.00209 -0.00349
O21 -0.01279 -0.01204 -0.01009
O22 -0.01297 0.13167 0.01167
O23 0.00684 0.00850 0.00719
O24 -0.01209 0.00310 0.00253
O25 0.00605 -0.00354 -0.00556
O26 0.00307 -0.00085 -0.00012
O27 0.00140 0.00026 -0.00043
Rb1 -0.00176 0.00284 0.00033
Rb2 0.00048 -0.00132 0.00219
Rb3 -0.00097 -0.00175 -0.00234
Ag1 0.00038 0.00002 -0.00103
Ag2 -0.00036 -0.00019 -0.00101
Sb1 -0.00151 -0.00096 -0.00181
Sb2 0.00092 0.00794 -0.00489
Sb3 0.00835 0.02863 -0.01171
Sb4 0.00490 0.00513 -0.00154
Sb5 0.00215 -0.00101 0.00177
Sb6 0.00130 0.00026 0.00911
Sb7 -0.00753 -0.03560 -0.00517
Sb8 0.01883 -0.05638 -0.00737
Sb9 -0.00493 0.00389 0.00121
Tl1 -0.00061 0.00006 0.00094
Tl2 0.00460 0.00037 0.00326

O22 moved by 0.00130 0.00421 0.01434
Li1 -0.00176 -0.00051 0.01298
Li2 -0.00112 -0.00062 -0.00064
O1 -0.00068 0.00241 0.00580
O2 -0.00211 0.00091 -0.00025
O3 -0.00048 -0.00196 0.00547
O4 -0.00004 0.00083 0.00408
O5 -0.00055 -0.00033 0.00627
O6 -0.01232 -0.02415 0.01924
O7 0.00230 -0.00041 -0.00619
O8 0.00050 -0.00059 -0.00155
O9 0.00161 0.02548 -0.01338
O10 0.00223 0.00023 -0.00306
O11 -0.00044 0.00184 -0.00526
O12 0.00043 0.00297 -0.00060
O13 0.00055 -0.00010 0.00478
O14 -0.00085 -0.00295 0.00174
O15 -0.00137 -0.00171 0.00277
O16 -0.00075 0.00019 0.00555
O17 -0.00206 0.00277 0.00341
O18 0.00105 0.00203 0.00235
O19 -0.00511 0.00748 0.01789
O20 0.00149 0.00109 0.01035
O21 0.01173 0.01515 0.00156
O22 -0.00899 -0.04708 -0.22579
O23 0.02271 -0.01835 0.00371
O24 -0.01126 -0.00530 -0.00406
O25 -0.01479 0.01732 0.01662
O26 -0.00412 0.00190 -0.00324
O27 -0.00256 -0.00330 0.00329
Rb1 0.00049 0.00070 0.00485
Rb2 0.00044 -0.00013 0.00318
Rb3 -0.00136 0.00205 -0.00366
Ag1 -0.00103 0.00103 -0.00342
Ag2 -0.00049 0.00110 -0.00235
Sb1 0.00215 -0.00037 -0.01017
Sb2 0.00144 0.01201 -0.00630
Sb3 -0.00928 -0.01755 0.02158
Sb4 0.00180 0.00679 0.00108
Sb5 0.00269 0.00003 -0.00869
Sb6 0.00164 -0.00264 -0.01825
Sb7 0.02001 0.02079 0.12062
Sb8 0.00134 0.01274 0.04998
Sb9 0.01242 -0.00815 -0.00478
Tl1 -0.00372 0.00060 -0.00552
Tl2 -0.00183 -0.00426 -0.00201

O22 moved by -0.00130 -0.00421 -0.01434
Li1 0.00435 -0.00128 -0.01226
Li2 -0.00029 0.00099 -0.00043
O1 0.00283 -0.00171 -0.00399
O2 -0.00226 0.00015 -0.00429
O3 0.00334 0.00146 -0.00172
O4 0.00365 0.00029 -0.00422
O5 -0.00047 0.00005 -0.00758
O6 0.01122 0.02470 -0.01933
O7 -0.00066 0.00081 0.00519
O8 -0.00160 0.00030 0.00214
O9 -0.00019 -0.02409 0.01341
O10 0.00079 0.00077 0.00502
O11 -0.00040 -0.00024 0.00490
O12 0.00005 -0.00375 0.00043
O13 0.00146 -0.00025 -0.00247
O14 -0.00307 0.00080 -0.00273
O15 -0.00105 0.00116 -0.00318
O16 0.00149 -0.00253 -0.00462
O17 -0.00248 0.00037 -0.00669
O18 -0.00152 -0.00116 -0.00228
O19 0.00490 -0.00807 -0.01565
O20 -0.00167 -0.00054 -0.01117
O21 -0.01243 -0.01418 -0.00273
O22 0.00815 0.04336 0.21315
O23 -0.02232 0.01900 -0.00424
O24 0.00847 0.00423 0.00300
O25 0.01598 -0.01755 -0.01524
O26 0.00300 -0.00088 0.00395
O27 0.00292 0.00056 -0.00261
Rb1 -0.00026 0.00013 -0.00243
Rb2 -0.00035 0.00051 0.00060
Rb3 0.00042 -0.00242 -0.00014
Ag1 0.00164 -0.00084 0.00124
Ag2 0.00057 -0.00325 0.00131
Sb1 -0.00510 -0.00027 0.00745
Sb2 -0.00363 -0.01085 0.00435
Sb3 0.00854 0.01813 -0.02074
Sb4 0.00056 -0.00520 0.00044
Sb5 0.00135 -0.00061 0.00997
Sb6 -0.00021 0.00298 0.01872
Sb7 -0.01786 -0.01834 -0.10637
Sb8 -0.00250 -0.01344 -0.04895
Sb9 -0.01230 0.00945 0.00337
Tl1 0.00050 -0.00055 0.00341
Tl2 0.00646 0.00180 0.00398

O23 moved by 0.01500 0.00000 0.00005
Li1 -0.00169 -0.00372 -0.00167
Li2 -0.00265 -0.00046 0.00092
O1 0.00084 0.00097 0.00128
O2 -0.00085 -0.00072 -0.00433
O3 0.00395 0.00069 0.00159
O4 0.01309 0.00079 0.00109
O5 0.00188 -0.00025 -0.00228
O6 0.02398 0.00906 -0.00728
O7 0.00165 0.00252 -0.00034
O8 -0.00562 0.00143 -0.00119
O9 0.00069 0.00932 0.00645
O10 -0.00050 0.00268 0.00271
O11 -0.00236 0.00276 0.00039
O12 -0.00130 -0.00141 -0.00007
O13 0.00107 0.00001 -0.00012
O14 0.00061 -0.00141 -0.00099
O15 -0.00087 -0.00079 -0.00001
O16 0.00022 -0.00039 -0.00082
O17 -0.00100 0.00081 -0.00228
O18 -0.00056 -0.00112 -0.00005
O19 0.00660 -0.00533 -0.00117
O20 0.00143 -0.00332 -0.00416
O21 -0.00586 -0.00277 0.00073
O22 0.01615 -0.01264 0.02624
O23 -0.17378 0.06221 -0.02892
O24 -0.00138 0.01154 -0.01258
O25 -0.00292 0.00201 0.00209
O26 0.00046 -0.00484 -0.01485
O27 0.00091 0.00000 -0.00151
Rb1 -0.00145 0.00255 0.00105
Rb2 0.00527 0.00462 0.00124
Rb3 -0.00019 0.00032 -0.00301
Ag1 0.00146 -0.00094 -0.00059
Ag2 0.00211 -0.00295 -0.00149
Sb1 -0.00382 -0.00059 -0.00156
Sb2 -0.00823 -0.01140 0.00777
Sb3 0.00251 -0.00156 -0.00137
Sb4 0.00071 -0.00494 0.00152
Sb5 0.00003 0.00032 0.00176
Sb6 -0.00454 0.00413 0.00258
Sb7 0.08159 -0.04552 0.00004
Sb8 0.04677 -0.01082 0.02691
Sb9 0.00359 0.00116 0.00655
Tl1 0.00010 -0.00025 -0.00047
Tl2 0.00188 -0.00175 0.00019

O23 moved by -0.01500 0.00000 -0.00005
Li1 0.00434 0.00202 0.00243
Li2 0.00123 0.00086 -0.00195
O1 0.00131 -0.00024 0.00057
O2 -0.00350 0.00177 -0.00020
O3 -0.00106 -0.00115 0.00217
O4 -0.00941 0.00032 -0.00118
O5 -0.00289 -0.00004 0.00099
O6 -0.02552 -0.00817 0.00709
O7 0.00002 -0.00218 -0.00065
O8 0.00453 -0.00176 0.00174
O9 0.00085 -0.00815 -0.00651
O10 0.00353 -0.00165 -0.00074
O11 0.00150 -0.00115 -0.00073
O12 0.00178 0.00065 -0.00011
O13 0.00093 -0.00036 0.00241
O14 -0.00452 -0.00073 -0.00004
O15 -0.00155 0.00023 -0.00040
O16 0.00053 -0.00198 0.00172
O17 -0.00354 0.00234 -0.00100
O18 0.00006 0.00195 0.00012
O19 -0.00649 0.00441 0.00297
O20 -0.00167 0.00400 0.00351
O21 0.00491 0.00328 -0.00198
O22 -0.01441 0.01088 -0.02507
O23 0.17862 -0.06750 0.02702
O24 -0.00128 -0.01262 0.01149
O25 0.00391 -0.00201 -0.00036
O26 -0.00152 0.00577 0.01545
O27 -0.00057 -0.00276 0.00219
Rb1 0.00168 -0.00172 0.00135
Rb2 -0.00461 -0.00388 0.00262
Rb3 -0.00076 -0.00077 -0.00055
Ag1 -0.00085 0.00113 -0.00162
Ag2 -0.00205 0.00080 0.00044
Sb1 0.00087 -0.00006 -0.00121
Sb2 0.00599 0.01272 -0.00975
Sb3 -0.00320 0.00231 0.00202
Sb4 0.00165 0.00646 0.00005
Sb5 0.00401 -0.00088 -0.00044
Sb6 0.00600 -0.00384 -0.00196
Sb7 -0.08660 0.05140 0.00165
Sb8 -0.04821 0.01061 -0.02568
Sb9 -0.00347 0.00012 -0.00798
Tl1 -0.00330 0.00029 -0.00162
Tl2 0.00273 -0.00076 0.00177

O23 moved by 0.00423 0.01439 0.00001
Li1 -0.00047 0.00191 0.00012
Li2 -0.00065 0.00222 -0.00020
O1 0.00106 0.00009 0.00137
O2 -0.00247 0.00106 -0.00078
O3 0.00032 -0.00227 0.00318
O4 -0.00277 -0.00070 -0.00209
O5 -0.00109 -0.00029 -0.00158
O6 0.00715 -0.00562 -0.00068
O7 0.00181 0.00379 -0.00078
O8 0.01137 0.01045 0.00066
O9 0.01606 0.01263 0.01343
O10 0.00205 0.00408 -0.00039
O11 0.00061 0.00435 -0.00100
O12 0.00082 0.00162 0.00003
O13 0.00119 0.00065 -0.00044
O14 -0.00116 -0.00058 -0.00183
O15 -0.00078 0.00087 -0.00086
O16 0.00090 -0.00259 0.00189
O17 -0.00282 0.00206 -0.00112
O18 0.00099 0.00381 -0.00043
O19 -0.00221 0.00189 0.00207
O20 -0.00472 0.00300 0.00492
O21 0.00118 0.03657 -0.00654
O22 -0.00858 -0.00820 -0.00813
O23 0.01301 -0.13270 -0.01194
O24 0.00271 0.00354 -0.01323
O25 0.00147 -0.00154 0.00260
O26 -0.00318 0.00153 0.00974
O27 -0.00058 -0.00344 0.00137
Rb1 0.00078 -0.00135 0.00150
Rb2 0.00487 0.00577 0.00125
Rb3 -0.00039 -0.00057 -0.00115
Ag1 0.00021 0.00114 -0.00141
Ag2 -0.00442 0.00853 -0.00533
Sb1 -0.00178 0.00177 -0.00106
Sb2 -0.00461 -0.00087 0.00046
Sb3 -0.00864 -0.02656 0.00913
Sb4 -0.00052 -0.00616 0.00372
Sb5 0.00232 -0.00049 0.00148
Sb6 0.00422 -0.00427 -0.00196
Sb7 -0.02159 0.05165 0.00406
Sb8 0.00116 0.03556 0.00998
Sb9 -0.00106 0.00043 -0.00674
Tl1 -0.00283 -0.00198 -0.00257
Tl2 0.00110 -0.00081 -0.00076

O23 moved by -0.00423 -0.01439 -0.00001
Li1 0.00314 -0.00369 0.00059
Li2 -0.00078 -0.00181 -0.00085
O1 0.00110 0.00063 0.00046
O2 -0.00188 -0.00002 -0.00377
O3 0.00256 0.00181 0.00055
O4 0.00647 0.00183 0.00194
O5 0.00007 0.00000 0.00025
O6 -0.00793 0.00676 0.00026
O7 -0.00023 -0.00331 -0.00015
O8 -0.01262 -0.01081 0.00005
O9 -0.01500 -0.01167 -0.01381
O10 0.00096 -0.00308 0.00229
O11 -0.00142 -0.00277 0.00063
O12 -0.00033 -0.00237 -0.00024
O13 0.00082 -0.00100 0.00271
O14 -0.00271 -0.00157 0.00079
O15 -0.00163 -0.00142 0.00043
O16 -0.00013 0.00025 -0.00102
O17 -0.00173 0.00109 -0.00216
O18 -0.00152 -0.00298 0.00051
O19 0.00231 -0.00284 -0.00029
O20 0.00443 -0.00235 -0.00558
O21 -0.00222 -0.03500 0.00526
O22 0.01070 0.00591 0.01017
O23 -0.01190 0.13269 0.01022
O24 -0.00523 -0.00459 0.01194
O25 -0.00048 0.00155 -0.00087
O26 0.00219 -0.00057 -0.00915
O27 0.00092 0.00068 -0.00071
Rb1 -0.00056 0.00220 0.00090
Rb2 -0.00444 -0.00524 0.00255
Rb3 -0.00056 0.00012 -0.00243
Ag1 0.00041 -0.00095 -0.00079
Ag2 0.00481 -0.01122 0.00473
Sb1 -0.00119 -0.00241 -0.00163
Sb2 0.00246 0.00186 -0.00242
Sb3 0.00798 0.02733 -0.00843
Sb4 0.00284 0.00767 -0.00208
Sb5 0.00170 -0.00007 -0.00013
Sb6 -0.00274 0.00459 0.00260
Sb7 0.01965 -0.05061 -0.00325
Sb8 -0.00267 -0.03583 -0.00867
Sb9 0.00118 0.00086 0.00537
Tl1 -0.00038 0.00203 0.00044
Tl2 0.00355 -0.00171 0.00275

O23 moved by 0.00130 0.00421 0.01434
Li1 -0.00216 -0.00107 0.00448
Li2 0.00158 0.00054 -0.00175
O1 0.00181 0.00180 0.00629
O2 -0.00295 0.00201 0.00300
O3 -0.00056 -0.00069 0.00367
O4 0.00658 -0.00023 0.00187
O5 -0.00095 0.00009 0.00286
O6 -0.00902 -0.00338 -0.00638
O7 0.00164 0.00090 -0.00726
O8 -0.00409 -0.00275 -0.00484
O9 0.01832 0.01959 0.00565
O10 0.00332 0.00068 -0.00076
O11 -0.00007 0.00127 -0.00476
O12 0.00113 0.00136 0.00213
O13 0.00085 -0.00052 0.00676
O14 -0.00484 -0.00148 0.00378
O15 -0.00194 -0.00164 0.00248
O16 -0.00063 0.00069 0.00138
O17 -0.00432 0.00373 0.00287
O18 -0.00035 0.00189 -0.00007
O19 -0.00197 0.00129 -0.00340
O20 -0.01398 0.01520 0.01192
O21 0.00156 0.01874 -0.01200
O22 0.02437 -0.01813 0.00454
O23 -0.02170 -0.04080 -0.21203
O24 -0.00952 -0.01938 0.01272
O25 0.00273 0.00180 0.01189
O26 -0.00422 0.00612 0.01563
O27 -0.00144 -0.00332 0.00487
Rb1 0.00054 0.00023 0.00269
Rb2 0.00230 0.00141 0.00479
Rb3 -0.00098 0.00041 -0.00460
Ag1 -0.00104 0.00268 -0.00564
Ag2 0.00063 -0.00256 0.00691
Sb1 -0.00078 -0.00020 -0.01063
Sb2 -0.00023 0.00638 -0.00031
Sb3 -0.00802 -0.01698 0.02277
Sb4 0.00466 0.01157 -0.00396
Sb5 0.00555 -0.00048 -0.00726
Sb6 0.01150 -0.00902 -0.00185
Sb7 -0.00331 0.01343 0.05204
Sb8 0.01500 0.01482 0.11591
Sb9 -0.00017 -0.00353 -0.01930
Tl1 -0.00425 -0.00170 -0.00381
Tl2 -0.00057 -0.00080 -0.00327

O23 moved by -0.00130 -0.00421 -0.01434
Li1 0.00483 -0.00070 -0.00383
Li2 -0.00304 -0.00015 0.00071
O1 0.00035 -0.00108 -0.00448
O2 -0.00137 -0.00099 -0.00760
O3 0.00343 0.00021 0.00003
O4 -0.00291 0.00135 -0.00209
O5 -0.00008 -0.00039 -0.00425
O6 0.00848 0.00451 0.00590
O7 -0.00003 -0.00049 0.00642
O8 0.00301 0.00249 0.00543
O9 -0.01744 -0.01894 -0.00580
O10 -0.00033 0.00033 0.00273
O11 -0.00077 0.00034 0.00451
O12 -0.00067 -0.00215 -0.00234
O13 0.00116 0.00018 -0.00452
O14 0.00100 -0.00066 -0.00486
O15 -0.00045 0.00110 -0.00293
O16 0.00142 -0.00309 -0.00053
O17 -0.00022 -0.00058 -0.00617
O18 -0.00014 -0.00102 0.00011
O19 0.00206 -0.00224 0.00520
O20 0.01356 -0.01439 -0.01249
O21 -0.00262 -0.01839 0.01076
O22 -0.02280 0.01648 -0.00241
O23 0.02434 0.04294 0.22731
O24 0.00715 0.01878 -0.01411
O25 -0.00179 -0.00178 -0.01021
O26 0.00340 -0.00536 -0.01537
O27 0.00180 0.00059 -0.00425
Rb1 -0.00032 0.00063 -0.00032
Rb2 -0.00222 -0.00105 -0.00108
Rb3 0.00003 -0.00085 0.00104
Ag1 0.00169 -0.00248 0.00342
Ag2 -0.00055 0.00025 -0.00783
Sb1 -0.00223 -0.00041 0.00804
Sb2 -0.00202 -0.00542 -0.00154
Sb3 0.00746 0.01800 -0.02249
Sb4 -0.00235 -0.01020 0.00559
Sb5 -0.00157 -0.00009 0.00868
Sb6 -0.01005 0.00933 0.00256
Sb7 0.00260 -0.01281 -0.05206
Sb8 -0.01844 -0.01664 -0.13008
Sb9 0.00034 0.00485 0.01815
Tl1 0.00106 0.00171 0.00174
Tl2 0.00523 -0.00173 0.00528

O24 moved by 0.01500 0.00000 0.00005
Li1 -0.00160 -0.00262 0.00018
Li2 0.03087 -0.01246 -0.01182
O1 -0.00017 0.00141 0.00121
O2 -0.00098 0.00050 -0.00163
O3 0.00232 -0.00067 0.00210
O4 0.00237 -0.00013 -0.00146
O5 0.00014 -0.00025 -0.00163
O6 0.00254 0.00383 -0.00339
O7 0.00207 0.00015 -0.00091
O8 -0.00135 0.00108 0.00075
O9 0.00349 0.00881 -0.00204
O10 -0.00298 -0.01051 0.00205
O11 -0.00467 0.01963 0.00918
O12 0.00083 0.00710 -0.00266
O13 -0.00404 0.00122 -0.00379
O14 0.03135 0.00866 -0.03268
O15 0.00152 0.00438 -0.00439
O16 0.00071 -0.00177 -0.00097
O17 -0.00016 -0.00074 -0.00452
O18 0.00005 0.00040 -0.00083
O19 0.00224 -0.00219 -0.00165
O20 0.00071 -0.00093 -0.00212
O21 -0.00318 -0.00553 -0.00417
O22 0.02378 0.00338 -0.01256
O23 -0.00005 0.00462 -0.00991
O24 -0.19642 -0.11217 0.06131
O25 0.00131 0.01675 0.01313
O26 -0.00817 -0.00039 0.00146
O27 -0.00436 -0.00912 -0.00435
Rb1 -0.00256 0.00001 0.00042
Rb2 0.00128 0.00195 0.00201
Rb3 -0.00426 0.00149 -0.00496
Ag1 0.00078 -0.00103 -0.00005
Ag2 0.00087 -0.00269 0.00052
Sb1 -0.00285 -0.00196 -0.00009
Sb2 -0.00248 -0.00104 0.00153
Sb3 0.01146 -0.00207 -0.00027
Sb4 0.03816 0.02015 -0.00819
Sb5 0.00375 0.00373 0.02003
Sb6 -0.00149 0.00116 0.00410
Sb7 -0.00285 0.00567 0.01682
Sb8 0.07292 0.05726 -0.01022
Sb9 0.01024 -0.00337 -0.00441
Tl1 -0.00044 0.00022 -0.00078
Tl2 -0.00068 -0.00192 -0.00033

O24 moved by -0.01500 0.00000 -0.00005
Li1 0.00429 0.00094 0.00053
Li2 -0.03029 0.01113 0.00962
O1 0.00232 -0.00071 0.00061
O2 -0.00338 0.00056 -0.00292
O3 0.00056 0.00021 0.00164
O4 0.00131 0.00124 0.00132
O5 -0.00115 -0.00003 0.00031
O6 -0.00335 -0.00283 0.00306
O7 -0.00043 0.00021 -0.00005
O8 0.00020 -0.00139 -0.00015
O9 -0.00211 -0.00772 0.00200
O10 0.00617 0.01131 -0.00019
O11 0.00372 -0.01792 -0.00942
O12 -0.00039 -0.00798 0.00252
O13 0.00592 -0.00160 0.00625
O14 -0.03431 -0.01058 0.03088
O15 -0.00394 -0.00490 0.00394
O16 0.00004 -0.00059 0.00188
O17 -0.00437 0.00386 0.00122
O18 -0.00056 0.00043 0.00091
O19 -0.00221 0.00132 0.00351
O20 -0.00092 0.00154 0.00135
O21 0.00222 0.00621 0.00290
O22 -0.02262 -0.00550 0.01490
O23 0.00007 -0.00361 0.00983
O24 0.19443 0.11770 -0.06225
O25 -0.00034 -0.01701 -0.01179
O26 0.00729 0.00144 -0.00087
O27 0.00464 0.00642 0.00506
Rb1 0.00279 0.00080 0.00197
Rb2 -0.00115 -0.00158 0.00189
Rb3 0.00329 -0.00197 0.00142
Ag1 -0.00017 0.00124 -0.00215
Ag2 -0.00082 0.00057 -0.00157
Sb1 -0.00012 0.00131 -0.00264
Sb2 0.00030 0.00221 -0.00349
Sb3 -0.01209 0.00303 0.00108
Sb4 -0.03578 -0.01784 0.00946
Sb5 0.00045 -0.00433 -0.01864
Sb6 0.00297 -0.00084 -0.00348
Sb7 0.00279 -0.00568 -0.01693
Sb8 -0.07765 -0.06310 0.01245
Sb9 -0.01018 0.00469 0.00305
Tl1 -0.00277 -0.00018 -0.00133
Tl2 0.00533 -0.00054 0.00230

O24 moved by 0.00423 0.01439 0.00001
Li1 0.00035 -0.00284 0.00044
Li2 -0.00358 0.02038 0.00094
O1 0.00087 0.00251 0.00190
O2 -0.00248 0.00336 0.00199
O3 0.00122 -0.00105 0.00223
O4 0.00106 0.00068 -0.00203
O5 -0.00105 0.00060 -0.00173
O6 0.00326 0.00408 -0.00282
O7 0.00027 0.00362 0.00190
O8 -0.00114 0.00286 0.00243
O9 0.00980 0.01710 -0.00307
O10 -0.01331 0.02869 0.00431
O11 0.00387 0.03132 0.01562
O12 0.00831 0.01906 -0.00558
O13 0.00391 0.00040 -0.01435
O14 0.02737 -0.00250 -0.02680
O15 0.00251 0.00579 -0.00465
O16 0.00110 -0.00292 -0.00063
O17 -0.00223 -0.00047 -0.00463
O18 -0.00022 0.00035 -0.00021
O19 0.00073 -0.00229 -0.00070
O20 0.00098 -0.00239 -0.00212
O21 -0.00701 -0.00629 0.00644
O22 0.01469 -0.00542 -0.00665
O23 0.01160 0.00239 -0.02318
O24 -0.16453 -0.36405 0.08651
O25 0.01039 0.01699 0.01997
O26 -0.00629 0.04829 0.01559
O27 -0.00845 -0.01066 0.00909
Rb1 -0.00071 -0.00220 0.00087
Rb2 0.00081 0.00460 0.00085
Rb3 -0.00091 0.00228 -0.00174
Ag1 0.00067 -0.00246 0.00125
Ag2 0.00083 -0.00444 0.00160
Sb1 -0.00271 -0.00478 -0.00110
Sb2 -0.00153 -0.00356 0.00050
Sb3 0.01136 -0.01802 -0.01860
Sb4 0.03831 0.10460 -0.04074
Sb5 0.00184 0.01450 0.01648
Sb6 -0.00043 0.00269 0.00276
Sb7 -0.00436 0.01668 0.01059
Sb8 0.06370 0.10293 -0.01835
Sb9 0.00302 -0.01501 -0.02476
Tl1 -0.00135 0.00122 -0.00208
Tl2 -0.00056 -0.00661 0.00226

O24 moved by -0.00423 -0.01439 -0.00001
Li1 0.00235 0.00107 0.00027
Li2 0.00233 -0.01998 -0.00205
O1 0.00129 -0.00179 -0.00010
O2 -0.00185 -0.00232 -0.00661
O3 0.00165 0.00060 0.00148
O4 0.00261 0.00046 0.00187
O5 0.00003 -0.00089 0.00039
O6 -0.00405 -0.00298 0.00240
O7 0.00134 -0.00320 -0.00279
O8 -0.00003 -0.00314 -0.00178
O9 -0.00837 -0.01582 0.00300
O10 0.01585 -0.02722 -0.00239
O11 -0.00442 -0.02889 -0.01536
O12 -0.00789 -0.01993 0.00539
O13 -0.00197 -0.00086 0.01649
O14 -0.03077 0.00003 0.02543
O15 -0.00491 -0.00633 0.00422
O16 -0.00033 0.00054 0.00151
O17 -0.00231 0.00360 0.00132
O18 -0.00029 0.00048 0.00028
O19 -0.00069 0.00138 0.00251
O20 -0.00120 0.00299 0.00135
O21 0.00597 0.00679 -0.00770
O22 -0.01263 0.00356 0.00857
O23 -0.01169 -0.00124 0.02320
O24 0.16732 0.36282 -0.08394
O25 -0.00966 -0.01712 -0.01870
O26 0.00573 -0.04874 -0.01517
O27 0.00878 0.00802 -0.00833
Rb1 0.00092 0.00306 0.00151
Rb2 -0.00072 -0.00423 0.00291
Rb3 -0.00009 -0.00271 -0.00185
Ag1 -0.00004 0.00264 -0.00343
Ag2 -0.00080 0.00230 -0.00265
Sb1 -0.00026 0.00412 -0.00155
Sb2 -0.00064 0.00466 -0.00247
Sb3 -0.01183 0.01883 0.01908
Sb4 -0.03162 -0.09050 0.03567
Sb5 0.00228 -0.01501 -0.01516
Sb6 0.00190 -0.00235 -0.00210
Sb7 0.00433 -0.01660 -0.01034
Sb8 -0.07607 -0.11523 0.02230
Sb9 -0.00292 0.01620 0.02360
Tl1 -0.00185 -0.00116 -0.00002
Tl2 0.00524 0.00407 -0.00024

O24 moved by 0.00130 0.00421 0.01434
Li1 0.00134 -0.00033 0.00118
Li2 -0.01119 0.01052 0.01357
O1 0.00067 0.00140 0.00323
O2 -0.00227 0.00159 -0.00174
O3 0.00162 -0.00027 0.00467
O4 0.00226 0.00000 0.00212
O5 -0.00024 0.00000 0.00134
O6 -0.00117 -0.00031 0.00048
O7 0.00046 0.00069 -0.00102
O8 -0.00139 0.00028 0.00197
O9 0.00102 0.00259 -0.00249
O10 -0.00174 0.00285 -0.00704
O11 0.00360 0.01573 -0.00012
O12 0.00046 0.00082 -0.00176
O13 -0.00304 -0.00621 0.00990
O14 -0.00983 -0.00620 -0.00441
O15 -0.00231 -0.00114 0.00108
O16 -0.00054 -0.00047 0.00331
O17 -0.00359 0.00229 0.00038
O18 -0.00075 0.00036 0.00142
O19 -0.00017 0.00022 0.00230
O20 -0.00070 0.00099 0.00235
O21 -0.00537 0.00622 0.00716
O22 -0.00342 -0.00288 -0.00392
O23 -0.00820 -0.00813 0.01023
O24 0.00818 -0.03973 -0.07793
O25 0.00879 0.01442 0.00629
O26 -0.00147 0.00673 -0.00834
O27 -0.00567 0.00519 0.01121
Rb1 -0.00017 -0.00011 0.00259
Rb2 -0.00120 0.00155 0.00328
Rb3 -0.00282 0.00096 -0.00270
Ag1 -0.00047 0.00169 -0.00295
Ag2 -0.00084 0.00055 -0.00217
Sb1 0.00009 0.00015 -0.00622
Sb2 -0.00002 0.00119 -0.00394
Sb3 0.00451 -0.00915 0.00254
Sb4 -0.00145 -0.01057 0.03163
Sb5 0.01085 0.00152 -0.00599
Sb6 0.00264 -0.00179 -0.00442
Sb7 0.00919 -0.00049 -0.00352
Sb8 0.01463 0.02066 0.02108
Sb9 0.00200 -0.01067 -0.00169
Tl1 -0.00308 0.00012 -0.00432
Tl2 0.00081 -0.00286 0.00138

O24 moved by -0.00130 -0.00421 -0.01434
Li1 0.00134 -0.00142 -0.00046
Li2 0.01032 -0.01042 -0.01460
O1 0.00147 -0.00069 -0.00140
O2 -0.00209 -0.00055 -0.00280
O3 0.00128 -0.00020 -0.00093
O4 0.00142 0.00111 -0.00227
O5 -0.00079 -0.00029 -0.00267
O6 0.00040 0.00138 -0.00089
O7 0.00117 -0.00029 0.00008
O8 0.00025 -0.00058 -0.00139
O9 0.00040 -0.00143 0.00246
O10 0.00474 -0.00194 0.00900
O11 -0.00433 -0.01391 -0.00012
O12 0.00002 -0.00164 0.00161
O13 0.00510 0.00601 -0.00786
O14 0.00601 0.00398 0.00343
O15 -0.00009 0.00059 -0.00150
O16 0.00132 -0.00190 -0.00244
O17 -0.00094 0.00085 -0.00367
O18 0.00024 0.00048 -0.00135
O19 0.00022 -0.00113 -0.00049
O20 0.00049 -0.00040 -0.00314
O21 0.00422 -0.00547 -0.00822
O22 0.00548 0.00086 0.00582
O23 0.00811 0.00907 -0.01040
O24 -0.01208 0.03911 0.07565
O25 -0.00804 -0.01472 -0.00480
O26 0.00051 -0.00573 0.00905
O27 0.00620 -0.00816 -0.01083
Rb1 0.00040 0.00094 -0.00020
Rb2 0.00146 -0.00116 0.00085
Rb3 0.00187 -0.00142 -0.00088
Ag1 0.00110 -0.00152 0.00078
Ag2 0.00089 -0.00269 0.00114
Sb1 -0.00306 -0.00079 0.00351
Sb2 -0.00217 -0.00007 0.00201
Sb3 -0.00517 0.00994 -0.00184
Sb4 0.00368 0.01150 -0.02945
Sb5 -0.00689 -0.00212 0.00731
Sb6 -0.00120 0.00212 0.00507
Sb7 -0.00917 0.00064 0.00371
Sb8 -0.01591 -0.02030 -0.01994
Sb9 -0.00187 0.01202 0.00025
Tl1 -0.00012 -0.00007 0.00222
Tl2 0.00384 0.00036 0.00059

O25 moved by 0.01500 0.00000 0.00005
Li1 -0.00089 -0.00122 0.00141
Li2 -0.00427 -0.00256 -0.00187
O1 0.00265 -0.00236 -0.00213
O2 0.01153 -0.00467 -0.00448
O3 0.00295 -0.00062 0.00135
O4 0.00371 -0.00003 -0.00024
O5 0.00127 0.00019 0.00134
O6 0.00044 0.00146 -0.00126
O7 0.00328 -0.00025 -0.00120
O8 -0.00078 0.00022 -0.00131
O9 0.00121 0.01408 -0.01381
O10 -0.00230 0.00354 -0.00032
O11 -0.00296 0.00327 0.00181
O12 -0.00568 -0.00673 0.00161
O13 -0.00167 0.00222 -0.00030
O14 -0.00006 0.00164 0.00046
O15 0.00072 0.00000 -0.00036
O16 0.00150 -0.00121 -0.00196
O17 0.00521 0.00013 -0.00370
O18 0.00019 0.00123 -0.00040
O19 0.00138 -0.00175 -0.00072
O20 -0.00021 -0.00022 0.00021
O21 -0.00186 -0.00015 -0.00101
O22 0.00172 -0.00695 -0.01337
O23 -0.00342 0.00256 0.00189
O24 -0.00052 0.00973 0.00515
O25 -0.20939 0.06790 -0.01663
O26 0.02207 -0.01161 0.02882
O27 0.03326 0.01540 -0.01492
Rb1 -0.00179 0.00264 0.00107
Rb2 -0.00051 -0.00024 0.00116
Rb3 0.00127 -0.00426 -0.00214
Ag1 0.00249 -0.00031 -0.00088
Ag2 0.00062 -0.00121 -0.00078
Sb1 -0.00845 0.00228 -0.00092
Sb2 -0.00314 -0.00008 -0.00127
Sb3 0.00008 -0.00484 0.00181
Sb4 0.00564 -0.00364 -0.00135
Sb5 -0.00715 -0.01543 0.00916
Sb6 -0.00163 0.00157 0.00244
Sb7 0.00301 -0.00033 0.00608
Sb8 0.04961 -0.00961 0.02411
Sb9 0.09758 -0.05165 -0.00466
Tl1 0.00060 -0.00066 -0.00024
Tl2 0.00270 0.00251 0.00234

O25 moved by -0.01500 0.00000 -0.00005
Li1 0.00355 -0.00050 -0.00070
Li2 0.00286 0.00294 0.00079
O1 -0.00050 0.00301 0.00387
O2 -0.01597 0.00576 -0.00003
O3 -0.00007 0.00016 0.00236
O4 -0.00004 0.00116 0.00008
O5 -0.00230 -0.00050 -0.00271
O6 -0.00121 -0.00039 0.00084
O7 -0.00162 0.00066 0.00024
O8 -0.00037 -0.00052 0.00188
O9 0.00032 -0.01289 0.01374
O10 0.00535 -0.00252 0.00230
O11 0.00212 -0.00169 -0.00215
O12 0.00610 0.00611 -0.00179
O13 0.00366 -0.00256 0.00263
O14 -0.00385 -0.00372 -0.00144
O15 -0.00314 -0.00055 -0.00006
O16 -0.00073 -0.00115 0.00280
O17 -0.00972 0.00299 0.00038
O18 -0.00069 -0.00039 0.00046
O19 -0.00134 0.00084 0.00252
O20 0.00000 0.00082 -0.00104
O21 0.00084 0.00077 -0.00025
O22 0.00033 0.00491 0.01536
O23 0.00341 -0.00149 -0.00235
O24 -0.00220 -0.01079 -0.00630
O25 0.20375 -0.06120 0.02038
O26 -0.02268 0.01224 -0.02727
O27 -0.03195 -0.01778 0.01516
Rb1 0.00202 -0.00180 0.00131
Rb2 0.00059 0.00060 0.00261
Rb3 -0.00226 0.00397 -0.00147
Ag1 -0.00190 0.00051 -0.00129
Ag2 -0.00055 -0.00095 -0.00024
Sb1 0.00552 -0.00291 -0.00176
Sb2 0.00094 0.00120 -0.00062
Sb3 -0.00077 0.00555 -0.00111
Sb4 -0.00330 0.00512 0.00291
Sb5 0.01118 0.01475 -0.00782
Sb6 0.00307 -0.00124 -0.00175
Sb7 -0.00303 0.00046 -0.00585
Sb8 -0.05191 0.00921 -0.02324
Sb9 -0.09115 0.04652 0.00105
Tl1 -0.00380 0.00070 -0.00185
Tl2 0.00144 -0.00545 -0.00057

O25 moved by 0.00423 0.01439 0.00001
Li1 0.00180 0.00129 0.00047
Li2 -0.00351 0.00252 -0.00055
O1 -0.00272 0.00261 0.00586
O2 0.00018 0.00164 -0.00096
O3 0.00036 -0.00213 0.00310
O4 0.00131 0.00109 0.00084
O5 -0.00055 0.00117 0.00015
O6 -0.00142 -0.00187 0.00136
O7 0.00153 0.00052 -0.00159
O8 -0.00064 0.00028 -0.00086
O9 0.00520 0.00372 -0.01348
O10 0.00177 0.00435 -0.00027
O11 0.00022 0.00420 -0.00190
O12 0.00121 0.03393 -0.00711
O13 0.00344 0.00519 0.00109
O14 -0.00155 0.00302 -0.00234
O15 -0.00178 0.00257 -0.00098
O16 0.00047 -0.00079 0.00019
O17 -0.00179 0.00028 -0.00283
O18 0.00008 0.00117 -0.00021
O19 -0.00049 0.00040 0.00318
O20 -0.00007 -0.00029 0.00096
O21 0.00007 0.00222 -0.00026
O22 -0.00224 0.00182 0.01347
O23 0.00096 -0.00102 0.00260
O24 0.01529 0.01479 0.01075
O25 0.00382 -0.13260 -0.01444
O26 -0.00476 -0.00985 -0.00500
O27 0.01565 -0.00357 -0.00486
Rb1 0.00074 -0.00116 0.00175
Rb2 -0.00051 0.00048 0.00080
Rb3 -0.00236 0.00546 -0.00119
Ag1 -0.00050 -0.00074 -0.00218
Ag2 -0.00009 -0.00099 -0.00076
Sb1 0.00248 -0.00429 -0.00462
Sb2 -0.00064 0.00111 -0.00107
Sb3 -0.00148 -0.00543 0.00244
Sb4 -0.00900 -0.02590 0.01203
Sb5 0.00020 -0.00478 0.00265
Sb6 0.00086 0.00165 -0.00060
Sb7 -0.00079 -0.00065 -0.00882
Sb8 0.00195 0.03251 0.00193
Sb9 -0.02780 0.05682 0.01038
Tl1 -0.00152 0.00099 -0.00043
Tl2 0.00663 0.00825 0.00132

O25 moved by -0.00423 -0.01439 -0.00001
Li1 0.00088 -0.00300 0.00025
Li2 0.00209 -0.00205 -0.00050
O1 0.00493 -0.00196 -0.00415
O2 -0.00464 -0.00055 -0.00355
O3 0.00252 0.00167 0.00063
O4 0.00237 0.00003 -0.00100
O5 -0.00047 -0.00146 -0.00150
O6 0.00064 0.00292 -0.00175
O7 0.00010 -0.00010 0.00065
O8 -0.00050 -0.00058 0.00144
O9 -0.00385 -0.00250 0.01357
O10 0.00123 -0.00328 0.00225
O11 -0.00107 -0.00257 0.00164
O12 -0.00058 -0.03564 0.00702
O13 -0.00141 -0.00555 0.00111
O14 -0.00229 -0.00523 0.00126
O15 -0.00063 -0.00312 0.00053
O16 0.00030 -0.00159 0.00070
O17 -0.00277 0.00285 -0.00046
O18 -0.00059 -0.00034 0.00028
O19 0.00053 -0.00129 -0.00136
O20 -0.00013 0.00088 -0.00175
O21 -0.00110 -0.00161 -0.00097
O22 0.00418 -0.00385 -0.01138
O23 -0.00095 0.00206 -0.00307
O24 -0.01751 -0.01558 -0.01158
O25 -0.00341 0.13352 0.01694
O26 0.00345 0.01097 0.00553
O27 -0.01529 0.00067 0.00554
Rb1 -0.00051 0.00196 0.00062
Rb2 0.00058 -0.00010 0.00296
Rb3 0.00118 -0.00549 -0.00246
Ag1 0.00112 0.00091 0.00002
Ag2 0.00015 -0.00117 -0.00026
Sb1 -0.00546 0.00362 0.00194
Sb2 -0.00156 0.00002 -0.00084
Sb3 0.00083 0.00611 -0.00182
Sb4 0.01135 0.02732 -0.01046
Sb5 0.00384 0.00438 -0.00128
Sb6 0.00059 -0.00132 0.00124
Sb7 0.00076 0.00078 0.00894
Sb8 -0.00412 -0.03270 -0.00124
Sb9 0.02947 -0.05602 -0.01249
Tl1 -0.00169 -0.00094 -0.00167
Tl2 -0.00257 -0.01111 0.00053

O25 moved by 0.00130 0.00421 0.01434
Li1 0.00389 -0.00038 -0.00012
Li2 -0.00424 -0.00010 0.00439
O1 -0.00938 0.01149 0.01156
O2 -0.00016 0.00150 -0.00468
O3 -0.00104 -0.00179 0.00438
O4 -0.00003 0.00239 0.00386
O5 -0.00127 0.00076 0.00153
O6 -0.00238 -0.00186 0.00430
O7 -0.00216 -0.00055 0.00415
O8 -0.00014 -0.00227 0.00759
O9 -0.01120 -0.02340 0.01833
O10 0.00003 0.00239 -0.00445
O11 0.00114 0.00133 -0.00209
O12 0.00293 0.01792 -0.01137
O13 0.00200 0.00044 -0.00206
O14 -0.00028 -0.00093 -0.00741
O15 -0.00141 0.00249 -0.00109
O16 -0.00085 -0.00161 0.00259
O17 -0.00328 0.00112 0.00003
O18 0.00025 -0.00073 0.00234
O19 -0.00123 0.00141 0.00664
O20 0.00032 0.00107 0.00368
O21 0.00131 0.00224 0.00300
O22 -0.00353 0.00723 0.01886
O23 0.00142 0.00146 0.01117
O24 0.01566 0.01997 0.00258
O25 -0.01795 -0.04970 -0.22144
O26 0.02614 -0.01519 0.00168
O27 -0.01320 -0.01126 -0.00314
Rb1 0.00010 0.00059 0.00236
Rb2 -0.00065 -0.00006 -0.00104
Rb3 -0.00038 0.00027 0.00125
Ag1 -0.00187 -0.00128 -0.00230
Ag2 -0.00099 0.00025 -0.00276
Sb1 0.00952 -0.00704 -0.00564
Sb2 0.00153 0.00186 -0.00921
Sb3 0.00248 0.01283 -0.00682
Sb4 -0.00783 -0.01910 0.01913
Sb5 0.00356 0.00708 0.00131
Sb6 0.00234 -0.00001 -0.00705
Sb7 -0.00032 -0.00502 -0.01876
Sb8 0.02204 0.01702 0.12496
Sb9 -0.00873 0.02346 0.05123
Tl1 -0.00485 0.00452 -0.00705
Tl2 0.00269 -0.00085 0.00559

O25 moved by -0.00130 -0.00421 -0.01434
Li1 -0.00118 -0.00133 0.00082
Li2 0.00282 0.00054 -0.00539
O1 0.01170 -0.01098 -0.00992
O2 -0.00421 -0.00042 0.00014
O3 0.00394 0.00134 -0.00062
O4 0.00371 -0.00128 -0.00400
O5 0.00025 -0.00103 -0.00281
O6 0.00158 0.00289 -0.00465
O7 0.00374 0.00095 -0.00505
O8 -0.00101 0.00199 -0.00698
O9 0.01234 0.02405 -0.01809
O10 0.00300 -0.00138 0.00633
O11 -0.00194 0.00028 0.00175
O12 -0.00238 -0.01837 0.01116
O13 0.00001 -0.00077 0.00434
O14 -0.00357 -0.00122 0.00628
O15 -0.00101 -0.00306 0.00069
O16 0.00162 -0.00076 -0.00165
O17 -0.00133 0.00202 -0.00326
O18 -0.00077 0.00156 -0.00225
O19 0.00125 -0.00228 -0.00477
O20 -0.00054 -0.00047 -0.00444
O21 -0.00232 -0.00161 -0.00424
O22 0.00530 -0.00903 -0.01649
O23 -0.00138 -0.00043 -0.01159
O24 -0.01778 -0.02052 -0.00368
O25 0.01550 0.04875 0.20743
O26 -0.02680 0.01580 -0.00126
O27 0.01325 0.00833 0.00401
Rb1 0.00016 0.00022 0.00005
Rb2 0.00071 0.00043 0.00480
Rb3 -0.00055 -0.00080 -0.00478
Ag1 0.00250 0.00147 0.00008
Ag2 0.00103 -0.00239 0.00171
Sb1 -0.01253 0.00639 0.00286
Sb2 -0.00369 -0.00073 0.00719
Sb3 -0.00315 -0.01197 0.00742
Sb4 0.01002 0.02029 -0.01724
Sb5 0.00055 -0.00745 -0.00004
Sb6 -0.00086 0.00033 0.00759
Sb7 0.00027 0.00511 0.01867
Sb8 -0.02149 -0.01551 -0.10909
Sb9 0.00975 -0.02277 -0.05249
Tl1 0.00165 -0.00453 0.00497
Tl2 0.00183 -0.00169 -0.00352

O26 moved by 0.01500 0.00000 0.00005
Li1 -0.00483 0.00049 -0.00021
Li2 0.00734 0.00145 -0.00317
O1 -0.00228 0.00180 0.00238
O2 0.00228 -0.00725 -0.02043
O3 0.00208 0.00071 0.00045
O4 0.00190 0.00060 0.00009
O5 0.00109 -0.00145 -0.00244
O6 0.00155 0.00083 -0.00098
O7 0.00766 -0.00096 -0.00086
O8 0.00111 -0.00040 -0.00153
O9 0.01774 0.00646 -0.00646
O10 0.00283 0.00200 0.00140
O11 -0.00212 0.00287 -0.00044
O12 0.00260 0.01018 0.00580
O13 -0.00090 0.00324 0.00300
O14 -0.00369 0.00307 -0.00051
O15 -0.00260 -0.00214 -0.00028
O16 0.00059 -0.00100 -0.00121
O17 0.00001 0.00082 -0.00195
O18 0.00023 0.00043 -0.00012
O19 0.00126 -0.00144 0.00114
O20 0.00104 -0.00044 -0.00103
O21 -0.00014 -0.00047 -0.00081
O22 0.00667 -0.00648 -0.00168
O23 0.00093 -0.00247 -0.00323
O24 -0.00895 -0.00452 0.00019
O25 0.02262 -0.01074 0.02924
O26 -0.20757 0.06278 -0.02087
O27 -0.00121 0.01065 -0.01445
Rb1 0.00215 -0.00058 0.00038
Rb2 0.00081 -0.00123 0.00079
Rb3 -0.00192 0.00192 -0.00226
Ag1 0.00019 -0.00015 -0.00156
Ag2 0.00129 -0.00172 -0.00004
Sb1 0.00147 0.00125 0.00597
Sb2 -0.00341 0.00095 0.00028
Sb3 -0.00595 -0.00952 0.00749
Sb4 0.00410 -0.00346 -0.00180
Sb5 -0.00037 -0.00592 0.00268
Sb6 -0.00174 0.00023 0.00090
Sb7 -0.00503 0.00426 0.00289
Sb8 0.11268 -0.05029 -0.00730
Sb9 0.05638 -0.00098 0.03367
Tl1 -0.00103 0.00027 -0.00141
Tl2 -0.00685 -0.00365 -0.00170

O26 moved by -0.01500 0.00000 -0.00005
Li1 0.00747 -0.00224 0.00090
Li2 -0.00839 -0.00030 0.00189
O1 0.00444 -0.00108 -0.00049
O2 -0.00666 0.00828 0.01585
O3 0.00079 -0.00117 0.00329
O4 0.00177 0.00053 -0.00020
O5 -0.00211 0.00116 0.00113
O6 -0.00234 0.00024 0.00062
O7 -0.00605 0.00134 0.00000
O8 -0.00224 0.00009 0.00216
O9 -0.01691 -0.00554 0.00658
O10 0.00023 -0.00103 0.00050
O11 0.00131 -0.00129 0.00008
O12 -0.00194 -0.01089 -0.00608
O13 0.00292 -0.00358 -0.00072
O14 -0.00021 -0.00520 -0.00058
O15 0.00019 0.00159 -0.00013
O16 0.00018 -0.00137 0.00212
O17 -0.00459 0.00232 -0.00132
O18 -0.00075 0.00039 0.00021
O19 -0.00122 0.00055 0.00069
O20 -0.00126 0.00104 0.00027
O21 -0.00088 0.00108 -0.00043
O22 -0.00462 0.00439 0.00362
O23 -0.00096 0.00361 0.00300
O24 0.00652 0.00337 -0.00140
O25 -0.02212 0.01105 -0.02854
O26 0.21447 -0.06903 0.02004
O27 0.00138 -0.01359 0.01527
Rb1 -0.00188 0.00130 0.00204
Rb2 -0.00074 0.00158 0.00296
Rb3 0.00097 -0.00238 -0.00129
Ag1 0.00042 0.00034 -0.00064
Ag2 -0.00124 -0.00041 -0.00101
Sb1 -0.00444 -0.00194 -0.00880
Sb2 0.00123 0.00017 -0.00231
Sb3 0.00526 0.01052 -0.00693
Sb4 -0.00181 0.00481 0.00350
Sb5 0.00448 0.00548 -0.00135
Sb6 0.00323 0.00009 -0.00030
Sb7 0.00504 -0.00421 -0.00281
Sb8 -0.12232 0.05655 0.01080
Sb9 -0.05591 0.00235 -0.03524
Tl1 -0.00219 -0.00021 -0.00069
Tl2 0.01149 0.00117 0.00372

O26 moved by 0.00423 0.01439 0.00001
Li1 -0.00044 0.00043 0.00027
Li2 0.00167 0.01860 -0.00400
O1 0.00161 -0.00004 0.00398
O2 -0.00580 0.00277 0.00866
O3 0.00098 -0.00173 0.00305
O4 0.00218 0.00054 0.00088
O5 -0.00096 0.00058 0.00092
O6 -0.00099 -0.00047 0.00037
O7 0.00127 -0.00039 -0.00153
O8 -0.00076 -0.00020 -0.00028
O9 0.00960 -0.00158 -0.00247
O10 0.00029 0.00594 0.00094
O11 0.00325 0.00738 -0.00003
O12 0.01788 0.01928 0.01051
O13 0.00139 0.00487 0.00031
O14 0.00096 0.00470 -0.00313
O15 -0.00024 0.00227 -0.00023
O16 0.00089 -0.00071 -0.00070
O17 -0.00097 0.00111 -0.00204
O18 -0.00014 0.00086 -0.00009
O19 -0.00027 0.00025 0.00034
O20 -0.00076 0.00080 0.00035
O21 -0.00050 0.00210 -0.00045
O22 -0.00197 0.00011 0.00123
O23 -0.00486 0.00222 0.00444
O24 -0.00437 0.04778 -0.00841
O25 -0.00446 -0.01020 -0.00337
O26 0.00274 -0.15560 -0.01902
O27 0.00306 0.00383 -0.01513
Rb1 -0.00154 0.00674 0.00144
Rb2 -0.00123 -0.00125 -0.00031
Rb3 0.00030 -0.00124 -0.00150
Ag1 -0.00037 -0.00011 -0.00232
Ag2 -0.00004 -0.00025 -0.00073
Sb1 -0.00226 -0.00211 -0.00846
Sb2 -0.00149 0.00139 -0.00171
Sb3 -0.00297 -0.00437 0.00268
Sb4 -0.00917 -0.03000 0.01333
Sb5 -0.00088 -0.00654 0.00418
Sb6 0.00107 0.00071 0.00105
Sb7 0.00406 -0.00369 -0.00141
Sb8 -0.01702 0.05038 0.01032
Sb9 0.01096 0.03441 0.00930
Tl1 -0.00142 0.00007 -0.00108
Tl2 0.00172 0.00032 -0.00012

O26 moved by -0.00423 -0.01439 -0.00001
Li1 0.00310 -0.00214 0.00045
Li2 -0.00194 -0.01624 0.00225
O1 0.00054 0.00079 -0.00209
O2 0.00154 -0.00173 -0.01330
O3 0.00190 0.00127 0.00069
O4 0.00150 0.00058 -0.00102
O5 -0.00006 -0.00087 -0.00224
O6 0.00021 0.00152 -0.00076
O7 0.00039 0.00081 0.00061
O8 -0.00039 -0.00010 0.00089
O9 -0.00822 0.00279 0.00241
O10 0.00267 -0.00483 0.00103
O11 -0.00413 -0.00575 -0.00023
O12 -0.01779 -0.02032 -0.01107
O13 0.00062 -0.00525 0.00188
O14 -0.00479 -0.00682 0.00200
O15 -0.00215 -0.00281 -0.00021
O16 -0.00012 -0.00167 0.00159
O17 -0.00357 0.00202 -0.00124
O18 -0.00037 -0.00003 0.00017
O19 0.00032 -0.00115 0.00150
O20 0.00055 -0.00020 -0.00111
O21 -0.00054 -0.00150 -0.00077
O22 0.00404 -0.00225 0.00069
O23 0.00482 -0.00115 -0.00475
O24 0.00166 -0.04752 0.00715
O25 0.00573 0.01004 0.00524
O26 -0.00452 0.15431 0.02032
O27 -0.00274 -0.00669 0.01572
Rb1 0.00201 -0.00632 0.00103
Rb2 0.00129 0.00161 0.00403
Rb3 -0.00126 0.00082 -0.00205
Ag1 0.00099 0.00029 0.00016
Ag2 0.00010 -0.00189 -0.00030
Sb1 -0.00070 0.00143 0.00573
Sb2 -0.00071 -0.00026 -0.00025
Sb3 0.00234 0.00505 -0.00210
Sb4 0.01146 0.03136 -0.01162
Sb5 0.00492 0.00610 -0.00277
Sb6 0.00038 -0.00039 -0.00044
Sb7 -0.00409 0.00381 0.00151
Sb8 0.01445 -0.05073 -0.00895
Sb9 -0.01054 -0.03309 -0.01084
Tl1 -0.00178 -0.00001 -0.00104
Tl2 0.00287 -0.00289 0.00211

O26 moved by 0.00130 0.00421 0.01434
Li1 0.00021 -0.00123 0.00090
Li2 -0.00252 0.00227 0.01263
O1 0.00359 0.00287 0.01111
O2 -0.00769 0.00913 0.01608
O3 0.00014 -0.00164 0.00578
O4 0.00261 0.00154 0.00489
O5 -0.00163 0.00168 0.00444
O6 -0.00253 -0.00038 0.00206
O7 0.00189 -0.00169 0.00148
O8 -0.00119 -0.00080 0.00333
O9 -0.00777 -0.00295 -0.00410
O10 0.00109 0.00288 -0.00381
O11 0.00007 0.00082 -0.00350
O12 0.01566 0.02059 0.00021
O13 0.00324 0.00081 -0.00023
O14 -0.00076 -0.00085 -0.00620
O15 -0.00021 0.00226 0.00120
O16 -0.00024 -0.00178 0.00539
O17 -0.00511 0.00211 0.00161
O18 -0.00076 -0.00070 0.00225
O19 -0.00072 0.00049 0.00284
O20 -0.00205 0.00281 0.00430
O21 -0.00014 0.00332 -0.00036
O22 -0.00235 0.00048 -0.00270
O23 -0.01605 0.01479 0.01406
O24 -0.00104 0.02829 -0.01611
O25 0.02568 -0.01596 0.00267
O26 -0.01722 -0.05759 -0.19595
O27 -0.00992 -0.02400 0.01742
Rb1 -0.00050 0.00283 0.00442
Rb2 -0.00218 -0.00280 -0.00138
Rb3 -0.00017 -0.00006 -0.00097
Ag1 -0.00108 0.00021 -0.00387
Ag2 -0.00075 0.00198 -0.00547
Sb1 -0.00189 -0.00554 -0.01979
Sb2 -0.00068 0.00181 -0.00973
Sb3 -0.00005 0.00525 0.00061
Sb4 -0.00852 -0.02070 0.02123
Sb5 0.00864 0.01021 -0.00184
Sb6 0.00523 -0.00100 -0.00622
Sb7 0.01156 -0.01125 -0.00312
Sb8 -0.00163 0.01464 0.05132
Sb9 0.01953 0.01823 0.09525
Tl1 -0.00353 0.00128 -0.00464
Tl2 0.00176 -0.00270 0.00249

O26 moved by -0.00130 -0.00421 -0.01434
Li1 0.00246 -0.00046 -0.00016
Li2 0.00110 -0.00200 -0.01367
O1 -0.00149 -0.00213 -0.00927
O2 0.00367 -0.00837 -0.02107
O3 0.00275 0.00120 -0.00207
O4 0.00108 -0.00042 -0.00503
O5 0.00064 -0.00200 -0.00581
O6 0.00174 0.00141 -0.00247
O7 -0.00024 0.00210 -0.00247
O8 0.00004 0.00049 -0.00277
O9 0.00930 0.00410 0.00399
O10 0.00192 -0.00186 0.00581
O11 -0.00091 0.00079 0.00318
O12 -0.01555 -0.02179 -0.00042
O13 -0.00126 -0.00116 0.00250
O14 -0.00313 -0.00131 0.00522
O15 -0.00223 -0.00286 -0.00162
O16 0.00101 -0.00060 -0.00454
O17 0.00062 0.00101 -0.00491
O18 0.00026 0.00154 -0.00219
O19 0.00077 -0.00139 -0.00104
O20 0.00184 -0.00220 -0.00506
O21 -0.00087 -0.00267 -0.00090
O22 0.00441 -0.00260 0.00462
O23 0.01582 -0.01352 -0.01418
O24 -0.00156 -0.02955 0.01485
O25 -0.02507 0.01629 -0.00083
O26 0.02007 0.06053 0.21054
O27 0.01046 0.02172 -0.01710
Rb1 0.00070 -0.00194 -0.00205
Rb2 0.00223 0.00313 0.00513
Rb3 -0.00080 -0.00037 -0.00260
Ag1 0.00170 -0.00003 0.00169
Ag2 0.00083 -0.00412 0.00440
Sb1 -0.00103 0.00491 0.01723
Sb2 -0.00153 -0.00065 0.00784
Sb3 -0.00064 -0.00457 0.00009
Sb4 0.01091 0.02233 -0.01983
Sb5 -0.00464 -0.01079 0.00317
Sb6 -0.00380 0.00133 0.00688
Sb7 -0.01156 0.01133 0.00328
Sb8 -0.00106 -0.01447 -0.05055
Sb9 -0.02216 -0.01933 -0.10983
Tl1 0.00034 -0.00124 0.00254
Tl2 0.00283 0.00016 -0.00054

O27 moved by 0.01500 0.00000 0.00005
Li1 0.00037 -0.00048 0.00017
Li2 0.01078 0.00505 0.00503
O1 0.00089 0.01169 0.00891
O2 -0.00864 -0.00106 0.00052
O3 -0.00161 -0.00617 -0.00014
O4 0.00124 0.00142 -0.00043
O5 -0.00011 0.00009 -0.00036
O6 0.00009 0.00037 -0.00085
O7 0.00173 0.00033 -0.00171
O8 -0.00015 -0.00119 0.00027
O9 0.00327 0.00440 -0.00291
O10 0.00199 0.00042 0.00182
O11 -0.00231 0.00243 0.00099
O12 0.00410 0.00835 -0.00245
O13 -0.00705 -0.00278 0.00298
O14 -0.00277 0.02342 0.01391
O15 0.00178 0.00761 -0.00254
O16 -0.00120 0.00084 -0.00782
O17 0.03289 0.00435 -0.02596
O18 0.00449 0.00390 -0.00313
O19 0.00111 -0.00156 -0.00036
O20 0.00293 -0.00176 -0.00269
O21 0.00018 -0.00004 -0.00004
O22 0.00264 -0.00277 -0.00149
O23 0.00074 -0.00046 -0.00165
O24 -0.00575 -0.00811 -0.00414
O25 0.03254 0.00646 -0.01761
O26 -0.00176 0.00384 -0.01103
O27 -0.17156 -0.17457 0.06153
Rb1 -0.00015 -0.00094 0.00105
Rb2 0.00094 0.00048 0.00173
Rb3 -0.00354 0.00040 -0.00284
Ag1 -0.00148 -0.00123 -0.00136
Ag2 0.00079 -0.00261 0.00064
Sb1 0.00569 -0.00393 -0.00470
Sb2 -0.00260 -0.00081 0.00111
Sb3 -0.00053 -0.00161 0.00113
Sb4 0.01368 -0.00427 -0.00318
Sb5 0.04766 0.05232 -0.01920
Sb6 -0.00122 0.00598 0.01877
Sb7 -0.00194 0.00112 0.00329
Sb8 -0.00264 0.00506 0.01699
Sb9 0.05488 0.06201 -0.01558
Tl1 -0.00444 0.00287 -0.00370
Tl2 -0.00593 0.00111 -0.00297

O27 moved by -0.01500 0.00000 -0.00005
Li1 0.00232 -0.00125 0.00054
Li2 -0.01231 -0.00460 -0.00597
O1 0.00125 -0.01116 -0.00728
O2 0.00435 0.00227 -0.00506
O3 0.00445 0.00570 0.00391
O4 0.00244 -0.00030 0.00029
O5 -0.00092 -0.00037 -0.00095
O6 -0.00088 0.00069 0.00047
O7 -0.00011 0.00007 0.00078
O8 -0.00099 0.00090 0.00034
O9 -0.00190 -0.00332 0.00292
O10 0.00105 0.00058 0.00011
O11 0.00147 -0.00083 -0.00131
O12 -0.00357 -0.00907 0.00220
O13 0.00909 0.00218 -0.00071
O14 -0.00117 -0.02523 -0.01465
O15 -0.00424 -0.00821 0.00214
O16 0.00187 -0.00322 0.00868
O17 -0.03631 -0.00113 0.02204
O18 -0.00499 -0.00302 0.00318
O19 -0.00108 0.00067 0.00220
O20 -0.00313 0.00233 0.00188
O21 -0.00122 0.00065 -0.00121
O22 -0.00062 0.00073 0.00348
O23 -0.00074 0.00153 0.00126
O24 0.00326 0.00712 0.00290
O25 -0.03268 -0.00660 0.01982
O26 0.00086 -0.00286 0.01187
O27 0.17257 0.17296 -0.06090
Rb1 0.00039 0.00177 0.00135
Rb2 -0.00088 -0.00011 0.00203
Rb3 0.00258 -0.00088 -0.00072
Ag1 0.00210 0.00145 -0.00084
Ag2 -0.00074 0.00046 -0.00168
Sb1 -0.00871 0.00324 0.00190
Sb2 0.00042 0.00191 -0.00309
Sb3 -0.00012 0.00244 -0.00052
Sb4 -0.01129 0.00580 0.00496
Sb5 -0.04270 -0.04937 0.01913
Sb6 0.00282 -0.00564 -0.01804
Sb7 0.00194 -0.00102 -0.00320
Sb8 0.00066 -0.00540 -0.01622
Sb9 -0.05644 -0.06551 0.01542
Tl1 0.00121 -0.00284 0.00159
Tl2 0.01062 -0.00354 0.00495

O27 moved by 0.00423 0.01439 0.00001
Li1 0.00079 -0.00013 0.00060
Li2 0.00703 0.01581 0.00425
O1 0.00858 0.01723 0.01641
O2 -0.01445 0.04073 0.00684
O3 -0.00516 -0.00729 0.00816
O4 0.00114 0.00289 0.00023
O5 -0.00286 0.00264 0.00199
O6 -0.00026 0.00027 -0.00038
O7 0.00102 0.00111 -0.00212
O8 -0.00117 0.00001 -0.00035
O9 0.00483 0.00529 -0.00324
O10 0.00091 0.00279 0.00332
O11 -0.00260 0.00405 0.00172
O12 0.01085 0.01901 -0.00411
O13 -0.01389 0.03713 0.00202
O14 0.00704 0.03414 0.02359
O15 0.00909 0.01778 -0.00363
O16 0.00475 -0.00071 -0.01374
O17 0.02351 -0.00626 -0.02013
O18 0.00365 0.00459 -0.00294
O19 0.00117 -0.00246 -0.00002
O20 0.00146 -0.00327 -0.00204
O21 -0.00091 -0.00046 -0.00042
O22 0.00205 -0.00333 -0.00118
O23 0.00153 -0.00218 -0.00196
O24 -0.01002 -0.00986 0.00783
O25 0.02555 -0.00480 -0.01369
O26 0.01082 0.00333 -0.02719
O27 -0.21481 -0.39298 0.09936
Rb1 -0.00029 -0.00304 0.00232
Rb2 0.00039 0.00130 0.00088
Rb3 -0.00101 -0.00092 -0.00269
Ag1 -0.00219 -0.00545 0.00108
Ag2 0.00065 -0.00395 0.00146
Sb1 0.00460 -0.01683 -0.02239
Sb2 -0.00192 -0.00317 0.00045
Sb3 -0.00018 -0.00447 0.00143
Sb4 0.01394 -0.01891 -0.01727
Sb5 0.06899 0.12349 -0.04517
Sb6 -0.00104 0.01436 0.01464
Sb7 -0.00114 0.00273 0.00204
Sb8 -0.00688 0.01708 0.01573
Sb9 0.06671 0.11784 -0.02838
Tl1 -0.00195 0.00462 -0.00272
Tl2 0.00172 0.00021 -0.00059

O27 moved by -0.00423 -0.01439 -0.00001
Li1 0.00190 -0.00160 0.00012
Li2 -0.00847 -0.01546 -0.00528
O1 -0.00665 -0.01682 -0.01500
O2 0.01069 -0.04071 -0.01145
O3 0.00806 0.00692 -0.00441
O4 0.00255 -0.00178 -0.00040
O5 0.00186 -0.00294 -0.00337
O6 -0.00052 0.00079 0.00000
O7 0.00061 -0.00070 0.00121
O8 0.00003 -0.00033 0.00097
O9 -0.00345 -0.00416 0.00321
O10 0.00210 -0.00176 -0.00134
O11 0.00173 -0.00244 -0.00199
O12 -0.01030 -0.01961 0.00386
O13 0.01538 -0.03670 0.00015
O14 -0.01045 -0.03554 -0.02380
O15 -0.01159 -0.01851 0.00324
O16 -0.00400 -0.00177 0.01448
O17 -0.02794 0.00903 0.01681
O18 -0.00414 -0.00380 0.00304
O19 -0.00112 0.00156 0.00185
O20 -0.00166 0.00388 0.00127
O21 -0.00012 0.00106 -0.00079
O22 -0.00002 0.00126 0.00315
O23 -0.00154 0.00328 0.00159
O24 0.00750 0.00873 -0.00912
O25 -0.02474 0.00513 0.01541
O26 -0.01188 -0.00224 0.02838
O27 0.21692 0.39166 -0.09686
Rb1 0.00051 0.00387 0.00005
Rb2 -0.00032 -0.00093 0.00287
Rb3 0.00004 0.00050 -0.00086
Ag1 0.00285 0.00561 -0.00323
Ag2 -0.00058 0.00180 -0.00250
Sb1 -0.00764 0.01615 0.01984
Sb2 -0.00027 0.00433 -0.00240
Sb3 -0.00046 0.00528 -0.00088
Sb4 -0.01149 0.02039 0.01882
Sb5 -0.05669 -0.11031 0.03975
Sb6 0.00254 -0.01405 -0.01413
Sb7 0.00113 -0.00265 -0.00196
Sb8 0.00498 -0.01744 -0.01473
Sb9 -0.07700 -0.13163 0.03124
Tl1 -0.00130 -0.00458 0.00059
Tl2 0.00296 -0.00280 0.00259

O27 moved by 0.00130 0.00421 0.01434
Li1 0.00060 -0.00043 -0.00085
Li2 0.00747 0.00858 0.03814
O1 0.00650 0.01099 0.00273
O2 -0.00343 0.00526 -0.01124
O3 -0.00248 0.00466 0.00880
O4 0.00101 0.00114 0.00103
O5 -0.00155 0.00039 -0.00124
O6 -0.00092 0.00050 0.00153
O7 0.00105 0.00020 0.00201
O8 -0.00029 -0.00093 0.00327
O9 -0.00142 -0.00009 0.00067
O10 0.00041 0.00206 0.00131
O11 -0.00170 0.00254 0.00242
O12 0.00064 0.00199 -0.00270
O13 -0.00156 0.00257 -0.00829
O14 0.00521 0.02083 0.00428
O15 -0.00132 0.00090 -0.00256
O16 -0.00441 -0.00692 0.00674
O17 -0.00923 -0.00253 -0.00796
O18 0.00075 -0.00101 0.00126
O19 -0.00097 0.00033 0.00390
O20 0.00016 0.00125 0.00122
O21 -0.00074 0.00052 0.00223
O22 -0.00008 -0.00055 0.00306
O23 -0.00133 0.00129 0.00355
O24 -0.00846 0.00684 0.01050
O25 -0.00636 -0.00235 -0.00555
O26 -0.01153 -0.00994 0.01414
O27 -0.00530 -0.03707 -0.10022
Rb1 -0.00080 0.00073 0.00039
Rb2 -0.00082 -0.00007 -0.00100
Rb3 -0.00040 -0.00034 -0.00012
Ag1 -0.00077 -0.00149 -0.00016
Ag2 -0.00071 0.00068 -0.00218
Sb1 0.00191 -0.01033 0.00007
Sb2 0.00017 0.00197 -0.00420
Sb3 0.00179 0.00007 -0.00479
Sb4 0.00767 -0.01266 0.00280
Sb5 -0.00037 -0.00507 0.02985
Sb6 0.00890 -0.00033 -0.00269
Sb7 0.00262 -0.00233 -0.00527
Sb8 0.01285 0.00054 -0.00483
Sb9 0.01006 0.01669 0.02088
Tl1 -0.00623 0.00218 -0.00370
Tl2 0.00340 -0.00128 0.00278

O27 moved by -0.00130 -0.00421 -0.01434
Li1 0.00207 -0.00129 0.00156
Li2 -0.00782 -0.00739 -0.03489
O1 -0.00448 -0.01048 -0.00096
O2 -0.00089 -0.00412 0.00672
O3 0.00547 -0.00525 -0.00526
O4 0.00267 -0.00002 -0.00116
O5 0.00053 -0.00069 -0.00007
O6 0.00015 0.00055 -0.00191
O7 0.00058 0.00020 -0.00293
O8 -0.00086 0.00064 -0.00267
O9 0.00280 0.00122 -0.00071
O10 0.00261 -0.00103 0.00062
O11 0.00086 -0.00093 -0.00274
O12 -0.00011 -0.00269 0.00247
O13 0.00352 -0.00303 0.01054
O14 -0.00891 -0.02265 -0.00514
O15 -0.00111 -0.00149 0.00215
O16 0.00525 0.00467 -0.00598
O17 0.00460 0.00562 0.00478
O18 -0.00129 0.00184 -0.00117
O19 0.00101 -0.00122 -0.00208
O20 -0.00038 -0.00065 -0.00199
O21 -0.00030 0.00009 -0.00347
O22 0.00209 -0.00153 -0.00111
O23 0.00132 -0.00021 -0.00392
O24 0.00576 -0.00767 -0.01142
O25 0.00740 0.00242 0.00711
O26 0.01039 0.01076 -0.01318
O27 0.00442 0.03320 0.09532
Rb1 0.00103 0.00011 0.00201
Rb2 0.00088 0.00043 0.00474
Rb3 -0.00056 -0.00011 -0.00343
Ag1 0.00140 0.00169 -0.00203
Ag2 0.00076 -0.00283 0.00114
Sb1 -0.00486 0.00973 -0.00288
Sb2 -0.00236 -0.00084 0.00222
Sb3 -0.00244 0.00072 0.00540
Sb4 -0.00536 0.01403 -0.00104
Sb5 0.00397 0.00377 -0.02778
Sb6 -0.00748 0.00060 0.00325
Sb7 -0.00262 0.00242 0.00536
Sb8 -0.01463 -0.00076 0.00579
Sb9 -0.00939 -0.01445 -0.02204
Tl1 0.00306 -0.00215 0.00159
Tl2 0.00126 -0.00126 -0.00078

Rb1 moved by 0.01500 0.00000 0.00005
Li1 0.00186 0.00050 0.00019
Li2 -0.00086 0.00092 -0.00052
O1 0.00144 0.00053 0.00003
O2 -0.00053 0.00019 -0.00360
O3 0.00199 -0.00002 0.00158
O4 0.00299 -0.00034 -0.00109
O5 -0.00020 -0.00040 -0.00084
O6 -0.00081 -0.00023 -0.00074
O7 0.00693 0.00616 0.00454
O8 -0.00356 0.00030 -0.00003
O9 -0.00261 0.00110 0.00032
O10 -0.00307 0.00103 0.00081
O11 0.00631 0.00191 -0.00388
O12 -0.00372 0.00113 -0.00344
O13 -0.00094 -0.00002 0.00055
O14 -0.00078 -0.00101 -0.00192
O15 -0.00023 0.00026 -0.00142
O16 0.00075 -0.00148 0.00030
O17 -0.00106 0.00084 -0.00241
O18 -0.00018 0.00101 -0.00136
O19 0.00129 -0.00088 0.00094
O20 -0.00021 0.00044 -0.00088
O21 -0.00408 0.00131 -0.00233
O22 0.00030 0.00111 0.00081
O23 -0.00156 0.00170 0.00006
O24 -0.00395 -0.00053 -0.00062
O25 -0.00142 0.00120 0.00061
O26 0.00145 -0.00190 0.00024
O27 -0.00010 -0.00171 -0.00051
Rb1 -0.05330 -0.00674 -0.01130
Rb2 0.00076 0.00231 0.00007
Rb3 -0.00036 -0.00273 -0.00546
Ag1 0.00084 -0.00011 -0.00063
Ag2 0.00013 -0.00150 -0.00109
Sb1 -0.00269 -0.00030 0.00006
Sb2 0.00056 0.00316 0.00460
Sb3 0.02450 0.00099 0.00297
Sb4 0.02347 0.00583 0.00802
Sb5 0.00208 0.00100 0.00495
Sb6 -0.00101 -0.00010 0.00227
Sb7 0.00137 -0.00535 0.00473
Sb8 0.00474 -0.00448 -0.00096
Sb9 0.00002 -0.00555 0.00712
Tl1 -0.00076 -0.00018 -0.00048
Tl2 0.00421 0.00060 -0.00028

Rb1 moved by -0.01500 0.00000 -0.00005
Li1 0.00082 -0.00221 0.00053
Li2 -0.00058 -0.00053 -0.00052
O1 0.00069 0.00019 0.00179
O2 -0.00385 0.00086 -0.00095
O3 0.00089 -0.00045 0.00215
O4 0.00069 0.00147 0.00095
O5 -0.00082 0.00011 -0.00050
O6 0.00004 0.00128 0.00035
O7 -0.00499 -0.00542 -0.00511
O8 0.00244 -0.00062 0.00060
O9 0.00399 -0.00003 -0.00033
O10 0.00647 -0.00005 0.00105
O11 -0.00823 -0.00036 0.00385
O12 0.00417 -0.00191 0.00328
O13 0.00293 -0.00031 0.00173
O14 -0.00319 -0.00120 0.00079
O15 -0.00219 -0.00082 0.00099
O16 0.00002 -0.00089 0.00059
O17 -0.00348 0.00229 -0.00088
O18 -0.00032 -0.00017 0.00143
O19 -0.00124 0.00000 0.00084
O20 0.00002 0.00015 0.00011
O21 0.00304 -0.00067 0.00105
O22 0.00177 -0.00322 0.00114
O23 0.00157 -0.00062 -0.00044
O24 0.00140 -0.00041 -0.00055
O25 0.00239 -0.00122 0.00104
O26 -0.00258 0.00299 0.00041
O27 0.00044 -0.00104 0.00117
Rb1 0.05419 0.00736 0.01337
Rb2 -0.00068 -0.00196 0.00370
Rb3 -0.00063 0.00227 0.00189
Ag1 -0.00022 0.00029 -0.00155
Ag2 -0.00006 -0.00065 0.00006
Sb1 -0.00027 -0.00035 -0.00272
Sb2 -0.00276 -0.00202 -0.00654
Sb3 -0.02498 -0.00010 -0.00219
Sb4 -0.02142 -0.00461 -0.00664
Sb5 0.00195 -0.00156 -0.00359
Sb6 0.00246 0.00043 -0.00168
Sb7 -0.00148 0.00543 -0.00461
Sb8 -0.00657 0.00422 0.00182
Sb9 0.00020 0.00689 -0.00849
Tl1 -0.00244 0.00023 -0.00161
Tl2 0.00042 -0.00309 0.00223

Rb1 moved by 0.00423 0.01439 0.00001
Li1 0.00313 0.00261 0.00048
Li2 0.00014 0.00380 -0.00090
O1 0.00164 0.00028 0.00144
O2 -0.00202 0.00232 -0.00180
O3 0.00079 -0.00162 0.00315
O4 0.00195 -0.00056 -0.00157
O5 -0.00071 0.00028 -0.00045
O6 -0.00147 -0.00268 0.00060
O7 0.00723 0.00852 0.00537
O8 -0.00243 0.00018 -0.00060
O9 -0.00003 -0.00054 0.00022
O10 -0.00007 0.00242 0.00119
O11 0.00173 0.00301 -0.00130
O12 0.00100 0.00327 -0.00089
O13 -0.00035 0.00054 -0.00004
O14 -0.00236 0.00150 -0.00166
O15 -0.00035 0.00197 -0.00195
O16 0.00000 -0.00070 0.00081
O17 -0.00206 0.00064 -0.00255
O18 0.00060 0.00242 -0.00107
O19 0.00045 0.00283 -0.00273
O20 0.00081 -0.00051 0.00078
O21 0.00001 0.00224 -0.00059
O22 0.00439 -0.00392 0.00190
O23 0.00161 -0.00151 0.00019
O24 -0.00241 -0.00303 -0.00035
O25 0.00209 -0.00185 0.00140
O26 -0.00100 0.00683 0.00075
O27 -0.00121 -0.00455 0.00143
Rb1 -0.02180 -0.03939 0.00293
Rb2 0.00211 0.00283 -0.00013
Rb3 -0.00298 0.00049 0.00184
Ag1 0.00021 0.00003 -0.00096
Ag2 -0.00027 -0.00107 0.00001
Sb1 -0.00181 -0.00135 -0.00288
Sb2 0.00127 0.00342 0.00453
Sb3 0.01098 -0.00558 0.00109
Sb4 0.01387 -0.00207 0.00523
Sb5 0.00361 0.00237 0.00545
Sb6 0.00021 -0.00079 -0.00304
Sb7 -0.00566 0.00489 -0.00630
Sb8 -0.00753 0.00879 0.00208
Sb9 -0.00589 0.00309 -0.00996
Tl1 -0.00156 -0.00008 -0.00114
Tl2 0.00414 0.00023 -0.00003

Rb1 moved by -0.00423 -0.01439 -0.00001
Li1 -0.00040 -0.00434 0.00026
Li2 -0.00161 -0.00337 -0.00017
O1 0.00050 0.00043 0.00037
O2 -0.00234 -0.00124 -0.00283
O3 0.00208 0.00115 0.00058
O4 0.00173 0.00168 0.00141
O5 -0.00031 -0.00057 -0.00089
O6 0.00069 0.00375 -0.00100
O7 -0.00515 -0.00780 -0.00586
O8 0.00130 -0.00048 0.00120
O9 0.00141 0.00168 -0.00024
O10 0.00311 -0.00140 0.00076
O11 -0.00265 -0.00138 0.00100
O12 -0.00052 -0.00400 0.00067
O13 0.00237 -0.00089 0.00231
O14 -0.00169 -0.00388 0.00040
O15 -0.00206 -0.00253 0.00152
O16 0.00077 -0.00168 0.00008
O17 -0.00248 0.00250 -0.00074
O18 -0.00111 -0.00158 0.00114
O19 -0.00037 -0.00376 0.00473
O20 -0.00102 0.00109 -0.00155
O21 -0.00103 -0.00165 -0.00063
O22 -0.00236 0.00176 0.00005
O23 -0.00161 0.00259 -0.00058
O24 -0.00013 0.00203 -0.00082
O25 -0.00110 0.00184 0.00025
O26 -0.00032 -0.00538 -0.00015
O27 0.00155 0.00178 -0.00076
Rb1 0.02208 0.03969 -0.00076
Rb2 -0.00207 -0.00246 0.00392
Rb3 0.00205 -0.00091 -0.00541
Ag1 0.00041 0.00015 -0.00122
Ag2 0.00032 -0.00109 -0.00104
Sb1 -0.00116 0.00071 0.00021
Sb2 -0.00343 -0.00231 -0.00646
Sb3 -0.01160 0.00631 -0.00051
Sb4 -0.01166 0.00359 -0.00361
Sb5 0.00039 -0.00292 -0.00412
Sb6 0.00124 0.00113 0.00366
Sb7 0.00568 -0.00475 0.00646
Sb8 0.00568 -0.00907 -0.00123
Sb9 0.00596 -0.00185 0.00856
Tl1 -0.00164 0.00014 -0.00096
Tl2 0.00052 -0.00275 0.00201

Rb1 moved by 0.00130 0.00421 0.01434
Li1 0.00217 0.00059 -0.00079
Li2 -0.00031 0.00123 -0.00139
O1 -0.00012 0.00073 -0.00178
O2 -0.00255 0.00073 -0.00139
O3 0.00240 0.00137 -0.00058
O4 0.00202 -0.00078 -0.00341
O5 -0.00013 -0.00072 -0.00354
O6 -0.00102 0.00067 -0.00066
O7 0.00728 0.00817 0.00801
O8 -0.00218 -0.00014 -0.00113
O9 -0.00083 -0.00044 0.00187
O10 0.00104 0.00196 0.00483
O11 -0.00304 0.00204 0.00422
O12 -0.00322 0.00111 -0.00070
O13 -0.00011 -0.00024 -0.00078
O14 -0.00256 0.00060 0.00084
O15 -0.00196 -0.00048 -0.00392
O16 0.00068 -0.00177 -0.00322
O17 -0.00221 0.00062 -0.00453
O18 -0.00118 0.00041 -0.00278
O19 -0.00014 -0.00371 0.01072
O20 -0.00122 0.00112 -0.00307
O21 -0.00312 0.00121 -0.00068
O22 0.00106 -0.00073 0.00465
O23 0.00032 0.00028 0.00135
O24 -0.00237 -0.00134 0.00097
O25 0.00083 0.00005 0.00197
O26 -0.00143 0.00269 0.00363
O27 -0.00037 -0.00114 -0.00050
Rb1 -0.01844 -0.00582 -0.04200
Rb2 -0.00117 -0.00073 0.00177
Rb3 -0.00489 0.00453 0.00400
Ag1 0.00084 -0.00029 0.00023
Ag2 -0.00047 -0.00036 0.00067
Sb1 -0.00243 -0.00117 0.00828
Sb2 0.00183 0.00465 0.00692
Sb3 0.00992 -0.00109 -0.00501
Sb4 0.01345 0.00225 -0.00252
Sb5 0.00367 0.00342 0.00833
Sb6 -0.00035 -0.00138 0.01046
Sb7 0.00475 -0.00729 -0.00049
Sb8 0.00029 0.00142 -0.00343
Sb9 0.00514 -0.00925 0.00287
Tl1 -0.00071 -0.00054 0.00055
Tl2 0.00084 -0.00248 0.00115

Rb1 moved by -0.00130 -0.00421 -0.01434
Li1 0.00051 -0.00232 0.00150
Li2 -0.00114 -0.00083 0.00035
O1 0.00228 -0.00003 0.00360
O2 -0.00180 0.00044 -0.00348
O3 0.00048 -0.00184 0.00431
O4 0.00165 0.00188 0.00326
O5 -0.00090 0.00042 0.00222
O6 0.00024 0.00039 0.00029
O7 -0.00512 -0.00736 -0.00855
O8 0.00103 -0.00016 0.00175
O9 0.00219 0.00157 -0.00189
O10 0.00196 -0.00094 -0.00290
O11 0.00221 -0.00044 -0.00457
O12 0.00372 -0.00187 0.00045
O13 0.00212 -0.00010 0.00303
O14 -0.00148 -0.00295 -0.00209
O15 -0.00043 -0.00006 0.00354
O16 0.00010 -0.00060 0.00409
O17 -0.00232 0.00253 0.00124
O18 0.00065 0.00042 0.00284
O19 0.00026 0.00246 -0.00831
O20 0.00102 -0.00052 0.00230
O21 0.00206 -0.00060 -0.00053
O22 0.00097 -0.00135 -0.00268
O23 -0.00031 0.00079 -0.00171
O24 -0.00018 0.00035 -0.00215
O25 0.00014 -0.00006 -0.00035
O26 0.00036 -0.00174 -0.00299
O27 0.00072 -0.00162 0.00114
Rb1 0.01808 0.00681 0.04407
Rb2 0.00124 0.00111 0.00196
Rb3 0.00408 -0.00511 -0.00769
Ag1 -0.00022 0.00048 -0.00241
Ag2 0.00051 -0.00178 -0.00170
Sb1 -0.00053 0.00058 -0.01101
Sb2 -0.00394 -0.00348 -0.00888
Sb3 -0.01049 0.00187 0.00550
Sb4 -0.01123 -0.00081 0.00428
Sb5 0.00029 -0.00403 -0.00694
Sb6 0.00181 0.00164 -0.00978
Sb7 -0.00475 0.00735 0.00054
Sb8 -0.00210 -0.00173 0.00429
Sb9 -0.00507 0.01065 -0.00413
Tl1 -0.00248 0.00058 -0.00265
Tl2 0.00381 -0.00005 0.00085

Rb2 moved by 0.01500 0.00000 0.00005
Li1 0.00401 -0.00359 -0.00182
Li2 -0.00255 0.00057 0.00007
O1 0.00277 0.00006 0.00099
O2 -0.00132 0.00019 -0.00369
O3 0.00481 0.00064 0.00319
O4 0.00373 0.00047 0.00050
O5 -0.00144 0.00097 -0.00165
O6 -0.00306 0.00301 -0.00031
O7 -0.00108 0.00286 0.00053
O8 -0.00260 0.00208 0.00143
O9 -0.00099 0.00059 -0.00014
O10 0.00062 0.00164 -0.00012
O11 0.00109 0.00055 0.00013
O12 0.00046 -0.00015 -0.00075
O13 0.00182 -0.00022 -0.00003
O14 -0.00020 -0.00145 -0.00064
O15 -0.00092 -0.00019 -0.00087
O16 0.00142 -0.00293 -0.00179
O17 -0.00277 0.00116 -0.00275
O18 -0.00217 -0.00012 -0.00028
O19 0.00559 0.00359 0.00164
O20 -0.00513 0.00176 -0.00067
O21 0.00083 0.00006 0.00054
O22 -0.00461 0.00017 0.00158
O23 0.00462 0.00378 0.00069
O24 -0.00011 -0.00007 -0.00225
O25 -0.00006 -0.00041 0.00028
O26 0.00024 -0.00107 -0.00159
O27 0.00108 -0.00129 -0.00068
Rb1 0.00083 0.00238 -0.00072
Rb2 -0.05214 -0.00101 -0.01619
Rb3 0.00009 -0.00045 -0.00156
Ag1 0.00093 0.00006 -0.00104
Ag2 -0.00075 0.00140 -0.00202
Sb1 -0.00534 -0.00470 0.00514
Sb2 0.00163 -0.00748 0.00030
Sb3 0.00343 -0.00900 0.00198
Sb4 -0.00151 -0.00255 0.00666
Sb5 0.00048 0.00011 0.00316
Sb6 0.01053 0.00701 0.01047
Sb7 0.02949 0.00002 -0.00296
Sb8 0.00711 0.00457 0.00763
Sb9 -0.00138 0.00144 0.00130
Tl1 -0.00065 -0.00292 -0.00535
Tl2 0.00316 -0.00159 0.00166

Rb2 moved by -0.01500 0.00000 -0.00005
Li1 -0.00133 0.00182 0.00251
Li2 0.00112 -0.00014 -0.00106
O1 -0.00063 0.00066 0.00086
O2 -0.00303 0.00086 -0.00086
O3 -0.00182 -0.00107 0.00069
O4 -0.00004 0.00069 -0.00067
O5 0.00044 -0.00126 0.00031
O6 0.00252 -0.00200 -0.00003
O7 0.00272 -0.00247 -0.00145
O8 0.00144 -0.00238 -0.00083
O9 0.00236 0.00056 0.00012
O10 0.00238 -0.00062 0.00209
O11 -0.00195 0.00101 -0.00041
O12 0.00003 -0.00059 0.00055
O13 0.00018 -0.00013 0.00229
O14 -0.00368 -0.00068 -0.00045
O15 -0.00148 -0.00036 0.00044
O16 -0.00064 0.00055 0.00268
O17 -0.00176 0.00197 -0.00055
O18 0.00165 0.00093 0.00034
O19 -0.00480 -0.00417 0.00029
O20 0.00493 -0.00118 -0.00016
O21 -0.00235 0.00074 -0.00185
O22 0.00660 -0.00221 0.00042
O23 -0.00525 -0.00302 -0.00118
O24 -0.00255 -0.00095 0.00101
O25 0.00104 0.00040 0.00138
O26 -0.00132 0.00203 0.00227
O27 -0.00074 -0.00148 0.00133
Rb1 -0.00061 -0.00153 0.00309
Rb2 0.05235 0.00115 0.01978
Rb3 -0.00104 0.00000 -0.00201
Ag1 -0.00030 0.00012 -0.00113
Ag2 0.00083 -0.00356 0.00100
Sb1 0.00230 0.00406 -0.00791
Sb2 -0.00387 0.00856 -0.00222
Sb3 -0.00404 0.00987 -0.00144
Sb4 0.00387 0.00396 -0.00499
Sb5 0.00354 -0.00065 -0.00177
Sb6 -0.00904 -0.00656 -0.00966
Sb7 -0.02953 0.00007 0.00306
Sb8 -0.00896 -0.00494 -0.00689
Sb9 0.00149 -0.00014 -0.00265
Tl1 -0.00250 0.00300 0.00331
Tl2 0.00148 -0.00093 0.00033

Rb2 moved by 0.00423 0.01439 0.00001
Li1 -0.00067 -0.00043 0.00137
Li2 -0.00088 -0.00049 0.00212
O1 0.00099 0.00146 0.00300
O2 -0.00179 0.00026 -0.00233
O3 0.00469 0.00369 0.00296
O4 0.00125 0.01083 -0.00469
O5 0.00111 -0.00031 0.00061
O6 0.00121 0.00334 -0.00052
O7 0.00248 -0.00221 -0.00101
O8 0.00093 -0.00217 -0.00044
O9 0.00024 -0.00159 -0.00010
O10 0.00311 0.00031 0.00225
O11 -0.00084 0.01077 -0.00574
O12 -0.00049 -0.00238 0.00128
O13 0.00126 -0.00050 0.00101
O14 -0.00164 0.00002 0.00118
O15 -0.00223 -0.00234 0.00108
O16 0.00004 -0.00316 -0.00259
O17 -0.00258 0.00189 -0.00176
O18 -0.00063 -0.00207 0.00044
O19 0.00546 0.00472 0.00052
O20 -0.00195 0.00262 -0.00101
O21 -0.00049 0.00393 -0.00163
O22 -0.00085 0.00089 0.00038
O23 0.00525 0.00570 -0.00035
O24 0.00075 0.00355 -0.00100
O25 -0.00006 0.00028 0.00034
O26 -0.00165 -0.00099 -0.00275
O27 0.00071 -0.00032 -0.00053
Rb1 0.00239 0.00301 -0.00108
Rb2 -0.01578 -0.04806 0.01383
Rb3 -0.00045 -0.00020 -0.00190
Ag1 0.00044 0.00013 -0.00148
Ag2 0.00240 0.00386 -0.00191
Sb1 -0.00460 -0.00170 -0.01063
Sb2 -0.00831 0.00790 -0.00265
Sb3 -0.00889 0.00840 -0.00079
Sb4 -0.00155 -0.00137 -0.00617
Sb5 0.00231 0.00049 0.00174
Sb6 0.00752 0.00106 0.00882
Sb7 0.00859 -0.00992 -0.00053
Sb8 0.00494 0.00090 0.00773
Sb9 0.00035 0.00111 0.00014
Tl1 -0.00444 0.00022 0.00188
Tl2 0.00234 -0.00116 0.00089

Rb2 moved by -0.00423 -0.01439 -0.00001
Li1 0.00335 -0.00128 -0.00065
Li2 -0.00054 0.00093 -0.00314
O1 0.00116 -0.00076 -0.00117
O2 -0.00257 0.00079 -0.00221
O3 -0.00182 -0.00418 0.00077
O4 0.00260 -0.01033 0.00498
O5 -0.00214 0.00002 -0.00194
O6 -0.00198 -0.00233 0.00015
O7 -0.00088 0.00263 0.00009
O8 -0.00204 0.00185 0.00104
O9 0.00113 0.00272 0.00008
O10 -0.00009 0.00072 -0.00029
O11 -0.00017 -0.00865 0.00498
O12 0.00099 0.00164 -0.00148
O13 0.00075 0.00015 0.00124
O14 -0.00224 -0.00214 -0.00225
O15 -0.00018 0.00179 -0.00152
O16 0.00072 0.00080 0.00343
O17 -0.00196 0.00126 -0.00154
O18 0.00011 0.00291 -0.00038
O19 -0.00498 -0.00548 0.00136
O20 0.00174 -0.00203 0.00023
O21 -0.00055 -0.00331 0.00038
O22 0.00288 -0.00297 0.00159
O23 -0.00570 -0.00482 -0.00008
O24 -0.00332 -0.00454 -0.00019
O25 0.00105 -0.00031 0.00131
O26 0.00060 0.00195 0.00345
O27 -0.00037 -0.00244 0.00119
Rb1 -0.00213 -0.00217 0.00342
Rb2 0.01590 0.04864 -0.01009
Rb3 -0.00050 -0.00025 -0.00166
Ag1 0.00018 0.00005 -0.00069
Ag2 -0.00239 -0.00605 0.00090
Sb1 0.00166 0.00112 0.00794
Sb2 0.00618 -0.00678 0.00073
Sb3 0.00817 -0.00762 0.00133
Sb4 0.00385 0.00274 0.00781
Sb5 0.00171 -0.00105 -0.00033
Sb6 -0.00601 -0.00080 -0.00812
Sb7 -0.00860 0.01005 0.00063
Sb8 -0.00684 -0.00113 -0.00691
Sb9 -0.00024 0.00020 -0.00151
Tl1 0.00123 -0.00021 -0.00397
Tl2 0.00230 -0.00136 0.00110

Rb2 moved by 0.00130 0.00421 0.01434
Li1 -0.00094 0.00078 0.00005
Li2 -0.00053 0.00249 0.00626
O1 0.00240 0.00031 -0.00357
O2 -0.00205 0.00034 -0.00528
O3 0.00714 -0.00033 0.01074
O4 0.00231 -0.00092 0.00271
O5 -0.00187 0.00103 -0.00097
O6 -0.00220 0.00136 0.00242
O7 0.00107 0.00021 0.00168
O8 -0.00064 0.00004 0.00243
O9 -0.00020 0.00054 -0.00013
O10 0.00012 0.00191 0.00017
O11 -0.00014 -0.00146 0.00330
O12 0.00055 0.00088 -0.00217
O13 0.00075 -0.00022 -0.00212
O14 -0.00160 -0.00056 -0.00614
O15 -0.00075 0.00076 -0.00198
O16 0.00009 -0.00356 -0.00265
O17 -0.00271 0.00075 -0.00420
O18 -0.00035 -0.00005 0.00085
O19 0.00025 0.00114 0.00418
O20 -0.00166 0.00107 0.00089
O21 -0.00346 0.00124 0.00156
O22 0.00028 -0.00073 0.00217
O23 0.00094 0.00164 0.00290
O24 -0.00075 -0.00035 0.00061
O25 -0.00035 -0.00080 -0.00192
O26 -0.00187 -0.00180 -0.00319
O27 0.00020 -0.00202 -0.00250
Rb1 -0.00096 -0.00033 0.00105
Rb2 -0.02192 0.00294 -0.04070
Rb3 -0.00030 -0.00025 -0.00056
Ag1 0.00022 -0.00066 -0.00059
Ag2 -0.00091 0.00011 -0.00203
Sb1 0.00015 -0.01017 0.01083
Sb2 0.00139 -0.00099 -0.00496
Sb3 0.00241 -0.00323 -0.00345
Sb4 0.00287 -0.00699 0.01164
Sb5 0.00100 0.00146 0.00844
Sb6 0.01162 0.00621 0.00515
Sb7 0.00720 -0.00247 -0.00699
Sb8 0.00797 0.00577 0.00440
Sb9 -0.00102 0.00204 0.00704
Tl1 -0.00705 0.00463 0.00241
Tl2 0.00329 -0.00177 0.00220

Rb2 moved by -0.00130 -0.00421 -0.01434
Li1 0.00362 -0.00250 0.00069
Li2 -0.00091 -0.00212 -0.00741
O1 -0.00023 0.00042 0.00537
O2 -0.00232 0.00071 0.00072
O3 -0.00378 -0.00017 -0.00628
O4 0.00137 0.00207 -0.00287
O5 0.00084 -0.00131 -0.00034
O6 0.00144 -0.00030 -0.00278
O7 0.00056 0.00019 -0.00261
O8 -0.00050 -0.00034 -0.00182
O9 0.00158 0.00059 0.00010
O10 0.00291 -0.00090 0.00176
O11 -0.00071 0.00311 -0.00362
O12 -0.00004 -0.00162 0.00196
O13 0.00127 -0.00013 0.00438
O14 -0.00228 -0.00160 0.00512
O15 -0.00166 -0.00132 0.00156
O16 0.00067 0.00115 0.00352
O17 -0.00184 0.00239 0.00091
O18 -0.00016 0.00088 -0.00077
O19 -0.00021 -0.00204 -0.00235
O20 0.00143 -0.00047 -0.00164
O21 0.00245 -0.00064 -0.00281
O22 0.00174 -0.00134 -0.00024
O23 -0.00096 -0.00057 -0.00329
O24 -0.00206 -0.00064 -0.00217
O25 0.00135 0.00078 0.00357
O26 0.00084 0.00279 0.00387
O27 0.00015 -0.00074 0.00317
Rb1 0.00119 0.00115 0.00136
Rb2 0.02179 -0.00262 0.04401
Rb3 -0.00065 -0.00021 -0.00300
Ag1 0.00040 0.00084 -0.00160
Ag2 0.00097 -0.00223 0.00098
Sb1 -0.00305 0.00935 -0.01342
Sb2 -0.00359 0.00216 0.00296
Sb3 -0.00305 0.00399 0.00409
Sb4 -0.00063 0.00850 -0.01008
Sb5 0.00302 -0.00199 -0.00708
Sb6 -0.00998 -0.00582 -0.00449
Sb7 -0.00720 0.00256 0.00708
Sb8 -0.00995 -0.00609 -0.00353
Sb9 0.00112 -0.00074 -0.00836
Tl1 0.00371 -0.00446 -0.00442
Tl2 0.00135 -0.00075 -0.00021

Rb3 moved by 0.01500 0.00000 0.00005
Li1 0.00102 -0.00050 0.00011
Li2 0.00100 0.00053 -0.00102
O1 -0.00101 0.00210 0.00101
O2 -0.00282 0.00357 -0.00197
O3 0.00080 -0.00081 0.00125
O4 0.00228 0.00081 -0.00159
O5 0.00215 0.00027 -0.00234
O6 -0.00003 0.00067 -0.00062
O7 0.00183 -0.00028 -0.00155
O8 -0.00001 -0.00057 0.00005
O9 0.00075 0.00034 -0.00055
O10 0.00285 0.00052 0.00158
O11 -0.00238 0.00103 -0.00033
O12 -0.00165 -0.00059 0.00015
O13 0.00257 0.00083 0.00006
O14 -0.00929 0.00050 0.00018
O15 0.00413 -0.00088 0.00272
O16 -0.00213 -0.00103 -0.00085
O17 0.00274 0.00388 0.00024
O18 0.00138 0.00082 -0.00225
O19 0.00042 -0.00096 0.00065
O20 0.00123 -0.00028 -0.00122
O21 0.00017 0.00065 -0.00115
O22 0.00308 -0.00113 -0.00010
O23 0.00029 0.00054 -0.00076
O24 -0.00504 0.00020 -0.00293
O25 0.00229 -0.00244 0.00147
O26 -0.00197 0.00172 0.00043
O27 -0.00289 -0.00101 0.00059
Rb1 0.00027 -0.00223 -0.00270
Rb2 0.00060 0.00005 0.00206
Rb3 -0.05282 -0.00123 -0.01589
Ag1 0.00108 0.00194 -0.00244
Ag2 0.00061 -0.00130 -0.00015
Sb1 -0.00131 -0.00925 0.00541
Sb2 -0.00314 -0.00008 0.00117
Sb3 0.00031 0.00204 0.00374
Sb4 0.02159 0.00466 0.00681
Sb5 0.02907 0.00332 0.00479
Sb6 0.00156 0.00290 0.00594
Sb7 -0.00148 0.00000 0.00139
Sb8 -0.00139 -0.00544 0.00690
Sb9 0.00481 -0.00386 -0.00239
Tl1 -0.00196 -0.00224 -0.00495
Tl2 0.00044 0.00216 -0.00094

Rb3 moved by -0.01500 0.00000 -0.00005
Li1 0.00168 -0.00123 0.00061
Li2 -0.00244 -0.00013 -0.00001
O1 0.00316 -0.00140 0.00082
O2 -0.00159 -0.00251 -0.00259
O3 0.00207 0.00035 0.00248
O4 0.00138 0.00031 0.00146
O5 -0.00319 -0.00057 0.00103
O6 -0.00075 0.00039 0.00024
O7 -0.00021 0.00068 0.00063
O8 -0.00113 0.00027 0.00055
O9 0.00063 0.00077 0.00053
O10 0.00026 0.00058 0.00047
O11 0.00156 0.00056 0.00000
O12 0.00214 -0.00021 -0.00035
O13 0.00012 -0.00114 0.00208
O14 0.00530 -0.00263 -0.00123
O15 -0.00710 0.00052 -0.00348
O16 0.00290 -0.00133 0.00176
O17 -0.00753 -0.00099 -0.00374
O18 -0.00191 -0.00001 0.00232
O19 -0.00038 0.00006 0.00118
O20 -0.00144 0.00088 0.00045
O21 -0.00119 -0.00004 -0.00008
O22 -0.00104 -0.00095 0.00209
O23 -0.00027 0.00053 0.00038
O24 0.00251 -0.00117 0.00171
O25 -0.00124 0.00228 0.00020
O26 0.00092 -0.00075 0.00024
O27 0.00324 -0.00170 0.00006
Rb1 0.00000 0.00307 0.00511
Rb2 -0.00054 0.00032 0.00170
Rb3 0.05218 0.00078 0.01291
Ag1 -0.00046 -0.00174 0.00024
Ag2 -0.00056 -0.00084 -0.00088
Sb1 -0.00158 0.00865 -0.00816
Sb2 0.00097 0.00121 -0.00310
Sb3 -0.00098 -0.00122 -0.00315
Sb4 -0.01909 -0.00308 -0.00495
Sb5 -0.02539 -0.00397 -0.00364
Sb6 -0.00009 -0.00259 -0.00534
Sb7 0.00146 0.00009 -0.00134
Sb8 -0.00056 0.00514 -0.00602
Sb9 -0.00473 0.00516 0.00107
Tl1 -0.00128 0.00228 0.00281
Tl2 0.00420 -0.00468 0.00293

Rb3 moved by 0.00423 0.01439 0.00001
Li1 0.00160 -0.00008 -0.00034
Li2 -0.00016 0.00041 -0.00081
O1 0.00219 -0.00061 0.00131
O2 0.00007 -0.00212 -0.00163
O3 0.00058 -0.00259 0.00236
O4 0.00282 0.00065 0.00072
O5 0.00024 0.00315 -0.00276
O6 -0.00102 -0.00068 0.00097
O7 0.00061 -0.00037 -0.00161
O8 -0.00087 0.00065 0.00031
O9 -0.00042 -0.00184 0.00065
O10 0.00253 0.00259 0.00346
O11 -0.00137 0.00101 -0.00085
O12 -0.00017 -0.00214 0.00022
O13 0.00165 0.00178 0.00030
O14 -0.00437 0.00167 -0.00080
O15 -0.00032 0.00361 -0.00105
O16 -0.00082 0.00015 -0.00028
O17 0.00347 0.00742 0.00199
O18 0.00083 0.00305 -0.00201
O19 -0.00025 -0.00024 0.00089
O20 0.00018 -0.00070 -0.00111
O21 -0.00020 0.00143 -0.00177
O22 0.00190 0.00035 0.00249
O23 0.00060 0.00004 0.00039
O24 -0.00068 0.00169 -0.00078
O25 -0.00282 0.00572 -0.00001
O26 0.00112 -0.00081 0.00081
O27 -0.00008 -0.00218 0.00050
Rb1 -0.00227 0.00106 0.00473
Rb2 -0.00002 0.00023 0.00190
Rb3 -0.01628 -0.04254 -0.00343
Ag1 0.00199 0.00179 -0.00221
Ag2 -0.00009 -0.00130 -0.00056
Sb1 -0.00878 0.00542 -0.00847
Sb2 -0.00183 -0.00200 -0.00403
Sb3 0.00080 0.00233 0.00397
Sb4 0.01165 -0.00188 0.00464
Sb5 0.01334 -0.00648 0.00272
Sb6 0.00304 0.00298 0.00585
Sb7 -0.00004 -0.00026 -0.00166
Sb8 -0.00582 0.00305 -0.00687
Sb9 -0.00511 0.00730 0.00021
Tl1 -0.00383 0.00037 0.00230
Tl2 0.00639 0.00885 -0.00065

Rb3 moved by -0.00423 -0.01439 -0.00001
Li1 0.00109 -0.00165 0.00107
Li2 -0.00129 0.00001 -0.00023
O1 -0.00004 0.00132 0.00053
O2 -0.00443 0.00323 -0.00292
O3 0.00230 0.00211 0.00138
O4 0.00086 0.00048 -0.00087
O5 -0.00126 -0.00333 0.00120
O6 0.00024 0.00174 -0.00136
O7 0.00102 0.00078 0.00068
O8 -0.00028 -0.00096 0.00029
O9 0.00180 0.00298 -0.00069
O10 0.00066 -0.00139 -0.00125
O11 0.00053 0.00059 0.00053
O12 0.00065 0.00140 -0.00042
O13 0.00044 -0.00213 0.00194
O14 0.00046 -0.00383 -0.00025
O15 -0.00207 -0.00416 0.00062
O16 0.00160 -0.00254 0.00117
O17 -0.00847 -0.00469 -0.00564
O18 -0.00135 -0.00224 0.00208
O19 0.00030 -0.00066 0.00094
O20 -0.00039 0.00129 0.00035
O21 -0.00083 -0.00082 0.00053
O22 0.00012 -0.00245 -0.00048
O23 -0.00060 0.00103 -0.00076
O24 -0.00187 -0.00270 -0.00038
O25 0.00408 -0.00621 0.00174
O26 -0.00218 0.00177 -0.00014
O27 0.00042 -0.00060 0.00017
Rb1 0.00249 -0.00026 -0.00234
Rb2 0.00008 0.00014 0.00185
Rb3 0.01529 0.04269 0.00007
Ag1 -0.00135 -0.00161 0.00001
Ag2 0.00015 -0.00085 -0.00048
Sb1 0.00573 -0.00612 0.00571
Sb2 -0.00037 0.00312 0.00210
Sb3 -0.00145 -0.00154 -0.00337
Sb4 -0.00929 0.00321 -0.00300
Sb5 -0.00935 0.00605 -0.00134
Sb6 -0.00162 -0.00264 -0.00526
Sb7 0.00003 0.00035 0.00172
Sb8 0.00402 -0.00327 0.00781
Sb9 0.00523 -0.00601 -0.00154
Tl1 0.00064 -0.00028 -0.00441
Tl2 -0.00172 -0.01137 0.00266

Rb3 moved by 0.00130 0.00421 0.01434
Li1 0.00076 -0.00177 0.00112
Li2 -0.00042 -0.00031 -0.00126
O1 0.00084 0.00047 0.00276
O2 -0.00216 0.00081 0.00100
O3 0.00095 -0.00024 0.00147
O4 0.00084 0.00115 -0.00191
O5 -0.00046 -0.00137 0.00329
O6 0.00049 0.00207 -0.00276
O7 0.00093 -0.00067 -0.00393
O8 -0.00005 -0.00032 -0.00249
O9 0.00068 0.00094 -0.00047
O10 0.00222 0.00226 0.00509
O11 -0.00125 0.00042 -0.00197
O12 -0.00054 -0.00127 0.00153
O13 -0.00134 0.00053 0.00552
O14 -0.00161 -0.00031 0.00332
O15 0.00048 -0.00042 0.00370
O16 -0.00071 -0.00083 -0.00033
O17 0.00182 0.00540 0.00334
O18 -0.00084 -0.00041 -0.00511
O19 0.00022 -0.00150 -0.00266
O20 -0.00002 -0.00068 -0.00248
O21 -0.00106 0.00017 -0.00381
O22 -0.00007 0.00030 -0.00039
O23 -0.00099 0.00137 -0.00303
O24 -0.00418 0.00111 -0.00155
O25 -0.00084 0.00247 0.00341
O26 -0.00051 0.00052 0.00122
O27 -0.00093 -0.00222 0.00231
Rb1 -0.00417 0.00531 0.00708
Rb2 0.00023 0.00001 0.00314
Rb3 -0.01883 -0.01053 -0.03996
Ag1 -0.00094 -0.00025 -0.00155
Ag2 0.00054 -0.00176 0.00034
Sb1 0.00270 -0.00854 -0.00149
Sb2 -0.00232 -0.00320 0.00942
Sb3 0.00039 0.00352 0.00822
Sb4 0.01266 0.00257 -0.00189
Sb5 0.01333 -0.00067 -0.00515
Sb6 0.00437 0.00567 0.00651
Sb7 -0.00091 0.00053 0.00893
Sb8 0.00339 -0.00952 0.00378
Sb9 0.00151 0.00152 -0.00478
Tl1 -0.00611 0.00470 0.00457
Tl2 0.00191 0.00298 -0.00212

Rb3 moved by -0.00130 -0.00421 -0.01434
Li1 0.00192 0.00003 -0.00041
Li2 -0.00102 0.00072 0.00020
O1 0.00130 0.00025 -0.00095
O2 -0.00222 0.00026 -0.00554
O3 0.00193 -0.00022 0.00224
O4 0.00285 -0.00005 0.00175
O5 -0.00056 0.00126 -0.00488
O6 -0.00127 -0.00101 0.00236
O7 0.00069 0.00107 0.00300
O8 -0.00111 0.00001 0.00309
O9 0.00070 0.00018 0.00047
O10 0.00103 -0.00098 -0.00280
O11 0.00041 0.00119 0.00166
O12 0.00102 0.00051 -0.00171
O13 0.00334 -0.00087 -0.00324
O14 -0.00229 -0.00181 -0.00435
O15 -0.00300 -0.00007 -0.00419
O16 0.00149 -0.00155 0.00119
O17 -0.00665 -0.00253 -0.00682
O18 0.00033 0.00125 0.00520
O19 -0.00017 0.00061 0.00447
O20 -0.00020 0.00129 0.00169
O21 0.00001 0.00045 0.00256
O22 0.00207 -0.00241 0.00259
O23 0.00098 -0.00029 0.00265
O24 0.00159 -0.00208 0.00040
O25 0.00182 -0.00246 -0.00173
O26 -0.00053 0.00044 -0.00052
O27 0.00128 -0.00054 -0.00165
Rb1 0.00428 -0.00435 -0.00456
Rb2 -0.00017 0.00035 0.00062
Rb3 0.01806 0.00985 0.03624
Ag1 0.00156 0.00041 -0.00061
Ag2 -0.00048 -0.00039 -0.00137
Sb1 -0.00568 0.00790 -0.00113
Sb2 0.00014 0.00442 -0.01143
Sb3 -0.00100 -0.00267 -0.00762
Sb4 -0.01021 -0.00117 0.00341
Sb5 -0.00934 0.00016 0.00660
Sb6 -0.00301 -0.00541 -0.00586
Sb7 0.00090 -0.00047 -0.00879
Sb8 -0.00519 0.00913 -0.00298
Sb9 -0.00140 -0.00019 0.00344
Tl1 0.00306 -0.00478 -0.00679
Tl2 0.00273 -0.00548 0.00409

Ag1 moved by 0.01500 0.00000 0.00005
Li1 0.00144 -0.00069 0.00129
Li2 -0.00060 0.00018 -0.00005
O1 0.01079 0.00730 -0.00134
O2 -0.00863 0.00280 -0.00305
O3 -0.00410 0.00046 0.00302
O4 -0.00513 0.00230 -0.00086
O5 0.00159 0.00384 -0.00072
O6 -0.00102 0.00126 -0.00383
O7 0.00062 -0.00020 -0.00151
O8 0.00102 -0.00255 -0.00183
O9 0.00161 0.00065 -0.00079
O10 0.00290 -0.00004 0.00004
O11 0.00042 0.00061 -0.00232
O12 0.00199 0.00143 -0.00373
O13 0.00246 -0.00190 0.00141
O14 -0.00263 -0.00048 -0.00101
O15 -0.00670 0.00159 0.00044
O16 -0.00051 -0.00006 0.00173
O17 -0.00403 0.00314 -0.00025
O18 -0.00135 -0.00172 0.00001
O19 -0.00150 0.00044 -0.00025
O20 0.00104 -0.00050 -0.00004
O21 0.00043 0.00110 -0.00177
O22 0.00174 -0.00132 -0.00040
O23 0.00116 0.00009 -0.00162
O24 -0.00080 -0.00027 -0.00152
O25 0.00270 -0.00151 -0.00124
O26 -0.00064 -0.00020 -0.00093
O27 -0.00163 -0.00351 -0.00003
Rb1 0.00065 0.00015 0.00179
Rb2 0.00065 0.00015 0.00173
Rb3 0.00030 0.00127 -0.00359
Ag1 -0.04349 -0.00016 0.00197
Ag2 0.00200 -0.00446 -0.00649
Sb1 0.03196 -0.01054 -0.01079
Sb2 0.00607 0.00858 0.01366
Sb3 -0.00149 0.00109 0.00366
Sb4 -0.00139 -0.00300 0.00673
Sb5 0.00540 -0.00564 -0.00017
Sb6 0.00678 -0.00449 -0.00155
Sb7 -0.00251 -0.00173 0.00779
Sb8 -0.00262 0.00049 0.00356
Sb9 0.00683 0.00908 0.01479
Tl1 -0.00447 0.00363 -0.00369
Tl2 0.00270 -0.00665 -0.00822

Ag1 moved by -0.01500 0.00000 -0.00005
Li1 0.00125 -0.00105 -0.00059
Li2 -0.00084 0.00023 -0.00100
O1 -0.00730 -0.00576 0.00327
O2 0.00426 -0.00178 -0.00156
O3 0.00697 -0.00103 0.00075
O4 0.00886 -0.00115 0.00078
O5 -0.00390 -0.00451 -0.00078
O6 0.00020 -0.00025 0.00351
O7 0.00100 0.00062 0.00061
O8 -0.00220 0.00227 0.00247
O9 -0.00023 0.00047 0.00078
O10 0.00012 0.00107 0.00193
O11 -0.00126 0.00099 0.00200
O12 -0.00141 -0.00209 0.00355
O13 -0.00042 0.00146 0.00094
O14 -0.00119 -0.00166 -0.00004
O15 0.00437 -0.00203 -0.00091
O16 0.00131 -0.00233 -0.00085
O17 -0.00052 0.00003 -0.00304
O18 0.00088 0.00265 0.00007
O19 0.00150 -0.00133 0.00204
O20 -0.00137 0.00141 -0.00091
O21 -0.00144 -0.00046 0.00052
O22 0.00026 -0.00075 0.00237
O23 -0.00117 0.00099 0.00121
O24 -0.00177 -0.00074 0.00036
O25 -0.00171 0.00148 0.00286
O26 -0.00042 0.00116 0.00158
O27 0.00195 0.00066 0.00069
Rb1 -0.00042 0.00068 0.00061
Rb2 -0.00059 0.00023 0.00200
Rb3 -0.00124 -0.00175 0.00006
Ag1 0.04404 -0.00039 -0.00404
Ag2 -0.00194 0.00219 0.00525
Sb1 -0.03492 0.00995 0.00811
Sb2 -0.00836 -0.00763 -0.01594
Sb3 0.00083 -0.00031 -0.00310
Sb4 0.00364 0.00435 -0.00522
Sb5 -0.00155 0.00507 0.00160
Sb6 -0.00520 0.00481 0.00214
Sb7 0.00256 0.00188 -0.00758
Sb8 0.00080 -0.00076 -0.00265
Sb9 -0.00666 -0.00764 -0.01586
Tl1 0.00125 -0.00358 0.00158
Tl2 0.00195 0.00427 0.01042

Ag1 moved by 0.00423 0.01439 0.00001
Li1 0.00121 -0.00086 0.00018
Li2 -0.00071 0.00084 -0.00063
O1 0.00897 0.00785 -0.00037
O2 -0.00541 0.00221 -0.00412
O3 0.00056 0.00005 0.00221
O4 -0.00100 0.00198 -0.00092
O5 0.00086 0.00449 -0.00050
O6 0.00102 0.00335 -0.00083
O7 0.00055 0.00036 -0.00029
O8 -0.00072 -0.00194 -0.00112
O9 0.00098 0.00123 -0.00057
O10 0.00117 0.00218 0.00265
O11 -0.00048 0.00094 -0.00023
O12 0.00316 0.00578 -0.00260
O13 0.00399 0.00614 0.00145
O14 0.00103 -0.00201 0.00171
O15 -0.00009 0.00300 -0.00122
O16 0.00184 -0.00320 -0.00071
O17 -0.00112 -0.00030 -0.00275
O18 -0.00108 -0.00360 0.00039
O19 0.00230 -0.00211 0.00330
O20 -0.00103 0.00555 -0.00333
O21 -0.00191 -0.00203 0.00114
O22 0.00104 -0.00099 0.00151
O23 -0.00068 0.00176 0.00170
O24 -0.00225 -0.00266 0.00151
O25 0.00073 -0.00113 -0.00089
O26 -0.00080 0.00016 0.00017
O27 -0.00163 -0.00712 0.00026
Rb1 0.00008 0.00034 0.00099
Rb2 0.00018 0.00022 0.00107
Rb3 0.00150 0.00138 -0.00312
Ag1 -0.01224 -0.04046 -0.00385
Ag2 -0.00256 0.00026 0.00362
Sb1 0.01543 -0.01418 -0.00467
Sb2 0.00314 0.00348 0.00693
Sb3 0.00008 0.00155 0.00046
Sb4 -0.00184 -0.00601 -0.01180
Sb5 -0.00957 0.01020 0.00260
Sb6 -0.00709 0.00976 0.00230
Sb7 -0.00109 -0.00219 -0.01150
Sb8 0.00032 0.00134 0.00019
Sb9 0.00534 0.00626 0.01326
Tl1 0.00065 0.00727 -0.00210
Tl2 -0.00283 0.00082 0.00855

Ag1 moved by -0.00423 -0.01439 -0.00001
Li1 0.00147 -0.00088 0.00053
Li2 -0.00073 -0.00044 -0.00041
O1 -0.00570 -0.00672 0.00240
O2 0.00105 -0.00116 -0.00042
O3 0.00234 -0.00049 0.00150
O4 0.00467 -0.00086 0.00075
O5 -0.00233 -0.00478 -0.00096
O6 -0.00179 -0.00229 0.00045
O7 0.00109 0.00004 -0.00062
O8 -0.00042 0.00162 0.00174
O9 0.00040 -0.00011 0.00056
O10 0.00185 -0.00118 -0.00070
O11 -0.00036 0.00066 -0.00007
O12 -0.00265 -0.00653 0.00243
O13 -0.00174 -0.00716 0.00137
O14 -0.00491 -0.00013 -0.00277
O15 -0.00232 -0.00358 0.00080
O16 -0.00109 0.00083 0.00160
O17 -0.00342 0.00345 -0.00056
O18 0.00059 0.00441 -0.00031
O19 -0.00225 0.00121 -0.00149
O20 0.00047 -0.00442 0.00214
O21 0.00088 0.00263 -0.00235
O22 0.00098 -0.00108 0.00046
O23 0.00067 -0.00067 -0.00207
O24 -0.00031 0.00166 -0.00269
O25 0.00027 0.00113 0.00254
O26 -0.00026 0.00081 0.00051
O27 0.00196 0.00436 0.00039
Rb1 0.00015 0.00050 0.00140
Rb2 -0.00011 0.00015 0.00268
Rb3 -0.00248 -0.00184 -0.00042
Ag1 0.01219 0.04031 0.00132
Ag2 0.00269 -0.00240 -0.00474
Sb1 -0.01837 0.01350 0.00199
Sb2 -0.00540 -0.00232 -0.00890
Sb3 -0.00072 -0.00072 0.00009
Sb4 0.00418 0.00747 0.01346
Sb5 0.01368 -0.01078 -0.00120
Sb6 0.00850 -0.00940 -0.00166
Sb7 0.00106 0.00226 0.01152
Sb8 -0.00216 -0.00164 0.00069
Sb9 -0.00515 -0.00498 -0.01453
Tl1 -0.00383 -0.00715 -0.00003
Tl2 0.00737 -0.00336 -0.00644

Ag1 moved by 0.00130 0.00421 0.01434
Li1 0.00124 -0.00070 0.00118
Li2 -0.00042 -0.00007 0.00002
O1 0.00419 0.00494 0.00538
O2 -0.00380 0.00149 -0.00105
O3 -0.00110 -0.00057 0.00339
O4 0.00035 0.00123 0.00069
O5 -0.00188 0.00289 0.00333
O6 -0.00145 0.00066 -0.00245
O7 0.00060 -0.00040 -0.00221
O8 -0.00092 -0.00233 -0.00230
O9 0.00093 0.00002 -0.00229
O10 0.00256 0.00019 -0.00179
O11 0.00014 0.00044 -0.00371
O12 -0.00043 -0.00111 -0.00289
O13 -0.00078 -0.00138 0.00619
O14 -0.00360 0.00032 -0.00157
O15 -0.00439 -0.00034 0.00180
O16 0.00040 -0.00110 0.00303
O17 -0.00246 0.00159 0.00121
O18 -0.00070 0.00001 0.00049
O19 -0.00096 0.00016 -0.00027
O20 -0.00132 0.00091 0.00346
O21 0.00023 0.00137 -0.00205
O22 0.00116 -0.00112 -0.00118
O23 0.00032 0.00043 -0.00407
O24 -0.00055 0.00090 -0.00252
O25 0.00077 -0.00150 -0.00054
O26 -0.00105 -0.00073 -0.00214
O27 -0.00061 -0.00086 0.00062
Rb1 0.00054 0.00039 0.00242
Rb2 0.00012 -0.00021 0.00227
Rb3 -0.00117 -0.00048 -0.00233
Ag1 -0.00042 -0.01524 -0.04285
Ag2 -0.00611 0.00509 0.00766
Sb1 0.01018 -0.00509 -0.00914
Sb2 0.00444 0.00471 0.00357
Sb3 -0.00143 0.00184 0.00719
Sb4 0.00011 -0.00674 0.01301
Sb5 0.00798 -0.00510 -0.00430
Sb6 0.00542 -0.00275 -0.00313
Sb7 0.00024 -0.00407 0.00785
Sb8 -0.00236 0.00114 0.00695
Sb9 0.00866 0.00975 0.00322
Tl1 -0.00344 0.00122 -0.00318
Tl2 -0.00924 0.01020 0.01305

Ag1 moved by -0.00130 -0.00421 -0.01434
Li1 0.00144 -0.00102 -0.00046
Li2 -0.00101 0.00049 -0.00107
O1 -0.00183 -0.00413 -0.00356
O2 -0.00055 -0.00044 -0.00344
O3 0.00399 0.00012 0.00033
O4 0.00329 -0.00012 -0.00088
O5 0.00069 -0.00321 -0.00468
O6 0.00068 0.00039 0.00205
O7 0.00104 0.00080 0.00128
O8 -0.00019 0.00206 0.00291
O9 0.00045 0.00110 0.00226
O10 0.00048 0.00083 0.00376
O11 -0.00097 0.00118 0.00338
O12 0.00096 0.00036 0.00278
O13 0.00283 0.00084 -0.00377
O14 -0.00026 -0.00244 0.00054
O15 0.00197 -0.00022 -0.00222
O16 0.00036 -0.00126 -0.00217
O17 -0.00208 0.00155 -0.00449
O18 0.00019 0.00083 -0.00043
O19 0.00099 -0.00106 0.00206
O20 0.00107 -0.00019 -0.00429
O21 -0.00125 -0.00074 0.00079
O22 0.00087 -0.00096 0.00315
O23 -0.00031 0.00063 0.00372
O24 -0.00201 -0.00190 0.00136
O25 0.00022 0.00148 0.00222
O26 -0.00003 0.00168 0.00281
O27 0.00095 -0.00192 0.00006
Rb1 -0.00030 0.00044 -0.00003
Rb2 -0.00005 0.00058 0.00150
Rb3 0.00022 0.00003 -0.00125
Ag1 0.00100 0.01531 0.04039
Ag2 0.00668 -0.00772 -0.00935
Sb1 -0.01315 0.00445 0.00644
Sb2 -0.00674 -0.00358 -0.00544
Sb3 0.00075 -0.00107 -0.00661
Sb4 0.00217 0.00793 -0.01133
Sb5 -0.00401 0.00458 0.00568
Sb6 -0.00392 0.00302 0.00377
Sb7 -0.00030 0.00427 -0.00770
Sb8 0.00053 -0.00140 -0.00612
Sb9 -0.00834 -0.00828 -0.00466
Tl1 0.00023 -0.00121 0.00110
Tl2 0.01326 -0.01211 -0.01038

Ag2 moved by 0.01500 0.00000 0.00005
Li1 0.00249 -0.00129 0.00048
Li2 -0.00089 0.00023 -0.00032
O1 0.00335 -0.00223 -0.00149
O2 -0.00239 -0.00009 -0.00343
O3 -0.00077 -0.00246 0.00146
O4 0.01661 0.00875 -0.00154
O5 -0.00751 0.00154 -0.00170
O6 -0.00628 0.00117 0.00085
O7 -0.00680 0.00278 -0.00073
O8 0.01183 0.00529 0.00269
O9 -0.00048 0.00130 -0.00336
O10 0.00108 0.00032 -0.00014
O11 0.00068 -0.00129 -0.00288
O12 0.00093 -0.00001 -0.00112
O13 0.00217 -0.00040 -0.00014
O14 -0.00107 -0.00126 -0.00239
O15 -0.00086 0.00121 -0.00472
O16 0.00217 -0.00768 0.00217
O17 -0.00371 0.00258 -0.00262
O18 -0.00611 0.00192 0.00058
O19 -0.00193 0.00133 0.00233
O20 -0.00188 0.00120 0.00076
O21 -0.00246 -0.00164 -0.00072
O22 -0.00050 -0.00018 0.00029
O23 0.00202 -0.00471 0.00172
O24 -0.00041 0.00013 -0.00177
O25 0.00107 -0.00031 -0.00021
O26 0.00074 0.00003 -0.00051
O27 0.00093 -0.00097 -0.00063
Rb1 0.00020 0.00008 0.00077
Rb2 -0.00077 0.00291 0.00016
Rb3 0.00011 -0.00053 -0.00121
Ag1 0.00227 -0.00314 -0.00684
Ag2 -0.05932 -0.00104 -0.01298
Sb1 0.00490 0.00893 0.01510
Sb2 0.03362 -0.00991 -0.01080
Sb3 0.00688 0.00755 0.01433
Sb4 0.00036 0.00128 0.00428
Sb5 -0.00092 -0.00310 0.00821
Sb6 0.00645 -0.00507 -0.00006
Sb7 0.00657 -0.00512 -0.00159
Sb8 -0.00286 -0.00160 0.00803
Sb9 -0.00150 0.00131 0.00196
Tl1 -0.00131 0.00376 -0.00415
Tl2 0.00330 -0.00161 0.00189

Ag2 moved by -0.01500 0.00000 -0.00005
Li1 0.00019 -0.00042 0.00022
Li2 -0.00056 0.00018 -0.00073
O1 -0.00120 0.00294 0.00328
O2 -0.00196 0.00113 -0.00114
O3 0.00361 0.00189 0.00228
O4 -0.01106 -0.00678 0.00163
O5 0.00647 -0.00186 0.00031
O6 0.00547 -0.00022 -0.00120
O7 0.00843 -0.00235 -0.00013
O8 -0.01474 -0.00627 -0.00240
O9 0.00182 -0.00024 0.00340
O10 0.00193 0.00071 0.00212
O11 -0.00153 0.00291 0.00260
O12 -0.00044 -0.00074 0.00092
O13 -0.00017 0.00007 0.00241
O14 -0.00279 -0.00086 0.00132
O15 -0.00148 -0.00168 0.00423
O16 -0.00138 0.00499 -0.00106
O17 -0.00076 0.00054 -0.00063
O18 0.00563 -0.00097 -0.00055
O19 0.00200 -0.00225 -0.00052
O20 0.00166 -0.00060 -0.00154
O21 0.00147 0.00236 -0.00052
O22 0.00245 -0.00187 0.00164
O23 -0.00211 0.00617 -0.00239
O24 -0.00212 -0.00108 0.00057
O25 -0.00010 0.00029 0.00185
O26 -0.00180 0.00092 0.00115
O27 -0.00061 -0.00182 0.00131
Rb1 0.00002 0.00075 0.00162
Rb2 0.00081 -0.00253 0.00359
Rb3 -0.00106 0.00007 -0.00234
Ag1 -0.00167 0.00345 0.00488
Ag2 0.05937 -0.00146 0.01187
Sb1 -0.00779 -0.00941 -0.01752
Sb2 -0.03580 0.01103 0.00887
Sb3 -0.00761 -0.00692 -0.01402
Sb4 0.00194 0.00010 -0.00268
Sb5 0.00488 0.00246 -0.00701
Sb6 -0.00518 0.00544 0.00077
Sb7 -0.00642 0.00518 0.00159
Sb8 0.00109 0.00140 -0.00700
Sb9 0.00164 0.00002 -0.00325
Tl1 -0.00185 -0.00377 0.00210
Tl2 0.00134 -0.00091 0.00009

Ag2 moved by 0.00423 0.01439 0.00001
Li1 0.00130 -0.00159 0.00016
Li2 -0.00057 0.00023 -0.00136
O1 0.00163 -0.00170 -0.00152
O2 -0.00246 0.00076 -0.00201
O3 -0.00050 -0.00579 0.00200
O4 0.00882 0.00742 0.00013
O5 -0.00399 0.00091 -0.00225
O6 -0.00085 0.00130 -0.00042
O7 -0.00250 0.00207 -0.00179
O8 0.00641 0.00526 0.00326
O9 0.00205 0.00387 -0.00078
O10 0.00106 0.00051 0.00108
O11 -0.00110 -0.00106 -0.00310
O12 0.00080 0.00079 -0.00069
O13 0.00036 0.00111 0.00312
O14 -0.00203 -0.00112 -0.00017
O15 0.00114 0.00460 -0.00198
O16 -0.00204 0.01141 -0.00335
O17 0.00078 -0.00013 0.00115
O18 -0.00039 0.00247 -0.00056
O19 0.00183 -0.00314 -0.00049
O20 0.00066 -0.00220 -0.00209
O21 -0.00202 -0.00450 -0.00060
O22 0.00387 -0.00267 0.00322
O23 -0.00142 0.00971 -0.00419
O24 -0.00261 -0.00324 0.00172
O25 0.00053 0.00004 0.00183
O26 -0.00081 0.00137 0.00292
O27 -0.00110 -0.00370 0.00267
Rb1 -0.00027 0.00046 0.00179
Rb2 0.00221 0.00523 0.00109
Rb3 -0.00053 -0.00047 -0.00224
Ag1 -0.00238 0.00142 0.00335
Ag2 -0.01661 -0.04826 0.00728
Sb1 0.00349 0.00439 0.01031
Sb2 0.01627 -0.01290 -0.00407
Sb3 0.00502 0.00350 0.00939
Sb4 0.00183 0.00235 0.00094
Sb5 -0.00025 -0.00465 -0.01329
Sb6 -0.00895 0.01121 0.00175
Sb7 -0.00870 0.01141 0.00300
Sb8 -0.00280 -0.00286 -0.01216
Sb9 0.00085 0.00216 -0.00101
Tl1 0.00193 0.00469 -0.00265
Tl2 0.00204 -0.00070 0.00061

Ag2 moved by -0.00423 -0.01439 -0.00001
Li1 0.00138 -0.00015 0.00056
Li2 -0.00087 0.00018 0.00032
O1 0.00051 0.00242 0.00332
O2 -0.00191 0.00029 -0.00255
O3 0.00338 0.00533 0.00172
O4 -0.00426 -0.00614 -0.00003
O5 0.00300 -0.00119 0.00095
O6 0.00008 -0.00021 0.00002
O7 0.00412 -0.00167 0.00084
O8 -0.00836 -0.00562 -0.00292
O9 -0.00067 -0.00274 0.00075
O10 0.00197 0.00050 0.00088
O11 0.00027 0.00266 0.00280
O12 -0.00030 -0.00154 0.00049
O13 0.00164 -0.00146 -0.00086
O14 -0.00185 -0.00102 -0.00089
O15 -0.00355 -0.00514 0.00155
O16 0.00336 -0.01467 0.00499
O17 -0.00531 0.00326 -0.00443
O18 -0.00011 -0.00168 0.00065
O19 -0.00180 0.00225 0.00231
O20 -0.00085 0.00279 0.00131
O21 0.00100 0.00509 -0.00062
O22 -0.00186 0.00060 -0.00127
O23 0.00098 -0.00804 0.00327
O24 0.00006 0.00224 -0.00288
O25 0.00046 -0.00005 -0.00019
O26 -0.00025 -0.00039 -0.00226
O27 0.00143 0.00094 -0.00202
Rb1 0.00050 0.00039 0.00061
Rb2 -0.00211 -0.00482 0.00264
Rb3 -0.00042 0.00003 -0.00132
Ag1 0.00293 -0.00125 -0.00544
Ag2 0.01651 0.04631 -0.00862
Sb1 -0.00637 -0.00508 -0.01298
Sb2 -0.01846 0.01401 0.00210
Sb3 -0.00574 -0.00264 -0.00880
Sb4 0.00047 -0.00093 0.00067
Sb5 0.00430 0.00412 0.01470
Sb6 0.01044 -0.01088 -0.00107
Sb7 0.00864 -0.01130 -0.00294
Sb8 0.00093 0.00255 0.01299
Sb9 -0.00073 -0.00086 -0.00030
Tl1 -0.00518 -0.00466 0.00056
Tl2 0.00260 -0.00182 0.00138

Ag2 moved by 0.00130 0.00421 0.01434
Li1 0.00198 -0.00111 0.00062
Li2 -0.00111 -0.00007 0.00020
O1 0.00158 -0.00129 -0.00136
O2 -0.00236 -0.00010 -0.00387
O3 0.00078 0.00029 0.00207
O4 0.00542 0.00656 0.00479
O5 -0.00279 0.00045 -0.00015
O6 -0.00331 0.00023 0.00123
O7 -0.00055 0.00068 -0.00012
O8 0.00264 0.00486 0.00615
O9 -0.00132 0.00071 -0.00281
O10 0.00086 0.00038 -0.00071
O11 -0.00125 -0.00135 -0.00357
O12 0.00032 -0.00037 -0.00190
O13 0.00166 -0.00064 -0.00131
O14 -0.00148 -0.00130 -0.00285
O15 -0.00284 -0.00024 -0.00329
O16 -0.00029 -0.00574 0.00843
O17 -0.00352 0.00247 -0.00261
O18 -0.00284 0.00032 0.00140
O19 -0.00034 -0.00017 0.00281
O20 -0.00069 0.00103 0.00166
O21 -0.00118 0.00072 -0.00026
O22 -0.00044 -0.00034 -0.00035
O23 -0.00133 -0.00148 0.00750
O24 -0.00065 0.00053 -0.00221
O25 0.00026 -0.00018 -0.00105
O26 -0.00013 0.00038 -0.00378
O27 0.00091 -0.00042 -0.00122
Rb1 -0.00054 0.00110 0.00240
Rb2 -0.00078 0.00068 0.00056
Rb3 -0.00014 -0.00045 -0.00105
Ag1 -0.00636 0.00654 0.00781
Ag2 -0.01649 -0.00378 -0.03984
Sb1 0.00520 0.00544 0.00330
Sb2 0.01106 -0.00420 -0.00776
Sb3 0.00574 0.00441 0.00505
Sb4 0.00066 0.00153 0.00710
Sb5 0.00146 -0.00558 0.01083
Sb6 0.00645 -0.00369 -0.00287
Sb7 0.00628 -0.00464 -0.00367
Sb8 -0.00009 -0.00365 0.01001
Sb9 -0.00074 0.00193 0.00524
Tl1 -0.00280 0.00095 -0.00283
Tl2 0.00313 -0.00145 0.00227

Ag2 moved by -0.00130 -0.00421 -0.01434
Li1 0.00070 -0.00062 0.00011
Li2 -0.00033 0.00048 -0.00124
O1 0.00055 0.00197 0.00316
O2 -0.00201 0.00115 -0.00068
O3 0.00210 -0.00077 0.00168
O4 -0.00151 -0.00536 -0.00496
O5 0.00181 -0.00073 -0.00114
O6 0.00254 0.00084 -0.00162
O7 0.00216 -0.00028 -0.00084
O8 -0.00403 -0.00526 -0.00551
O9 0.00271 0.00041 0.00278
O10 0.00218 0.00064 0.00266
O11 0.00044 0.00297 0.00326
O12 0.00018 -0.00038 0.00169
O13 0.00035 0.00030 0.00355
O14 -0.00240 -0.00082 0.00178
O15 0.00041 -0.00028 0.00286
O16 0.00110 0.00312 -0.00746
O17 -0.00100 0.00066 -0.00064
O18 0.00233 0.00049 -0.00131
O19 0.00039 -0.00073 -0.00099
O20 0.00049 -0.00045 -0.00242
O21 0.00016 -0.00011 -0.00099
O22 0.00244 -0.00173 0.00228
O23 0.00126 0.00284 -0.00803
O24 -0.00189 -0.00151 0.00102
O25 0.00073 0.00015 0.00269
O26 -0.00093 0.00057 0.00446
O27 -0.00058 -0.00236 0.00190
Rb1 0.00079 -0.00028 -0.00001
Rb2 0.00084 -0.00033 0.00321
Rb3 -0.00081 -0.00001 -0.00251
Ag1 0.00646 -0.00586 -0.00932
Ag2 0.01707 0.00114 0.03819
Sb1 -0.00803 -0.00604 -0.00609
Sb2 -0.01327 0.00532 0.00577
Sb3 -0.00649 -0.00360 -0.00437
Sb4 0.00163 -0.00013 -0.00545
Sb5 0.00258 0.00487 -0.00947
Sb6 -0.00506 0.00408 0.00351
Sb7 -0.00625 0.00469 0.00374
Sb8 -0.00179 0.00346 -0.00909
Sb9 0.00086 -0.00060 -0.00656
Tl1 -0.00039 -0.00086 0.00070
Tl2 0.00150 -0.00106 -0.00029

Sb1 moved by 0.01500 0.00000 0.00005
Li1 0.00092 -0.00149 -0.00126
Li2 -0.00104 0.00134 -0.00169
O1 0.09417 -0.02503 0.00832
O2 0.04730 -0.00353 0.01912
O3 0.03852 0.04437 -0.01735
O4 0.05651 0.00319 0.02386
O5 0.10549 -0.02938 0.00760
O6 0.00008 -0.00225 0.01327
O7 0.00375 -0.00079 -0.00078
O8 -0.00764 0.00927 0.00857
O9 -0.00156 0.00045 0.00155
O10 -0.00123 0.00124 0.00223
O11 -0.00232 0.00210 0.00490
O12 -0.00521 -0.00750 0.01231
O13 -0.00580 -0.00070 0.00177
O14 -0.00360 -0.00296 0.00621
O15 0.03860 0.05125 -0.02290
O16 0.00248 -0.01506 -0.00677
O17 0.00164 -0.01161 -0.00866
O18 0.00785 0.01093 0.00017
O19 -0.00155 -0.00209 0.00514
O20 -0.00868 -0.00178 0.00100
O21 -0.00214 -0.00019 0.00043
O22 -0.00184 -0.00019 0.00474
O23 -0.00235 0.00091 0.00064
O24 -0.00266 -0.00138 0.00142
O25 -0.00656 0.00618 0.01116
O26 0.00243 -0.00123 0.00006
O27 0.00733 0.00283 0.00199
Rb1 -0.00108 0.00043 0.00034
Rb2 -0.00374 -0.00200 0.00460
Rb3 -0.00036 -0.00788 0.00485
Ag1 0.03364 0.00784 0.00577
Ag2 0.00641 0.00220 0.00487
Sb1 -0.41876 -0.01025 0.08583
Sb2 -0.02602 -0.04512 -0.08281
Sb3 -0.00013 -0.00217 -0.00748
Sb4 0.00928 0.00512 -0.00788
Sb5 0.01681 0.03117 -0.00046
Sb6 0.01336 0.03136 0.00079
Sb7 0.01152 0.00465 -0.00803
Sb8 0.00130 -0.00018 -0.00787
Sb9 -0.01704 -0.03092 -0.08444
Tl1 0.00616 -0.01301 0.00756
Tl2 0.01575 0.00181 0.00728

Sb1 moved by -0.01500 0.00000 -0.00005
Li1 0.00175 -0.00024 0.00198
Li2 -0.00040 -0.00092 0.00065
O1 -0.10160 0.03146 -0.00482
O2 -0.05210 0.00431 -0.02462
O3 -0.03605 -0.04403 0.02071
O4 -0.05234 -0.00181 -0.02340
O5 -0.09620 0.02372 -0.01080
O6 -0.00083 0.00336 -0.01357
O7 -0.00208 0.00118 -0.00017
O8 0.00654 -0.00958 -0.00802
O9 0.00292 0.00069 -0.00161
O10 0.00425 -0.00021 -0.00030
O11 0.00147 -0.00048 -0.00523
O12 0.00569 0.00676 -0.01262
O13 0.00773 0.00041 0.00052
O14 -0.00032 0.00083 -0.00716
O15 -0.04089 -0.05346 0.02326
O16 -0.00180 0.01276 0.00760
O17 -0.00608 0.01465 0.00543
O18 -0.00828 -0.01010 -0.00005
O19 0.00167 0.00117 -0.00340
O20 0.00850 0.00228 -0.00177
O21 0.00111 0.00078 -0.00167
O22 0.00385 -0.00190 -0.00279
O23 0.00235 0.00015 -0.00100
O24 0.00008 0.00038 -0.00260
O25 0.00747 -0.00619 -0.00951
O26 -0.00353 0.00221 0.00062
O27 -0.00703 -0.00557 -0.00134
Rb1 0.00131 0.00040 0.00205
Rb2 0.00386 0.00236 -0.00081
Rb3 -0.00063 0.00739 -0.00839
Ag1 -0.03312 -0.00773 -0.00797
Ag2 -0.00635 -0.00439 -0.00591
Sb1 0.41533 0.01026 -0.08845
Sb2 0.02358 0.04572 0.08020
Sb3 -0.00055 0.00296 0.00809
Sb4 -0.00694 -0.00383 0.00954
Sb5 -0.01264 -0.03178 0.00178
Sb6 -0.01215 -0.03093 -0.00014
Sb7 -0.01154 -0.00445 0.00809
Sb8 -0.00310 -0.00008 0.00875
Sb9 0.01748 0.03267 0.08375
Tl1 -0.00935 0.01309 -0.00964
Tl2 -0.01103 -0.00428 -0.00527

Sb1 moved by 0.00423 0.01439 0.00001
Li1 0.00077 -0.00111 0.00093
Li2 0.00007 0.00305 0.00056
O1 -0.00203 0.03625 0.00859
O2 0.01357 0.03254 0.02478
O3 0.05711 0.15432 -0.06481
O4 0.02370 0.04162 0.04013
O5 0.00006 0.03597 0.00600
O6 0.00463 0.01330 -0.00030
O7 0.00447 -0.00296 -0.00544
O8 0.00089 -0.00154 -0.00042
O9 0.00135 0.00229 -0.00179
O10 0.00175 0.00234 0.00185
O11 -0.00093 0.00103 0.00081
O12 0.00335 0.01217 -0.00239
O13 -0.01199 -0.00123 0.00878
O14 -0.00824 -0.00702 0.01632
O15 0.05242 0.13541 -0.05597
O16 0.00156 -0.03383 -0.01218
O17 -0.00225 -0.02871 -0.01472
O18 0.00390 -0.01418 -0.00164
O19 -0.00809 -0.00520 0.01401
O20 -0.01628 0.00239 0.00629
O21 -0.00241 -0.00343 0.00115
O22 0.00033 -0.00019 0.00180
O23 -0.00092 0.00281 -0.00047
O24 -0.00323 -0.00474 0.00177
O25 0.00102 -0.00293 -0.00184
O26 0.00184 -0.00219 -0.00446
O27 -0.00118 -0.01567 -0.00450
Rb1 -0.00020 -0.00061 0.00038
Rb2 -0.00523 -0.00062 -0.00674
Rb3 -0.00895 0.00591 -0.00979
Ag1 -0.00010 -0.00866 0.00016
Ag2 0.01059 0.00202 0.00532
Sb1 -0.12852 -0.54538 0.00677
Sb2 -0.04904 0.01328 0.03893
Sb3 -0.00235 0.00348 0.00153
Sb4 0.00757 -0.00729 -0.01170
Sb5 0.04289 0.08915 -0.01371
Sb6 0.04773 0.08548 -0.00760
Sb7 0.00726 -0.00805 -0.01260
Sb8 -0.00219 0.00343 0.00314
Sb9 -0.04042 0.00933 0.03951
Tl1 -0.00727 0.00914 -0.00369
Tl2 0.01300 -0.00121 0.00729

Sb1 moved by -0.00423 -0.01439 -0.00001
Li1 0.00191 -0.00062 -0.00021
Li2 -0.00150 -0.00264 -0.00157
O1 0.00438 -0.03584 -0.00687
O2 -0.01800 -0.03187 -0.02901
O3 -0.04794 -0.13857 0.06033
O4 -0.02029 -0.04081 -0.04222
O5 -0.00149 -0.03587 -0.00722
O6 -0.00541 -0.01214 -0.00008
O7 -0.00282 0.00332 0.00450
O8 -0.00202 0.00119 0.00100
O9 0.00003 -0.00117 0.00176
O10 0.00126 -0.00133 0.00009
O11 0.00009 0.00057 -0.00112
O12 -0.00290 -0.01302 0.00221
O13 0.01393 0.00089 -0.00648
O14 0.00439 0.00490 -0.01725
O15 -0.06222 -0.15187 0.06351
O16 -0.00083 0.03157 0.01305
O17 -0.00224 0.03175 0.01146
O18 -0.00453 0.01502 0.00186
O19 0.00819 0.00430 -0.01232
O20 0.01605 -0.00182 -0.00704
O21 0.00138 0.00404 -0.00237
O22 0.00169 -0.00188 0.00014
O23 0.00092 -0.00173 0.00008
O24 0.00069 0.00374 -0.00295
O25 -0.00004 0.00295 0.00350
O26 -0.00292 0.00321 0.00516
O27 0.00162 0.01290 0.00499
Rb1 0.00043 0.00146 0.00202
Rb2 0.00526 0.00095 0.01048
Rb3 0.00808 -0.00637 0.00632
Ag1 0.00073 0.00884 -0.00236
Ag2 -0.01058 -0.00413 -0.00640
Sb1 0.12728 0.54516 -0.00753
Sb2 0.04714 -0.01171 -0.04110
Sb3 0.00170 -0.00266 -0.00095
Sb4 -0.00527 0.00873 0.01337
Sb5 -0.03933 -0.09022 0.01551
Sb6 -0.04593 -0.08467 0.00776
Sb7 -0.00728 0.00814 0.01263
Sb8 0.00035 -0.00373 -0.00225
Sb9 0.04032 -0.00853 -0.04077
Tl1 0.00404 -0.00911 0.00158
Tl2 -0.00832 -0.00138 -0.00525

Sb1 moved by 0.00130 0.00421 0.01434
Li1 0.00023 -0.00037 0.00576
Li2 -0.00014 0.00315 0.00368
O1 0.00336 0.01708 0.04968
O2 0.03129 0.03099 0.15103
O3 0.00026 -0.01232 0.03135
O4 0.03468 0.03828 0.12193
O5 0.00141 0.01740 0.04503
O6 0.01534 0.01047 -0.00827
O7 0.00964 -0.00954 -0.01551
O8 0.00415 -0.00356 -0.00029
O9 0.00428 0.00156 -0.00651
O10 0.00306 -0.00033 -0.00681
O11 0.00035 0.00109 -0.00819
O12 0.01477 0.00945 -0.00698
O13 0.00440 -0.00131 0.00445
O14 -0.00256 -0.00152 -0.00114
O15 -0.00376 -0.00994 0.02324
O16 -0.00098 -0.00094 0.01533
O17 -0.00437 0.00522 0.01045
O18 0.00315 -0.01908 0.00713
O19 -0.00033 0.00021 -0.00002
O20 0.00368 0.00030 0.00355
O21 0.00056 0.00102 -0.00272
O22 0.00213 -0.00069 -0.00772
O23 -0.00040 0.00152 -0.00968
O24 -0.00062 -0.00189 -0.00482
O25 0.00101 -0.00424 -0.00320
O26 0.00730 -0.00946 -0.01752
O27 -0.00339 -0.02576 0.00663
Rb1 0.00131 -0.00182 0.01107
Rb2 0.00464 -0.01106 0.01412
Rb3 0.00350 -0.00744 -0.00227
Ag1 -0.00869 -0.00311 -0.00748
Ag2 0.01867 0.00680 0.00242
Sb1 0.04497 -0.17681 -0.53270
Sb2 -0.09552 0.06723 0.05247
Sb3 -0.00963 0.00513 0.01515
Sb4 -0.00524 -0.01022 0.01207
Sb5 0.00947 0.00562 -0.01482
Sb6 0.00571 0.00615 -0.00928
Sb7 -0.00828 -0.01025 0.00494
Sb8 -0.01165 0.00823 0.01913
Sb9 -0.09161 0.07390 0.05657
Tl1 -0.00661 0.00564 -0.00786
Tl2 0.02043 0.00520 0.00659

Sb1 moved by -0.00130 -0.00421 -0.01434
Li1 0.00245 -0.00137 -0.00507
Li2 -0.00128 -0.00273 -0.00471
O1 -0.00082 -0.01662 -0.04803
O2 -0.03323 -0.02580 -0.13862
O3 0.00215 0.01071 -0.02682
O4 -0.03418 -0.04347 -0.13700
O5 -0.00278 -0.01748 -0.04620
O6 -0.01632 -0.00945 0.00791
O7 -0.00802 0.00995 0.01455
O8 -0.00533 0.00327 0.00083
O9 -0.00291 -0.00042 0.00647
O10 -0.00004 0.00136 0.00876
O11 -0.00117 0.00051 0.00788
O12 -0.01419 -0.01018 0.00679
O13 -0.00248 0.00096 -0.00208
O14 -0.00133 -0.00062 0.00022
O15 0.00199 0.01082 -0.02449
O16 0.00170 -0.00135 -0.01454
O17 -0.00011 -0.00215 -0.01367
O18 -0.00371 0.01998 -0.00708
O19 0.00040 -0.00112 0.00171
O20 -0.00381 0.00029 -0.00441
O21 -0.00158 -0.00040 0.00146
O22 -0.00012 -0.00139 0.00969
O23 0.00042 -0.00047 0.00932
O24 -0.00194 0.00088 0.00366
O25 -0.00006 0.00420 0.00486
O26 -0.00835 0.01043 0.01821
O27 0.00375 0.02278 -0.00595
Rb1 -0.00108 0.00264 -0.00863
Rb2 -0.00463 0.01156 -0.01049
Rb3 -0.00445 0.00695 -0.00135
Ag1 0.00932 0.00329 0.00529
Ag2 -0.01875 -0.00905 -0.00349
Sb1 -0.04713 0.17829 0.52789
Sb2 0.09485 -0.06743 -0.05541
Sb3 0.00899 -0.00435 -0.01453
Sb4 0.00754 0.01151 -0.01050
Sb5 -0.00531 -0.00591 0.01606
Sb6 -0.00440 -0.00603 0.01000
Sb7 0.00830 0.01050 -0.00474
Sb8 0.00979 -0.00848 -0.01825
Sb9 0.09011 -0.07131 -0.05669
Tl1 0.00344 -0.00563 0.00580
Tl2 -0.01569 -0.00767 -0.00461

Sb2 moved by 0.01500 0.00000 0.00005
Li1 -0.00647 -0.00171 -0.00546
Li2 -0.00042 0.00006 -0.00066
O1 -0.00710 0.01021 0.01179
O2 0.00164 -0.00041 -0.00217
O3 0.01218 0.00799 0.00347
O4 0.12027 -0.03137 0.00781
O5 0.05693 0.00315 0.02592
O6 0.03340 0.02831 -0.01042
O7 0.05424 -0.00218 0.02203
O8 0.10013 -0.01863 -0.00056
O9 0.00417 -0.00180 0.01106
O10 0.00540 -0.00126 0.00089
O11 -0.00538 0.00929 0.01185
O12 -0.00139 -0.00178 0.00295
O13 -0.00140 0.00018 0.00220
O14 -0.00439 -0.00020 0.00469
O15 -0.00434 -0.00713 0.01439
O16 -0.00554 -0.00318 0.00238
O17 -0.00240 -0.00070 0.00239
O18 0.03685 0.03384 -0.01393
O19 0.00330 -0.01171 -0.00517
O20 0.00345 -0.00925 -0.00494
O21 0.00944 0.00983 -0.00037
O22 -0.00063 -0.00264 0.00419
O23 -0.00705 -0.00110 0.00186
O24 -0.00266 -0.00055 0.00067
O25 -0.00155 0.00106 0.00339
O26 -0.00285 0.00075 0.00089
O27 -0.00134 -0.00179 0.00189
Rb1 0.00179 0.00238 0.00350
Rb2 0.00277 -0.00816 0.00667
Rb3 -0.00252 -0.00039 -0.00280
Ag1 0.00757 0.00245 0.00344
Ag2 0.03467 0.00682 0.00674
Sb1 -0.02613 -0.04270 -0.08565
Sb2 -0.41097 0.02564 0.07353
Sb3 -0.02971 -0.03495 -0.07409
Sb4 0.00049 -0.00165 -0.00853
Sb5 0.01247 0.00648 -0.00900
Sb6 0.00727 0.02589 -0.00048
Sb7 0.00818 0.02464 -0.00022
Sb8 0.00808 0.00357 -0.00756
Sb9 0.00170 -0.00092 -0.00841
Tl1 -0.00247 -0.01613 0.01035
Tl2 0.00034 -0.00027 -0.00054

Sb2 moved by -0.01500 0.00000 -0.00005
Li1 0.00909 -0.00007 0.00631
Li2 -0.00100 0.00035 -0.00039
O1 0.00919 -0.00945 -0.00996
O2 -0.00604 0.00148 -0.00236
O3 -0.00936 -0.00843 0.00022
O4 -0.12836 0.03869 -0.00583
O5 -0.05849 -0.00369 -0.02780
O6 -0.03451 -0.02705 0.00996
O7 -0.05218 0.00284 -0.02224
O8 -0.09144 0.01358 -0.00127
O9 -0.00274 0.00295 -0.01102
O10 -0.00233 0.00226 0.00104
O11 0.00456 -0.00770 -0.01218
O12 0.00189 0.00103 -0.00316
O13 0.00341 -0.00052 0.00003
O14 0.00051 -0.00193 -0.00577
O15 0.00193 0.00657 -0.01492
O16 0.00628 0.00089 -0.00152
O17 -0.00220 0.00385 -0.00561
O18 -0.03686 -0.03313 0.01410
O19 -0.00332 0.01090 0.00697
O20 -0.00357 0.00976 0.00420
O21 -0.01039 -0.00922 -0.00084
O22 0.00272 0.00055 -0.00231
O23 0.00711 0.00209 -0.00222
O24 0.00011 -0.00045 -0.00184
O25 0.00255 -0.00109 -0.00174
O26 0.00179 0.00021 -0.00019
O27 0.00168 -0.00096 -0.00124
Rb1 -0.00155 -0.00157 -0.00113
Rb2 -0.00270 0.00858 -0.00293
Rb3 0.00157 -0.00006 -0.00077
Ag1 -0.00693 -0.00224 -0.00560
Ag2 -0.03465 -0.00898 -0.00777
Sb1 0.02344 0.04256 0.08361
Sb2 0.41077 -0.02610 -0.07550
Sb3 0.02879 0.03533 0.07411
Sb4 0.00180 0.00307 0.01018
Sb5 -0.00845 -0.00714 0.01045
Sb6 -0.00559 -0.02564 0.00109
Sb7 -0.00844 -0.02446 0.00032
Sb8 -0.00994 -0.00377 0.00836
Sb9 -0.00157 0.00223 0.00709
Tl1 -0.00082 0.01611 -0.01243
Tl2 0.00427 -0.00225 0.00252

Sb2 moved by 0.00423 0.01439 0.00001
Li1 -0.00020 -0.01021 -0.01941
Li2 -0.00098 -0.00021 -0.00207
O1 0.00392 -0.00340 0.00085
O2 0.00194 -0.00205 -0.00691
O3 0.00314 -0.01505 -0.00161
O4 0.00055 0.03658 0.00803
O5 0.02308 0.04187 0.04304
O6 0.02959 0.11392 -0.05167
O7 0.02293 0.04058 0.03148
O8 0.00380 0.03306 0.00958
O9 0.00602 0.01396 -0.00049
O10 0.00461 -0.00246 -0.00401
O11 0.00072 -0.00038 -0.00108
O12 0.00117 0.00113 -0.00086
O13 0.00021 0.00188 0.00116
O14 -0.00279 -0.00079 0.00040
O15 0.00330 0.01175 -0.00117
O16 -0.01011 0.00018 0.00635
O17 -0.00933 -0.00381 0.01357
O18 0.04601 0.13114 -0.05483
O19 -0.00127 -0.03059 -0.01279
O20 -0.00188 -0.02798 -0.01176
O21 0.00156 -0.01297 -0.00381
O22 -0.00762 -0.00654 0.01554
O23 -0.01360 0.00212 0.00677
O24 -0.00323 -0.00417 0.00163
O25 -0.00070 0.00102 0.00268
O26 -0.00082 0.00128 0.00148
O27 -0.00157 -0.00486 0.00328
Rb1 0.00305 0.00312 0.00505
Rb2 -0.00691 0.00744 -0.00049
Rb3 -0.00166 -0.00264 -0.00513
Ag1 0.01013 0.00134 0.00348
Ag2 -0.00024 -0.00934 0.00074
Sb1 -0.05238 0.01271 0.03895
Sb2 -0.09223 -0.50083 -0.00586
Sb3 -0.04334 0.01213 0.03755
Sb4 -0.00080 0.00400 0.00221
Sb5 0.00807 -0.00819 -0.01137
Sb6 0.04488 0.08019 -0.00746
Sb7 0.04784 0.08117 -0.00636
Sb8 0.00555 -0.00729 -0.01246
Sb9 -0.00174 0.00444 -0.00175
Tl1 -0.02153 0.01616 -0.01205
Tl2 0.00287 0.00055 0.00158

Sb2 moved by -0.00423 -0.01439 -0.00001
Li1 0.00287 0.00838 0.02001
Li2 -0.00045 0.00061 0.00103
O1 -0.00179 0.00418 0.00097
O2 -0.00633 0.00313 0.00237
O3 -0.00015 0.01459 0.00518
O4 0.00371 -0.03595 -0.00832
O5 -0.02384 -0.04195 -0.04233
O6 -0.02628 -0.10047 0.04429
O7 -0.02143 -0.04018 -0.03363
O8 -0.00546 -0.03301 -0.00881
O9 -0.00463 -0.01272 0.00046
O10 -0.00156 0.00343 0.00594
O11 -0.00155 0.00194 0.00074
O12 -0.00067 -0.00188 0.00066
O13 0.00180 -0.00225 0.00109
O14 -0.00109 -0.00135 -0.00145
O15 -0.00573 -0.01241 0.00075
O16 0.01089 -0.00256 -0.00551
O17 0.00475 0.00697 -0.01676
O18 -0.05135 -0.14549 0.06304
O19 0.00129 0.02990 0.01462
O20 0.00165 0.02840 0.01095
O21 -0.00272 0.01357 0.00270
O22 0.00966 0.00447 -0.01369
O23 0.01358 -0.00106 -0.00712
O24 0.00068 0.00317 -0.00277
O25 0.00169 -0.00103 -0.00106
O26 -0.00024 -0.00031 -0.00081
O27 0.00190 0.00210 -0.00265
Rb1 -0.00283 -0.00227 -0.00271
Rb2 0.00690 -0.00704 0.00421
Rb3 0.00071 0.00221 0.00159
Ag1 -0.00948 -0.00121 -0.00563
Ag2 0.00029 0.00720 -0.00179
Sb1 0.04916 -0.01385 -0.04145
Sb2 0.09055 0.50488 0.00198
Sb3 0.04293 -0.01087 -0.03715
Sb4 0.00311 -0.00257 -0.00058
Sb5 -0.00404 0.00769 0.01285
Sb6 -0.04369 -0.08032 0.00860
Sb7 -0.04750 -0.08068 0.00602
Sb8 -0.00739 0.00697 0.01325
Sb9 0.00184 -0.00315 0.00045
Tl1 0.01850 -0.01617 0.01006
Tl2 0.00176 -0.00308 0.00042

Sb2 moved by 0.00130 0.00421 0.01434
Li1 -0.00592 -0.02129 0.02187
Li2 -0.00046 -0.00115 0.00273
O1 0.00611 -0.00217 -0.00133
O2 0.00594 -0.00720 -0.01637
O3 0.00151 -0.01959 0.00857
O4 -0.00100 0.02087 0.04481
O5 0.03850 0.04917 0.14354
O6 0.00426 -0.00608 0.03762
O7 0.04426 0.03024 0.12213
O8 0.00175 0.01759 0.04977
O9 0.01792 0.01352 -0.01355
O10 0.00935 -0.00844 -0.01739
O11 0.00257 -0.00228 -0.00316
O12 0.00301 0.00098 -0.00588
O13 0.00148 0.00108 -0.00776
O14 -0.00148 -0.00164 -0.00895
O15 0.01386 0.00945 -0.00765
O16 0.00389 -0.00224 0.00364
O17 -0.00343 0.00246 -0.00211
O18 -0.00092 -0.01259 0.03061
O19 -0.00323 0.00346 0.01478
O20 -0.00247 0.00009 0.01321
O21 -0.00009 -0.01846 0.00744
O22 0.00113 0.00045 -0.00127
O23 0.00440 -0.00003 0.00197
O24 0.00056 -0.00079 -0.00336
O25 -0.00015 0.00027 -0.00678
O26 0.00066 -0.00039 -0.00789
O27 0.00167 -0.00158 -0.00242
Rb1 0.00626 0.00510 0.00858
Rb2 -0.00076 0.00023 -0.00225
Rb3 0.00118 -0.00460 0.00859
Ag1 0.01740 0.00423 0.00240
Ag2 -0.00931 -0.00377 -0.00594
Sb1 -0.09523 0.06684 0.05314
Sb2 0.04309 -0.17280 -0.54345
Sb3 -0.09086 0.06611 0.05608
Sb4 -0.00830 0.00640 0.01806
Sb5 -0.00557 -0.01039 0.00801
Sb6 0.00628 0.00486 -0.01171
Sb7 0.00297 0.00059 -0.01297
Sb8 -0.01043 -0.00939 0.00914
Sb9 -0.00979 0.00672 0.01300
Tl1 0.00027 -0.00180 -0.00696
Tl2 0.00911 -0.00207 0.00945

Sb2 moved by -0.00130 -0.00421 -0.01434
Li1 0.00876 0.01994 -0.02155
Li2 -0.00098 0.00156 -0.00378
O1 -0.00392 0.00288 0.00320
O2 -0.01030 0.00824 0.01184
O3 0.00142 0.01904 -0.00482
O4 0.00516 -0.02005 -0.04521
O5 -0.03601 -0.04296 -0.12910
O6 -0.00528 0.00648 -0.03738
O7 -0.04570 -0.03510 -0.13862
O8 -0.00302 -0.01780 -0.04905
O9 -0.01673 -0.01244 0.01360
O10 -0.00635 0.00944 0.01931
O11 -0.00343 0.00389 0.00281
O12 -0.00251 -0.00173 0.00568
O13 0.00052 -0.00141 0.01000
O14 -0.00239 -0.00047 0.00787
O15 -0.01608 -0.00994 0.00721
O16 -0.00318 -0.00014 -0.00269
O17 -0.00113 0.00068 -0.00107
O18 0.00075 0.01435 -0.03130
O19 0.00326 -0.00427 -0.01303
O20 0.00228 0.00042 -0.01394
O21 -0.00099 0.01914 -0.00869
O22 0.00090 -0.00253 0.00311
O23 -0.00433 0.00110 -0.00243
O24 -0.00311 -0.00019 0.00218
O25 0.00114 -0.00029 0.00844
O26 -0.00169 0.00133 0.00858
O27 -0.00133 -0.00119 0.00309
Rb1 -0.00608 -0.00432 -0.00624
Rb2 0.00084 0.00012 0.00603
Rb3 -0.00212 0.00412 -0.01206
Ag1 -0.01667 -0.00398 -0.00455
Ag2 0.00935 0.00163 0.00492
Sb1 0.09074 -0.06617 -0.05482
Sb2 -0.04628 0.17216 0.54203
Sb3 0.09168 -0.06653 -0.05659
Sb4 0.01063 -0.00501 -0.01641
Sb5 0.00955 0.00967 -0.00669
Sb6 -0.00468 -0.00430 0.01230
Sb7 -0.00315 -0.00073 0.01310
Sb8 0.00864 0.00924 -0.00821
Sb9 0.00988 -0.00538 -0.01437
Tl1 -0.00355 0.00193 0.00477
Tl2 -0.00451 -0.00045 -0.00747

Sb3 moved by 0.01500 0.00000 0.00005
Li1 -0.00683 -0.01594 0.00747
Li2 0.00059 -0.00216 0.00002
O1 -0.00121 0.00122 0.00556
O2 -0.00348 0.00120 -0.00143
O3 -0.00001 -0.00055 0.00316
O4 -0.00557 0.00943 0.01119
O5 0.00312 -0.00146 -0.00051
O6 0.01207 0.01193 0.00295
O7 0.11673 -0.03365 0.00753
O8 0.05936 0.00210 0.02234
O9 0.03616 0.01438 -0.00755
O10 0.06828 0.00381 0.02877
O11 0.16498 -0.04784 -0.01201
O12 0.00124 -0.00800 0.01444
O13 0.00562 -0.00149 0.00057
O14 -0.00762 0.00743 0.01219
O15 -0.00314 -0.00189 0.00315
O16 -0.00117 -0.00075 0.00107
O17 -0.00512 0.00285 0.00254
O18 0.00159 -0.00385 0.01279
O19 -0.00577 -0.00261 0.00378
O20 0.00025 -0.00084 0.00406
O21 0.03502 0.02695 -0.01160
O22 0.00360 -0.01074 -0.00562
O23 0.00291 -0.00898 -0.00566
O24 0.01052 0.00805 0.00093
O25 0.00094 -0.00133 0.00405
O26 -0.00607 -0.00068 0.00149
O27 -0.00003 -0.00118 0.00248
Rb1 0.02473 0.00488 0.00823
Rb2 0.00375 -0.00985 0.00733
Rb3 0.00019 0.00076 -0.00138
Ag1 -0.00084 0.00085 -0.00232
Ag2 0.00730 0.00244 0.00422
Sb1 -0.00126 -0.00249 -0.01042
Sb2 -0.03019 -0.03538 -0.08270
Sb3 -0.46691 0.07959 0.08135
Sb4 -0.03589 -0.03428 -0.08406
Sb5 0.00202 -0.00119 -0.00994
Sb6 0.01053 0.00487 -0.00905
Sb7 0.00618 0.02327 -0.00078
Sb8 0.00491 0.02199 0.00085
Sb9 0.00829 0.00599 -0.00828
Tl1 -0.00733 -0.00244 -0.00233
Tl2 -0.00240 -0.00443 0.00111

Sb3 moved by -0.01500 0.00000 -0.00005
Li1 0.00963 0.01430 -0.00676
Li2 -0.00202 0.00258 -0.00106
O1 0.00337 -0.00052 -0.00374
O2 -0.00088 -0.00015 -0.00309
O3 0.00289 0.00011 0.00055
O4 0.00919 -0.00829 -0.01133
O5 -0.00419 0.00119 -0.00081
O6 -0.01291 -0.01085 -0.00339
O7 -0.12506 0.04030 -0.00630
O8 -0.06085 -0.00253 -0.02194
O9 -0.03500 -0.01340 0.00755
O10 -0.06493 -0.00279 -0.02697
O11 -0.15294 0.04276 0.00740
O12 -0.00070 0.00728 -0.01455
O13 -0.00357 0.00113 0.00168
O14 0.00380 -0.00959 -0.01327
O15 0.00074 0.00134 -0.00358
O16 0.00195 -0.00162 -0.00024
O17 0.00057 0.00031 -0.00586
O18 -0.00215 0.00464 -0.01279
O19 0.00575 0.00185 -0.00202
O20 -0.00054 0.00145 -0.00478
O21 -0.03566 -0.02636 0.01038
O22 -0.00166 0.00878 0.00759
O23 -0.00282 0.00994 0.00531
O24 -0.01302 -0.00907 -0.00205
O25 0.00011 0.00130 -0.00248
O26 0.00508 0.00155 -0.00079
O27 0.00038 -0.00160 -0.00182
Rb1 -0.02472 -0.00412 -0.00598
Rb2 -0.00369 0.01014 -0.00356
Rb3 -0.00113 -0.00123 -0.00219
Ag1 0.00144 -0.00066 0.00014
Ag2 -0.00725 -0.00455 -0.00524
Sb1 -0.00168 0.00183 0.00773
Sb2 0.02826 0.03696 0.08133
Sb3 0.46334 -0.07809 -0.07822
Sb4 0.03787 0.03531 0.08513
Sb5 0.00198 0.00064 0.01135
Sb6 -0.00905 -0.00463 0.00980
Sb7 -0.00593 -0.02328 0.00087
Sb8 -0.00699 -0.02221 0.00003
Sb9 -0.00820 -0.00458 0.00687
Tl1 0.00410 0.00251 0.00015
Tl2 0.00709 0.00190 0.00095

Sb3 moved by 0.00423 0.01439 0.00001
Li1 -0.01361 0.02254 -0.00056
Li2 -0.00167 0.00351 -0.00025
O1 0.00023 0.00133 0.00086
O2 -0.00123 0.00106 -0.00224
O3 -0.00028 -0.00421 0.00442
O4 0.00428 -0.00167 -0.00202
O5 0.00281 -0.00260 -0.00517
O6 0.00125 -0.01452 -0.00376
O7 -0.00878 0.04146 0.00417
O8 0.02125 0.04310 0.03747
O9 0.02315 0.08971 -0.03783
O10 0.02768 0.04011 0.02995
O11 -0.00568 0.03643 0.00950
O12 0.00493 0.01372 -0.00237
O13 0.00477 -0.00130 -0.00504
O14 -0.00072 -0.00235 -0.00255
O15 -0.00005 0.00219 -0.00171
O16 -0.00065 0.00137 -0.00029
O17 -0.00346 0.00238 -0.00291
O18 0.00467 0.01430 -0.00122
O19 -0.01340 -0.00053 0.00952
O20 -0.00527 -0.00568 0.01423
O21 0.02792 0.10681 -0.04713
O22 -0.00200 -0.03081 -0.01048
O23 -0.00101 -0.02864 -0.01141
O24 -0.00046 -0.01579 -0.00424
O25 -0.00440 -0.00467 0.01588
O26 -0.01175 -0.00172 0.00704
O27 -0.00184 -0.00563 0.00207
Rb1 0.00760 -0.00439 0.00345
Rb2 -0.00791 0.00802 -0.00251
Rb3 0.00126 0.00154 0.00085
Ag1 0.00065 0.00124 -0.00031
Ag2 0.00903 0.00091 0.00394
Sb1 -0.00390 0.00285 -0.00003
Sb2 -0.04336 0.01157 0.03929
Sb3 -0.05521 -0.46528 -0.03209
Sb4 -0.04388 0.00931 0.04642
Sb5 -0.00050 0.00208 0.00306
Sb6 0.00548 -0.00615 -0.01222
Sb7 0.04643 0.08009 -0.00748
Sb8 0.04431 0.07810 -0.00878
Sb9 0.00519 -0.00464 -0.01017
Tl1 -0.00674 -0.00813 -0.01023
Tl2 -0.00512 -0.00702 -0.00712

Sb3 moved by -0.00423 -0.01439 -0.00001
Li1 0.01598 -0.02392 0.00118
Li2 0.00026 -0.00310 -0.00082
O1 0.00194 -0.00062 0.00095
O2 -0.00312 0.00000 -0.00231
O3 0.00316 0.00375 -0.00072
O4 -0.00062 0.00284 0.00188
O5 -0.00387 0.00235 0.00384
O6 -0.00191 0.01559 0.00321
O7 0.01063 -0.04141 -0.00516
O8 -0.02201 -0.04294 -0.03465
O9 -0.01884 -0.07782 0.03174
O10 -0.02506 -0.03927 -0.02972
O11 0.00394 -0.03417 -0.00949
O12 -0.00441 -0.01433 0.00215
O13 -0.00273 0.00092 0.00727
O14 -0.00315 0.00017 0.00149
O15 -0.00235 -0.00274 0.00127
O16 0.00142 -0.00376 0.00116
O17 -0.00109 0.00076 -0.00039
O18 -0.00519 -0.01357 0.00129
O19 0.01347 -0.00033 -0.00778
O20 0.00498 0.00626 -0.01491
O21 -0.03266 -0.11888 0.05340
O22 0.00399 0.02891 0.01247
O23 0.00103 0.02951 0.01095
O24 -0.00223 0.01478 0.00324
O25 0.00544 0.00467 -0.01430
O26 0.01068 0.00267 -0.00630
O27 0.00217 0.00286 -0.00138
Rb1 -0.00739 0.00528 -0.00109
Rb2 0.00806 -0.00768 0.00631
Rb3 -0.00222 -0.00198 -0.00443
Ag1 -0.00004 -0.00106 -0.00186
Ag2 -0.00894 -0.00311 -0.00492
Sb1 0.00093 -0.00352 -0.00264
Sb2 0.04095 -0.01085 -0.04106
Sb3 0.05630 0.46693 0.03050
Sb4 0.04638 -0.00736 -0.04490
Sb5 0.00452 -0.00262 -0.00169
Sb6 -0.00401 0.00651 0.01298
Sb7 -0.04673 -0.08043 0.00812
Sb8 -0.04585 -0.07788 0.00915
Sb9 -0.00509 0.00591 0.00873
Tl1 0.00357 0.00822 0.00811
Tl2 0.00972 0.00446 0.00912

Sb3 moved by 0.00130 0.00421 0.01434
Li1 0.00243 0.00243 -0.00978
Li2 -0.00289 0.00183 -0.00001
O1 0.00088 0.00270 -0.00821
O2 -0.00040 -0.00035 -0.00980
O3 0.00282 0.00002 -0.00077
O4 0.00647 -0.00256 -0.00327
O5 0.00661 -0.00870 -0.01540
O6 0.00012 -0.01689 0.00647
O7 -0.00839 0.01929 0.04671
O8 0.03498 0.04914 0.11512
O9 0.00190 -0.00602 0.03059
O10 0.04427 0.03921 0.10201
O11 -0.02396 0.02714 0.05218
O12 0.01439 0.01352 -0.01311
O13 0.00865 -0.00749 -0.01755
O14 0.00125 -0.00468 -0.00520
O15 0.00172 0.00235 -0.00629
O16 -0.00056 0.00080 -0.00924
O17 -0.00369 0.00409 -0.01272
O18 0.01331 0.01196 -0.01001
O19 0.00361 -0.00062 0.00437
O20 0.00018 0.00057 -0.00290
O21 -0.00066 -0.01579 0.03537
O22 -0.00200 0.00275 0.01525
O23 -0.00195 0.00115 0.01660
O24 -0.00169 -0.02345 0.00603
O25 0.00049 0.00032 -0.00256
O26 0.00309 0.00019 0.00179
O27 0.00039 -0.00170 -0.00460
Rb1 0.00488 -0.00090 -0.00359
Rb2 -0.00066 0.00092 -0.00288
Rb3 0.00330 0.00297 0.00581
Ag1 0.00360 -0.00034 0.00594
Ag2 0.01627 0.00465 0.00282
Sb1 -0.00968 0.00403 0.01349
Sb2 -0.08519 0.06237 0.05666
Sb3 0.05942 -0.19011 -0.51230
Sb4 -0.08840 0.06930 0.08252
Sb5 -0.00559 0.00609 0.01805
Sb6 -0.00805 -0.00942 0.00956
Sb7 0.00232 0.00272 -0.01191
Sb8 0.00365 0.00143 -0.01523
Sb9 -0.00888 -0.00984 0.01346
Tl1 0.00324 -0.01682 0.01835
Tl2 0.00843 -0.01830 0.01818

Sb3 moved by -0.00130 -0.00421 -0.01434
Li1 0.00030 -0.00429 0.01048
Li2 0.00147 -0.00144 -0.00102
O1 0.00125 -0.00196 0.01004
O2 -0.00395 0.00139 0.00525
O3 0.00005 -0.00049 0.00452
O4 -0.00276 0.00367 0.00317
O5 -0.00765 0.00841 0.01411
O6 -0.00084 0.01788 -0.00682
O7 0.01025 -0.01905 -0.04782
O8 -0.03258 -0.04319 -0.10060
O9 -0.00061 0.00669 -0.03012
O10 -0.04561 -0.04349 -0.11410
O11 0.02344 -0.02554 -0.05214
O12 -0.01404 -0.01433 0.01296
O13 -0.00665 0.00714 0.01977
O14 -0.00515 0.00255 0.00410
O15 -0.00412 -0.00290 0.00586
O16 0.00133 -0.00317 0.01010
O17 -0.00082 -0.00097 0.00944
O18 -0.01366 -0.01107 0.01005
O19 -0.00365 -0.00025 -0.00248
O20 -0.00042 0.00004 0.00225
O21 -0.00022 0.01686 -0.03726
O22 0.00398 -0.00471 -0.01332
O23 0.00200 -0.00020 -0.01694
O24 -0.00094 0.02258 -0.00721
O25 0.00051 -0.00034 0.00407
O26 -0.00408 0.00077 -0.00120
O27 -0.00005 -0.00105 0.00524
Rb1 -0.00466 0.00175 0.00603
Rb2 0.00070 -0.00053 0.00660
Rb3 -0.00426 -0.00345 -0.00940
Ag1 -0.00299 0.00051 -0.00816
Ag2 -0.01612 -0.00671 -0.00380
Sb1 0.00671 -0.00467 -0.01622
Sb2 0.08164 -0.06001 -0.05761
Sb3 -0.06011 0.19037 0.51352
Sb4 0.09228 -0.06929 -0.08249
Sb5 0.00961 -0.00664 -0.01666
Sb6 0.00946 0.00959 -0.00902
Sb7 -0.00218 -0.00241 0.01195
Sb8 -0.00568 -0.00198 0.01618
Sb9 0.00904 0.01129 -0.01474
Tl1 -0.00640 0.01674 -0.02030
Tl2 -0.00382 0.01586 -0.01628

Sb4 moved by 0.01500 0.00000 0.00005
Li1 0.00346 -0.00341 0.00155
Li2 -0.01126 -0.01429 0.00530
O1 0.00139 -0.00104 0.00701
O2 -0.00707 -0.00041 -0.00070
O3 0.00041 -0.00059 0.00351
O4 -0.00037 0.00221 0.00519
O5 -0.00350 0.00040 -0.00011
O6 -0.00112 0.00098 0.00122
O7 -0.00569 0.00861 0.01111
O8 0.00333 -0.00235 -0.00048
O9 0.01141 0.00842 0.00043
O10 0.13262 -0.02699 -0.00512
O11 0.06446 0.00299 0.03039
O12 0.03813 0.04204 -0.01740
O13 0.05670 -0.00397 0.02070
O14 0.11802 -0.04590 0.00597
O15 -0.00661 -0.00783 0.01309
O16 0.00367 -0.00256 0.00058
O17 -0.01013 0.01082 0.00793
O18 -0.00153 -0.00079 0.00272
O19 -0.00238 0.00043 0.00113
O20 -0.00211 0.00120 0.00239
O21 0.00272 -0.00252 0.01130
O22 -0.00571 -0.00292 0.00279
O23 -0.00051 -0.00105 0.00401
O24 0.03583 0.02468 -0.01385
O25 0.00492 -0.01182 -0.00537
O26 0.00248 -0.01113 -0.00662
O27 0.01266 0.00814 0.00325
Rb1 0.02269 0.00721 0.01018
Rb2 -0.00267 -0.00188 0.00460
Rb3 0.01974 0.00466 0.00680
Ag1 -0.00216 -0.00237 -0.00114
Ag2 -0.00075 -0.00014 -0.00121
Sb1 0.00661 0.00401 -0.01001
Sb2 -0.00174 -0.00127 -0.01022
Sb3 -0.03704 -0.03537 -0.07975
Sb4 -0.45005 0.04043 0.08170
Sb5 -0.02013 -0.02571 -0.08512
Sb6 0.00245 0.00000 -0.00700
Sb7 0.00896 0.00339 -0.00773
Sb8 0.00858 0.02605 0.00107
Sb9 0.01001 0.02603 -0.00237
Tl1 -0.00304 0.00104 -0.00262
Tl2 0.00434 -0.01747 0.01088

Sb4 moved by -0.01500 0.00000 -0.00005
Li1 -0.00078 0.00167 -0.00084
Li2 0.00970 0.01467 -0.00635
O1 0.00083 0.00173 -0.00529
O2 0.00277 0.00137 -0.00384
O3 0.00249 0.00013 0.00022
O4 0.00406 -0.00110 -0.00532
O5 0.00246 -0.00070 -0.00119
O6 0.00034 0.00009 -0.00162
O7 0.00724 -0.00820 -0.01204
O8 -0.00452 0.00206 0.00109
O9 -0.01009 -0.00728 -0.00048
O10 -0.14130 0.03376 0.01083
O11 -0.06572 -0.00142 -0.03071
O12 -0.03810 -0.04214 0.01689
O13 -0.05442 0.00377 -0.01806
O14 -0.11277 0.03732 -0.00910
O15 0.00425 0.00727 -0.01336
O16 -0.00285 0.00017 0.00030
O17 0.00567 -0.00771 -0.01121
O18 0.00101 0.00162 -0.00263
O19 0.00242 -0.00131 0.00064
O20 0.00189 -0.00059 -0.00318
O21 -0.00380 0.00310 -0.01260
O22 0.00766 0.00097 -0.00086
O23 0.00045 0.00214 -0.00431
O24 -0.03816 -0.02600 0.01287
O25 -0.00405 0.01193 0.00700
O26 -0.00345 0.01199 0.00729
O27 -0.01227 -0.01091 -0.00256
Rb1 -0.02219 -0.00622 -0.00762
Rb2 0.00269 0.00224 -0.00084
Rb3 -0.02092 -0.00523 -0.01053
Ag1 0.00283 0.00252 -0.00097
Ag2 0.00080 -0.00201 0.00017
Sb1 -0.00960 -0.00452 0.00724
Sb2 -0.00043 0.00240 0.00826
Sb3 0.03675 0.03657 0.08089
Sb4 0.45531 -0.03881 -0.08211
Sb5 0.02381 0.02478 0.08593
Sb6 -0.00101 0.00032 0.00764
Sb7 -0.00894 -0.00339 0.00790
Sb8 -0.01017 -0.02641 -0.00021
Sb9 -0.01008 -0.02467 0.00105
Tl1 -0.00013 -0.00099 0.00053
Tl2 0.00035 0.01501 -0.00890

Sb4 moved by 0.00423 0.01439 0.00001
Li1 0.00018 0.00309 0.00092
Li2 -0.01655 0.02898 0.00224
O1 -0.00432 -0.00321 0.01856
O2 -0.01275 -0.00118 0.00611
O3 -0.00034 -0.00368 0.00426
O4 0.00178 0.00099 0.00044
O5 -0.00172 0.00112 -0.00024
O6 -0.00200 -0.00340 0.00173
O7 0.00151 -0.00132 -0.00289
O8 0.00146 -0.00368 -0.00554
O9 0.00270 -0.01402 -0.00372
O10 0.00184 0.03464 0.01054
O11 0.02709 0.04109 0.03926
O12 0.05984 0.15518 -0.06045
O13 0.01556 0.03602 0.01687
O14 -0.01639 0.04404 0.00131
O15 0.00282 0.01272 -0.00249
O16 0.00303 -0.00295 -0.00326
O17 0.00106 -0.00332 -0.00324
O18 0.00068 0.00158 -0.00064
O19 0.00014 0.00087 0.00154
O20 -0.00012 0.00010 0.00074
O21 0.00469 0.01293 -0.00157
O22 -0.01277 -0.00241 0.00882
O23 -0.00566 -0.00522 0.01402
O24 0.02543 0.09247 -0.04095
O25 -0.00242 -0.02863 -0.01283
O26 -0.00359 -0.03238 -0.01421
O27 -0.00118 -0.01691 -0.00635
Rb1 0.01149 -0.00202 0.00609
Rb2 -0.00381 -0.00152 -0.00451
Rb3 0.00892 -0.00244 0.00325
Ag1 -0.00391 -0.00632 -0.00648
Ag2 0.00037 0.00066 -0.00036
Sb1 0.00512 -0.00841 -0.01241
Sb2 -0.00356 0.00399 0.00118
Sb3 -0.04442 0.00816 0.04492
Sb4 -0.09051 -0.52140 -0.00274
Sb5 -0.03105 0.00870 0.04277
Sb6 -0.00080 0.00292 0.00145
Sb7 0.00530 -0.00760 -0.01271
Sb8 0.04663 0.08450 -0.00649
Sb9 0.04177 0.08456 -0.01460
Tl1 -0.00067 0.00179 0.00030
Tl2 -0.01086 0.01088 -0.00865

Sb4 moved by -0.00423 -0.01439 -0.00001
Li1 0.00248 -0.00482 -0.00019
Li2 0.01548 -0.02909 -0.00324
O1 0.00653 0.00389 -0.01684
O2 0.00845 0.00221 -0.01062
O3 0.00322 0.00322 -0.00052
O4 0.00191 0.00013 -0.00059
O5 0.00068 -0.00140 -0.00108
O6 0.00123 0.00447 -0.00215
O7 0.00011 0.00177 0.00197
O8 -0.00264 0.00341 0.00617
O9 -0.00118 0.01513 0.00355
O10 0.00195 -0.03414 -0.00884
O11 -0.02756 -0.03933 -0.03790
O12 -0.05338 -0.13934 0.05210
O13 -0.01354 -0.03615 -0.01503
O14 0.01273 -0.04601 -0.00234
O15 -0.00518 -0.01316 0.00208
O16 -0.00223 0.00053 0.00413
O17 -0.00559 0.00640 -0.00005
O18 -0.00120 -0.00076 0.00072
O19 -0.00009 -0.00177 0.00026
O20 -0.00011 0.00049 -0.00151
O21 -0.00574 -0.01243 0.00035
O22 0.01478 0.00039 -0.00690
O23 0.00564 0.00628 -0.01430
O24 -0.03234 -0.10622 0.04641
O25 0.00339 0.02883 0.01453
O26 0.00260 0.03318 0.01485
O27 0.00140 0.01417 0.00722
Rb1 -0.01116 0.00279 -0.00363
Rb2 0.00389 0.00191 0.00828
Rb3 -0.00994 0.00205 -0.00686
Ag1 0.00452 0.00646 0.00431
Ag2 -0.00032 -0.00282 -0.00067
Sb1 -0.00810 0.00772 0.00962
Sb2 0.00137 -0.00288 -0.00313
Sb3 0.04358 -0.00785 -0.04421
Sb4 0.08954 0.51941 0.00477
Sb5 0.03523 -0.00878 -0.04149
Sb6 0.00226 -0.00256 -0.00084
Sb7 -0.00530 0.00772 0.01289
Sb8 -0.04877 -0.08522 0.00779
Sb9 -0.04142 -0.08276 0.01276
Tl1 -0.00253 -0.00172 -0.00242
Tl2 0.01536 -0.01336 0.01057

Sb4 moved by 0.00130 0.00421 0.01434
Li1 -0.00097 0.00074 -0.00056
Li2 -0.00049 0.00662 -0.01078
O1 0.00167 0.00284 0.00200
O2 0.00053 -0.00017 0.00068
O3 0.00219 -0.00019 -0.00214
O4 0.00257 0.00096 -0.00837
O5 -0.00154 -0.00044 -0.00812
O6 0.00047 0.00032 -0.00368
O7 0.00402 -0.00370 -0.00539
O8 0.00586 -0.00926 -0.01754
O9 0.00272 -0.02148 0.00776
O10 -0.01093 0.02094 0.05447
O11 0.05124 0.04113 0.13280
O12 -0.00303 -0.01296 0.02615
O13 0.03277 0.02517 0.09364
O14 -0.01362 0.01907 0.04892
O15 0.01405 0.00940 -0.00869
O16 0.00749 -0.00904 -0.01429
O17 0.00217 -0.00351 -0.00529
O18 0.00251 0.00163 -0.00515
O19 0.00207 -0.00174 -0.00710
O20 0.00039 -0.00003 -0.00813
O21 0.01507 0.01395 -0.01457
O22 0.00408 -0.00120 0.00293
O23 -0.00095 0.00153 -0.00160
O24 -0.00118 -0.00642 0.02807
O25 -0.00245 0.00338 0.01167
O26 -0.00399 0.00397 0.01295
O27 -0.00410 -0.02263 0.00555
Rb1 0.01056 0.00208 -0.00210
Rb2 0.00443 -0.00896 0.01295
Rb3 0.00796 0.00128 -0.00403
Ag1 0.00471 -0.01599 0.01311
Ag2 0.00342 -0.00140 0.00575
Sb1 -0.00790 -0.01264 0.01040
Sb2 -0.01082 0.00559 0.01647
Sb3 -0.09520 0.07262 0.08331
Sb4 0.05251 -0.17978 -0.50666
Sb5 -0.07831 0.06877 0.06117
Sb6 -0.00842 0.00737 0.01392
Sb7 -0.00990 -0.00983 0.00934
Sb8 0.00553 0.00423 -0.00960
Sb9 0.00780 0.00477 -0.01269
Tl1 0.00451 0.00127 0.00877
Tl2 0.00050 0.00171 -0.00629

Sb4 moved by -0.00130 -0.00421 -0.01434
Li1 0.00364 -0.00246 0.00126
Li2 -0.00098 -0.00608 0.00980
O1 0.00051 -0.00214 -0.00030
O2 -0.00481 0.00121 -0.00530
O3 0.00070 -0.00027 0.00585
O4 0.00110 0.00017 0.00822
O5 0.00051 0.00014 0.00681
O6 -0.00126 0.00074 0.00330
O7 -0.00238 0.00409 0.00449
O8 -0.00702 0.00897 0.01818
O9 -0.00128 0.02249 -0.00778
O10 0.01374 -0.01987 -0.05275
O11 -0.04766 -0.03388 -0.11809
O12 0.00301 0.01084 -0.02551
O13 -0.03355 -0.02902 -0.10535
O14 0.00968 -0.02107 -0.04977
O15 -0.01655 -0.00998 0.00829
O16 -0.00671 0.00666 0.01515
O17 -0.00673 0.00667 0.00197
O18 -0.00302 -0.00080 0.00522
O19 -0.00204 0.00085 0.00890
O20 -0.00061 0.00064 0.00734
O21 -0.01593 -0.01330 0.01327
O22 -0.00215 -0.00085 -0.00089
O23 0.00092 -0.00045 0.00133
O24 -0.00115 0.00620 -0.02977
O25 0.00339 -0.00331 -0.01007
O26 0.00298 -0.00309 -0.01225
O27 0.00441 0.02005 -0.00494
Rb1 -0.01028 -0.00124 0.00443
Rb2 -0.00432 0.00924 -0.00909
Rb3 -0.00898 -0.00174 0.00052
Ag1 -0.00411 0.01628 -0.01542
Ag2 -0.00338 -0.00075 -0.00678
Sb1 0.00493 0.01211 -0.01307
Sb2 0.00862 -0.00445 -0.01844
Sb3 0.09299 -0.07035 -0.08108
Sb4 -0.05119 0.17906 0.50659
Sb5 0.08374 -0.07052 -0.06108
Sb6 0.00989 -0.00706 -0.01326
Sb7 0.00983 0.00977 -0.00930
Sb8 -0.00717 -0.00427 0.01039
Sb9 -0.00786 -0.00372 0.01149
Tl1 -0.00769 -0.00121 -0.01086
Tl2 0.00421 -0.00433 0.00835

Sb5 moved by 0.01500 0.00000 0.00005
Li1 0.00164 -0.00112 -0.00011
Li2 -0.00943 0.00032 -0.00908
O1 0.01015 -0.01525 -0.00721
O2 0.00181 -0.01971 -0.01353
O3 0.01119 0.00587 0.00400
O4 0.00003 -0.00019 0.01201
O5 -0.01174 -0.00124 0.00025
O6 -0.00181 -0.00021 0.00165
O7 -0.00156 0.00185 0.00472
O8 -0.00389 0.00100 0.00122
O9 -0.00132 -0.00003 0.00124
O10 -0.00477 0.00815 0.00898
O11 0.00227 -0.00070 0.00005
O12 0.01007 0.01139 0.00042
O13 0.10222 -0.03510 -0.00033
O14 0.04785 -0.00807 0.01720
O15 0.08498 0.09569 -0.02326
O16 0.04430 -0.00798 0.02117
O17 0.10218 -0.04666 0.00431
O18 -0.00986 -0.00477 0.01147
O19 0.00188 -0.00151 0.00173
O20 -0.00853 0.00541 0.00823
O21 -0.00270 -0.00037 0.00025
O22 -0.00125 -0.00052 0.00169
O23 -0.00201 0.00146 0.00342
O24 0.00038 -0.00118 0.00869
O25 -0.00869 0.00085 0.00299
O26 -0.00301 -0.00180 0.00822
O27 0.04497 0.04911 -0.02055
Rb1 0.00019 0.00210 0.00250
Rb2 -0.00147 0.00094 0.00076
Rb3 0.02692 0.00366 0.00656
Ag1 0.00374 -0.01300 0.00870
Ag2 -0.00282 -0.00267 -0.00031
Sb1 0.01325 0.03825 -0.00631
Sb2 0.00936 0.00385 -0.01078
Sb3 -0.00031 -0.00219 -0.00685
Sb4 -0.02070 -0.02697 -0.07331
Sb5 -0.47044 -0.03930 0.10570
Sb6 -0.00854 -0.02737 -0.08201
Sb7 0.00314 0.00048 -0.00724
Sb8 0.00988 0.00136 -0.00820
Sb9 0.01489 0.03639 0.00041
Tl1 0.01686 0.00351 0.00904
Tl2 0.01069 -0.01375 0.01152

Sb5 moved by -0.01500 0.00000 -0.00005
Li1 0.00104 -0.00061 0.00082
Li2 0.00809 0.00014 0.00791
O1 -0.00813 0.01604 0.00895
O2 -0.00607 0.02069 0.00905
O3 -0.00829 -0.00637 -0.00025
O4 0.00371 0.00125 -0.01226
O5 0.01081 0.00086 -0.00159
O6 0.00105 0.00128 -0.00204
O7 0.00319 -0.00147 -0.00562
O8 0.00272 -0.00134 -0.00058
O9 0.00269 0.00116 -0.00126
O10 0.00774 -0.00714 -0.00699
O11 -0.00316 0.00232 -0.00034
O12 -0.00961 -0.01216 -0.00066
O13 -0.10938 0.04062 0.00499
O14 -0.05200 0.00585 -0.01881
O15 -0.08472 -0.09003 0.02125
O16 -0.04311 0.00581 -0.01930
O17 -0.09906 0.04325 -0.00878
O18 0.00938 0.00557 -0.01122
O19 -0.00178 0.00059 0.00008
O20 0.00841 -0.00479 -0.00900
O21 0.00169 0.00097 -0.00144
O22 0.00327 -0.00153 0.00025
O23 0.00200 -0.00036 -0.00379
O24 -0.00299 0.00018 -0.00991
O25 0.00959 -0.00074 -0.00134
O26 0.00188 0.00278 -0.00743
O27 -0.04539 -0.05476 0.02247
Rb1 0.00003 -0.00125 -0.00010
Rb2 0.00155 -0.00058 0.00299
Rb3 -0.02751 -0.00400 -0.00995
Ag1 -0.00312 0.01325 -0.01090
Ag2 0.00292 0.00048 -0.00066
Sb1 -0.01622 -0.03863 0.00361
Sb2 -0.01156 -0.00255 0.00874
Sb3 -0.00031 0.00303 0.00739
Sb4 0.02332 0.02875 0.07545
Sb5 0.47350 0.03581 -0.10571
Sb6 0.00959 0.02727 0.08208
Sb7 -0.00318 -0.00042 0.00731
Sb8 -0.01169 -0.00175 0.00910
Sb9 -0.01461 -0.03518 -0.00172
Tl1 -0.02017 -0.00351 -0.01122
Tl2 -0.00608 0.01120 -0.00957

Sb5 moved by 0.00423 0.01439 0.00001
Li1 0.00152 -0.00142 -0.00024
Li2 -0.00218 -0.00542 -0.02490
O1 0.00281 -0.02816 -0.00977
O2 -0.00090 -0.03155 -0.01454
O3 -0.00126 -0.01393 -0.00379
O4 -0.00244 -0.00125 0.01991
O5 -0.01314 -0.00341 0.00665
O6 -0.00291 -0.00289 0.00105
O7 -0.00076 0.00084 -0.00060
O8 -0.00180 0.00187 -0.00051
O9 -0.00156 -0.00294 0.00157
O10 0.00307 -0.00231 -0.00208
O11 0.00155 -0.00116 -0.00408
O12 0.00259 -0.01499 -0.00285
O13 -0.00871 0.03565 0.00188
O14 0.01071 0.03393 0.01447
O15 0.12048 0.17602 -0.04063
O16 0.00647 0.03611 0.02161
O17 -0.02461 0.04907 0.00046
O18 0.00085 0.01483 -0.00254
O19 0.00120 -0.00150 -0.00200
O20 0.00147 -0.00460 -0.00477
O21 -0.00036 0.00173 -0.00298
O22 0.00017 -0.00010 0.00130
O23 0.00001 0.00042 0.00070
O24 0.00306 0.01287 -0.00049
O25 -0.01663 -0.00006 0.01014
O26 -0.00673 -0.00487 0.01502
O27 0.05789 0.10896 -0.04148
Rb1 0.00136 0.00317 0.00454
Rb2 -0.00004 0.00107 0.00305
Rb3 0.01071 -0.00647 0.00197
Ag1 -0.00386 0.00837 -0.00626
Ag2 -0.00344 -0.00515 -0.00440
Sb1 0.03322 0.09152 -0.02360
Sb2 0.00844 -0.00840 -0.01152
Sb3 -0.00122 0.00228 0.00398
Sb4 -0.02958 0.00849 0.04730
Sb5 -0.17109 -0.54532 0.01318
Sb6 -0.02914 0.00873 0.05001
Sb7 0.00031 0.00329 0.00407
Sb8 0.00563 -0.00716 -0.01160
Sb9 0.04089 0.08690 -0.01021
Tl1 0.01014 -0.00175 0.00709
Tl2 -0.00220 0.00866 -0.00409

Sb5 moved by -0.00423 -0.01439 -0.00001
Li1 0.00116 -0.00030 0.00095
Li2 0.00076 0.00592 0.02407
O1 -0.00072 0.02885 0.01156
O2 -0.00340 0.03260 0.01009
O3 0.00404 0.01351 0.00769
O4 0.00610 0.00231 -0.02012
O5 0.01224 0.00310 -0.00802
O6 0.00212 0.00396 -0.00142
O7 0.00239 -0.00044 -0.00033
O8 0.00065 -0.00220 0.00112
O9 0.00294 0.00406 -0.00161
O10 -0.00007 0.00336 0.00406
O11 -0.00241 0.00279 0.00378
O12 -0.00194 0.01424 0.00252
O13 0.01066 -0.03628 0.00041
O14 -0.01456 -0.03619 -0.01552
O15 -0.10947 -0.15889 0.03517
O16 -0.00554 -0.03807 -0.02038
O17 0.02118 -0.04625 -0.00381
O18 -0.00129 -0.01393 0.00266
O19 -0.00113 0.00056 0.00381
O20 -0.00167 0.00517 0.00398
O21 -0.00066 -0.00113 0.00177
O22 0.00185 -0.00197 0.00066
O23 -0.00001 0.00066 -0.00106
O24 -0.00564 -0.01398 -0.00069
O25 0.01755 0.00012 -0.00848
O26 0.00568 0.00584 -0.01424
O27 -0.06570 -0.12547 0.04880
Rb1 -0.00112 -0.00234 -0.00211
Rb2 0.00010 -0.00069 0.00068
Rb3 -0.01162 0.00595 -0.00550
Ag1 0.00442 -0.00822 0.00405
Ag2 0.00349 0.00294 0.00341
Sb1 -0.03570 -0.09177 0.02060
Sb2 -0.01058 0.00952 0.00952
Sb3 0.00057 -0.00147 -0.00339
Sb4 0.03170 -0.00752 -0.04560
Sb5 0.16826 0.54108 -0.01414
Sb6 0.03086 -0.00794 -0.04955
Sb7 -0.00033 -0.00320 -0.00400
Sb8 -0.00749 0.00689 0.01252
Sb9 -0.04113 -0.08594 0.00925
Tl1 -0.01341 0.00188 -0.00924
Tl2 0.00688 -0.01117 0.00608

Sb5 moved by 0.00130 0.00421 0.01434
Li1 0.00257 -0.00321 0.00373
Li2 -0.01029 -0.02284 0.01715
O1 -0.00071 -0.00037 0.01044
O2 -0.00562 0.00341 0.00633
O3 -0.00331 -0.02205 0.00622
O4 0.00599 0.00433 0.00540
O5 0.00150 -0.00092 0.00492
O6 0.00043 0.00021 -0.00383
O7 0.00043 -0.00054 -0.00886
O8 -0.00267 -0.00129 -0.00703
O9 0.00291 0.00008 -0.00246
O10 0.00596 -0.00400 -0.00141
O11 0.00855 -0.00962 -0.01730
O12 0.00193 -0.02019 0.00552
O13 -0.00707 0.01596 0.05308
O14 0.03450 0.01111 0.10545
O15 0.01124 0.01632 0.01394
O16 0.02186 0.02241 0.13587
O17 -0.00705 0.01804 0.04750
O18 0.01295 0.00861 -0.00491
O19 0.00857 -0.01016 -0.01408
O20 0.00202 -0.00462 -0.00315
O21 0.00289 0.00144 -0.00652
O22 0.00223 -0.00225 -0.00795
O23 0.00108 0.00101 -0.00813
O24 0.01862 0.01378 -0.01190
O25 0.00352 -0.00045 0.00366
O26 -0.00042 0.00181 0.00118
O27 0.00028 -0.00313 0.02804
Rb1 0.00455 0.00482 0.00841
Rb2 0.00234 0.00079 0.00966
Rb3 0.00696 -0.00120 -0.00717
Ag1 -0.00170 0.00457 -0.00809
Ag2 0.00620 -0.01828 0.01250
Sb1 0.00755 0.01229 -0.01889
Sb2 -0.00760 -0.01132 0.00685
Sb3 -0.01083 0.00633 0.01804
Sb4 -0.09057 0.06959 0.06388
Sb5 0.05335 -0.17560 -0.49860
Sb6 -0.08136 0.07945 0.05315
Sb7 -0.00915 0.00762 0.01469
Sb8 -0.01112 -0.01114 0.00993
Sb9 0.00856 0.00931 -0.01032
Tl1 0.01213 0.00572 0.00117
Tl2 -0.00222 0.00417 -0.00616

Sb5 moved by -0.00130 -0.00421 -0.01434
Li1 0.00012 0.00147 -0.00301
Li2 0.00870 0.02285 -0.01789
O1 0.00278 0.00116 -0.00867
O2 0.00131 -0.00240 -0.01081
O3 0.00617 0.02182 -0.00254
O4 -0.00233 -0.00325 -0.00568
O5 -0.00245 0.00063 -0.00633
O6 -0.00121 0.00088 0.00343
O7 0.00119 0.00093 0.00794
O8 0.00155 0.00098 0.00764
O9 -0.00153 0.00104 0.00245
O10 -0.00291 0.00500 0.00340
O11 -0.00936 0.01122 0.01700
O12 -0.00138 0.01933 -0.00568
O13 0.00912 -0.01641 -0.05101
O14 -0.03589 -0.01043 -0.09301
O15 -0.01476 -0.01855 -0.01423
O16 -0.02282 -0.02767 -0.15193
O17 0.00219 -0.01461 -0.05055
O18 -0.01349 -0.00779 0.00498
O19 -0.00853 0.00926 0.01587
O20 -0.00223 0.00526 0.00236
O21 -0.00391 -0.00084 0.00530
O22 -0.00024 0.00021 0.00990
O23 -0.00108 0.00009 0.00775
O24 -0.02099 -0.01472 0.01068
O25 -0.00263 0.00046 -0.00194
O26 -0.00064 -0.00082 -0.00040
O27 0.00074 0.00150 -0.02800
Rb1 -0.00430 -0.00394 -0.00598
Rb2 -0.00227 -0.00042 -0.00591
Rb3 -0.00788 0.00074 0.00354
Ag1 0.00236 -0.00447 0.00594
Ag2 -0.00617 0.01623 -0.01365
Sb1 -0.01067 -0.01319 0.01641
Sb2 0.00542 0.01255 -0.00878
Sb3 0.01015 -0.00548 -0.01747
Sb4 0.09133 -0.06692 -0.06098
Sb5 -0.04928 0.17564 0.50349
Sb6 0.08426 -0.08040 -0.05363
Sb7 0.00915 -0.00757 -0.01459
Sb8 0.00923 0.01072 -0.00912
Sb9 -0.00826 -0.00777 0.00886
Tl1 -0.01540 -0.00571 -0.00325
Tl2 0.00682 -0.00665 0.00809

Sb6 moved by 0.01500 0.00000 0.00005
Li1 0.00123 0.00040 -0.00067
Li2 -0.00141 0.00006 -0.00210
O1 -0.01437 0.00195 0.00223
O2 -0.00448 -0.00086 0.00960
O3 0.08133 0.06330 -0.00624
O4 0.01328 -0.01832 -0.01000
O5 0.01266 -0.02160 -0.01143
O6 0.00956 0.00437 0.00119
O7 -0.00075 -0.00185 0.01007
O8 -0.01395 -0.00176 0.00261
O9 -0.00121 -0.00022 0.00196
O10 -0.00090 0.00238 0.00595
O11 -0.00383 0.00191 0.00144
O12 -0.00141 -0.00071 0.00168
O13 -0.00491 0.00432 0.01092
O14 -0.00018 -0.00187 0.00102
O15 0.00983 0.00659 0.00142
O16 0.07272 -0.03791 0.00954
O17 0.03971 -0.00459 0.01931
O18 0.06789 0.05831 -0.00939
O19 0.04138 -0.00887 0.01409
O20 0.06701 -0.03750 0.00544
O21 -0.00562 -0.00424 0.00995
O22 0.00258 -0.00214 0.00205
O23 -0.00528 0.00571 0.01002
O24 -0.00350 -0.00105 0.00177
O25 -0.00184 0.00082 0.00243
O26 -0.00303 0.00158 0.00493
O27 -0.00184 -0.00264 0.00937
Rb1 -0.00161 0.00038 0.00027
Rb2 0.00978 0.00433 0.01101
Rb3 0.00035 0.00199 0.00140
Ag1 0.00627 -0.00980 0.00613
Ag2 0.00580 -0.01285 0.00844
Sb1 0.01125 0.04451 -0.01044
Sb2 0.00543 0.04493 -0.00890
Sb3 0.00947 0.00250 -0.01035
Sb4 0.00290 -0.00139 -0.00826
Sb5 -0.00690 -0.02842 -0.07632
Sb6 -0.44695 -0.02637 0.06777
Sb7 -0.00755 -0.02560 -0.07582
Sb8 0.00278 -0.00001 -0.00839
Sb9 0.01233 0.00152 -0.00851
Tl1 0.04602 0.00226 0.01029
Tl2 -0.00004 -0.00359 0.00251

Sb6 moved by -0.01500 0.00000 -0.00005
Li1 0.00146 -0.00213 0.00138
Li2 -0.00001 0.00035 0.00106
O1 0.01644 -0.00111 -0.00037
O2 0.00011 0.00195 -0.01407
O3 -0.08289 -0.07031 0.01129
O4 -0.00965 0.01935 0.00975
O5 -0.01364 0.02138 0.01017
O6 -0.01036 -0.00337 -0.00153
O7 0.00239 0.00220 -0.01104
O8 0.01290 0.00136 -0.00205
O9 0.00260 0.00134 -0.00197
O10 0.00393 -0.00137 -0.00397
O11 0.00298 -0.00032 -0.00172
O12 0.00190 -0.00004 -0.00187
O13 0.00688 -0.00468 -0.00864
O14 -0.00373 -0.00025 -0.00206
O15 -0.01224 -0.00711 -0.00190
O16 -0.07877 0.04128 -0.00776
O17 -0.04466 0.00751 -0.02384
O18 -0.06440 -0.05164 0.00838
O19 -0.04113 0.00817 -0.01082
O20 -0.06193 0.03292 -0.00690
O21 0.00461 0.00487 -0.01105
O22 -0.00052 0.00005 -0.00011
O23 0.00532 -0.00464 -0.01043
O24 0.00095 0.00006 -0.00293
O25 0.00285 -0.00083 -0.00081
O26 0.00197 -0.00060 -0.00427
O27 0.00214 -0.00016 -0.00883
Rb1 0.00184 0.00045 0.00212
Rb2 -0.00980 -0.00407 -0.00739
Rb3 -0.00131 -0.00241 -0.00492
Ag1 -0.00564 0.00995 -0.00835
Ag2 -0.00577 0.01077 -0.00947
Sb1 -0.01434 -0.04549 0.00783
Sb2 -0.00749 -0.04349 0.00689
Sb3 -0.01012 -0.00156 0.01086
Sb4 -0.00057 0.00281 0.00987
Sb5 0.01127 0.02831 0.07828
Sb6 0.45034 0.02683 -0.06781
Sb7 0.00718 0.02530 0.07541
Sb8 -0.00465 -0.00027 0.00928
Sb9 -0.01225 -0.00033 0.00724
Tl1 -0.04880 -0.00214 -0.01234
Tl2 0.00463 0.00109 -0.00057

Sb6 moved by 0.00423 0.01439 0.00001
Li1 0.00176 0.00156 0.00110
Li2 -0.00107 -0.00010 0.00041
O1 -0.01424 0.00076 0.00773
O2 -0.00722 -0.00396 0.01149
O3 0.08547 0.10219 -0.01227
O4 0.00312 -0.02884 -0.00937
O5 0.00240 -0.03108 -0.01039
O6 -0.00228 -0.01249 -0.00645
O7 -0.00320 -0.00383 0.01518
O8 -0.01220 -0.00273 0.00719
O9 -0.00100 -0.00323 0.00231
O10 0.00061 0.00048 0.00086
O11 -0.00069 0.00238 0.00026
O12 -0.00203 -0.00434 0.00166
O13 0.00373 -0.00291 -0.00373
O14 -0.00070 -0.00185 -0.00389
O15 -0.00289 -0.01509 -0.00477
O16 -0.01591 0.04112 -0.00424
O17 0.00379 0.03664 0.02430
O18 0.07150 0.09731 -0.01539
O19 0.00572 0.03242 0.01988
O20 -0.00918 0.04507 -0.00374
O21 0.00357 0.01405 -0.00186
O22 0.00182 -0.00156 -0.00151
O23 0.00236 -0.00358 -0.00524
O24 -0.00094 0.00158 -0.00262
O25 0.00118 0.00131 0.00067
O26 -0.00116 0.00132 0.00031
O27 0.00517 0.01078 -0.00176
Rb1 -0.00062 -0.00049 -0.00030
Rb2 0.00923 0.00040 0.01017
Rb3 0.00239 0.00243 0.00388
Ag1 -0.00242 0.00820 -0.00474
Ag2 -0.00340 0.00812 -0.00512
Sb1 0.03181 0.08845 -0.02278
Sb2 0.02585 0.08624 -0.02244
Sb3 0.00707 -0.00671 -0.01041
Sb4 0.00147 0.00290 0.00469
Sb5 -0.02716 0.00754 0.05683
Sb6 -0.15087 -0.44944 -0.06802
Sb7 -0.02948 0.00650 0.05596
Sb8 -0.00043 0.00128 0.00420
Sb9 0.00690 -0.00718 -0.00967
Tl1 0.01402 -0.01904 0.00474
Tl2 -0.00186 -0.00264 -0.00311

Sb6 moved by -0.00423 -0.01439 -0.00001
Li1 0.00094 -0.00328 -0.00042
Li2 -0.00036 0.00051 -0.00147
O1 0.01629 -0.00001 -0.00584
O2 0.00291 0.00501 -0.01600
O3 -0.09401 -0.11454 0.01872
O4 0.00055 0.02978 0.00912
O5 -0.00341 0.03095 0.00912
O6 0.00138 0.01356 0.00621
O7 0.00475 0.00422 -0.01608
O8 0.01113 0.00243 -0.00669
O9 0.00235 0.00435 -0.00233
O10 0.00241 0.00054 0.00110
O11 -0.00015 -0.00079 -0.00058
O12 0.00253 0.00358 -0.00186
O13 -0.00174 0.00259 0.00602
O14 -0.00319 -0.00025 0.00284
O15 0.00063 0.01454 0.00419
O16 0.01552 -0.04306 0.00523
O17 -0.00842 -0.03395 -0.02806
O18 -0.06209 -0.08606 0.01330
O19 -0.00557 -0.03292 -0.01709
O20 0.01042 -0.04545 0.00283
O21 -0.00455 -0.01334 0.00064
O22 0.00020 -0.00056 0.00346
O23 -0.00235 0.00462 0.00483
O24 -0.00162 -0.00258 0.00146
O25 -0.00020 -0.00132 0.00099
O26 0.00011 -0.00036 0.00037
O27 -0.00489 -0.01365 0.00242
Rb1 0.00085 0.00131 0.00269
Rb2 -0.00926 0.00000 -0.00650
Rb3 -0.00331 -0.00288 -0.00736
Ag1 0.00310 -0.00801 0.00256
Ag2 0.00337 -0.01028 0.00408
Sb1 -0.03537 -0.08951 0.02041
Sb2 -0.02742 -0.08467 0.02021
Sb3 -0.00763 0.00748 0.01098
Sb4 0.00084 -0.00149 -0.00307
Sb5 0.03088 -0.00854 -0.05532
Sb6 0.15352 0.45184 0.06762
Sb7 0.02977 -0.00596 -0.05602
Sb8 -0.00141 -0.00155 -0.00334
Sb9 -0.00684 0.00852 0.00835
Tl1 -0.01715 0.01898 -0.00682
Tl2 0.00652 0.00018 0.00507

Sb6 moved by 0.00130 0.00421 0.01434
Li1 0.00184 0.00159 0.00437
Li2 -0.00222 0.00034 0.00496
O1 0.00067 -0.00037 0.00585
O2 -0.00324 0.00011 0.00037
O3 0.01672 0.01503 0.02378
O4 -0.00166 -0.00254 0.00659
O5 -0.00322 -0.00313 0.00537
O6 -0.00420 -0.02311 0.00403
O7 0.00289 0.00069 0.00220
O8 0.00033 -0.00155 0.00531
O9 0.00094 -0.00163 -0.00363
O10 0.00109 0.00167 -0.00910
O11 -0.00025 0.00079 -0.00776
O12 -0.00107 -0.00043 -0.00260
O13 0.00400 -0.00194 -0.00014
O14 0.00530 -0.01045 -0.01569
O15 -0.00409 -0.02287 0.00506
O16 0.00034 0.01109 0.04905
O17 0.02699 0.03193 0.17006
O18 0.01499 0.01572 0.02114
O19 0.02701 0.01175 0.16150
O20 0.00497 0.01120 0.04965
O21 0.01839 0.01074 -0.00449
O22 0.00942 -0.01233 -0.01572
O23 0.00284 -0.00354 -0.00320
O24 0.00246 0.00147 -0.00664
O25 0.00271 -0.00111 -0.00627
O26 -0.00013 0.00131 -0.00642
O27 0.01933 0.01136 -0.00752
Rb1 0.00174 -0.00372 0.01181
Rb2 0.01231 0.00583 0.00664
Rb3 0.00577 0.00454 0.00444
Ag1 -0.00223 0.00494 -0.00617
Ag2 -0.00131 0.00307 -0.00541
Sb1 0.00894 0.01823 -0.01520
Sb2 0.00596 0.01788 -0.01677
Sb3 -0.00719 -0.01150 0.01017
Sb4 -0.00579 0.00455 0.01517
Sb5 -0.08585 0.07530 0.05649
Sb6 0.02061 -0.21929 -0.57190
Sb7 -0.08800 0.08268 0.05513
Sb8 -0.01093 0.00780 0.01486
Sb9 -0.00615 -0.01004 0.00291
Tl1 -0.00241 -0.00415 -0.00879
Tl2 0.01141 -0.01793 0.01652

Sb6 moved by -0.00130 -0.00421 -0.01434
Li1 0.00085 -0.00333 -0.00368
Li2 0.00079 0.00006 -0.00600
O1 0.00140 0.00109 -0.00392
O2 -0.00113 0.00094 -0.00479
O3 -0.01308 -0.01454 -0.02002
O4 0.00527 0.00368 -0.00680
O5 0.00225 0.00283 -0.00664
O6 0.00336 0.02437 -0.00445
O7 -0.00128 -0.00032 -0.00323
O8 -0.00139 0.00123 -0.00481
O9 0.00043 0.00275 0.00359
O10 0.00191 -0.00063 0.01103
O11 -0.00056 0.00079 0.00746
O12 0.00154 -0.00033 0.00243
O13 -0.00197 0.00158 0.00246
O14 -0.00916 0.00832 0.01467
O15 0.00173 0.02212 -0.00543
O16 0.00071 -0.01372 -0.04827
O17 -0.02958 -0.02527 -0.15481
O18 -0.01614 -0.01570 -0.02114
O19 -0.02781 -0.01509 -0.17845
O20 -0.00536 -0.01043 -0.05039
O21 -0.01950 -0.01009 0.00324
O22 -0.00742 0.01026 0.01762
O23 -0.00285 0.00464 0.00277
O24 -0.00501 -0.00245 0.00547
O25 -0.00173 0.00112 0.00792
O26 -0.00093 -0.00033 0.00710
O27 -0.01884 -0.01409 0.00814
Rb1 -0.00151 0.00458 -0.00950
Rb2 -0.01240 -0.00554 -0.00291
Rb3 -0.00666 -0.00494 -0.00795
Ag1 0.00283 -0.00471 0.00395
Ag2 0.00139 -0.00526 0.00442
Sb1 -0.01176 -0.01866 0.01229
Sb2 -0.00826 -0.01695 0.01508
Sb3 0.00655 0.01244 -0.00952
Sb4 0.00809 -0.00312 -0.01360
Sb5 0.08826 -0.07449 -0.05401
Sb6 -0.02037 0.21855 0.57296
Sb7 0.08955 -0.08396 -0.05616
Sb8 0.00911 -0.00812 -0.01397
Sb9 0.00624 0.01122 -0.00433
Tl1 -0.00085 0.00419 0.00664
Tl2 -0.00673 0.01532 -0.01447

Sb7 moved by 0.01500 0.00000 0.00005
Li1 0.00281 0.01275 0.01455
Li2 0.00207 0.00013 -0.00116
O1 -0.00279 0.00078 0.00248
O2 -0.00473 0.00240 0.00248
O3 -0.00508 -0.00637 0.01402
O4 -0.01265 -0.00033 0.00235
O5 -0.00110 -0.00154 0.01122
O6 0.07149 0.04010 0.00105
O7 0.00928 -0.02301 -0.01172
O8 0.01151 -0.01985 -0.01089
O9 0.01244 0.00167 0.00231
O10 0.00213 -0.00215 0.01220
O11 -0.01072 0.00003 0.00475
O12 -0.00103 -0.00174 0.00235
O13 -0.00130 0.00062 0.00537
O14 -0.00581 -0.00046 0.00128
O15 -0.00264 -0.00104 0.00197
O16 -0.00607 0.00502 0.01087
O17 -0.00015 0.00023 0.00054
O18 0.01249 0.00711 0.00210
O19 0.10364 -0.06348 0.01091
O20 0.04394 -0.01127 0.01500
O21 0.08312 0.05683 -0.00732
O22 0.05214 -0.00831 0.01903
O23 0.08684 -0.04855 0.00219
O24 -0.00407 -0.00416 0.01041
O25 0.00355 -0.00175 0.00067
O26 -0.00557 0.00621 0.01118
O27 -0.00177 -0.00199 0.00340
Rb1 0.00155 -0.00592 0.00790
Rb2 0.02953 0.00048 0.00664
Rb3 -0.00194 0.00016 -0.00268
Ag1 -0.00222 -0.00032 -0.00045
Ag2 0.00649 -0.01203 0.00865
Sb1 0.01004 0.00375 -0.01221
Sb2 0.00721 0.04760 -0.01242
Sb3 0.00584 0.04728 -0.01171
Sb4 0.01012 0.00362 -0.01115
Sb5 0.00519 -0.00086 -0.00896
Sb6 -0.00644 -0.02807 -0.08306
Sb7 -0.48070 0.01932 0.05961
Sb8 -0.02183 -0.01691 -0.07218
Sb9 0.00223 -0.00112 -0.00965
Tl1 0.00297 0.00472 0.00943
Tl2 -0.00003 0.00041 -0.00135

Sb7 moved by -0.01500 0.00000 -0.00005
Li1 -0.00004 -0.01465 -0.01396
Li2 -0.00350 0.00026 0.00009
O1 0.00497 -0.00006 -0.00069
O2 0.00037 -0.00135 -0.00705
O3 0.00795 0.00587 -0.01046
O4 0.01622 0.00155 -0.00247
O5 0.00005 0.00131 -0.01250
O6 -0.07660 -0.04474 -0.00059
O7 -0.00770 0.02335 0.01070
O8 -0.01261 0.01964 0.01156
O9 -0.01109 -0.00063 -0.00228
O10 0.00091 0.00312 -0.01027
O11 0.00999 0.00148 -0.00512
O12 0.00153 0.00098 -0.00255
O13 0.00330 -0.00097 -0.00309
O14 0.00193 -0.00168 -0.00230
O15 0.00023 0.00050 -0.00240
O16 0.00679 -0.00739 -0.00996
O17 -0.00443 0.00293 -0.00381
O18 -0.01296 -0.00623 -0.00208
O19 -0.11042 0.06960 -0.00798
O20 -0.04437 0.01173 -0.01689
O21 -0.07968 -0.05010 0.00510
O22 -0.04987 0.00632 -0.01644
O23 -0.08133 0.04398 -0.00394
O24 0.00154 0.00319 -0.01144
O25 -0.00252 0.00172 0.00095
O26 0.00456 -0.00524 -0.01054
O27 0.00211 -0.00077 -0.00274
Rb1 -0.00129 0.00679 -0.00553
Rb2 -0.02943 -0.00010 -0.00288
Rb3 0.00099 -0.00062 -0.00087
Ag1 0.00280 0.00053 -0.00177
Ag2 -0.00642 0.00984 -0.00970
Sb1 -0.01304 -0.00455 0.00961
Sb2 -0.00949 -0.04678 0.01053
Sb3 -0.00637 -0.04615 0.01224
Sb4 -0.00780 -0.00209 0.01271
Sb5 -0.00115 0.00030 0.01031
Sb6 0.00823 0.02884 0.08426
Sb7 0.48174 -0.02100 -0.05863
Sb8 0.01959 0.01635 0.07271
Sb9 -0.00214 0.00244 0.00834
Tl1 -0.00620 -0.00462 -0.01148
Tl2 0.00467 -0.00292 0.00333

Sb7 moved by 0.00423 0.01439 0.00001
Li1 0.01229 0.01506 0.02059
Li2 -0.00017 -0.00061 0.00120
O1 0.00015 0.00210 0.00163
O2 -0.00284 0.00080 -0.00217
O3 0.00563 0.01347 -0.00038
O4 -0.00970 -0.00204 0.00899
O5 -0.00308 -0.00257 0.01508
O6 0.06550 0.07671 -0.00487
O7 0.00261 -0.03257 -0.00911
O8 0.00124 -0.03021 -0.00852
O9 -0.00160 -0.01378 -0.00710
O10 -0.00183 -0.00268 0.01632
O11 -0.01103 -0.00249 0.00959
O12 -0.00161 -0.00491 0.00205
O13 0.00025 -0.00100 0.00115
O14 -0.00190 0.00057 -0.00017
O15 -0.00343 -0.00412 0.00167
O16 0.00348 -0.00564 -0.00448
O17 -0.00140 0.00121 -0.00343
O18 -0.00305 -0.01410 -0.00542
O19 -0.03533 0.06327 -0.00384
O20 0.00081 0.03634 0.00986
O21 0.08269 0.09694 -0.01501
O22 0.01099 0.03396 0.01528
O23 -0.02182 0.05176 -0.00120
O24 0.00341 0.01355 -0.00298
O25 0.00099 -0.00112 -0.00410
O26 0.00215 -0.00287 -0.00687
O27 0.00066 0.00084 -0.00199
Rb1 -0.00466 0.00496 -0.00569
Rb2 0.00832 -0.00971 0.00363
Rb3 -0.00094 -0.00042 -0.00144
Ag1 -0.00212 -0.00172 -0.00445
Ag2 -0.00303 0.00865 -0.00593
Sb1 0.00612 -0.00851 -0.01247
Sb2 0.02467 0.08767 -0.02730
Sb3 0.02412 0.08748 -0.02433
Sb4 0.00701 -0.00713 -0.01016
Sb5 0.00332 0.00267 0.00464
Sb6 -0.02617 0.00532 0.05869
Sb7 -0.11652 -0.46822 -0.07535
Sb8 -0.02558 0.00692 0.05941
Sb9 0.00031 0.00230 0.00452
Tl1 0.00770 0.00418 0.01287
Tl2 0.00340 -0.00036 0.00158

Sb7 moved by -0.00423 -0.01439 -0.00001
Li1 -0.00987 -0.01699 -0.02024
Li2 -0.00127 0.00103 -0.00224
O1 0.00200 -0.00137 0.00020
O2 -0.00151 0.00024 -0.00238
O3 -0.00280 -0.01403 0.00410
O4 0.01331 0.00317 -0.00908
O5 0.00211 0.00230 -0.01643
O6 -0.07598 -0.08557 0.00607
O7 -0.00103 0.03283 0.00810
O8 -0.00237 0.03011 0.00918
O9 0.00286 0.01489 0.00724
O10 0.00478 0.00367 -0.01432
O11 0.01027 0.00408 -0.01000
O12 0.00208 0.00415 -0.00224
O13 0.00174 0.00066 0.00111
O14 -0.00198 -0.00271 -0.00090
O15 0.00105 0.00358 -0.00210
O16 -0.00274 0.00331 0.00540
O17 -0.00315 0.00196 0.00014
O18 0.00264 0.01493 0.00534
O19 0.03333 -0.06319 0.00591
O20 -0.00107 -0.03600 -0.01149
O21 -0.07342 -0.08582 0.01189
O22 -0.00892 -0.03585 -0.01293
O23 0.02360 -0.05173 0.00044
O24 -0.00593 -0.01445 0.00181
O25 0.00000 0.00107 0.00572
O26 -0.00319 0.00380 0.00749
O27 -0.00032 -0.00360 0.00264
Rb1 0.00482 -0.00413 0.00802
Rb2 -0.00826 0.01008 0.00012
Rb3 -0.00002 -0.00005 -0.00210
Ag1 0.00275 0.00195 0.00224
Ag2 0.00314 -0.01079 0.00489
Sb1 -0.00917 0.00790 0.00980
Sb2 -0.02738 -0.08694 0.02561
Sb3 -0.02418 -0.08625 0.02465
Sb4 -0.00461 0.00850 0.01177
Sb5 0.00071 -0.00323 -0.00326
Sb6 0.02734 -0.00545 -0.05791
Sb7 0.11645 0.46805 0.07672
Sb8 0.02397 -0.00682 -0.05865
Sb9 -0.00019 -0.00099 -0.00585
Tl1 -0.01081 -0.00418 -0.01485
Tl2 0.00123 -0.00213 0.00038

Sb7 moved by 0.00130 0.00421 0.01434
Li1 0.01821 0.02167 0.00385
Li2 -0.00124 0.00177 0.00278
O1 -0.00025 -0.00055 -0.00616
O2 -0.00183 0.00063 -0.00833
O3 0.01738 0.00875 -0.00248
O4 0.00182 0.00008 0.00608
O5 0.00374 0.00264 0.00313
O6 0.01520 0.01384 0.02979
O7 -0.00145 -0.00452 0.00589
O8 -0.00303 -0.00492 0.00719
O9 -0.00416 -0.02499 0.00146
O10 0.00261 0.00390 0.00217
O11 -0.00232 -0.00028 0.00487
O12 0.00049 -0.00133 -0.00356
O13 0.00121 -0.00118 -0.00638
O14 -0.00114 -0.00048 -0.00913
O15 -0.00068 -0.00037 -0.00268
O16 0.00176 -0.00457 -0.00163
O17 0.00431 -0.00740 -0.01554
O18 -0.00503 -0.01913 0.00361
O19 -0.01100 0.02241 0.04780
O20 0.01473 0.01223 0.14635
O21 0.01665 0.01507 0.02325
O22 0.03278 0.00429 0.10970
O23 -0.00718 0.01933 0.05065
O24 0.01617 0.00929 -0.00798
O25 0.00641 -0.01086 -0.01677
O26 0.00295 -0.00272 -0.00453
O27 0.00343 0.00035 -0.00625
Rb1 0.00319 -0.00592 0.00056
Rb2 -0.00029 -0.00245 -0.00444
Rb3 0.00065 -0.00234 0.00765
Ag1 0.00690 -0.01410 0.00909
Ag2 -0.00237 0.00516 -0.00666
Sb1 -0.00695 -0.01307 0.00390
Sb2 0.00640 0.02032 -0.02012
Sb3 0.00596 0.01838 -0.01644
Sb4 -0.00462 -0.01205 0.01067
Sb5 -0.00460 0.00666 0.01528
Sb6 -0.08027 0.07932 0.05716
Sb7 0.02288 -0.22882 -0.51166
Sb8 -0.08217 0.07900 0.06641
Sb9 -0.00922 0.00733 0.01620
Tl1 0.01547 0.01236 0.00533
Tl2 0.00849 -0.00280 0.00992

Sb7 moved by -0.00130 -0.00421 -0.01434
Li1 -0.01583 -0.02380 -0.00320
Li2 -0.00018 -0.00138 -0.00382
O1 0.00239 0.00128 0.00796
O2 -0.00253 0.00042 0.00377
O3 -0.01440 -0.00922 0.00622
O4 0.00178 0.00104 -0.00613
O5 -0.00475 -0.00290 -0.00438
O6 -0.01544 -0.01211 -0.03008
O7 0.00303 0.00493 -0.00689
O8 0.00194 0.00460 -0.00652
O9 0.00550 0.02630 -0.00149
O10 0.00039 -0.00294 -0.00031
O11 0.00156 0.00187 -0.00530
O12 0.00000 0.00058 0.00335
O13 0.00079 0.00082 0.00864
O14 -0.00272 -0.00168 0.00809
O15 -0.00172 -0.00020 0.00226
O16 -0.00099 0.00217 0.00256
O17 -0.00885 0.01055 0.01227
O18 0.00453 0.01977 -0.00348
O19 0.01131 -0.02365 -0.04623
O20 -0.01375 -0.00977 -0.13032
O21 -0.01823 -0.01515 -0.02460
O22 -0.03326 -0.00873 -0.12244
O23 0.00734 -0.01837 -0.05085
O24 -0.01884 -0.01025 0.00682
O25 -0.00542 0.01085 0.01838
O26 -0.00404 0.00370 0.00517
O27 -0.00309 -0.00310 0.00691
Rb1 -0.00296 0.00680 0.00186
Rb2 0.00034 0.00281 0.00819
Rb3 -0.00161 0.00189 -0.01124
Ag1 -0.00626 0.01421 -0.01119
Ag2 0.00240 -0.00725 0.00558
Sb1 0.00396 0.01231 -0.00663
Sb2 -0.00847 -0.01898 0.01790
Sb3 -0.00673 -0.01778 0.01729
Sb4 0.00695 0.01359 -0.00901
Sb5 0.00861 -0.00719 -0.01393
Sb6 0.08021 -0.07768 -0.05543
Sb7 -0.02168 0.23025 0.50998
Sb8 0.08174 -0.08069 -0.06688
Sb9 0.00935 -0.00606 -0.01752
Tl1 -0.01855 -0.01221 -0.00739
Tl2 -0.00386 0.00030 -0.00795

Sb8 moved by 0.01500 0.00000 0.00005
Li1 0.03584 0.00713 -0.00974
Li2 0.03244 0.00855 -0.01532
O1 0.00433 -0.00145 0.00256
O2 -0.00984 0.00800 0.01098
O3 -0.00112 -0.00129 0.00453
O4 -0.00234 0.00169 0.00161
O5 -0.00324 0.00154 0.00410
O6 -0.00557 -0.00604 0.01505
O7 -0.01043 -0.00194 0.00336
O8 0.00057 -0.00196 0.01136
O9 0.08149 0.05238 -0.00850
O10 0.01050 -0.01997 -0.01114
O11 0.00760 -0.01861 -0.01143
O12 0.01212 0.00400 0.00128
O13 0.00127 -0.00342 0.01200
O14 -0.01400 -0.00293 0.00440
O15 -0.00298 -0.00070 0.00215
O16 -0.00172 0.00003 0.00567
O17 -0.00633 0.00303 0.00080
O18 -0.00080 -0.00044 0.00246
O19 -0.00643 0.00680 0.01230
O20 0.00251 -0.00084 0.00064
O21 0.00941 0.00333 0.00103
O22 0.10329 -0.04894 0.00943
O23 0.04739 -0.01149 0.01655
O24 0.07570 0.05276 -0.00680
O25 0.05145 -0.01176 0.02315
O26 0.12118 -0.05369 0.00332
O27 -0.00147 -0.00703 0.01657
Rb1 0.00576 -0.00813 0.00443
Rb2 0.00809 0.00402 0.00947
Rb3 -0.00087 -0.00526 0.00424
Ag1 -0.00138 0.00188 -0.00295
Ag2 -0.00195 -0.00247 0.00098
Sb1 0.00071 -0.00228 -0.01211
Sb2 0.00792 0.00455 -0.01290
Sb3 0.00562 0.04546 -0.00869
Sb4 0.01060 0.04773 -0.00724
Sb5 0.01282 0.00340 -0.01199
Sb6 0.00446 -0.00039 -0.01029
Sb7 -0.02050 -0.01929 -0.07767
Sb8 -0.54383 -0.00927 0.09552
Sb9 -0.02692 -0.02166 -0.08185
Tl1 -0.00418 0.00151 -0.00360
Tl2 0.01285 0.00343 0.01228

Sb8 moved by -0.01500 0.00000 -0.00005
Li1 -0.03391 -0.00908 0.01081
Li2 -0.03317 -0.00795 0.01383
O1 -0.00215 0.00214 -0.00075
O2 0.00554 -0.00696 -0.01557
O3 0.00400 0.00083 -0.00082
O4 0.00604 -0.00056 -0.00178
O5 0.00222 -0.00182 -0.00543
O6 0.00477 0.00707 -0.01560
O7 0.01194 0.00246 -0.00424
O8 -0.00175 0.00171 -0.01073
O9 -0.08418 -0.05728 0.00967
O10 -0.00756 0.02093 0.01303
O11 -0.00837 0.02027 0.01119
O12 -0.01165 -0.00482 -0.00143
O13 0.00075 0.00305 -0.00981
O14 0.01024 0.00067 -0.00548
O15 0.00058 0.00015 -0.00257
O16 0.00249 -0.00241 -0.00478
O17 0.00179 0.00010 -0.00407
O18 0.00029 0.00127 -0.00239
O19 0.00643 -0.00768 -0.01045
O20 -0.00276 0.00146 -0.00140
O21 -0.01041 -0.00264 -0.00231
O22 -0.10840 0.05315 -0.00574
O23 -0.04766 0.01244 -0.01773
O24 -0.07481 -0.04827 0.00439
O25 -0.05009 0.01182 -0.02092
O26 -0.11374 0.04828 -0.00509
O27 0.00183 0.00429 -0.01577
Rb1 -0.00551 0.00894 -0.00204
Rb2 -0.00797 -0.00358 -0.00562
Rb3 -0.00004 0.00482 -0.00781
Ag1 0.00200 -0.00170 0.00077
Ag2 0.00196 0.00036 -0.00205
Sb1 -0.00371 0.00163 0.00943
Sb2 -0.01012 -0.00355 0.01100
Sb3 -0.00635 -0.04489 0.00931
Sb4 -0.00822 -0.04608 0.00883
Sb5 -0.00878 -0.00386 0.01330
Sb6 -0.00299 0.00073 0.01093
Sb7 0.02088 0.01964 0.07818
Sb8 0.54118 0.00962 -0.09353
Sb9 0.02664 0.02272 0.08008
Tl1 0.00098 -0.00147 0.00151
Tl2 -0.00823 -0.00599 -0.01034

Sb8 moved by 0.00423 0.01439 0.00001
Li1 0.01665 -0.01563 -0.00589
Li2 0.01533 -0.01511 -0.00929
O1 0.00197 -0.00063 -0.00220
O2 -0.00099 -0.00181 -0.00746
O3 0.00156 0.00177 -0.00061
O4 0.00028 0.00223 0.00038
O5 -0.00152 -0.00087 -0.00153
O6 0.00298 0.01457 -0.00231
O7 -0.01166 -0.00372 0.01147
O8 -0.00158 -0.00194 0.01542
O9 0.07759 0.10306 -0.01642
O10 0.00424 -0.03016 -0.00893
O11 0.00161 -0.02856 -0.00973
O12 -0.00162 -0.01500 -0.00535
O13 -0.00211 -0.00579 0.01516
O14 -0.01584 -0.00490 0.01209
O15 -0.00310 -0.00499 0.00228
O16 0.00057 -0.00165 0.00089
O17 -0.00317 0.00415 -0.00016
O18 -0.00223 -0.00310 0.00159
O19 0.00163 -0.00376 -0.00492
O20 -0.00030 0.00070 -0.00407
O21 -0.00222 -0.01114 -0.00745
O22 -0.02296 0.05648 0.00011
O23 0.00305 0.03576 0.00957
O24 0.08307 0.11193 -0.01540
O25 0.00582 0.03205 0.01406
O26 -0.01821 0.05176 0.00140
O27 0.00476 0.01287 0.00046
Rb1 -0.00245 0.00817 0.00108
Rb2 0.00688 0.00091 0.00968
Rb3 -0.00566 0.00299 -0.01038
Ag1 0.00043 0.00191 -0.00079
Ag2 -0.00195 -0.00372 -0.00288
Sb1 -0.00094 0.00272 0.00294
Sb2 0.00496 -0.00644 -0.01161
Sb3 0.02240 0.08474 -0.02341
Sb4 0.02930 0.09154 -0.02239
Sb5 0.00661 -0.00674 -0.01181
Sb6 0.00189 0.00138 0.00490
Sb7 -0.02218 0.00589 0.05633
Sb8 -0.16273 -0.46845 -0.04145
Sb9 -0.02337 0.00451 0.05201
Tl1 -0.00151 0.00083 -0.00006
Tl2 0.01473 0.00114 0.01467

Sb8 moved by -0.00423 -0.01439 -0.00001
Li1 -0.01406 0.01401 0.00664
Li2 -0.01666 0.01537 0.00817
O1 0.00019 0.00130 0.00402
O2 -0.00334 0.00282 0.00287
O3 0.00131 -0.00223 0.00433
O4 0.00340 -0.00109 -0.00051
O5 0.00050 0.00058 0.00021
O6 -0.00382 -0.01361 0.00190
O7 0.01321 0.00413 -0.01232
O8 0.00048 0.00165 -0.01487
O9 -0.08699 -0.11356 0.01890
O10 -0.00127 0.03099 0.01085
O11 -0.00238 0.03034 0.00949
O12 0.00202 0.01425 0.00535
O13 0.00407 0.00545 -0.01292
O14 0.01206 0.00273 -0.01321
O15 0.00068 0.00444 -0.00270
O16 0.00020 -0.00072 -0.00001
O17 -0.00135 -0.00104 -0.00314
O18 0.00174 0.00393 -0.00152
O19 -0.00160 0.00290 0.00677
O20 0.00007 -0.00006 0.00330
O21 0.00129 0.01175 0.00605
O22 0.02368 -0.05809 0.00209
O23 -0.00316 -0.03493 -0.01067
O24 -0.07519 -0.10079 0.01125
O25 -0.00473 -0.03181 -0.01182
O26 0.01787 -0.05072 -0.00086
O27 -0.00437 -0.01550 0.00021
Rb1 0.00271 -0.00733 0.00131
Rb2 -0.00674 -0.00058 -0.00585
Rb3 0.00465 -0.00347 0.00676
Ag1 0.00018 -0.00172 -0.00141
Ag2 0.00202 0.00163 0.00182
Sb1 -0.00204 -0.00337 -0.00565
Sb2 -0.00723 0.00761 0.00966
Sb3 -0.02358 -0.08425 0.02427
Sb4 -0.02654 -0.08984 0.02372
Sb5 -0.00253 0.00614 0.01316
Sb6 -0.00042 -0.00106 -0.00426
Sb7 0.02191 -0.00625 -0.05608
Sb8 0.16191 0.46704 0.04286
Sb9 0.02369 -0.00272 -0.05341
Tl1 -0.00168 -0.00080 -0.00199
Tl2 -0.01017 -0.00359 -0.01278

Sb8 moved by 0.00130 0.00421 0.01434
Li1 -0.00529 -0.00795 -0.00758
Li2 -0.00927 -0.00711 -0.00654
O1 0.00527 -0.00825 -0.01525
O2 -0.00199 -0.00259 -0.00758
O3 0.00440 0.00108 -0.00429
O4 -0.00069 0.00027 -0.00799
O5 -0.00003 -0.00139 -0.00975
O6 0.01561 0.00986 -0.00617
O7 -0.00091 0.00037 0.00658
O8 0.00412 0.00520 0.00174
O9 0.01695 0.01848 0.02301
O10 0.00042 -0.00241 0.00900
O11 -0.00209 -0.00136 0.00862
O12 -0.00577 -0.02536 0.00356
O13 0.00052 -0.00082 0.00069
O14 -0.00389 -0.00123 0.00495
O15 -0.00101 -0.00097 -0.00365
O16 0.00141 -0.00128 -0.00633
O17 -0.00019 0.00052 -0.00949
O18 -0.00004 0.00079 -0.00324
O19 0.00285 -0.00488 -0.00274
O20 0.00608 -0.00900 -0.01620
O21 -0.00609 -0.02210 0.00111
O22 -0.00972 0.02423 0.04790
O23 0.02679 0.01361 0.13084
O24 0.01085 0.01333 0.02199
O25 0.02316 0.00338 0.11342
O26 -0.01402 0.02740 0.04893
O27 0.01733 0.01323 -0.00939
Rb1 -0.00193 0.00469 -0.00316
Rb2 0.00904 0.00570 0.00599
Rb3 0.00416 -0.00840 0.00125
Ag1 0.00329 -0.00049 0.00557
Ag2 0.00658 -0.01652 0.01206
Sb1 -0.00931 0.00557 0.01780
Sb2 -0.00694 -0.01209 0.00831
Sb3 0.00693 0.01640 -0.01994
Sb4 0.00993 0.02000 -0.01374
Sb5 -0.00491 -0.01166 0.01009
Sb6 -0.00741 0.00678 0.01496
Sb7 -0.07662 0.08158 0.06652
Sb8 0.04179 -0.20571 -0.50248
Sb9 -0.07615 0.07084 0.07293
Tl1 0.00293 -0.00270 0.01007
Tl2 0.02390 0.01097 0.00766

Sb8 moved by -0.00130 -0.00421 -0.01434
Li1 0.00809 0.00622 0.00819
Li2 0.00775 0.00753 0.00563
O1 -0.00312 0.00894 0.01706
O2 -0.00234 0.00365 0.00301
O3 -0.00152 -0.00155 0.00802
O4 0.00435 0.00087 0.00783
O5 -0.00100 0.00111 0.00844
O6 -0.01630 -0.00880 0.00579
O7 0.00245 0.00003 -0.00740
O8 -0.00524 -0.00547 -0.00106
O9 -0.01484 -0.01646 -0.02293
O10 0.00253 0.00347 -0.00711
O11 0.00130 0.00294 -0.00890
O12 0.00626 0.02485 -0.00380
O13 0.00149 0.00048 0.00149
O14 0.00011 -0.00091 -0.00612
O15 -0.00138 0.00044 0.00321
O16 -0.00063 -0.00110 0.00721
O17 -0.00436 0.00260 0.00622
O18 -0.00047 0.00003 0.00333
O19 -0.00280 0.00397 0.00459
O20 -0.00630 0.00962 0.01546
O21 0.00508 0.02249 -0.00231
O22 0.01164 -0.02631 -0.04615
O23 -0.02484 -0.01091 -0.11556
O24 -0.01414 -0.01524 -0.02318
O25 -0.02483 -0.00520 -0.12729
O26 0.01323 -0.02651 -0.04806
O27 -0.01715 -0.01604 0.01008
Rb1 0.00216 -0.00386 0.00556
Rb2 -0.00887 -0.00527 -0.00221
Rb3 -0.00513 0.00800 -0.00479
Ag1 -0.00266 0.00067 -0.00778
Ag2 -0.00651 0.01432 -0.01298
Sb1 0.00636 -0.00625 -0.02050
Sb2 0.00474 0.01312 -0.01031
Sb3 -0.00745 -0.01533 0.02025
Sb4 -0.00777 -0.01888 0.01563
Sb5 0.00896 0.01124 -0.00869
Sb6 0.00887 -0.00641 -0.01433
Sb7 0.07523 -0.08018 -0.06508
Sb8 -0.04308 0.20577 0.50319
Sb9 0.07768 -0.07085 -0.07580
Tl1 -0.00613 0.00275 -0.01214
Tl2 -0.01941 -0.01359 -0.00573

Sb9 moved by 0.01500 0.00000 0.00005
Li1 0.00410 -0.00103 -0.00082
Li2 0.00287 0.01813 0.01557
O1 0.05302 -0.00065 0.02466
O2 0.12598 -0.06339 -0.00087
O3 0.00075 -0.00339 0.01435
O4 0.00385 -0.00070 0.00089
O5 -0.00808 0.00676 0.00894
O6 -0.00185 -0.00011 0.00339
O7 -0.00280 0.00071 0.00185
O8 -0.00245 0.00227 0.00449
O9 -0.00307 -0.00501 0.01118
O10 -0.00550 -0.00080 0.00324
O11 -0.00058 -0.00129 0.01119
O12 0.07191 0.07370 -0.02753
O13 0.00750 -0.02144 -0.01059
O14 0.00252 -0.01918 -0.01092
O15 0.01028 0.01049 0.00067
O16 -0.00005 -0.00324 0.00930
O17 -0.01310 0.00392 -0.00065
O18 -0.00192 -0.00018 0.00187
O19 -0.00316 0.00137 0.00473
O20 -0.00248 0.00107 0.00121
O21 -0.00217 -0.00115 0.00146
O22 -0.00336 0.00543 0.01242
O23 0.00354 -0.00169 -0.00018
O24 0.00892 -0.00045 0.00049
O25 0.09148 -0.05449 0.00079
O26 0.05556 -0.00486 0.01879
O27 0.05671 0.05904 -0.01211
Rb1 0.00000 -0.00579 0.00839
Rb2 -0.00140 0.00091 0.00070
Rb3 0.00428 -0.00701 0.00130
Ag1 0.00708 0.00359 0.00615
Ag2 -0.00152 0.00021 -0.00157
Sb1 -0.01891 -0.03737 -0.08419
Sb2 0.00053 -0.00179 -0.01069
Sb3 0.00793 0.00326 -0.01061
Sb4 0.01119 0.04091 -0.00379
Sb5 0.01674 0.03816 -0.00315
Sb6 0.01304 0.00374 -0.00832
Sb7 0.00220 -0.00032 -0.00972
Sb8 -0.02755 -0.01641 -0.07236
Sb9 -0.51103 -0.02315 0.08361
Tl1 -0.00359 -0.00426 0.00309
Tl2 0.05259 0.00544 0.01338

Sb9 moved by -0.01500 0.00000 -0.00005
Li1 -0.00142 -0.00068 0.00156
Li2 -0.00442 -0.01748 -0.01646
O1 -0.05043 0.00146 -0.02231
O2 -0.11950 0.05718 -0.00567
O3 0.00216 0.00296 -0.01051
O4 -0.00012 0.00180 -0.00104
O5 0.00711 -0.00704 -0.01027
O6 0.00107 0.00117 -0.00378
O7 0.00442 -0.00030 -0.00279
O8 0.00130 -0.00257 -0.00388
O9 0.00442 0.00611 -0.01130
O10 0.00841 0.00190 -0.00126
O11 -0.00027 0.00295 -0.01142
O12 -0.07425 -0.08024 0.02931
O13 -0.00560 0.02112 0.01276
O14 -0.00630 0.01703 0.00994
O15 -0.01260 -0.01099 -0.00104
O16 0.00086 0.00083 -0.00850
O17 0.00865 -0.00090 -0.00264
O18 0.00140 0.00100 -0.00179
O19 0.00320 -0.00227 -0.00290
O20 0.00224 -0.00048 -0.00196
O21 0.00113 0.00176 -0.00269
O22 0.00534 -0.00748 -0.01042
O23 -0.00358 0.00278 -0.00018
O24 -0.01147 -0.00048 -0.00171
O25 -0.09725 0.06077 0.00302
O26 -0.05684 0.00576 -0.01845
O27 -0.05457 -0.05749 0.01170
Rb1 0.00018 0.00659 -0.00597
Rb2 0.00145 -0.00055 0.00305
Rb3 -0.00523 0.00657 -0.00485
Ag1 -0.00646 -0.00345 -0.00837
Ag2 0.00159 -0.00236 0.00053
Sb1 0.01563 0.03622 0.08079
Sb2 -0.00275 0.00291 0.00871
Sb3 -0.00857 -0.00255 0.01123
Sb4 -0.00893 -0.03973 0.00544
Sb5 -0.01280 -0.03852 0.00454
Sb6 -0.01155 -0.00330 0.00890
Sb7 -0.00218 0.00040 0.00978
Sb8 0.02606 0.01637 0.07357
Sb9 0.50830 0.02691 -0.08612
Tl1 0.00046 0.00429 -0.00514
Tl2 -0.04829 -0.00800 -0.01141

Sb9 moved by 0.00423 0.01439 0.00001
Li1 0.00180 -0.00179 0.00063
Li2 0.01596 0.01960 0.02374
O1 0.01442 0.03496 0.02817
O2 -0.01973 0.04368 -0.00182
O3 0.00659 0.01223 0.00090
O4 0.00330 -0.00201 -0.00423
O5 0.00178 -0.00202 -0.00397
O6 0.00068 0.00231 -0.00132
O7 0.00158 0.00153 0.00089
O8 -0.00053 -0.00107 0.00213
O9 0.00544 0.01402 -0.00095
O10 -0.00954 -0.00276 0.00808
O11 -0.00470 -0.00272 0.01695
O12 0.08380 0.12727 -0.04208
O13 0.00419 -0.03334 -0.00930
O14 -0.00206 -0.03206 -0.01052
O15 -0.00110 -0.01561 -0.00354
O16 -0.00421 -0.00634 0.01190
O17 -0.01980 0.00382 0.00611
O18 -0.00060 -0.00390 0.00197
O19 -0.00016 -0.00022 0.00130
O20 -0.00017 0.00320 -0.00002
O21 -0.00161 -0.00308 0.00251
O22 0.00370 -0.00359 -0.00368
O23 0.00150 -0.00044 -0.00432
O24 -0.00220 -0.01496 -0.00715
O25 -0.02055 0.05422 0.00745
O26 0.01368 0.03313 0.01439
O27 0.08243 0.12943 -0.02635
Rb1 -0.00580 0.00291 -0.00744
Rb2 0.00039 0.00061 0.00281
Rb3 -0.00346 0.00579 -0.00199
Ag1 0.01018 0.00436 0.00829
Ag2 0.00020 0.00063 0.00000
Sb1 -0.03698 0.00745 0.04572
Sb2 -0.00216 0.00416 0.00123
Sb3 0.00707 -0.00553 -0.01187
Sb4 0.02814 0.08840 -0.02076
Sb5 0.04080 0.08708 -0.01752
Sb6 0.00513 -0.00697 -0.01050
Sb7 -0.00111 0.00208 0.00354
Sb8 -0.03010 0.00489 0.05004
Sb9 -0.16702 -0.53328 -0.04567
Tl1 -0.00899 0.00057 -0.01028
Tl2 0.00981 -0.01667 0.00654

Sb9 moved by -0.00423 -0.01439 -0.00001
Li1 0.00088 0.00005 0.00007
Li2 -0.01701 -0.01888 -0.02428
O1 -0.01233 -0.03408 -0.02693
O2 0.01560 -0.04218 -0.00271
O3 -0.00368 -0.01259 0.00282
O4 0.00040 0.00309 0.00409
O5 -0.00279 0.00169 0.00261
O6 -0.00147 -0.00125 0.00094
O7 0.00004 -0.00113 -0.00180
O8 -0.00060 0.00074 -0.00151
O9 -0.00408 -0.01300 0.00092
O10 0.01245 0.00377 -0.00603
O11 0.00394 0.00437 -0.01725
O12 -0.09479 -0.14206 0.04722
O13 -0.00223 0.03293 0.01150
O14 -0.00176 0.02998 0.00956
O15 -0.00144 0.01508 0.00328
O16 0.00498 0.00397 -0.01109
O17 0.01532 -0.00076 -0.00942
O18 0.00010 0.00472 -0.00187
O19 0.00021 -0.00067 0.00051
O20 -0.00003 -0.00259 -0.00076
O21 0.00060 0.00369 -0.00374
O22 -0.00169 0.00156 0.00567
O23 -0.00152 0.00155 0.00396
O24 -0.00025 0.01396 0.00580
O25 0.02031 -0.05380 -0.00551
O26 -0.01478 -0.03231 -0.01386
O27 -0.07177 -0.11695 0.02296
Rb1 0.00611 -0.00204 0.00989
Rb2 -0.00032 -0.00026 0.00096
Rb3 0.00250 -0.00623 -0.00156
Ag1 -0.00962 -0.00414 -0.01054
Ag2 -0.00015 -0.00276 -0.00105
Sb1 0.03420 -0.00759 -0.04849
Sb2 -0.00003 -0.00301 -0.00321
Sb3 -0.00779 0.00637 0.01245
Sb4 -0.02638 -0.08736 0.02270
Sb5 -0.03637 -0.08719 0.01859
Sb6 -0.00365 0.00726 0.01110
Sb7 0.00110 -0.00201 -0.00344
Sb8 0.02805 -0.00561 -0.04904
Sb9 0.16918 0.53200 0.04284
Tl1 0.00575 -0.00058 0.00818
Tl2 -0.00518 0.01422 -0.00455

Sb9 moved by 0.00130 0.00421 0.01434
Li1 0.00187 0.00004 0.00265
Li2 0.01896 0.02631 0.00139
O1 0.02545 0.02727 0.11934
O2 -0.01018 0.02138 0.04456
O3 0.01732 0.01144 -0.00628
O4 0.00884 -0.00804 -0.01318
O5 0.00407 -0.00185 -0.00146
O6 0.00258 0.00156 -0.00589
O7 0.00131 0.00049 -0.00949
O8 -0.00058 0.00084 -0.00941
O9 0.01814 0.00923 -0.00573
O10 0.00225 -0.00184 0.00351
O11 0.00090 0.00176 0.00057
O12 0.00602 0.00533 0.01698
O13 0.00056 -0.00264 0.01286
O14 -0.00453 -0.00242 0.00927
O15 -0.00167 -0.02059 0.00556
O16 -0.00096 -0.00161 0.00324
O17 -0.00376 0.00151 0.00352
O18 -0.00207 0.00085 -0.00308
O19 0.00115 -0.00045 -0.00792
O20 -0.00035 0.00182 -0.00779
O21 0.00000 -0.00022 -0.00514
O22 0.00461 -0.00447 -0.00386
O23 0.00746 -0.00784 -0.01836
O24 -0.00510 -0.02787 0.00366
O25 -0.00820 0.02788 0.05116
O26 0.03801 0.01172 0.11089
O27 0.00762 0.00897 0.02341
Rb1 0.00582 -0.01033 0.00486
Rb2 0.00199 0.00058 0.00959
Rb3 -0.00297 0.00287 -0.00618
Ag1 0.01781 0.01083 0.00148
Ag2 0.00254 -0.00165 0.00563
Sb1 -0.09170 0.06473 0.05674
Sb2 -0.00885 0.00270 0.01368
Sb3 -0.00543 -0.00866 0.01356
Sb4 0.00763 0.01357 -0.01376
Sb5 0.01432 0.01529 -0.01128
Sb6 -0.00548 -0.00861 0.00345
Sb7 -0.00897 0.00835 0.01641
Sb8 -0.08783 0.07730 0.07467
Sb9 0.03165 -0.22326 -0.48742
Tl1 0.00685 -0.01657 0.01116
Tl2 -0.00711 -0.00576 -0.00757

Sb9 moved by -0.00130 -0.00421 -0.01434
Li1 0.00080 -0.00176 -0.00194
Li2 -0.02004 -0.02546 -0.00238
O1 -0.02624 -0.03099 -0.13309
O2 0.00536 -0.01994 -0.04880
O3 -0.01463 -0.01196 0.01005
O4 -0.00514 0.00915 0.01301
O5 -0.00512 0.00157 0.00009
O6 -0.00336 -0.00051 0.00550
O7 0.00031 -0.00007 0.00855
O8 -0.00056 -0.00118 0.01005
O9 -0.01667 -0.00814 0.00572
O10 0.00069 0.00286 -0.00146
O11 -0.00173 -0.00012 -0.00077
O12 -0.00445 -0.00459 -0.01765
O13 0.00138 0.00232 -0.01068
O14 0.00070 0.00023 -0.01025
O15 -0.00077 0.02018 -0.00602
O16 0.00174 -0.00077 -0.00246
O17 -0.00068 0.00161 -0.00691
O18 0.00161 -0.00002 0.00316
O19 -0.00112 -0.00046 0.00974
O20 0.00013 -0.00123 0.00702
O21 -0.00103 0.00083 0.00392
O22 -0.00257 0.00239 0.00586
O23 -0.00746 0.00891 0.01802
O24 0.00259 0.02666 -0.00481
O25 0.00880 -0.02771 -0.04967
O26 -0.03599 -0.00823 -0.09646
O27 -0.00803 -0.01297 -0.02256
Rb1 -0.00557 0.01109 -0.00249
Rb2 -0.00193 -0.00022 -0.00584
Rb3 0.00202 -0.00331 0.00263
Ag1 -0.01733 -0.01075 -0.00370
Ag2 -0.00248 -0.00048 -0.00666
Sb1 0.09030 -0.06665 -0.06061
Sb2 0.00667 -0.00156 -0.01562
Sb3 0.00477 0.00936 -0.01302
Sb4 -0.00519 -0.01192 0.01516
Sb5 -0.01047 -0.01605 0.01281
Sb6 0.00696 0.00906 -0.00273
Sb7 0.00896 -0.00824 -0.01631
Sb8 0.08453 -0.07620 -0.07226
Sb9 -0.03146 0.22528 0.48763
Tl1 -0.01010 0.01672 -0.01331
Tl2 0.01182 0.00325 0.00957

Tl1 moved by 0.01500 0.00000 0.00005
Li1 0.00145 -0.00116 0.00101
Li2 -0.00036 0.00032 0.00084
O1 0.00096 0.00320 0.00074
O2 -0.00434 0.00200 -0.00317
O3 -0.00611 0.00222 0.00252
O4 -0.00239 0.00490 0.00178
O5 -0.00239 0.00373 0.00185
O6 -0.00225 -0.00100 -0.00121
O7 0.00162 0.00135 -0.00374
O8 0.00512 0.00158 -0.00174
O9 0.00180 0.00113 -0.00129
O10 0.00300 -0.00013 -0.00180
O11 0.00128 0.00036 -0.00126
O12 0.00081 -0.00026 -0.00160
O13 0.00103 -0.00320 -0.00338
O14 -0.00332 -0.00136 -0.00191
O15 -0.00453 -0.00043 0.00018
O16 -0.00613 0.00060 -0.00018
O17 -0.01134 0.00409 0.00097
O18 0.00657 0.00016 0.00278
O19 -0.00568 -0.00028 -0.00124
O20 -0.00034 -0.00078 -0.00154
O21 0.00213 0.00123 -0.00646
O22 0.00128 -0.00215 -0.00093
O23 0.00171 -0.00125 -0.00260
O24 -0.00010 -0.00058 -0.00223
O25 0.00272 -0.00057 -0.00258
O26 0.00007 0.00050 -0.00176
O27 -0.00260 -0.00087 -0.00445
Rb1 0.00096 0.00021 0.00210
Rb2 0.00093 -0.00304 -0.00290
Rb3 -0.00078 -0.00244 -0.00586
Ag1 -0.00253 0.00326 -0.00368
Ag2 0.00027 0.00258 -0.00290
Sb1 0.00625 -0.00854 -0.00488
Sb2 -0.00180 -0.01999 0.00705
Sb3 -0.00605 -0.00332 0.00708
Sb4 -0.00034 0.00212 0.00697
Sb5 0.02057 0.00669 0.01161
Sb6 0.04802 0.00236 -0.00554
Sb7 0.00461 0.00835 0.01489
Sb8 -0.00354 0.00070 0.00517
Sb9 -0.00209 -0.00647 0.01049
Tl1 -0.04663 0.00462 -0.00744
Tl2 0.00245 -0.00047 0.00023

Tl1 moved by -0.01500 0.00000 -0.00005
Li1 0.00125 -0.00057 -0.00030
Li2 -0.00108 0.00010 -0.00187
O1 0.00131 -0.00261 0.00111
O2 0.00001 -0.00095 -0.00139
O3 0.00900 -0.00255 0.00119
O4 0.00608 -0.00381 -0.00193
O5 0.00132 -0.00401 -0.00320
O6 0.00146 0.00209 0.00084
O7 -0.00006 -0.00094 0.00286
O8 -0.00638 -0.00186 0.00233
O9 -0.00043 -0.00001 0.00127
O10 0.00003 0.00115 0.00374
O11 -0.00210 0.00123 0.00093
O12 -0.00033 -0.00051 0.00141
O13 0.00104 0.00283 0.00562
O14 -0.00053 -0.00081 0.00082
O15 0.00210 -0.00021 -0.00063
O16 0.00721 -0.00291 0.00099
O17 0.00680 -0.00094 -0.00436
O18 -0.00813 0.00104 -0.00303
O19 0.00571 -0.00056 0.00314
O20 -0.00030 0.00116 0.00066
O21 -0.00330 -0.00066 0.00519
O22 0.00072 0.00009 0.00291
O23 -0.00171 0.00232 0.00223
O24 -0.00244 -0.00041 0.00105
O25 -0.00171 0.00055 0.00433
O26 -0.00110 0.00046 0.00243
O27 0.00303 -0.00184 0.00506
Rb1 -0.00073 0.00063 0.00027
Rb2 -0.00092 0.00338 0.00661
Rb3 -0.00011 0.00199 0.00233
Ag1 0.00319 -0.00308 0.00152
Ag2 -0.00027 -0.00467 0.00181
Sb1 -0.00935 0.00786 0.00227
Sb2 -0.00017 0.02135 -0.00920
Sb3 0.00545 0.00412 -0.00638
Sb4 0.00263 -0.00069 -0.00531
Sb5 -0.01646 -0.00701 -0.00984
Sb6 -0.04693 -0.00227 0.00608
Sb7 -0.00454 -0.00832 -0.01501
Sb8 0.00168 -0.00100 -0.00436
Sb9 0.00202 0.00776 -0.01190
Tl1 0.04483 -0.00488 0.00590
Tl2 0.00223 -0.00207 0.00179

Tl1 moved by 0.00423 0.01439 0.00001
Li1 0.00119 -0.00027 -0.00004
Li2 -0.00075 -0.00001 -0.00051
O1 0.00285 0.00676 0.00106
O2 0.00030 -0.00072 -0.00093
O3 0.00206 0.00083 0.00162
O4 0.00327 -0.00176 -0.00095
O5 0.00199 -0.00434 -0.00200
O6 -0.00174 -0.00474 -0.00025
O7 0.00349 0.00007 0.00219
O8 0.00317 0.00334 0.00113
O9 -0.00006 -0.00199 0.00300
O10 0.00176 0.00026 0.00060
O11 -0.00035 0.00225 0.00189
O12 -0.00144 -0.00375 0.00198
O13 -0.00028 -0.00115 -0.00197
O14 -0.00265 -0.00052 -0.00097
O15 -0.00196 -0.00375 -0.00030
O16 -0.00080 0.00204 -0.00267
O17 -0.00524 0.00480 -0.00263
O18 0.00230 0.00787 -0.00207
O19 -0.00271 0.00261 -0.00052
O20 -0.00053 0.00574 -0.00291
O21 0.00234 0.00771 -0.00327
O22 0.00072 -0.00128 0.00103
O23 0.00023 -0.00190 -0.00197
O24 -0.00076 0.00061 -0.00130
O25 0.00045 0.00098 0.00414
O26 -0.00014 0.00046 0.00100
O27 0.00213 0.00253 -0.00018
Rb1 0.00016 0.00030 0.00092
Rb2 -0.00255 0.00034 0.00504
Rb3 -0.00275 0.00009 0.00173
Ag1 0.00295 0.00713 -0.00272
Ag2 0.00375 0.00357 -0.00167
Sb1 -0.01177 0.01013 0.00067
Sb2 -0.01688 0.01539 -0.00526
Sb3 -0.00430 -0.00817 -0.01226
Sb4 0.00170 0.00256 0.00329
Sb5 0.01059 -0.00120 0.00998
Sb6 0.01621 -0.01867 0.00008
Sb7 0.00570 0.00530 0.01523
Sb8 -0.00022 0.00050 -0.00124
Sb9 -0.00454 0.00050 -0.01431
Tl1 -0.00984 -0.04036 0.00672
Tl2 0.00297 -0.00013 -0.00040

Tl1 moved by -0.00423 -0.01439 -0.00001
Li1 0.00149 -0.00146 0.00075
Li2 -0.00069 0.00042 -0.00054
O1 -0.00059 -0.00650 0.00090
O2 -0.00468 0.00177 -0.00365
O3 0.00083 -0.00134 0.00212
O4 0.00038 0.00293 0.00083
O5 -0.00296 0.00406 0.00067
O6 0.00097 0.00580 -0.00012
O7 -0.00185 0.00035 -0.00313
O8 -0.00429 -0.00331 -0.00087
O9 0.00144 0.00311 -0.00301
O10 0.00127 0.00077 0.00134
O11 -0.00048 -0.00064 -0.00221
O12 0.00195 0.00303 -0.00220
O13 0.00231 0.00087 0.00427
O14 -0.00124 -0.00160 -0.00009
O15 -0.00045 0.00324 -0.00014
O16 0.00173 -0.00437 0.00353
O17 0.00069 -0.00168 -0.00065
O18 -0.00292 -0.00699 0.00206
O19 0.00278 -0.00356 0.00236
O20 -0.00005 -0.00554 0.00204
O21 -0.00343 -0.00716 0.00197
O22 0.00130 -0.00081 0.00094
O23 -0.00023 0.00297 0.00164
O24 -0.00180 -0.00161 0.00013
O25 0.00054 -0.00103 -0.00244
O26 -0.00092 0.00050 -0.00032
O27 -0.00175 -0.00533 0.00089
Rb1 0.00008 0.00052 0.00146
Rb2 0.00263 0.00006 -0.00130
Rb3 0.00180 -0.00059 -0.00530
Ag1 -0.00236 -0.00705 0.00057
Ag2 -0.00364 -0.00570 0.00062
Sb1 0.00889 -0.01086 -0.00337
Sb2 0.01446 -0.01438 0.00328
Sb3 0.00359 0.00887 0.01283
Sb4 0.00060 -0.00117 -0.00162
Sb5 -0.00654 0.00054 -0.00859
Sb6 -0.01477 0.01930 0.00056
Sb7 -0.00576 -0.00514 -0.01538
Sb8 -0.00163 -0.00077 0.00204
Sb9 0.00470 0.00096 0.01311
Tl1 0.00694 0.04084 -0.00840
Tl2 0.00167 -0.00238 0.00240

Tl1 moved by 0.00130 0.00421 0.01434
Li1 0.00144 -0.00103 0.00131
Li2 -0.00045 0.00045 0.00125
O1 -0.00132 0.00681 0.00049
O2 -0.00357 0.00148 -0.00275
O3 -0.00144 -0.00030 0.00428
O4 0.00038 0.00186 0.00243
O5 -0.00113 0.00042 0.00253
O6 -0.00135 0.00056 -0.00029
O7 -0.00065 0.00232 -0.00217
O8 0.00034 -0.00230 0.00672
O9 0.00163 0.00225 -0.00297
O10 0.00208 0.00015 -0.00442
O11 0.00123 0.00035 -0.00476
O12 0.00090 0.00087 -0.00234
O13 -0.00022 -0.00210 -0.00151
O14 -0.00264 -0.00190 -0.00324
O15 -0.00250 -0.00030 0.00065
O16 -0.00658 -0.00167 0.00389
O17 -0.00377 0.00285 0.00078
O18 -0.00270 0.00088 0.00263
O19 -0.00340 0.00020 0.00189
O20 0.00095 0.00216 0.00471
O21 -0.00271 -0.00001 -0.00533
O22 0.00061 -0.00299 -0.00290
O23 0.00063 -0.00182 -0.00308
O24 -0.00086 -0.00128 -0.00378
O25 0.00128 0.00069 -0.00441
O26 -0.00075 0.00057 -0.00307
O27 -0.00180 -0.00113 -0.00198
Rb1 0.00067 0.00014 0.00274
Rb2 -0.00480 0.00429 0.00533
Rb3 -0.00494 0.00436 0.00401
Ag1 -0.00143 0.00191 -0.00343
Ag2 -0.00188 -0.00044 -0.00213
Sb1 0.00374 -0.00229 -0.00688
Sb2 0.00521 -0.00940 -0.00483
Sb3 -0.00276 -0.01076 0.01859
Sb4 -0.00021 0.00308 0.01099
Sb5 0.01439 0.00480 0.00317
Sb6 0.01629 -0.00280 -0.00920
Sb7 0.01156 0.01238 0.00687
Sb8 -0.00321 0.00172 0.01085
Sb9 0.00261 -0.00992 0.01027
Tl1 -0.01035 -0.00252 -0.03271
Tl2 0.00148 -0.00263 0.00179

Tl1 moved by -0.00130 -0.00421 -0.01434
Li1 0.00123 -0.00070 -0.00059
Li2 -0.00098 -0.00004 -0.00227
O1 0.00346 -0.00601 0.00145
O2 -0.00077 -0.00042 -0.00176
O3 0.00436 -0.00019 -0.00053
O4 0.00329 -0.00073 -0.00258
O5 0.00011 -0.00070 -0.00383
O6 0.00058 0.00051 -0.00012
O7 0.00228 -0.00195 0.00121
O8 -0.00154 0.00221 -0.00629
O9 -0.00024 -0.00111 0.00293
O10 0.00094 0.00084 0.00639
O11 -0.00209 0.00124 0.00445
O12 -0.00043 -0.00164 0.00216
O13 0.00221 0.00176 0.00381
O14 -0.00126 -0.00024 0.00218
O15 0.00009 -0.00026 -0.00105
O16 0.00731 -0.00068 -0.00290
O17 -0.00078 0.00030 -0.00401
O18 0.00230 -0.00009 -0.00253
O19 0.00349 -0.00110 -0.00013
O20 -0.00134 -0.00166 -0.00557
O21 0.00155 0.00058 0.00375
O22 0.00142 0.00094 0.00485
O23 -0.00063 0.00293 0.00268
O24 -0.00172 0.00029 0.00259
O25 -0.00029 -0.00067 0.00607
O26 -0.00032 0.00041 0.00373
O27 0.00213 -0.00162 0.00267
Rb1 -0.00044 0.00070 -0.00035
Rb2 0.00500 -0.00403 -0.00164
Rb3 0.00384 -0.00468 -0.00744
Ag1 0.00206 -0.00168 0.00122
Ag2 0.00193 -0.00174 0.00112
Sb1 -0.00674 0.00172 0.00414
Sb2 -0.00739 0.01047 0.00296
Sb3 0.00213 0.01182 -0.01815
Sb4 0.00255 -0.00163 -0.00933
Sb5 -0.01013 -0.00531 -0.00191
Sb6 -0.01483 0.00314 0.00989
Sb7 -0.01181 -0.01248 -0.00673
Sb8 0.00136 -0.00202 -0.00989
Sb9 -0.00242 0.01097 -0.01164
Tl1 0.00739 0.00245 0.03087
Tl2 0.00313 0.00010 0.00017

Tl2 moved by 0.01500 0.00000 0.00005
Li1 -0.00137 -0.00044 0.00078
Li2 0.00233 -0.00177 -0.00255
O1 -0.00718 0.00298 0.00194
O2 -0.00739 0.00468 -0.00307
O3 -0.00051 0.00073 -0.00268
O4 0.00055 0.00035 -0.00182
O5 -0.00010 -0.00369 -0.00638
O6 0.00073 0.00074 -0.00254
O7 0.00326 -0.00006 -0.00191
O8 0.00093 -0.00081 -0.00291
O9 0.00210 0.00280 -0.00738
O10 0.00524 0.00246 0.00055
O11 -0.00095 0.00238 -0.00226
O12 -0.00243 0.00396 0.00240
O13 0.00019 0.00200 0.00434
O14 -0.00478 0.00258 0.00220
O15 -0.00426 -0.00185 -0.00020
O16 -0.00215 0.00023 -0.00139
O17 -0.00323 0.00357 -0.00257
O18 0.00086 0.00104 -0.00176
O19 0.00078 -0.00097 -0.00124
O20 0.00171 0.00005 -0.00444
O21 0.00031 0.00088 -0.00204
O22 0.00261 -0.00388 -0.00268
O23 -0.00041 -0.00062 -0.00288
O24 -0.00429 -0.00266 -0.00128
O25 0.00150 0.00482 -0.00005
O26 -0.00970 0.00255 -0.00006
O27 -0.00813 0.00032 0.00171
Rb1 0.00202 0.00173 -0.00089
Rb2 0.00087 -0.00005 0.00289
Rb3 -0.00235 0.00454 -0.00345
Ag1 0.00065 -0.00536 -0.01137
Ag2 0.00101 -0.00165 0.00042
Sb1 0.01185 0.00677 0.01403
Sb2 -0.00308 0.00171 0.00601
Sb3 -0.00514 -0.00596 0.00903
Sb4 0.00307 -0.01369 0.00294
Sb5 0.01048 -0.00749 -0.00275
Sb6 -0.00158 -0.00352 0.01120
Sb7 -0.00238 0.00188 0.00626
Sb8 0.00957 0.00984 0.01942
Sb9 0.05072 -0.00626 -0.01312
Tl1 -0.00151 0.00067 -0.00213
Tl2 -0.04046 -0.00555 0.00171

Tl2 moved by -0.01500 0.00000 -0.00005
Li1 0.00405 -0.00132 -0.00013
Li2 -0.00376 0.00221 0.00154
O1 0.00943 -0.00225 0.00001
O2 0.00251 -0.00383 -0.00146
O3 0.00334 -0.00125 0.00649
O4 0.00311 0.00079 0.00169
O5 -0.00101 0.00343 0.00508
O6 -0.00151 0.00032 0.00216
O7 -0.00164 0.00047 0.00101
O8 -0.00207 0.00050 0.00352
O9 -0.00056 -0.00163 0.00737
O10 -0.00209 -0.00147 0.00144
O11 0.00018 -0.00078 0.00190
O12 0.00332 -0.00468 -0.00253
O13 0.00189 -0.00238 -0.00204
O14 0.00089 -0.00469 -0.00326
O15 0.00189 0.00142 -0.00021
O16 0.00290 -0.00260 0.00228
O17 -0.00141 -0.00035 -0.00078
O18 -0.00136 -0.00019 0.00183
O19 -0.00077 0.00009 0.00305
O20 -0.00194 0.00057 0.00357
O21 -0.00133 -0.00027 0.00081
O22 -0.00057 0.00181 0.00463
O23 0.00043 0.00169 0.00247
O24 0.00173 0.00160 0.00009
O25 0.00023 -0.00439 0.00184
O26 0.00866 -0.00164 0.00063
O27 0.00846 -0.00325 -0.00100
Rb1 -0.00177 -0.00093 0.00333
Rb2 -0.00080 0.00041 0.00087
Rb3 0.00141 -0.00500 -0.00010
Ag1 -0.00011 0.00542 0.00897
Ag2 -0.00096 -0.00049 -0.00145
Sb1 -0.01487 -0.00763 -0.01716
Sb2 0.00090 -0.00060 -0.00798
Sb3 0.00441 0.00676 -0.00852
Sb4 -0.00098 0.01491 -0.00117
Sb5 -0.00639 0.00697 0.00403
Sb6 0.00316 0.00387 -0.01051
Sb7 0.00239 -0.00177 -0.00610
Sb8 -0.01145 -0.01000 -0.01821
Sb9 -0.05034 0.00775 0.01175
Tl1 -0.00173 -0.00060 -0.00001
Tl2 0.04415 0.00296 0.00029

Tl2 moved by 0.00423 0.01439 0.00001
Li1 0.00020 -0.00181 0.00222
Li2 -0.00103 0.00014 0.00035
O1 -0.00292 0.00302 -0.00006
O2 -0.00462 0.00406 -0.00592
O3 0.00327 0.00381 0.00091
O4 0.00121 0.00060 -0.00021
O5 -0.00012 -0.00097 -0.00318
O6 0.00046 0.00191 -0.00102
O7 0.00130 0.00171 0.00250
O8 -0.00011 -0.00058 0.00068
O9 0.00504 0.00828 -0.00175
O10 0.00726 0.00178 0.00324
O11 0.00256 0.00079 0.00203
O12 0.00143 0.00652 -0.00276
O13 0.00331 -0.00250 -0.00023
O14 -0.00016 -0.00384 -0.00158
O15 -0.00275 -0.00534 -0.00001
O16 0.00301 -0.00344 0.00277
O17 0.00033 0.00682 -0.00234
O18 -0.00200 -0.00263 0.00219
O19 0.00037 -0.00078 0.00157
O20 -0.00088 0.00176 0.00294
O21 -0.00133 -0.00220 0.00226
O22 0.00058 -0.00320 -0.00263
O23 -0.00060 0.00082 -0.00061
O24 -0.00280 -0.00624 -0.00083
O25 0.00481 0.01007 -0.00184
O26 -0.00544 0.00337 -0.00167
O27 0.00005 -0.00002 0.00024
Rb1 0.00241 0.00177 -0.00105
Rb2 -0.00005 0.00030 0.00162
Rb3 0.00227 0.01027 -0.00100
Ag1 -0.00480 0.00222 0.00659
Ag2 -0.00003 -0.00057 -0.00061
Sb1 0.00516 0.00096 0.00945
Sb2 -0.00070 0.00243 -0.00037
Sb3 -0.00463 -0.00616 -0.01264
Sb4 -0.01373 0.01339 0.00091
Sb5 -0.00762 0.01114 0.00229
Sb6 -0.00213 -0.00168 -0.01293
Sb7 0.00093 0.00096 0.00000
Sb8 0.00654 0.00364 0.01748
Sb9 0.02078 -0.01876 -0.00419
Tl1 -0.00079 0.00110 -0.00306
Tl2 -0.01403 -0.04296 0.00028

Tl2 moved by -0.00423 -0.01439 -0.00001
Li1 0.00247 0.00004 -0.00155
Li2 -0.00037 0.00024 -0.00139
O1 0.00509 -0.00229 0.00189
O2 0.00008 -0.00308 0.00135
O3 -0.00039 -0.00425 0.00280
O4 0.00247 0.00052 0.00007
O5 -0.00094 0.00064 0.00184
O6 -0.00124 -0.00084 0.00063
O7 0.00033 -0.00133 -0.00341
O8 -0.00104 0.00026 -0.00007
O9 -0.00356 -0.00714 0.00181
O10 -0.00428 -0.00104 -0.00112
O11 -0.00344 0.00080 -0.00236
O12 -0.00085 -0.00733 0.00260
O13 -0.00133 0.00213 0.00253
O14 -0.00370 0.00169 0.00052
O15 0.00036 0.00477 -0.00041
O16 -0.00223 0.00105 -0.00188
O17 -0.00500 -0.00327 -0.00119
O18 0.00148 0.00345 -0.00210
O19 -0.00033 -0.00011 0.00023
O20 0.00066 -0.00114 -0.00375
O21 0.00030 0.00282 -0.00352
O22 0.00144 0.00115 0.00454
O23 0.00059 0.00029 0.00022
O24 0.00022 0.00526 -0.00036
O25 -0.00321 -0.00965 0.00357
O26 0.00434 -0.00237 0.00231
O27 0.00026 -0.00272 0.00041
Rb1 -0.00221 -0.00092 0.00346
Rb2 0.00011 0.00006 0.00214
Rb3 -0.00324 -0.01072 -0.00258
Ag1 0.00553 -0.00199 -0.00887
Ag2 0.00008 -0.00157 -0.00042
Sb1 -0.00817 -0.00155 -0.01219
Sb2 -0.00148 -0.00130 -0.00161
Sb3 0.00403 0.00713 0.01331
Sb4 0.01628 -0.01195 0.00070
Sb5 0.01157 -0.01165 -0.00092
Sb6 0.00358 0.00192 0.01350
Sb7 -0.00094 -0.00089 0.00017
Sb8 -0.00834 -0.00403 -0.01636
Sb9 -0.02060 0.01987 0.00283
Tl1 -0.00240 -0.00105 0.00094
Tl2 0.01802 0.04007 0.00170

Tl2 moved by 0.00130 0.00421 0.01434
Li1 -0.00132 0.00210 0.00534
Li2 0.00014 -0.00001 -0.00157
O1 -0.00287 0.00177 0.00238
O2 -0.00910 0.00058 -0.00240
O3 -0.00072 -0.00024 -0.00111
O4 0.00192 -0.00013 -0.00208
O5 0.00114 -0.00073 -0.00185
O6 0.00008 -0.00018 -0.00327
O7 0.00267 -0.00006 -0.00547
O8 -0.00040 -0.00047 -0.00449
O9 0.00069 0.00060 -0.00173
O10 0.00213 -0.00006 0.00369
O11 -0.00232 0.00298 -0.00141
O12 -0.00732 0.00227 0.00105
O13 -0.00020 0.00162 0.00449
O14 -0.00308 0.00060 0.00226
O15 -0.00239 -0.00046 0.00008
O16 -0.00174 0.00009 -0.00125
O17 -0.00532 0.00539 -0.00409
O18 0.00112 0.00224 -0.00239
O19 0.00062 -0.00082 -0.00209
O20 0.00120 -0.00090 -0.00292
O21 0.00011 0.00171 -0.00317
O22 0.00116 -0.00401 -0.00242
O23 -0.00092 -0.00092 -0.00408
O24 -0.00300 -0.00058 -0.00062
O25 0.00307 0.00286 0.00445
O26 -0.00462 0.00098 0.00162
O27 -0.00370 -0.00144 0.00256
Rb1 -0.00039 0.00016 0.00096
Rb2 0.00064 -0.00007 0.00304
Rb3 -0.00153 0.00175 -0.00416
Ag1 -0.00980 0.01044 0.01031
Ag2 0.00087 -0.00157 0.00085
Sb1 0.00641 0.00453 0.00564
Sb2 -0.00250 0.00211 0.00753
Sb3 -0.00160 -0.00976 0.01622
Sb4 0.00624 -0.00800 -0.00373
Sb5 0.00933 -0.00503 -0.00451
Sb6 0.00127 -0.00480 0.01317
Sb7 -0.00201 0.00159 0.00880
Sb8 0.01222 0.01159 0.00811
Sb9 0.01820 -0.00298 -0.01199
Tl1 -0.00210 -0.00083 -0.00041
Tl2 -0.00224 -0.01399 -0.02931

Tl2 moved by -0.00130 -0.00421 -0.01434
Li1 0.00393 -0.00377 -0.00457
Li2 -0.00152 0.00038 0.00051
O1 0.00505 -0.00107 -0.00059
O2 0.00485 0.00044 -0.00223
O3 0.00364 -0.00024 0.00485
O4 0.00176 0.00125 0.00193
O5 -0.00220 0.00040 0.00047
O6 -0.00085 0.00124 0.00288
O7 -0.00101 0.00046 0.00453
O8 -0.00074 0.00018 0.00507
O9 0.00094 0.00052 0.00208
O10 0.00093 0.00107 -0.00177
O11 0.00146 -0.00135 0.00112
O12 0.00772 -0.00297 -0.00122
O13 0.00222 -0.00199 -0.00224
O14 -0.00082 -0.00270 -0.00331
O15 -0.00001 -0.00008 -0.00053
O16 0.00250 -0.00246 0.00211
O17 0.00082 -0.00235 0.00072
O18 -0.00162 -0.00139 0.00245
O19 -0.00056 -0.00008 0.00391
O20 -0.00142 0.00151 0.00207
O21 -0.00115 -0.00110 0.00193
O22 0.00087 0.00191 0.00439
O23 0.00091 0.00199 0.00370
O24 0.00042 -0.00042 -0.00054
O25 -0.00203 -0.00291 -0.00283
O26 0.00350 -0.00001 -0.00091
O27 0.00400 -0.00131 -0.00193
Rb1 0.00063 0.00069 0.00140
Rb2 -0.00058 0.00044 0.00071
Rb3 0.00056 -0.00223 0.00061
Ag1 0.01111 -0.01093 -0.01325
Ag2 -0.00081 -0.00058 -0.00188
Sb1 -0.00956 -0.00523 -0.00830
Sb2 0.00028 -0.00102 -0.00948
Sb3 0.00095 0.01040 -0.01547
Sb4 -0.00391 0.00939 0.00528
Sb5 -0.00530 0.00441 0.00593
Sb6 0.00014 0.00529 -0.01254
Sb7 0.00199 -0.00148 -0.00873
Sb8 -0.01381 -0.01171 -0.00722
Sb9 -0.01806 0.00431 0.01064
Tl1 -0.00108 0.00088 -0.00168
Tl2 0.00585 0.01221 0.03194
```

### The modes' shifts

Each relaxed mode's eigenvector was applied to the two cells' dynamical matrices, which gives its frequency in each to first order and keeps the modes paired. The bulk modulus from the two cells is 1.8462/0.02400 = 76.9 GPa. For the highest mode the slope is (858.15 − 844.48)/1.8462 = 7.40 cm⁻¹ per GPa, and its Grüneisen parameter, the modulus times the slope over the frequency, is 76.9 × 7.40/851.5 = 0.67. An error bar is half the difference between the slopes from squeezing and from stretching, so it holds both the noise and the curvature.

| cm⁻¹ | Symmetry | Squeezed | Stretched | Slope (cm⁻¹ per GPa) | Grüneisen parameter | Kinetic energy and motion |
| --- | --- | --- | --- | --- | --- | --- |
| 34.78 | A | 34.83 | 34.82 | 0.01 ± 0.06 | 0.01 | Tl 66%, Ag 20% |
| 34.92 | A | 34.69 | 35.42 | -0.39 ± 0.16 | -0.87 | Tl 49%, Sb 21% |
| 47.29 | A | 50.03 | 44.63 | 2.92 ± 0.04 | 4.75 | Tl 83% |
| 51.02 | A | 52.86 | 49.29 | 1.93 ± 0.02 | 2.91 | Tl 79% |
| 57.28 | A | 57.99 | 56.64 | 0.73 ± 0.03 | 0.99 | Rb 37%, Tl 31%, Sb 16% |
| 58.78 | A | 60.46 | 57.22 | 1.76 ± 0.03 | 2.30 | Tl 71% |
| 62.59 | A | 64.11 | 61.19 | 1.58 ± 0.03 | 1.94 | Tl 43%, Rb 34% |
| 64.72 | A | 65.04 | 64.41 | 0.34 ± 0.01 | 0.41 | Ag 54%, Tl 24%, Rb 17% |
| 67.40 | A | 68.54 | 66.34 | 1.19 ± 0.02 | 1.36 | Rb 39%, Tl 31%, Sb 15% |
| 70.91 | A | 72.87 | 69.10 | 2.04 ± 0.03 | 2.22 | Rb 38%, Ag 24%, Tl 16% |
| 75.14 | A | 77.76 | 72.61 | 2.79 ± 0.04 | 2.86 | Ag 66%, Rb 15% |
| 77.15 | A | 79.08 | 75.30 | 2.05 ± 0.01 | 2.04 | Ag 56%, Sb 18% |
| 82.72 | A | 85.10 | 80.49 | 2.50 ± 0.02 | 2.32 | Ag 58%, Rb 21% |
| 87.73 | A | 90.05 | 85.49 | 2.47 ± 0.02 | 2.17 | Rb 36%, Ag 27%, Sb 20% |
| 92.10 | A | 94.62 | 89.72 | 2.65 ± 0.01 | 2.22 | Rb 59%, Sb 17% |
| 94.39 | A | 97.37 | 91.57 | 3.14 ± 0.01 | 2.56 | Rb 68% |
| 96.56 | A | 99.74 | 93.50 | 3.38 ± 0.02 | 2.69 | Rb 54%, Ag 26% |
| 98.93 | A | 101.12 | 96.88 | 2.30 ± 0.02 | 1.79 | Sb 35%, Rb 29%, O 17% |
| 101.92 | A | 103.36 | 100.48 | 1.56 ± 0.05 | 1.18 | Ag 83% |
| 103.03 | A | 105.79 | 100.44 | 2.90 ± 0.02 | 2.16 | Sb 34%, Rb 34%, Ag 16% |
| 104.32 | A | 107.63 | 101.15 | 3.51 ± 0.03 | 2.59 | Rb 62%, Sb 22% |
| 113.08 | A | 116.34 | 109.91 | 3.48 ± 0.05 | 2.37 | Rb 67%, Sb 21% |
| 122.79 | A | 125.76 | 119.93 | 3.16 ± 0.02 | 1.98 | Sb 42%, Rb 34%, O 17% |
| 125.87 | A | 128.32 | 123.54 | 2.59 ± 0.01 | 1.58 | Sb 44%, Rb 34%, O 17% |
| 129.28 | A | 132.36 | 126.28 | 3.29 ± 0.05 | 1.96 | Sb 39%, Rb 35% |
| 134.73 | A | 135.90 | 133.68 | 1.20 ± 0.03 | 0.69 | Sb 63%, O 26% |
| 137.09 | A | 138.73 | 135.54 | 1.73 ± 0.01 | 0.97 | Sb 67%, O 19% |
| 138.89 | A | 140.27 | 137.62 | 1.44 ± 0.02 | 0.80 | Sb 65%, O 20% |
| 141.02 | A | 142.44 | 139.69 | 1.49 ± 0.02 | 0.81 | Sb 71%, O 16% |
| 141.82 | A | 142.91 | 140.80 | 1.14 ± 0.01 | 0.62 | Sb 72%, O 18% |
| 142.97 | A | 144.85 | 141.18 | 1.99 ± 0.01 | 1.07 | Sb 66%, Rb 16% |
| 149.66 | A | 152.35 | 147.13 | 2.83 ± 0.02 | 1.45 | Sb 53%, O 31% |
| 152.46 | A | 153.28 | 151.66 | 0.88 ± 0.01 | 0.44 | Sb 80%, O 15% |
| 160.09 | A | 162.35 | 158.00 | 2.36 ± 0.04 | 1.13 | Sb 53%, O 31% |
| 182.69 | A | 183.91 | 181.55 | 1.28 ± 0.01 | 0.54 | Sb 49%, O 48% |
| 187.60 | A | 188.72 | 186.56 | 1.17 ± 0.02 | 0.48 | Sb 51%, O 44% |
| 192.67 | A | 193.48 | 191.92 | 0.85 ± 0.01 | 0.34 | Sb 50%, O 46% |
| 193.32 | A | 195.06 | 191.64 | 1.85 ± 0.02 | 0.74 | Sb 59%, O 39% |
| 198.79 | A | 200.14 | 197.53 | 1.41 ± 0.02 | 0.55 | Sb 57%, O 42% |
| 200.35 | A | 201.58 | 199.24 | 1.27 ± 0.04 | 0.49 | O 71%, Sb 27% |
| 207.96 | A | 208.72 | 207.33 | 0.75 ± 0.06 | 0.28 | O 70%, Sb 29% |
| 210.48 | A | 211.82 | 209.28 | 1.38 ± 0.04 | 0.50 | O 69%, Sb 28% |
| 214.02 | A | 215.28 | 212.84 | 1.32 ± 0.02 | 0.48 | O 51%, Sb 46% |
| 221.36 | A | 222.67 | 220.17 | 1.36 ± 0.03 | 0.47 | O 67%, Sb 28% |
| 232.26 | A | 233.53 | 231.06 | 1.34 ± 0.01 | 0.44 | O 69%, Sb 29% |
| 237.20 | A | 238.44 | 236.08 | 1.28 ± 0.04 | 0.41 | O 76%, Sb 22% |
| 238.70 | A | 240.37 | 237.14 | 1.75 ± 0.02 | 0.56 | O 56%, Sb 39% |
| 244.02 | A | 245.23 | 242.97 | 1.22 ± 0.06 | 0.39 | O 81% |
| 248.70 | A | 249.77 | 247.69 | 1.12 ± 0.01 | 0.35 | O 73%, Sb 23% |
| 250.41 | A | 251.93 | 248.94 | 1.62 ± 0.01 | 0.50 | O 80%, Sb 19% |
| 260.79 | A | 262.44 | 259.23 | 1.74 ± 0.01 | 0.51 | O 70%, Sb 24% |
| 273.07 | A | 274.44 | 271.76 | 1.45 ± 0.01 | 0.41 | O 68%, Sb 29% |
| 279.29 | A | 280.96 | 277.67 | 1.78 ± 0.02 | 0.49 | O 48%, Sb 44% |
| 288.13 | A | 289.79 | 286.51 | 1.78 ± 0.03 | 0.47 | O 47%, Sb 47% |
| 289.72 | A | 291.36 | 288.12 | 1.75 ± 0.03 | 0.47 | O 62%, Sb 34% |
| 294.63 | A | 296.49 | 292.77 | 2.02 ± 0.05 | 0.53 | O 65%, Sb 30% |
| 299.07 | A | 300.97 | 297.26 | 2.01 ± 0.01 | 0.52 | O 74%, Sb 25% |
| 300.80 | A | 302.74 | 298.89 | 2.09 ± 0.03 | 0.53 | O 69%, Sb 29% |
| 304.77 | A | 306.36 | 303.21 | 1.71 ± 0.03 | 0.43 | O 50%, Sb 49% |
| 311.83 | A | 313.94 | 309.77 | 2.26 ± 0.03 | 0.56 | O 82% |
| 315.48 | A | 318.02 | 313.03 | 2.71 ± 0.02 | 0.66 | O 74%, Sb 23% |
| 318.56 | A | 321.22 | 316.02 | 2.82 ± 0.02 | 0.68 | O 74%, Sb 18% |
| 320.67 | A | 322.72 | 318.73 | 2.16 ± 0.01 | 0.52 | O 75%, Sb 19% |
| 325.10 | A | 326.69 | 323.58 | 1.69 ± 0.01 | 0.40 | O 87% |
| 328.88 | A | 331.10 | 326.71 | 2.38 ± 0.04 | 0.56 | O 51%, Sb 36% |
| 340.32 | A | 342.54 | 338.16 | 2.38 ± 0.03 | 0.54 | O 77%, Sb 22% |
| 341.97 | A | 343.89 | 340.08 | 2.07 ± 0.04 | 0.46 | O 65%, Sb 34% |
| 344.52 | A | 346.49 | 342.61 | 2.10 ± 0.03 | 0.47 | O 75%, Sb 21% |
| 352.54 | A | 354.20 | 350.96 | 1.76 ± 0.01 | 0.38 | O 82% |
| 354.11 | A | 356.22 | 352.07 | 2.25 ± 0.03 | 0.49 | O 76%, Sb 20% |
| 357.17 | A | 359.43 | 354.99 | 2.40 ± 0.03 | 0.52 | O 79%, Sb 17% |
| 361.52 | A | 363.35 | 359.72 | 1.97 ± 0.04 | 0.42 | O 74% |
| 364.10 | A | 365.85 | 362.38 | 1.88 ± 0.04 | 0.40 | O 47%, Li 30%, Sb 22% |
| 365.51 | A | 367.48 | 363.58 | 2.11 ± 0.04 | 0.44 | O 88% |
| 394.71 | A | 396.71 | 392.71 | 2.16 ± 0.06 | 0.42 | O 70%, Li 17% |
| 398.48 | A | 400.62 | 396.39 | 2.29 ± 0.03 | 0.44 | O 78% |
| 404.54 | A | 406.87 | 402.27 | 2.49 ± 0.04 | 0.47 | O 90% |
| 406.01 | A | 408.67 | 403.40 | 2.86 ± 0.05 | 0.54 | O 90% |
| 411.48 | A | 414.35 | 408.75 | 3.03 ± 0.01 | 0.57 | O 91% |
| 422.77 | A | 426.05 | 419.54 | 3.53 ± 0.07 | 0.64 | O 88% |
| 431.71 | A | 436.17 | 427.28 | 4.81 ± 0.12 | 0.86 | O 89%; stretches Sb–O |
| 432.54 | A | 437.13 | 427.97 | 4.96 ± 0.12 | 0.88 | O 92%; stretches Sb–O |
| 443.44 | A | 448.10 | 438.77 | 5.05 ± 0.14 | 0.88 | O 95%; stretches Sb–O |
| 444.85 | A | 448.03 | 441.70 | 3.43 ± 0.08 | 0.59 | O 73%, Sb 18% |
| 451.94 | A | 456.75 | 447.13 | 5.21 ± 0.14 | 0.89 | O 84%; stretches Sb–O |
| 460.92 | A | 464.02 | 457.83 | 3.35 ± 0.09 | 0.56 | O 79%, Sb 17% |
| 469.50 | A | 474.07 | 464.95 | 4.94 ± 0.13 | 0.81 | O 89%; stretches Sb–O |
| 471.97 | A | 476.71 | 467.19 | 5.16 ± 0.16 | 0.84 | O 89%; stretches Sb–O |
| 474.19 | A | 478.87 | 469.52 | 5.07 ± 0.13 | 0.82 | O 87%; stretches Sb–O |
| 479.78 | A | 484.83 | 474.73 | 5.47 ± 0.15 | 0.88 | O 89%; stretches Sb–O |
| 483.31 | A | 486.69 | 479.87 | 3.69 ± 0.13 | 0.59 | O 73%, Li 22%; stretches Sb–O |
| 489.60 | A | 493.73 | 485.44 | 4.49 ± 0.14 | 0.71 | O 82%; stretches Sb–O |
| 491.67 | A | 495.42 | 487.87 | 4.09 ± 0.14 | 0.64 | O 84%; stretches Sb–O |
| 493.43 | A | 497.79 | 489.03 | 4.74 ± 0.15 | 0.74 | O 91%; stretches Sb–O |
| 501.97 | A | 506.25 | 497.66 | 4.65 ± 0.14 | 0.71 | O 91%; stretches Sb–O |
| 505.15 | A | 510.15 | 500.13 | 5.42 ± 0.16 | 0.83 | O 90%; stretches Sb–O |
| 506.02 | A | 509.79 | 502.23 | 4.09 ± 0.12 | 0.62 | O 81%; stretches Sb–O |
| 513.68 | A | 516.60 | 510.74 | 3.18 ± 0.10 | 0.48 | O 75%, Li 18%; stretches Sb–O |
| 515.75 | A | 519.15 | 512.32 | 3.70 ± 0.12 | 0.55 | O 81%, Li 16%; stretches Sb–O |
| 518.57 | A | 523.41 | 513.70 | 5.25 ± 0.16 | 0.78 | O 84%; stretches Sb–O |
| 525.81 | A | 529.43 | 522.24 | 3.89 ± 0.08 | 0.57 | O 69%, Li 27% |
| 533.41 | A | 537.85 | 528.95 | 4.82 ± 0.14 | 0.69 | O 86%; stretches Sb–O |
| 534.31 | A | 539.01 | 529.57 | 5.12 ± 0.16 | 0.74 | O 84%; stretches Sb–O |
| 541.58 | A | 545.36 | 537.78 | 4.10 ± 0.13 | 0.58 | O 77%; stretches Sb–O |
| 543.65 | A | 546.84 | 540.43 | 3.47 ± 0.11 | 0.49 | O 70%, Li 22%; stretches Sb–O and Li–O |
| 550.08 | A | 554.54 | 545.61 | 4.84 ± 0.14 | 0.68 | O 82%; stretches Sb–O |
| 551.44 | A | 555.89 | 546.99 | 4.82 ± 0.13 | 0.67 | O 83%; stretches Sb–O |
| 558.76 | A | 562.95 | 554.53 | 4.56 ± 0.14 | 0.63 | O 94%; stretches Sb–O |
| 559.84 | A | 563.99 | 555.69 | 4.50 ± 0.12 | 0.62 | O 83%; stretches Sb–O |
| 570.23 | A | 573.71 | 566.74 | 3.77 ± 0.11 | 0.51 | O 86%; stretches Sb–O |
| 571.80 | A | 575.78 | 567.79 | 4.33 ± 0.13 | 0.58 | O 88%; stretches Sb–O |
| 575.44 | A | 579.25 | 571.61 | 4.14 ± 0.13 | 0.55 | O 90%; stretches Sb–O |
| 582.21 | A | 585.61 | 578.78 | 3.70 ± 0.12 | 0.49 | O 83%; stretches Sb–O |
| 588.82 | A | 592.67 | 584.97 | 4.17 ± 0.11 | 0.54 | O 88%; stretches Sb–O |
| 589.15 | A | 592.60 | 585.65 | 3.76 ± 0.13 | 0.49 | O 91%; stretches Sb–O |
| 593.83 | A | 597.67 | 589.98 | 4.16 ± 0.12 | 0.54 | O 94%; stretches Sb–O |
| 596.40 | A | 600.10 | 592.66 | 4.04 ± 0.13 | 0.52 | O 90%; stretches Sb–O |
| 599.12 | A | 602.75 | 595.46 | 3.95 ± 0.13 | 0.51 | O 85%; stretches Sb–O |
| 603.95 | A | 608.45 | 599.44 | 4.88 ± 0.13 | 0.62 | O 91%; stretches Sb–O |
| 609.04 | A | 612.59 | 605.47 | 3.86 ± 0.12 | 0.49 | O 90%; stretches Sb–O |
| 614.71 | A | 619.02 | 610.43 | 4.65 ± 0.11 | 0.58 | O 89%; stretches Sb–O |
| 621.32 | A | 622.84 | 619.76 | 1.67 ± 0.07 | 0.21 | O 50%, Li 46%; stretches Li–O and Sb–O |
| 625.95 | A | 629.83 | 622.07 | 4.20 ± 0.12 | 0.52 | O 95%; stretches Sb–O |
| 712.13 | A | 717.82 | 706.42 | 6.18 ± 0.18 | 0.67 | O 94%; stretches Sb–O |
| 725.49 | A | 731.09 | 719.85 | 6.09 ± 0.18 | 0.65 | O 96%; stretches Sb–O |
| 735.86 | A | 741.90 | 729.79 | 6.56 ± 0.20 | 0.69 | O 95%; stretches Sb–O |
| 751.42 | A | 758.19 | 744.60 | 7.36 ± 0.22 | 0.75 | O 96%; stretches Sb–O |
| 759.36 | A | 765.09 | 753.57 | 6.24 ± 0.20 | 0.63 | O 98%; stretches Sb–O |
| 784.78 | A | 791.80 | 777.42 | 7.78 ± 0.39 | 0.76 | O 96%; stretches Sb–O |
| 791.02 | A | 798.90 | 782.87 | 8.68 ± 0.37 | 0.84 | O 96%; stretches Sb–O |
| 820.32 | A | 825.17 | 815.24 | 5.38 ± 0.26 | 0.50 | O 97%; stretches Sb–O |
| 851.51 | A | 858.15 | 844.48 | 7.40 ± 0.40 | 0.67 | O 97%; stretches Sb–O |

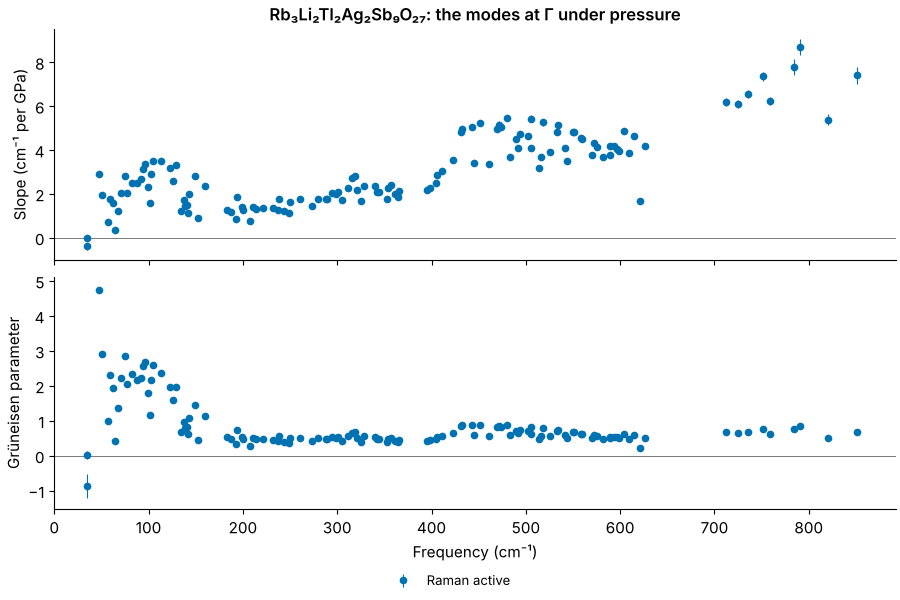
The slope with pressure (top) and the Grüneisen parameter (bottom) of each mode at Γ of ordering F1-1 (P1). An error bar is half the difference between the slopes from squeezing and from stretching.

The error bars are numerical, and rounded up. They leave out the functional's own error, which is usually the larger, and all effects of temperature.


```
Our DFT code, r²SCAN+rVV10, the forces in the squeezed cell: 45 atoms (P1 at rest), 4×4×3 k-points, 500 eV, 5 s (median of 271 runs) on one NVIDIA H100 GPU
Our DFT code, r²SCAN+rVV10, the forces in the stretched cell: 45 atoms (P1 at rest), 4×4×3 k-points, 500 eV, 5 s (median of 271 runs) on one NVIDIA H100 GPU
```

## Thermal expansion and heat capacity of polymorph F1

The phonons here are calculated in the learned interatomic potential that was used for the structure search.

A harmonic crystal doesn't expand. A real one does because its frequencies change with strain, so that straining it can lower the phonons' free energy at the cost of some elastic energy. Two routes are taken. The first expands to first order about the static structure, which gives every direction. The second finds the least of the free energy over several volumes, which also gives the bulk modulus against temperature, but it keeps the static shape of the cell at each volume. Neither includes the change of frequency that the phonons' own amplitudes bring.

Polymorph F1 is an ensemble of orderings. The values are for ordering F1-1 (P1, 45 atoms) and ordering F1-12 (P1, 45 atoms), which stand for 78% and 22% of its weight at 300 K, each for itself and for any uncalculated orderings that are assigned to it. Its values are their averages with those weights, scaled to add up to one, at every temperature, and a spread is their weighted standard deviation. Each is a periodic ordering, so disorder within a crystal isn't included.

### Ordering F1-1

The ordering (P1, 45 atoms) was taken from DFT and relaxed again in the learned potential, since phonons need a structure at rest in the forces that are used. Its volume went from 14.246 to 14.056 Å³ per atom, a change of −1.3%, and the furthest that an atom moved within the cell was 0.071 Å. The conventional cell is then a = 8.006, b = 8.177 and c = 10.539 Å, with α = 72.9°, β = 84.9° and γ = 73.6°.

The force constants come from moving each of the 45 atoms of the primitive cell by ±0.02 Å along three axes, in a supercell of 2925 atoms whose shortest repeat is 36.9 Å. On a mesh of 8×8×6 wave vectors, which avoids Γ, the frequencies reach 27.22 THz and average 10.74 THz. The lowest is 0.12 THz, so none on this mesh is imaginary.

The softest interpolated modes were calculated again in supercells that hold their wave vectors, which are given in the conventional cell's reciprocal axes.

| q | Atoms in the supercell | Lowest mode as interpolated (THz) | Calculated directly (THz) |
| --- | --- | --- | --- |
| (−1/22, 1/22, 1/11) | 990 | 0.07i | 0.15 |

The mesh's modes are spread as follows, per atom of the crystal. Each mode is divided among the elements by their shares of its kinetic energy.

| Frequency (THz) | All | Li | O | Rb | Ag | Sb | Tl |
| --- | --- | --- | --- | --- | --- | --- | --- |
| 0.00 to 0.91 | 0.0138 | 0.0001 | 0.0017 | 0.0014 | 0.0015 | 0.0039 | 0.0052 |
| 0.91 to 1.81 | 0.1657 | 0.0003 | 0.0101 | 0.0154 | 0.0270 | 0.0203 | 0.0926 |
| 1.81 to 2.72 | 0.2236 | 0.0006 | 0.0192 | 0.0655 | 0.0710 | 0.0402 | 0.0271 |
| 2.72 to 3.63 | 0.1938 | 0.0009 | 0.0243 | 0.0779 | 0.0261 | 0.0591 | 0.0055 |
| 3.63 to 4.54 | 0.1519 | 0.0009 | 0.0282 | 0.0327 | 0.0040 | 0.0843 | 0.0017 |
| 4.54 to 5.44 | 0.1001 | 0.0007 | 0.0262 | 0.0040 | 0.0015 | 0.0673 | 0.0004 |
| 5.44 to 6.35 | 0.0877 | 0.0010 | 0.0453 | 0.0011 | 0.0007 | 0.0394 | 0.0001 |
| 6.35 to 7.26 | 0.1456 | 0.0024 | 0.0903 | 0.0010 | 0.0006 | 0.0512 | 0.0002 |
| 7.26 to 8.17 | 0.1247 | 0.0042 | 0.0857 | 0.0003 | 0.0002 | 0.0342 | 0.0001 |
| 8.17 to 9.07 | 0.1000 | 0.0044 | 0.0637 | 0.0002 | 0.0001 | 0.0316 | 0.0001 |
| 9.07 to 9.98 | 0.1435 | 0.0066 | 0.1008 | 0.0002 | 0.0001 | 0.0357 | 0.0001 |
| 9.98 to 10.89 | 0.1362 | 0.0057 | 0.0983 | 0.0001 | 0.0001 | 0.0318 | 0.0001 |
| 10.89 to 11.80 | 0.1124 | 0.0135 | 0.0822 | 0.0001 | 0.0001 | 0.0164 | 0.0000 |
| 11.80 to 12.70 | 0.1096 | 0.0084 | 0.0894 | 0.0001 | 0.0000 | 0.0117 | 0.0000 |
| 12.70 to 13.61 | 0.0824 | 0.0054 | 0.0704 | 0.0000 | 0.0000 | 0.0066 | 0.0000 |
| 13.61 to 14.52 | 0.1106 | 0.0057 | 0.0955 | 0.0000 | 0.0000 | 0.0094 | 0.0000 |
| 14.52 to 15.42 | 0.1573 | 0.0122 | 0.1343 | 0.0000 | 0.0000 | 0.0108 | 0.0000 |
| 15.42 to 16.33 | 0.1446 | 0.0187 | 0.1163 | 0.0000 | 0.0000 | 0.0094 | 0.0000 |
| 16.33 to 17.24 | 0.1485 | 0.0170 | 0.1221 | 0.0000 | 0.0000 | 0.0093 | 0.0000 |
| 17.24 to 18.15 | 0.1148 | 0.0069 | 0.1018 | 0.0000 | 0.0000 | 0.0061 | 0.0000 |
| 18.15 to 19.05 | 0.1714 | 0.0094 | 0.1532 | 0.0000 | 0.0000 | 0.0087 | 0.0000 |
| 19.05 to 19.96 | 0.0557 | 0.0067 | 0.0448 | 0.0000 | 0.0000 | 0.0041 | 0.0000 |
| 19.96 to 20.87 | 0.0061 | 0.0008 | 0.0045 | 0.0000 | 0.0000 | 0.0008 | 0.0000 |
| 21.78 to 22.68 | 0.0293 | 0.0001 | 0.0278 | 0.0000 | 0.0000 | 0.0014 | 0.0000 |
| 22.68 to 23.59 | 0.0589 | 0.0003 | 0.0566 | 0.0000 | 0.0000 | 0.0021 | 0.0000 |
| 23.59 to 24.50 | 0.0412 | 0.0002 | 0.0395 | 0.0000 | 0.0000 | 0.0015 | 0.0000 |
| 24.50 to 25.41 | 0.0404 | 0.0001 | 0.0387 | 0.0000 | 0.0000 | 0.0015 | 0.0000 |
| 25.41 to 26.31 | 0.0080 | 0.0001 | 0.0076 | 0.0000 | 0.0000 | 0.0003 | 0.0000 |
| 26.31 to 27.22 | 0.0222 | 0.0000 | 0.0214 | 0.0000 | 0.0000 | 0.0008 | 0.0000 |

#### Heat capacity and entropy

With x = hν/kT, a mode adds k·x²eˣ/(eˣ − 1)² to the heat capacity, k[x/(eˣ − 1) − ln(1 − e⁻ˣ)] to the entropy, and hν/2 + kT ln(1 − e⁻ˣ) to the free energy. These are averaged over the mesh, and given per atom. The mean square frequency is 158.75 THz², which corresponds to a Debye temperature of (h/k)·√(5⟨ν²⟩/3) = 781 K.

| T (K) | Free energy (meV) | Energy (meV) | Entropy (k) | Cv (k) | Cv (J/(g K)) |
| --- | --- | --- | --- | --- | --- |
| 0 | 66.62 | 66.62 | 0.0000 | 0.0000 | 0.0000 |
| 30 | 66.53 | 66.85 | 0.1214 | 0.2545 | 0.0393 |
| 40 | 66.39 | 67.12 | 0.2125 | 0.3835 | 0.0592 |
| 50 | 66.16 | 67.50 | 0.3109 | 0.5015 | 0.0775 |
| 75 | 65.22 | 68.87 | 0.5652 | 0.7645 | 0.1181 |
| 100 | 63.73 | 70.78 | 0.8185 | 1.0056 | 0.1553 |
| 125 | 61.70 | 73.20 | 1.0676 | 1.2333 | 0.1905 |
| 150 | 59.13 | 76.08 | 1.3114 | 1.4448 | 0.2231 |
| 200 | 52.47 | 83.12 | 1.7785 | 1.8045 | 0.2787 |
| 250 | 43.86 | 91.51 | 2.2120 | 2.0775 | 0.3209 |
| 300 | 33.46 | 100.92 | 2.6095 | 2.2784 | 0.3519 |
| 350 | 21.42 | 111.07 | 2.9723 | 2.4260 | 0.3747 |
| 400 | 7.89 | 121.77 | 3.3038 | 2.5355 | 0.3916 |
| 450 | −7.01 | 132.88 | 3.6074 | 2.6181 | 0.4043 |
| 500 | −23.16 | 144.30 | 3.8867 | 2.6814 | 0.4141 |
| 600 | −58.85 | 167.82 | 4.3840 | 2.7697 | 0.4278 |
| 700 | −98.53 | 191.95 | 4.8155 | 2.8265 | 0.4365 |
| 800 | −141.70 | 216.48 | 5.1956 | 2.8650 | 0.4425 |
| 900 | −187.96 | 241.29 | 5.5347 | 2.8921 | 0.4467 |
| 1000 | −236.99 | 266.30 | 5.8405 | 2.9118 | 0.4497 |

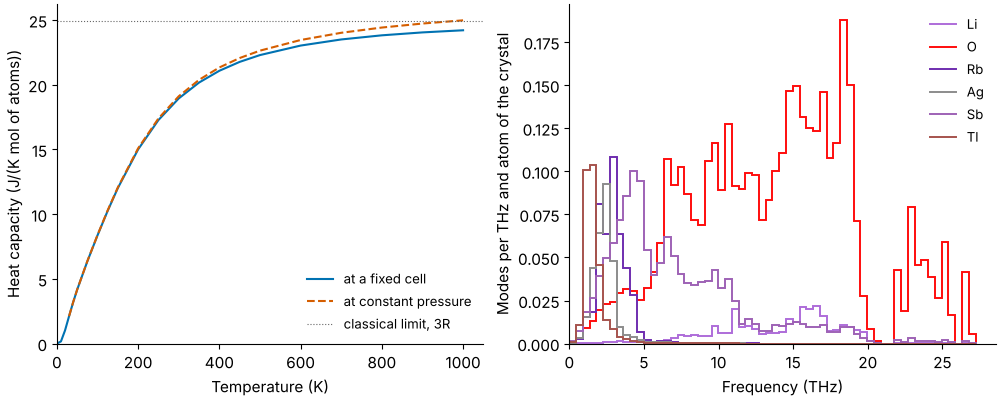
The lattice's heat capacity in ordering F1-1 (left), and the density of the phonons from which it comes, divided among the elements by their shares of each mode's kinetic energy (right).

#### Stiffness

The cell was strained by ±0.6% in each of the six Voigt directions, with shears as engineering strains, and its atoms were relaxed each time. x, y and z are the Cartesian axes in which the conventional cell's unit vectors are a = (1.000, 0.000, 0.003), b = (0.282, 0.959, 0.000), c = (0.087, 0.281, 0.956). Stresses are in GPa, and positive in tension.

| Strain | xx | yy | zz | yz | xz | xy | Energy (meV/atom) | Largest shift (Å) |
| --- | --- | --- | --- | --- | --- | --- | --- | --- |
| +xx | 0.659 | 0.418 | 0.464 | −0.043 | −0.108 | 0.118 | 0.175 | 0.015 |
| −xx | −0.693 | −0.434 | −0.479 | 0.041 | 0.105 | −0.128 | 0.181 | 0.016 |
| +yy | 0.418 | 1.241 | 0.430 | −0.001 | −0.099 | 0.201 | 0.327 | 0.020 |
| −yy | −0.436 | −1.259 | −0.446 | 0.006 | 0.099 | −0.204 | 0.331 | 0.021 |
| +zz | 0.465 | 0.426 | 0.847 | 0.196 | −0.345 | −0.152 | 0.224 | 0.013 |
| −zz | −0.479 | −0.446 | −0.868 | −0.198 | 0.348 | 0.159 | 0.228 | 0.012 |
| +yz | −0.045 | −0.003 | 0.195 | 0.503 | −0.123 | −0.244 | 0.132 | 0.009 |
| −yz | 0.039 | 0.004 | −0.200 | −0.503 | 0.123 | 0.246 | 0.132 | 0.009 |
| +xz | −0.106 | −0.102 | −0.348 | −0.124 | 0.382 | 0.039 | 0.101 | 0.012 |
| −xz | 0.106 | 0.097 | 0.346 | 0.122 | −0.384 | −0.040 | 0.101 | 0.012 |
| +xy | 0.123 | 0.201 | −0.158 | −0.245 | 0.039 | 0.363 | 0.096 | 0.015 |
| −xy | −0.122 | −0.203 | 0.153 | 0.245 | −0.040 | −0.362 | 0.096 | 0.015 |

Each column of the stiffness is the difference between two such stresses over 0.012. So C₁₁ = (0.659 − (−0.693))/0.012 = 112.7 GPa. Making the matrix symmetric and giving it the relaxed structure's symmetry changes no entry by more than 0.2 GPa.

| C (GPa) | xx | yy | zz | yz | xz | xy |
| --- | --- | --- | --- | --- | --- | --- |
| xx | 112.7 | 71.1 | 78.6 | −7.0 | −17.7 | 20.5 |
| yy | 71.1 | 208.3 | 72.8 | −0.6 | −16.6 | 33.7 |
| zz | 78.6 | 72.8 | 142.9 | 32.8 | −57.8 | −26.0 |
| yz | −7.0 | −0.6 | 32.8 | 83.8 | −20.5 | −40.8 |
| xz | −17.7 | −16.6 | −57.8 | −20.5 | 63.8 | 6.6 |
| xy | 20.5 | 33.7 | −26.0 | −40.8 | 6.6 | 60.5 |

Its least eigenvalue is 10.0 GPa, so it resists every strain. Its inverse is the compliance S, and one over the sum of S's upper left nine entries is the static bulk modulus under even pressure, 77.5 GPa.

#### Grüneisen parameters

The force constants were calculated again in each of the twelve strained cells. A mode with eigenvector e and angular frequency ω then has γᵢ = −⟨e|∂D/∂εᵢ|e⟩/(2ω²) = −∂ln ω/∂εᵢ, where D is the dynamical matrix, and its volume parameter is the mean of γ along x, y and z. The optical modes at Γ are these. Modes within 0.005 THz share their mean. No separate long-range electric term is added to the phonons, so the splitting of longitudinal from transverse optical modes is missing at Γ and rough near it.

| Mode | THz | Mostly | γ xx | γ yy | γ zz | γ volume |
| --- | --- | --- | --- | --- | --- | --- |
| 4 | 1.03 | Tl 67% | −2.45 | 0.20 | 2.02 | −0.08 |
| 5 | 1.06 | Tl 54% | −1.38 | 3.13 | 1.91 | 1.22 |
| 6 | 1.34 | Tl 84% | 3.50 | 5.52 | 3.77 | 4.26 |
| 7 | 1.52 | Tl 78% | 2.20 | 1.14 | 1.16 | 1.50 |
| 8 | 1.74 | Tl 54% | 1.68 | 2.11 | 1.78 | 1.86 |
| 9 | 1.76 | Tl 50% | 1.18 | 0.15 | 0.45 | 0.59 |
| 10 | 1.81 | Ag 57% | −0.22 | 0.16 | 0.83 | 0.25 |
| 11 | 1.88 | Rb 44% | 1.99 | 2.32 | 1.89 | 2.07 |
| 12 | 2.06 | Rb 44% | 0.83 | 1.70 | 1.44 | 1.32 |
| 13 | 2.11 | Rb 44% | 2.52 | 2.55 | 1.96 | 2.34 |
| 14 | 2.20 | Ag 71% | 3.20 | 5.58 | 4.43 | 4.41 |
| 15 | 2.31 | Ag 61% | 2.48 | 1.45 | 1.62 | 1.85 |
| 16 | 2.46 | Ag 58% | 1.17 | 1.75 | 1.63 | 1.52 |
| 17 | 2.63 | Ag 35% | 2.75 | 1.59 | 1.56 | 1.97 |
| 18 | 2.73 | Ag 71% | 0.97 | 1.22 | 2.55 | 1.58 |
| 19 | 2.77 | Rb 63% | 1.26 | 2.62 | 2.25 | 2.04 |
| 20 | 2.84 | Rb 61% | 2.21 | 2.21 | 1.47 | 1.96 |
| 21 | 2.88 | Rb 51% | 2.16 | 3.57 | 2.79 | 2.84 |
| 22 | 2.99 | Rb 43% | 1.82 | 1.30 | 1.48 | 1.53 |
| 23 | 3.10 | Rb 45% | 1.83 | 1.15 | 2.00 | 1.66 |
| 24 | 3.14 | Rb 50% | 2.23 | 1.68 | 1.28 | 1.73 |
| 25 | 3.39 | Rb 72% | 2.31 | 2.21 | 1.66 | 2.06 |
| 26 | 3.72 | Sb 43% | 2.20 | 1.73 | 1.33 | 1.75 |
| 27 | 3.81 | Sb 47% | 2.29 | 1.01 | 0.62 | 1.30 |
| 28 | 3.87 | Rb 44% | 3.20 | 2.16 | 1.28 | 2.21 |
| 29 | 4.13 | Sb 53% | 1.18 | 1.02 | 0.86 | 1.02 |
| 30 | 4.21 | Sb 73% | 0.84 | 0.37 | 0.39 | 0.53 |
| 31 | 4.26 | Sb 70% | 0.70 | 0.48 | 0.59 | 0.59 |
| 32 | 4.32 | Sb 69% | 0.56 | 0.65 | 0.66 | 0.62 |
| 33 | 4.35 | Sb 78% | 0.35 | 0.04 | 0.60 | 0.33 |
| 34 | 4.39 | Sb 74% | 0.72 | 0.78 | 0.68 | 0.73 |
| 35 | 4.56 | Sb 57% | 0.99 | 1.38 | 1.01 | 1.13 |
| 36 | 4.68 | Sb 80% | 0.31 | 0.37 | 0.48 | 0.39 |
| 37 | 4.89 | Sb 54% | 1.37 | 0.43 | 0.90 | 0.90 |
| 38 | 5.56 | O 54% | 0.30 | −0.43 | 0.89 | 0.25 |
| 39 | 5.73 | Sb 56% | 0.41 | 0.45 | 0.60 | 0.49 |
| 40 | 5.90 | Sb 61% | 0.33 | 0.59 | 0.48 | 0.47 |
| 41 | 5.94 | Sb 54% | 0.69 | 0.99 | 0.94 | 0.87 |
| 42 | 6.09 | Sb 56% | 0.60 | 1.07 | 0.61 | 0.76 |
| 43 | 6.14 | O 73% | 0.55 | 1.09 | 0.77 | 0.81 |
| 44 | 6.40 | O 62% | 0.19 | 0.49 | 0.44 | 0.37 |
| 45 | 6.44 | O 74% | 0.24 | 0.05 | 0.74 | 0.34 |
| 46 | 6.57 | O 51% | 0.37 | 0.63 | 0.52 | 0.51 |
| 47 | 6.79 | O 66% | 0.50 | 0.67 | 0.63 | 0.60 |
| 48 | 7.14 | O 66% | 0.57 | 0.44 | 0.95 | 0.65 |
| 49 | 7.30 | O 83% | 0.45 | 1.38 | 0.73 | 0.85 |
| 50 | 7.35 | O 53% | 0.53 | 1.09 | 0.55 | 0.72 |
| 51 | 7.50 | O 78% | 0.45 | 1.06 | 0.79 | 0.77 |
| 52 | 7.64 | O 75% | 0.09 | 0.26 | 0.75 | 0.37 |
| 53 | 7.70 | O 78% | 0.45 | 0.49 | 0.76 | 0.57 |
| 54 | 8.03 | O 71% | 0.64 | 0.56 | 0.67 | 0.62 |
| 55 | 8.38 | O 69% | 0.62 | 0.92 | 0.73 | 0.76 |
| 56 | 8.59 | O 51% | 0.56 | 1.01 | 0.82 | 0.80 |
| 57 | 8.86 | Sb 49% | 0.52 | 0.91 | 0.59 | 0.67 |
| 58 | 8.93 | O 64% | 0.65 | 1.06 | 0.71 | 0.81 |
| 59 | 9.06 | O 67% | 0.70 | 0.98 | 0.56 | 0.75 |
| 60 | 9.20 | O 78% | 0.58 | 1.73 | 0.57 | 0.96 |
| 61 | 9.26 | O 70% | 0.62 | 1.30 | 0.61 | 0.85 |
| 62 | 9.35 | Sb 51% | 0.44 | 0.72 | 0.62 | 0.59 |
| 63 | 9.58 | O 83% | 0.71 | 0.67 | 0.50 | 0.63 |
| 64 | 9.68 | O 69% | 0.65 | 1.30 | 0.45 | 0.80 |
| 65 | 9.77 | O 74% | 0.87 | 0.78 | 0.64 | 0.76 |
| 66 | 9.89 | O 75% | 0.41 | 0.47 | 0.80 | 0.56 |
| 67 | 9.99 | O 88% | 0.56 | 0.76 | 0.52 | 0.61 |
| 68 | 10.15 | O 53% | 0.81 | 0.56 | 0.80 | 0.72 |
| 69 | 10.47 | O 76% | 0.57 | 1.84 | 0.68 | 1.03 |
| 70 | 10.53 | O 68% | 0.71 | 1.08 | 0.64 | 0.81 |
| 71 | 10.61 | O 74% | 0.59 | 1.28 | 0.76 | 0.88 |
| 72 | 10.87 | O 78% | 0.46 | 1.07 | 0.62 | 0.72 |
| 73 | 10.92 | O 79% | 0.53 | 1.23 | 0.51 | 0.76 |
| 74 | 10.98 | O 79% | 0.56 | 1.12 | 0.60 | 0.76 |
| 75 | 11.15 | O 56% | 0.69 | 0.64 | 0.46 | 0.60 |
| 76 | 11.21 | O 74% | 0.62 | 1.01 | 0.54 | 0.72 |
| 77 | 11.24 | O 79% | 0.49 | 1.16 | 0.57 | 0.74 |
| 78 | 12.18 | O 67% | 0.42 | 0.80 | 0.68 | 0.63 |
| 79 | 12.29 | O 77% | 0.47 | 1.00 | 0.76 | 0.74 |
| 80 | 12.49 | O 89% | 0.58 | 0.88 | 0.65 | 0.70 |
| 81 | 12.57 | O 88% | 0.72 | 0.72 | 0.77 | 0.74 |
| 82 | 12.67 | O 92% | 0.71 | 1.09 | 0.79 | 0.86 |
| 83 | 13.07 | O 87% | 0.80 | 0.89 | 0.82 | 0.83 |
| 84 | 13.38 | O 87% | 0.80 | 1.08 | 1.27 | 1.05 |
| 85 | 13.46 | O 91% | 1.18 | 1.16 | 1.42 | 1.25 |
| 86 | 13.74 | O 87% | 0.85 | 1.03 | 1.30 | 1.06 |
| 87 | 13.78 | O 82% | 0.75 | 0.97 | 1.14 | 0.95 |
| 88 | 13.98 | O 86% | 0.78 | 0.69 | 1.44 | 0.97 |
| 89 | 14.27 | O 79% | 0.66 | 0.72 | 0.81 | 0.73 |
| 90 | 14.51 | O 90% | 0.91 | 1.01 | 1.36 | 1.09 |
| 91 | 14.52 | O 82% | 0.80 | 0.99 | 1.27 | 1.02 |
| 92 | 14.60 | O 93% | 0.78 | 0.84 | 1.22 | 0.95 |
| 93 | 14.87 | O 74% | 0.65 | 0.92 | 1.09 | 0.89 |
| 94 | 14.95 | O 86% | 0.79 | 1.24 | 1.39 | 1.14 |
| 95 | 15.10 | O 84% | 0.55 | 0.77 | 1.40 | 0.91 |
| 96 | 15.20 | O 83% | 0.57 | 0.82 | 1.09 | 0.82 |
| 97 | 15.37 | O 90% | 0.87 | 1.05 | 1.39 | 1.10 |
| 98 | 15.54 | O 62% | 0.32 | 0.24 | 0.76 | 0.44 |
| 99 | 15.64 | O 93% | 0.78 | 1.04 | 1.24 | 1.02 |
| 100 | 15.68 | O 86% | 0.86 | 1.07 | 1.18 | 1.04 |
| 101 | 15.89 | O 78% | 0.63 | 0.98 | 1.11 | 0.91 |
| 102 | 16.03 | O 70% | 0.63 | 0.79 | 1.04 | 0.82 |
| 103 | 16.13 | O 89% | 0.69 | 0.76 | 1.27 | 0.91 |
| 104 | 16.24 | O 84% | 0.84 | 0.96 | 1.12 | 0.97 |
| 105 | 16.52 | O 82% | 0.64 | 0.73 | 1.06 | 0.81 |
| 106 | 16.58 | O 79% | 0.73 | 0.78 | 1.18 | 0.89 |
| 107 | 16.68 | O 77% | 0.60 | 0.59 | 1.01 | 0.73 |
| 108 | 16.80 | O 72% | 0.49 | 0.69 | 0.90 | 0.69 |
| 109 | 16.99 | O 88% | 0.73 | 0.96 | 1.14 | 0.95 |
| 110 | 17.14 | O 87% | 0.73 | 0.86 | 1.22 | 0.94 |
| 111 | 17.34 | O 86% | 0.66 | 0.66 | 0.95 | 0.76 |
| 112 | 17.39 | O 95% | 0.67 | 0.85 | 1.09 | 0.87 |
| 113 | 17.59 | O 88% | 0.51 | 0.73 | 0.93 | 0.72 |
| 114 | 17.70 | O 90% | 0.58 | 0.79 | 0.91 | 0.76 |
| 115 | 17.80 | O 92% | 0.57 | 0.62 | 0.87 | 0.69 |
| 116 | 18.03 | O 84% | 0.48 | 0.54 | 0.75 | 0.59 |
| 117 | 18.20 | O 88% | 0.50 | 0.62 | 0.82 | 0.65 |
| 118 | 18.24 | O 90% | 0.59 | 0.51 | 0.69 | 0.59 |
| 119 | 18.35 | O 95% | 0.56 | 0.47 | 0.74 | 0.59 |
| 120 | 18.49 | O 94% | 0.60 | 0.63 | 0.68 | 0.64 |
| 121 | 18.57 | O 85% | 0.54 | 0.59 | 0.83 | 0.65 |
| 122 | 18.68 | O 92% | 0.56 | 0.62 | 0.94 | 0.71 |
| 123 | 18.90 | O 86% | 0.44 | 0.72 | 0.91 | 0.69 |
| 124 | 18.96 | O 93% | 0.65 | 0.65 | 0.77 | 0.69 |
| 125 | 19.17 | O 76% | 0.43 | 0.64 | 0.59 | 0.55 |
| 126 | 19.29 | O 74% | 0.45 | 0.62 | 0.61 | 0.56 |
| 127 | 22.16 | O 95% | 1.05 | 1.92 | 0.56 | 1.18 |
| 128 | 22.47 | O 96% | 0.90 | 1.70 | 0.68 | 1.10 |
| 129 | 22.84 | O 96% | 1.10 | 1.85 | 0.62 | 1.19 |
| 130 | 23.32 | O 96% | 1.12 | 1.89 | 0.65 | 1.22 |
| 131 | 23.60 | O 98% | 0.97 | 1.63 | 0.60 | 1.06 |
| 132 | 24.30 | O 95% | 1.06 | 2.61 | 0.54 | 1.40 |
| 133 | 24.62 | O 96% | 1.07 | 2.03 | 0.82 | 1.31 |
| 134 | 25.27 | O 97% | 0.90 | 2.08 | 0.32 | 1.10 |
| 135 | 26.46 | O 97% | 1.10 | 2.13 | 0.55 | 1.26 |

Over the whole mesh, with the branches numbered by frequency at each wave vector:

| Branch | Range (THz) | Mean γ | Its standard deviation | Heat capacity at 300 K (k) | Mostly |
| --- | --- | --- | --- | --- | --- |
| 1 | 0.12 to 1.00 | 0.20 | 0.58 | 0.998 | Tl 52% |
| 2 | 0.31 to 1.08 | 1.08 | 0.64 | 0.998 | Tl 61% |
| 3 | 0.46 to 1.30 | 2.01 | 0.95 | 0.997 | Tl 61% |
| 4 | 1.03 to 1.47 | 2.23 | 0.89 | 0.996 | Tl 63% |
| 5 | 1.09 to 1.59 | 1.80 | 0.86 | 0.996 | Tl 61% |
| 6 | 1.34 to 1.65 | 1.59 | 0.55 | 0.995 | Tl 64% |
| 7 | 1.51 to 1.76 | 1.01 | 0.51 | 0.994 | Tl 40% |
| 8 | 1.65 to 1.86 | 1.24 | 0.51 | 0.993 | Ag 36% |
| 9 | 1.76 to 1.94 | 1.54 | 0.65 | 0.993 | Rb 30% |
| 10 | 1.80 to 2.04 | 1.73 | 0.53 | 0.992 | Rb 33% |
| 11 | 1.89 to 2.14 | 1.82 | 0.53 | 0.991 | Rb 32% |
| 12 | 1.97 to 2.22 | 1.79 | 0.44 | 0.991 | Rb 38% |
| 13 | 2.10 to 2.41 | 2.00 | 0.57 | 0.990 | Ag 30% |
| 14 | 2.17 to 2.48 | 2.04 | 0.56 | 0.989 | Ag 38% |
| 15 | 2.26 to 2.53 | 1.96 | 0.39 | 0.988 | Ag 40% |
| 16 | 2.36 to 2.64 | 1.81 | 0.44 | 0.987 | Ag 33% |
| 17 | 2.49 to 2.69 | 1.81 | 0.32 | 0.986 | Ag 39% |
| 18 | 2.60 to 2.76 | 1.76 | 0.32 | 0.985 | Ag 43% |
| 19 | 2.65 to 2.82 | 1.95 | 0.33 | 0.984 | Ag 41% |
| 20 | 2.73 to 2.88 | 1.97 | 0.44 | 0.983 | Rb 40% |
| 21 | 2.81 to 2.98 | 1.98 | 0.41 | 0.982 | Rb 50% |
| 22 | 2.89 to 3.14 | 1.71 | 0.41 | 0.981 | Rb 48% |
| 23 | 2.99 to 3.23 | 1.76 | 0.42 | 0.980 | Rb 45% |
| 24 | 3.10 to 3.35 | 1.73 | 0.39 | 0.978 | Rb 43% |
| 25 | 3.17 to 3.49 | 1.56 | 0.44 | 0.977 | Rb 38% |
| 26 | 3.32 to 3.71 | 1.40 | 0.44 | 0.975 | Sb 43% |
| 27 | 3.44 to 3.86 | 1.34 | 0.39 | 0.973 | Sb 46% |
| 28 | 3.55 to 4.08 | 1.25 | 0.37 | 0.971 | Sb 49% |
| 29 | 3.67 to 4.14 | 1.22 | 0.39 | 0.969 | Sb 50% |
| 30 | 3.79 to 4.25 | 1.15 | 0.41 | 0.967 | Sb 54% |
| 31 | 3.86 to 4.29 | 1.12 | 0.38 | 0.965 | Sb 56% |
| 32 | 4.04 to 4.46 | 1.18 | 0.43 | 0.963 | Sb 55% |
| 33 | 4.14 to 4.55 | 0.92 | 0.39 | 0.961 | Sb 64% |
| 34 | 4.26 to 4.72 | 0.77 | 0.35 | 0.958 | Sb 70% |
| 35 | 4.49 to 4.86 | 0.62 | 0.31 | 0.955 | Sb 73% |
| 36 | 4.61 to 5.05 | 0.57 | 0.30 | 0.952 | Sb 74% |
| 37 | 4.77 to 5.19 | 0.52 | 0.25 | 0.948 | Sb 70% |
| 38 | 5.02 to 5.66 | 0.61 | 0.19 | 0.942 | Sb 57% |
| 39 | 5.15 to 5.84 | 0.53 | 0.17 | 0.937 | O 49% |
| 40 | 5.43 to 5.98 | 0.53 | 0.15 | 0.932 | O 51% |
| 41 | 5.84 to 6.22 | 0.63 | 0.19 | 0.926 | O 50% |
| 42 | 6.03 to 6.45 | 0.70 | 0.18 | 0.921 | O 58% |
| 43 | 6.26 to 6.57 | 0.54 | 0.22 | 0.917 | O 61% |
| 44 | 6.33 to 6.69 | 0.55 | 0.20 | 0.914 | O 62% |
| 45 | 6.43 to 6.78 | 0.59 | 0.17 | 0.911 | O 63% |
| 46 | 6.62 to 6.93 | 0.60 | 0.16 | 0.907 | O 61% |
| 47 | 6.74 to 7.08 | 0.63 | 0.12 | 0.904 | O 57% |
| 48 | 6.94 to 7.31 | 0.61 | 0.12 | 0.900 | O 63% |
| 49 | 7.01 to 7.42 | 0.60 | 0.12 | 0.896 | O 68% |
| 50 | 7.26 to 7.56 | 0.63 | 0.11 | 0.892 | O 68% |
| 51 | 7.40 to 7.66 | 0.66 | 0.13 | 0.887 | O 70% |
| 52 | 7.50 to 7.82 | 0.65 | 0.15 | 0.883 | O 69% |
| 53 | 7.67 to 7.97 | 0.70 | 0.21 | 0.879 | O 70% |
| 54 | 7.85 to 8.11 | 0.73 | 0.16 | 0.875 | O 68% |
| 55 | 8.08 to 8.39 | 0.66 | 0.16 | 0.868 | O 69% |
| 56 | 8.23 to 8.57 | 0.72 | 0.16 | 0.862 | O 62% |
| 57 | 8.35 to 8.86 | 0.82 | 0.17 | 0.856 | O 62% |
| 58 | 8.48 to 9.00 | 0.89 | 0.18 | 0.849 | O 64% |
| 59 | 8.59 to 9.17 | 0.80 | 0.16 | 0.844 | O 64% |
| 60 | 9.07 to 9.37 | 0.89 | 0.15 | 0.837 | O 75% |
| 61 | 9.22 to 9.53 | 0.70 | 0.11 | 0.832 | O 73% |
| 62 | 9.37 to 9.62 | 0.67 | 0.12 | 0.829 | O 69% |
| 63 | 9.56 to 9.76 | 0.78 | 0.15 | 0.823 | O 71% |
| 64 | 9.62 to 9.87 | 0.68 | 0.10 | 0.820 | O 70% |
| 65 | 9.74 to 10.02 | 0.59 | 0.10 | 0.815 | O 63% |
| 66 | 9.82 to 10.21 | 0.59 | 0.07 | 0.811 | O 69% |
| 67 | 10.04 to 10.48 | 0.66 | 0.09 | 0.804 | O 73% |
| 68 | 10.13 to 10.61 | 0.84 | 0.18 | 0.799 | O 70% |
| 69 | 10.28 to 10.70 | 0.84 | 0.15 | 0.794 | O 73% |
| 70 | 10.39 to 10.92 | 0.81 | 0.17 | 0.790 | O 74% |
| 71 | 10.54 to 10.98 | 0.86 | 0.17 | 0.785 | O 75% |
| 72 | 10.62 to 11.12 | 0.76 | 0.18 | 0.781 | O 73% |
| 73 | 10.75 to 11.32 | 0.56 | 0.22 | 0.775 | O 61% |
| 74 | 11.03 to 11.55 | 0.69 | 0.14 | 0.768 | O 71% |
| 75 | 11.13 to 11.65 | 0.73 | 0.11 | 0.763 | O 76% |
| 76 | 11.22 to 11.85 | 0.74 | 0.09 | 0.757 | O 81% |
| 77 | 11.29 to 12.07 | 0.73 | 0.08 | 0.751 | O 83% |
| 78 | 11.86 to 12.18 | 0.71 | 0.05 | 0.741 | O 79% |
| 79 | 12.01 to 12.37 | 0.71 | 0.06 | 0.735 | O 80% |
| 80 | 12.19 to 12.53 | 0.70 | 0.06 | 0.730 | O 83% |
| 81 | 12.33 to 12.69 | 0.75 | 0.06 | 0.724 | O 83% |
| 82 | 12.55 to 12.96 | 0.80 | 0.05 | 0.715 | O 85% |
| 83 | 12.88 to 13.16 | 0.77 | 0.09 | 0.705 | O 84% |
| 84 | 13.12 to 13.40 | 1.13 | 0.13 | 0.696 | O 91% |
| 85 | 13.33 to 13.69 | 0.92 | 0.18 | 0.689 | O 81% |
| 86 | 13.52 to 13.85 | 0.95 | 0.11 | 0.681 | O 83% |
| 87 | 13.65 to 14.08 | 1.03 | 0.10 | 0.674 | O 88% |
| 88 | 13.79 to 14.20 | 0.99 | 0.10 | 0.667 | O 87% |
| 89 | 14.11 to 14.36 | 1.04 | 0.14 | 0.661 | O 86% |
| 90 | 14.27 to 14.53 | 1.07 | 0.09 | 0.655 | O 87% |
| 91 | 14.47 to 14.72 | 1.04 | 0.09 | 0.647 | O 84% |
| 92 | 14.59 to 14.85 | 1.06 | 0.08 | 0.643 | O 86% |
| 93 | 14.77 to 14.95 | 1.05 | 0.11 | 0.638 | O 85% |
| 94 | 14.87 to 15.06 | 1.01 | 0.10 | 0.634 | O 85% |
| 95 | 14.96 to 15.15 | 1.00 | 0.11 | 0.630 | O 86% |
| 96 | 15.03 to 15.33 | 1.00 | 0.12 | 0.625 | O 86% |
| 97 | 15.19 to 15.57 | 0.95 | 0.11 | 0.620 | O 86% |
| 98 | 15.30 to 15.60 | 0.90 | 0.10 | 0.615 | O 83% |
| 99 | 15.55 to 15.72 | 0.77 | 0.15 | 0.609 | O 77% |
| 100 | 15.65 to 15.90 | 0.85 | 0.10 | 0.604 | O 80% |
| 101 | 15.77 to 16.05 | 0.88 | 0.08 | 0.599 | O 81% |
| 102 | 15.90 to 16.21 | 0.87 | 0.06 | 0.594 | O 80% |
| 103 | 15.99 to 16.32 | 0.87 | 0.07 | 0.589 | O 82% |
| 104 | 16.16 to 16.43 | 0.86 | 0.06 | 0.584 | O 82% |
| 105 | 16.30 to 16.58 | 0.82 | 0.06 | 0.578 | O 81% |
| 106 | 16.48 to 16.72 | 0.81 | 0.06 | 0.573 | O 78% |
| 107 | 16.63 to 16.85 | 0.81 | 0.05 | 0.568 | O 79% |
| 108 | 16.72 to 16.99 | 0.82 | 0.06 | 0.563 | O 85% |
| 109 | 16.86 to 17.16 | 0.82 | 0.06 | 0.559 | O 84% |
| 110 | 16.98 to 17.27 | 0.82 | 0.06 | 0.554 | O 86% |
| 111 | 17.09 to 17.46 | 0.83 | 0.05 | 0.549 | O 88% |
| 112 | 17.28 to 17.67 | 0.78 | 0.08 | 0.543 | O 88% |
| 113 | 17.50 to 17.81 | 0.67 | 0.06 | 0.536 | O 90% |
| 114 | 17.68 to 17.97 | 0.66 | 0.05 | 0.529 | O 89% |
| 115 | 17.83 to 18.15 | 0.63 | 0.04 | 0.523 | O 89% |
| 116 | 17.98 to 18.23 | 0.60 | 0.04 | 0.518 | O 89% |
| 117 | 18.16 to 18.32 | 0.60 | 0.03 | 0.514 | O 91% |
| 118 | 18.23 to 18.43 | 0.62 | 0.04 | 0.511 | O 89% |
| 119 | 18.34 to 18.59 | 0.64 | 0.03 | 0.506 | O 90% |
| 120 | 18.46 to 18.66 | 0.64 | 0.03 | 0.503 | O 89% |
| 121 | 18.57 to 18.83 | 0.64 | 0.03 | 0.498 | O 89% |
| 122 | 18.68 to 18.98 | 0.67 | 0.04 | 0.493 | O 88% |
| 123 | 18.86 to 19.13 | 0.68 | 0.05 | 0.489 | O 88% |
| 124 | 18.95 to 19.31 | 0.66 | 0.03 | 0.484 | O 87% |
| 125 | 19.18 to 19.79 | 0.66 | 0.05 | 0.475 | O 81% |
| 126 | 19.31 to 20.68 | 0.67 | 0.07 | 0.460 | O 73% |
| 127 | 21.93 to 22.31 | 1.22 | 0.04 | 0.388 | O 95% |
| 128 | 22.49 to 22.93 | 1.09 | 0.06 | 0.367 | O 96% |
| 129 | 22.81 to 23.11 | 1.15 | 0.06 | 0.362 | O 96% |
| 130 | 23.28 to 23.61 | 1.17 | 0.06 | 0.347 | O 96% |
| 131 | 23.61 to 23.88 | 1.16 | 0.07 | 0.339 | O 96% |
| 132 | 24.30 to 24.59 | 1.31 | 0.05 | 0.320 | O 96% |
| 133 | 24.63 to 25.30 | 1.20 | 0.08 | 0.304 | O 96% |
| 134 | 25.25 to 25.86 | 1.16 | 0.05 | 0.294 | O 96% |
| 135 | 26.46 to 27.22 | 1.26 | 0.01 | 0.264 | O 96% |

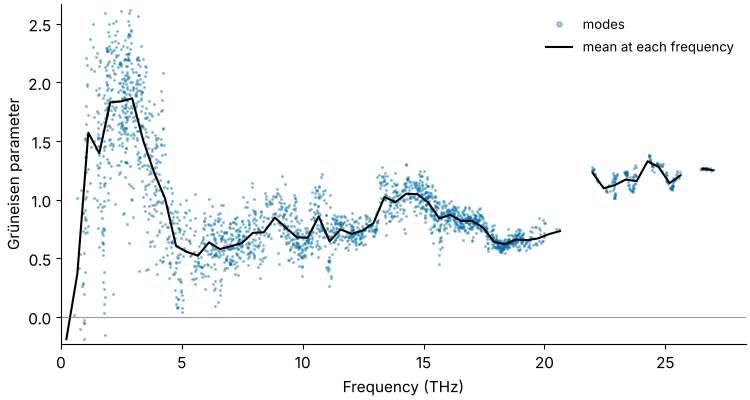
The volume Grüneisen parameters of 2,500 modes of ordering F1-1 picked at random from the mesh, of which 18 lie outside the plot. A positive one softens as the crystal swells. Modes with a negative one hold 0.4% of the heat capacity at 300 K.

#### Expansion to first order

Warming at a fixed cell builds up a thermal pressure, positive in compression, whose slope with temperature is Σ c·γᵢ/V over the modes, where c is a mode's heat capacity. Letting the cell yield turns that into α = S·Σ c·γ/V. At 300 K, Cv = 2.2784 k per atom and V = 14.056 Å³ per atom, so Cv/V = 2.2380 MPa/K.

| Direction | γ, weighted by heat capacity | Thermal pressure's slope (MPa/K) | α (10⁻⁶/K) |
| --- | --- | --- | --- |
| xx | 0.924 | 2.068 | 1.23 |
| yy | 1.091 | 2.441 | 3.01 |
| zz | 1.039 | 2.325 | 23.94 |
| yz | 0.000 | −0.001 | 0.35 |
| xz | −0.046 | −0.102 | 20.33 |
| xy | 0.090 | 0.201 | 9.52 |

The first three add up to a volume coefficient of 28.2×10⁻⁶/K, and the shears are engineering strains. The tensor's principal values are −5.1, 5.3, 28.0×10⁻⁶/K. Zero-point motion alone swells the static cell by 0.64% in volume. The heat capacity at constant pressure adds T·V·α·C·α, which is 0.0200 k per atom at 300 K.

| T (K) | γ = αBV/Cv | α along a (10⁻⁶/K) | along b | along c | α volume | Volume over the static one (%) | Cp (J/(K mol of atoms)) |
| --- | --- | --- | --- | --- | --- | --- | --- |
| 30 | 1.937 | −2.89 | 0.68 | 10.07 | 6.25 | 0.647 | 2.118 |
| 40 | 1.875 | −2.69 | 0.95 | 12.65 | 9.12 | 0.654 | 3.191 |
| 50 | 1.792 | −2.39 | 1.18 | 14.53 | 11.40 | 0.665 | 4.176 |
| 75 | 1.575 | −1.82 | 1.71 | 17.55 | 15.27 | 0.698 | 6.371 |
| 100 | 1.400 | −1.42 | 2.26 | 19.36 | 17.85 | 0.740 | 8.386 |
| 125 | 1.272 | −1.03 | 2.80 | 20.60 | 19.90 | 0.787 | 10.291 |
| 150 | 1.182 | −0.63 | 3.31 | 21.53 | 21.65 | 0.839 | 12.063 |
| 200 | 1.071 | 0.14 | 4.20 | 22.81 | 24.51 | 0.955 | 15.089 |
| 250 | 1.011 | 0.79 | 4.90 | 23.61 | 26.63 | 1.083 | 17.397 |
| 300 | 0.975 | 1.28 | 5.45 | 24.12 | 28.18 | 1.220 | 19.110 |
| 350 | 0.953 | 1.66 | 5.87 | 24.46 | 29.31 | 1.364 | 20.381 |
| 400 | 0.938 | 1.94 | 6.20 | 24.70 | 30.15 | 1.513 | 21.335 |
| 450 | 0.927 | 2.16 | 6.45 | 24.86 | 30.79 | 1.665 | 22.066 |
| 500 | 0.920 | 2.33 | 6.64 | 24.98 | 31.27 | 1.820 | 22.636 |
| 600 | 0.910 | 2.56 | 6.93 | 25.14 | 31.95 | 2.137 | 23.458 |
| 700 | 0.904 | 2.71 | 7.11 | 25.24 | 32.39 | 2.459 | 24.017 |
| 800 | 0.900 | 2.82 | 7.24 | 25.30 | 32.68 | 2.784 | 24.421 |
| 900 | 0.897 | 2.89 | 7.33 | 25.34 | 32.89 | 3.112 | 24.731 |
| 1000 | 0.895 | 2.95 | 7.40 | 25.37 | 33.04 | 3.442 | 24.979 |

Under 30 K the mesh is too coarse for the few modes that count.

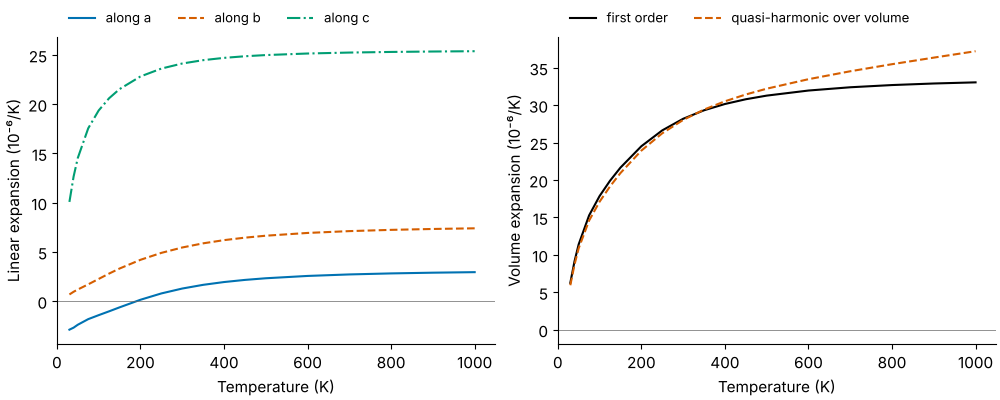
The coefficients of thermal expansion of ordering F1-1, along the conventional cell's axes to first order (left) and of its volume (right). The quasi-harmonic curve ends where its least free energy leaves the volumes in the fit, or at 1,000 K.

#### The quasi-harmonic approximation over volume

At each of these volumes the cell's shape and the atoms were relaxed in the static potential, and the phonons were calculated again. Energies are in meV per atom, the static one being measured from the static minimum.

| Change (%) | Volume (Å³/atom) | Static energy | Static pressure (GPa) | Lowest mode (THz) | Mean (THz) | Phonons' free energy at 0 K | 300 K | 600 K | 900 K | In the fit |
| --- | --- | --- | --- | --- | --- | --- | --- | --- | --- | --- |
| −3.5 | 13.564 | 4.46 | 3.000 | 0.12 | 10.988 | 68.16 | 36.19 | −54.13 | −181.11 | yes |
| −2.0 | 13.775 | 1.42 | 1.646 | 0.13 | 10.880 | 67.49 | 35.04 | −56.12 | −183.99 | yes |
| −1.0 | 13.916 | 0.35 | 0.800 | 0.13 | 10.809 | 67.06 | 34.25 | −57.48 | −185.97 | yes |
| 0.0 | 14.056 | 0.00 | 0.000 | 0.14 | 10.740 | 66.62 | 33.46 | −58.85 | −187.96 | yes |
| 1.0 | 14.197 | 0.33 | −0.750 | 0.13 | 10.670 | 66.19 | 32.61 | −60.34 | −190.13 | yes |
| 2.0 | 14.337 | 1.30 | −1.451 | 0.13 | 10.605 | 65.79 | 31.85 | −61.66 | −192.05 | yes |
| 3.5 | 14.548 | 3.85 | −2.401 | 0.12 | 10.511 | 65.20 | 30.69 | −63.72 | −195.05 | yes |
| 5.0 | 14.759 | 7.57 | −3.223 | 0.13 | 10.425 | 64.67 | 29.61 | −65.63 | −197.84 | yes |
| 7.0 | 15.040 | 14.04 | −4.126 | 0.11 | 10.323 | 64.04 | 28.21 | −68.13 | −201.51 | yes |
| 9.5 | 15.392 | 23.94 | −4.759 | 0.20i | 10.248 | 63.57 | 27.08 | −70.17 | −204.50 | no |

Modes that are imaginary or under 0.1 THz are left out of the sums, and take their entropy with them. So the fit uses the longest run of volumes round the static one in which a real lowest mode keeps a third of its frequency, the share that is left out changes by under 0.05%, the cell relaxed, and the results lie on smooth curves.

The static energy is fitted by a third-order Birch–Murnaghan curve, which gives the calculated pressures within 0.07 GPa, and the phonons' free energy by a parabola, which misses it at 300 K by at most 0.046 meV per atom. Their sum F is least at the equilibrium volume. There B = V·∂²F/∂V², α = (∂s/∂V)/B with s the entropy, and Cp = Cv + T·V·B·α².

| T (K) | Volume (Å³/atom) | B (GPa) | α volume (10⁻⁶/K) | The same to first order | Cp (J/(K mol of atoms)) |
| --- | --- | --- | --- | --- | --- |
| 0 | 14.1414 | 75.7 | 0.0 | 0.0 | 0.000 |
| 50 | 14.1447 | 75.5 | 10.9 | 11.4 | 4.217 |
| 75 | 14.1491 | 75.2 | 14.6 | 15.3 | 6.407 |
| 100 | 14.1547 | 75.0 | 17.1 | 17.8 | 8.422 |
| 125 | 14.1613 | 74.7 | 19.1 | 19.9 | 10.330 |
| 150 | 14.1683 | 74.4 | 20.9 | 21.7 | 12.106 |
| 200 | 14.1842 | 73.8 | 23.9 | 24.5 | 15.134 |
| 250 | 14.2019 | 73.2 | 26.2 | 26.6 | 17.442 |
| 300 | 14.2215 | 72.5 | 28.0 | 28.2 | 19.150 |
| 350 | 14.2418 | 71.9 | 29.4 | 29.3 | 20.415 |
| 400 | 14.2632 | 71.2 | 30.5 | 30.2 | 21.364 |
| 450 | 14.2853 | 70.5 | 31.4 | 30.8 | 22.089 |
| 500 | 14.3082 | 69.9 | 32.2 | 31.3 | 22.654 |
| 600 | 14.3550 | 68.5 | 33.5 | 32.0 | 23.469 |
| 700 | 14.4041 | 67.1 | 34.5 | 32.4 | 24.025 |
| 800 | 14.4547 | 65.7 | 35.5 | 32.7 | 24.431 |
| 900 | 14.5063 | 64.3 | 36.4 | 32.9 | 24.745 |
| 1000 | 14.5598 | 62.9 | 37.2 | 33.0 | 25.003 |

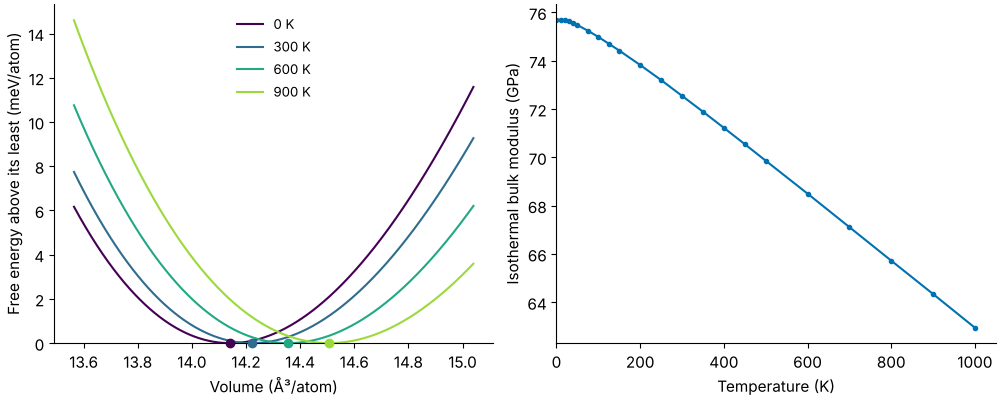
The fitted quasi-harmonic free energy of ordering F1-1 against volume, each curve measured from its own lowest value, with a dot on each minimum that lies inside the range (left). The bulk modulus is the curvature at the minimum (right).

#### Error bars

The first-order calculation was repeated with a supercell of 1260 atoms, a mesh of 6×6×4 and strains of ±1.0%. Its lowest mode is 0.34i THz. At 300 K the two runs give the following.

| Run | α along a (10⁻⁶/K) | along b | along c | α volume | γ = αBV/Cv | Static B (GPa) | Cp (J/(K mol of atoms)) | Entropy (J/(K mol of atoms)) |
| --- | --- | --- | --- | --- | --- | --- | --- | --- |
| Main | 1.28 | 5.45 | 24.12 | 28.18 | 0.98 | 77.46 | 19.11 | 21.70 |
| Repeated | 5.38 | 5.76 | 17.06 | 26.99 | 0.94 | 77.53 | 19.09 | 21.68 |

The fit over volume was repeated without an outer volume.

| Fit | B (GPa) | α volume (10⁻⁶/K) |
| --- | --- | --- |
| All volumes | 72.54 | 28.02 |
| Without the smallest | 73.77 | 27.98 |
| Without the largest | 72.47 | 28.23 |

The potential was tested against r²SCAN+rVV10 in a cell of 45 atoms of ordering F1-1, at rest and with every atom moved at random by about 0.06 Å along each axis, one way and then the opposite way. The part of the forces that changes sign is harmonic, and the part that keeps its sign is anharmonic.

| Part | DFT's rms force (eV/Å) | The potential's over DFT's, by least squares | Rms miss |
| --- | --- | --- | --- |
| Harmonic | 1.3408 | 1.00 | 3% |
| Anharmonic | 0.2930 | 0.99 | 3% |

Scaling each set of constants to match DFT gives a further row. The expansion goes as the cubic constants over the square of the harmonic ones, γ as their plain ratio, B as the harmonic ones, and the entropy as −1.5R times their logarithm.

| Value | Source | Arithmetic | Change |
| --- | --- | --- | --- |
| Volume expansion, first order (10⁻⁶/K) | supercell, mesh and strain | 26.99 − 28.18 | −1.19 |
| Volume expansion, first order (10⁻⁶/K) | the two theories | 28.02 − 28.18 | −0.16 |
| Volume expansion, first order (10⁻⁶/K) | the potential against DFT | 28.18 × (1.00²/0.99 − 1) | 0.28 |
| Volume expansion, quasi-harmonic over volume (10⁻⁶/K) | the two theories | 28.18 − 28.02 | 0.16 |
| Volume expansion, quasi-harmonic over volume (10⁻⁶/K) | the fit's range | 28.23 − 28.02 | 0.21 |
| Volume expansion, quasi-harmonic over volume (10⁻⁶/K) | the potential against DFT | 28.02 × (1.00²/0.99 − 1) | 0.28 |
| Grüneisen parameter, αBV/Cv | supercell, mesh and strain | 0.94 − 0.98 | −0.04 |
| Grüneisen parameter, αBV/Cv | the two theories | −0.16 × 0.0346, which is BV/Cv in 10⁶ K | −0.01 |
| Grüneisen parameter, αBV/Cv | the potential against DFT | 0.98 × (1.00/0.99 − 1) | 0.01 |
| Cp (J/(K mol of atoms)) | supercell, mesh and strain | 19.09 − 19.11 | −0.02 |
| Cp (J/(K mol of atoms)) | the expansion's bar | 2 × 1.23/38.31 × 0.17, which is Cp − Cv; 38.31 is the sum of the principal expansions without their signs | 0.01 |
| Vibrational entropy (J/(K mol of atoms)) | supercell, mesh and strain | 21.68 − 21.70 | −0.02 |
| Vibrational entropy (J/(K mol of atoms)) | the potential against DFT | 1.5R × ln 1.00 | 0.00 |
| Static bulk modulus (GPa) | supercell, mesh and strain | 77.53 − 77.46 | 0.07 |
| Static bulk modulus (GPa) | the potential against DFT | 77.46 × (1/1.00 − 1) | 0.00 |
| Bulk modulus, quasi-harmonic over volume (GPa) | the fit's range | 73.77 − 72.54 | 1.23 |
| Bulk modulus, quasi-harmonic over volume (GPa) | the potential against DFT | 72.54 × (1/1.00 − 1) | 0.00 |

A value's bar is the root of the sum of the squares of its changes, and at least one in the last place that is printed.

### Ordering F1-12

The ordering (P1, 45 atoms) was taken from DFT and relaxed again in the learned potential, since phonons need a structure at rest in the forces that are used. Its volume went from 14.258 to 14.098 Å³ per atom, a change of −1.1%, and the furthest that an atom moved within the cell was 0.083 Å. The conventional cell is then a = 8.182, b = 8.165 and c = 10.362 Å, with α = 72.6°, β = 84.9° and γ = 73.8°.

The force constants come from moving each of the 45 atoms of the primitive cell by ±0.02 Å along three axes, in a supercell of 2925 atoms whose shortest repeat is 37.3 Å. On a mesh of 8×8×6 wave vectors, which avoids Γ, the frequencies reach 27.20 THz and average 10.73 THz. The lowest is 0.19 THz, so none is imaginary.

The mesh's modes are spread as follows, per atom of the crystal. Each mode is divided among the elements by their shares of its kinetic energy.

| Frequency (THz) | All | Li | O | Rb | Ag | Sb | Tl |
| --- | --- | --- | --- | --- | --- | --- | --- |
| 0.00 to 0.91 | 0.0206 | 0.0001 | 0.0021 | 0.0019 | 0.0029 | 0.0048 | 0.0089 |
| 0.91 to 1.81 | 0.1590 | 0.0004 | 0.0112 | 0.0245 | 0.0303 | 0.0227 | 0.0699 |
| 1.81 to 2.72 | 0.2097 | 0.0007 | 0.0167 | 0.0627 | 0.0615 | 0.0367 | 0.0314 |
| 2.72 to 3.63 | 0.2029 | 0.0009 | 0.0240 | 0.0749 | 0.0321 | 0.0594 | 0.0115 |
| 3.63 to 4.53 | 0.1573 | 0.0010 | 0.0291 | 0.0277 | 0.0040 | 0.0878 | 0.0076 |
| 4.53 to 5.44 | 0.1132 | 0.0008 | 0.0360 | 0.0050 | 0.0010 | 0.0686 | 0.0017 |
| 5.44 to 6.35 | 0.0814 | 0.0012 | 0.0388 | 0.0011 | 0.0004 | 0.0392 | 0.0006 |
| 6.35 to 7.26 | 0.1223 | 0.0031 | 0.0705 | 0.0008 | 0.0003 | 0.0471 | 0.0005 |
| 7.26 to 8.16 | 0.1198 | 0.0046 | 0.0802 | 0.0004 | 0.0002 | 0.0343 | 0.0003 |
| 8.16 to 9.07 | 0.1155 | 0.0079 | 0.0729 | 0.0002 | 0.0001 | 0.0341 | 0.0002 |
| 9.07 to 9.98 | 0.1604 | 0.0138 | 0.1133 | 0.0002 | 0.0001 | 0.0329 | 0.0001 |
| 9.98 to 10.88 | 0.1295 | 0.0128 | 0.0884 | 0.0001 | 0.0001 | 0.0280 | 0.0001 |
| 10.88 to 11.79 | 0.1169 | 0.0164 | 0.0805 | 0.0001 | 0.0001 | 0.0197 | 0.0001 |
| 11.79 to 12.70 | 0.1041 | 0.0078 | 0.0853 | 0.0001 | 0.0000 | 0.0108 | 0.0001 |
| 12.70 to 13.60 | 0.1079 | 0.0044 | 0.0944 | 0.0000 | 0.0000 | 0.0089 | 0.0001 |
| 13.60 to 14.51 | 0.1209 | 0.0064 | 0.1059 | 0.0000 | 0.0000 | 0.0086 | 0.0000 |
| 14.51 to 15.42 | 0.1249 | 0.0112 | 0.1059 | 0.0000 | 0.0000 | 0.0077 | 0.0000 |
| 15.42 to 16.32 | 0.1197 | 0.0034 | 0.1064 | 0.0000 | 0.0000 | 0.0098 | 0.0000 |
| 16.32 to 17.23 | 0.1177 | 0.0035 | 0.1051 | 0.0000 | 0.0000 | 0.0090 | 0.0000 |
| 17.23 to 18.14 | 0.1204 | 0.0130 | 0.1010 | 0.0000 | 0.0000 | 0.0063 | 0.0001 |
| 18.14 to 19.05 | 0.1843 | 0.0133 | 0.1618 | 0.0000 | 0.0000 | 0.0091 | 0.0000 |
| 19.05 to 19.95 | 0.0806 | 0.0054 | 0.0696 | 0.0000 | 0.0000 | 0.0055 | 0.0000 |
| 19.95 to 20.86 | 0.0111 | 0.0005 | 0.0091 | 0.0000 | 0.0000 | 0.0014 | 0.0000 |
| 20.86 to 21.77 | 0.0222 | 0.0001 | 0.0211 | 0.0000 | 0.0000 | 0.0010 | 0.0000 |
| 21.77 to 22.67 | 0.0441 | 0.0002 | 0.0422 | 0.0000 | 0.0000 | 0.0018 | 0.0000 |
| 22.67 to 23.58 | 0.0448 | 0.0001 | 0.0432 | 0.0000 | 0.0000 | 0.0014 | 0.0000 |
| 23.58 to 24.49 | 0.0295 | 0.0001 | 0.0282 | 0.0000 | 0.0000 | 0.0012 | 0.0000 |
| 24.49 to 25.39 | 0.0369 | 0.0002 | 0.0354 | 0.0000 | 0.0000 | 0.0013 | 0.0000 |
| 25.39 to 26.30 | 0.0002 | 0.0000 | 0.0002 | 0.0000 | 0.0000 | 0.0000 | 0.0000 |
| 26.30 to 27.21 | 0.0222 | 0.0000 | 0.0214 | 0.0000 | 0.0000 | 0.0008 | 0.0000 |

#### Heat capacity and entropy

With x = hν/kT, a mode adds k·x²eˣ/(eˣ − 1)² to the heat capacity, k[x/(eˣ − 1) − ln(1 − e⁻ˣ)] to the entropy, and hν/2 + kT ln(1 − e⁻ˣ) to the free energy. These are averaged over the mesh, and given per atom. The mean square frequency is 158.40 THz², which corresponds to a Debye temperature of (h/k)·√(5⟨ν²⟩/3) = 780 K.

| T (K) | Free energy (meV) | Energy (meV) | Entropy (k) | Cv (k) | Cv (J/(g K)) |
| --- | --- | --- | --- | --- | --- |
| 0 | 66.59 | 66.59 | 0.0000 | 0.0000 | 0.0000 |
| 30 | 66.50 | 66.81 | 0.1201 | 0.2515 | 0.0388 |
| 40 | 66.36 | 67.09 | 0.2103 | 0.3801 | 0.0587 |
| 50 | 66.14 | 67.47 | 0.3080 | 0.4984 | 0.0770 |
| 75 | 65.20 | 68.83 | 0.5612 | 0.7626 | 0.1178 |
| 100 | 63.72 | 70.74 | 0.8141 | 1.0050 | 0.1552 |
| 125 | 61.70 | 73.15 | 1.0632 | 1.2336 | 0.1905 |
| 150 | 59.14 | 76.04 | 1.3071 | 1.4453 | 0.2232 |
| 200 | 52.49 | 83.07 | 1.7743 | 1.8052 | 0.2788 |
| 250 | 43.90 | 91.47 | 2.2080 | 2.0781 | 0.3209 |
| 300 | 33.52 | 100.88 | 2.6056 | 2.2790 | 0.3520 |
| 350 | 21.50 | 111.03 | 2.9685 | 2.4265 | 0.3748 |
| 400 | 7.98 | 121.73 | 3.3000 | 2.5360 | 0.3917 |
| 450 | −6.90 | 132.85 | 3.6037 | 2.6186 | 0.4044 |
| 500 | −23.04 | 144.27 | 3.8830 | 2.6818 | 0.4142 |
| 600 | −58.69 | 167.79 | 4.3804 | 2.7701 | 0.4278 |
| 700 | −98.34 | 191.92 | 4.8120 | 2.8268 | 0.4366 |
| 800 | −141.48 | 216.46 | 5.1921 | 2.8652 | 0.4425 |
| 900 | −187.71 | 241.27 | 5.5312 | 2.8923 | 0.4467 |
| 1000 | −236.71 | 266.29 | 5.8371 | 2.9120 | 0.4497 |

#### Stiffness

The cell was strained by ±0.6% in each of the six Voigt directions, with shears as engineering strains, and its atoms were relaxed each time. x, y and z are the Cartesian axes in which the conventional cell's unit vectors are a = (−0.278, −0.961, −0.002), b = (−1.000, −0.001, −0.001), c = (−0.298, −0.004, −0.954). Stresses are in GPa, and positive in tension.

| Strain | xx | yy | zz | yz | xz | xy | Energy (meV/atom) | Largest shift (Å) |
| --- | --- | --- | --- | --- | --- | --- | --- | --- |
| +xx | 1.306 | 0.294 | 0.324 | −0.055 | −0.123 | 0.100 | 0.346 | 0.028 |
| −xx | −1.317 | −0.308 | −0.337 | 0.055 | 0.124 | −0.103 | 0.347 | 0.029 |
| +yy | 0.294 | 0.575 | 0.518 | −0.195 | 0.056 | −0.049 | 0.152 | 0.023 |
| −yy | −0.310 | −0.596 | −0.536 | 0.195 | −0.057 | 0.048 | 0.156 | 0.021 |
| +zz | 0.324 | 0.519 | 0.796 | −0.374 | 0.079 | −0.125 | 0.211 | 0.018 |
| −zz | −0.336 | −0.534 | −0.812 | 0.377 | −0.078 | 0.133 | 0.214 | 0.019 |
| +yz | −0.057 | −0.196 | −0.377 | 0.466 | −0.138 | 0.092 | 0.123 | 0.010 |
| −yz | 0.053 | 0.195 | 0.373 | −0.466 | 0.136 | −0.090 | 0.123 | 0.009 |
| +xz | −0.122 | 0.055 | 0.077 | −0.137 | 0.392 | −0.208 | 0.104 | 0.011 |
| −xz | 0.124 | −0.058 | −0.080 | 0.137 | −0.392 | 0.208 | 0.104 | 0.011 |
| +xy | 0.101 | −0.051 | −0.132 | 0.090 | −0.208 | 0.290 | 0.077 | 0.011 |
| −xy | −0.102 | 0.048 | 0.126 | −0.092 | 0.209 | −0.289 | 0.076 | 0.010 |

Each column of the stiffness is the difference between two such stresses over 0.012. So C₁₁ = (1.306 − (−1.317))/0.012 = 218.6 GPa. Making the matrix symmetric and giving it the relaxed structure's symmetry changes no entry by more than 0.1 GPa.

| C (GPa) | xx | yy | zz | yz | xz | xy |
| --- | --- | --- | --- | --- | --- | --- |
| xx | 218.6 | 50.3 | 55.0 | −9.2 | −20.5 | 16.9 |
| yy | 50.3 | 97.5 | 87.8 | −32.6 | 9.4 | −8.2 |
| zz | 55.0 | 87.8 | 134.0 | −62.6 | 13.0 | −21.5 |
| yz | −9.2 | −32.6 | −62.6 | 77.7 | −22.8 | 15.2 |
| xz | −20.5 | 9.4 | 13.0 | −22.8 | 65.4 | −34.7 |
| xy | 16.9 | −8.2 | −21.5 | 15.2 | −34.7 | 48.3 |

Its least eigenvalue is 13.6 GPa, so it resists every strain. Its inverse is the compliance S, and one over the sum of S's upper left nine entries is the static bulk modulus under even pressure, 67.8 GPa.

#### Grüneisen parameters

The force constants were calculated again in each of the twelve strained cells. A mode with eigenvector e and angular frequency ω then has γᵢ = −⟨e|∂D/∂εᵢ|e⟩/(2ω²) = −∂ln ω/∂εᵢ, where D is the dynamical matrix, and its volume parameter is the mean of γ along x, y and z. The optical modes at Γ are these. Modes within 0.005 THz share their mean. No separate long-range electric term is added to the phonons, so the splitting of longitudinal from transverse optical modes is missing at Γ and rough near it.

| Mode | THz | Mostly | γ xx | γ yy | γ zz | γ volume |
| --- | --- | --- | --- | --- | --- | --- |
| 4 | 1.07 | Tl 80% | 3.48 | 1.47 | 1.31 | 2.09 |
| 5 | 1.19 | Tl 44% | 1.53 | −0.73 | −1.30 | −0.16 |
| 6 | 1.39 | Tl 64% | 1.40 | 2.53 | 0.28 | 1.40 |
| 7 | 1.52 | Tl 66% | 0.73 | 1.13 | 1.72 | 1.19 |
| 8 | 1.65 | Ag 40% | 1.36 | 1.82 | 0.12 | 1.10 |
| 9 | 1.67 | Tl 37% | 1.37 | 1.80 | 0.56 | 1.24 |
| 10 | 1.89 | Tl 41% | 0.71 | 1.64 | 0.88 | 1.08 |
| 11 | 1.97 | Ag 56% | 0.39 | 0.18 | 0.85 | 0.47 |
| 12 | 2.10 | Ag 41% | 3.62 | 3.86 | 2.12 | 3.20 |
| 13 | 2.18 | Tl 37% | 1.29 | 1.90 | 1.14 | 1.44 |
| 14 | 2.30 | Rb 36% | 2.95 | 3.21 | 2.14 | 2.76 |
| 15 | 2.44 | Ag 42% | 2.72 | 2.00 | 2.29 | 2.34 |
| 16 | 2.47 | Ag 43% | 3.28 | 2.95 | 2.58 | 2.94 |
| 17 | 2.68 | Rb 65% | 1.52 | 1.68 | 1.32 | 1.51 |
| 18 | 2.77 | Rb 55% | 1.58 | 2.23 | 1.62 | 1.81 |
| 19 | 2.81 | Ag 60% | 1.49 | 1.40 | 1.85 | 1.58 |
| 20 | 2.81 | Ag 42% | 1.49 | 1.40 | 1.85 | 1.58 |
| 21 | 3.02 | Rb 57% | 2.25 | 1.18 | 2.26 | 1.90 |
| 22 | 3.07 | Rb 59% | 1.09 | 1.86 | 1.75 | 1.57 |
| 23 | 3.13 | Rb 48% | 2.30 | 1.06 | 2.09 | 1.81 |
| 24 | 3.21 | Sb 46% | 1.20 | 1.63 | 1.37 | 1.40 |
| 25 | 3.40 | Sb 35% | 1.38 | 0.66 | 1.65 | 1.23 |
| 26 | 3.49 | Rb 55% | 1.13 | 1.34 | 1.12 | 1.20 |
| 27 | 3.75 | Sb 53% | 1.32 | 1.59 | 0.68 | 1.20 |
| 28 | 3.96 | Sb 57% | 0.58 | 1.10 | 1.26 | 0.98 |
| 29 | 4.06 | Sb 39% | 1.12 | 1.22 | 1.40 | 1.25 |
| 30 | 4.18 | Sb 65% | 0.50 | 0.44 | 0.49 | 0.48 |
| 31 | 4.21 | Sb 67% | −0.25 | 1.02 | 0.91 | 0.56 |
| 32 | 4.36 | Sb 64% | 0.63 | 0.81 | 0.82 | 0.76 |
| 33 | 4.41 | Sb 77% | 0.31 | 0.49 | 0.49 | 0.43 |
| 34 | 4.49 | Sb 71% | 0.20 | 0.42 | 0.43 | 0.35 |
| 35 | 4.61 | Sb 62% | 0.18 | 0.45 | 0.70 | 0.44 |
| 36 | 4.63 | Sb 68% | 0.30 | 0.50 | 0.50 | 0.43 |
| 37 | 4.93 | Sb 60% | 0.18 | 0.97 | 0.79 | 0.65 |
| 38 | 5.44 | O 54% | 0.00 | 0.71 | 0.40 | 0.37 |
| 39 | 5.66 | O 50% | 0.41 | 0.32 | 0.30 | 0.35 |
| 40 | 5.76 | Sb 55% | 0.35 | 0.37 | 0.16 | 0.29 |
| 41 | 5.86 | O 50% | 0.08 | 0.46 | 0.70 | 0.41 |
| 42 | 6.07 | Sb 64% | 0.56 | 0.51 | 0.63 | 0.57 |
| 43 | 6.14 | Sb 49% | −0.01 | 0.62 | 0.84 | 0.48 |
| 44 | 6.46 | Sb 54% | 0.88 | 0.35 | 0.37 | 0.53 |
| 45 | 6.63 | Sb 48% | 0.73 | 0.36 | 0.55 | 0.55 |
| 46 | 6.66 | O 73% | 1.82 | 0.37 | 0.69 | 0.96 |
| 47 | 6.79 | O 82% | 0.20 | 0.24 | 0.21 | 0.22 |
| 48 | 7.22 | Sb 52% | 0.87 | 0.43 | 0.61 | 0.64 |
| 49 | 7.25 | O 73% | 0.57 | 0.27 | 0.61 | 0.48 |
| 50 | 7.50 | O 66% | 0.88 | 0.30 | 0.76 | 0.65 |
| 51 | 7.60 | O 75% | −0.14 | 0.43 | 0.65 | 0.31 |
| 52 | 7.75 | O 76% | 0.46 | 0.25 | 0.49 | 0.40 |
| 53 | 7.99 | O 64% | 1.31 | 0.10 | 0.37 | 0.60 |
| 54 | 8.16 | O 74% | 0.67 | 0.44 | 0.64 | 0.58 |
| 55 | 8.48 | O 60% | 0.99 | 0.40 | 0.43 | 0.61 |
| 56 | 8.68 | Sb 42% | −1.13 | 0.45 | 0.69 | 0.01 |
| 57 | 8.80 | O 77% | 1.35 | 0.40 | 0.84 | 0.86 |
| 58 | 8.83 | O 65% | −0.07 | 0.41 | 0.57 | 0.30 |
| 59 | 9.12 | O 62% | 0.36 | 0.42 | 0.54 | 0.44 |
| 60 | 9.15 | O 76% | 0.91 | 0.44 | 0.63 | 0.66 |
| 61 | 9.22 | O 61% | 0.64 | 0.31 | 0.47 | 0.47 |
| 62 | 9.42 | O 88% | 0.43 | 0.39 | 0.55 | 0.45 |
| 63 | 9.47 | O 72% | 0.97 | 0.46 | 0.35 | 0.59 |
| 64 | 9.62 | O 77% | 0.94 | 0.36 | 0.06 | 0.45 |
| 65 | 9.70 | O 87% | 1.36 | 0.58 | 0.60 | 0.85 |
| 66 | 9.85 | O 69% | 0.70 | 0.50 | 0.53 | 0.58 |
| 67 | 9.99 | O 45% | −0.25 | 0.61 | 0.71 | 0.36 |
| 68 | 10.07 | O 57% | 0.36 | 0.59 | 0.63 | 0.53 |
| 69 | 10.33 | O 74% | 1.05 | 0.56 | 0.69 | 0.77 |
| 70 | 10.51 | O 71% | 1.61 | 0.44 | 0.45 | 0.83 |
| 71 | 10.62 | O 81% | 1.15 | 0.52 | 0.52 | 0.73 |
| 72 | 10.66 | O 83% | 1.07 | 0.42 | 0.41 | 0.64 |
| 73 | 10.81 | O 54% | 0.53 | 0.34 | 0.53 | 0.47 |
| 74 | 10.94 | O 53% | 0.46 | 0.49 | 0.52 | 0.49 |
| 75 | 11.13 | O 52% | 0.39 | 0.61 | 0.60 | 0.53 |
| 76 | 11.28 | O 81% | 1.16 | 0.52 | 0.52 | 0.74 |
| 77 | 11.43 | O 85% | 1.82 | 0.51 | 0.69 | 1.01 |
| 78 | 11.61 | O 86% | 1.37 | 0.49 | 0.54 | 0.80 |
| 79 | 11.84 | O 59% | 0.51 | 0.00 | 0.50 | 0.34 |
| 80 | 12.40 | O 82% | 0.66 | 0.62 | 0.64 | 0.64 |
| 81 | 12.66 | O 90% | 0.86 | 0.62 | 0.71 | 0.73 |
| 82 | 12.70 | O 90% | 0.79 | 0.67 | 0.59 | 0.69 |
| 83 | 12.94 | O 84% | 0.77 | 0.60 | 0.78 | 0.72 |
| 84 | 13.18 | O 91% | 0.81 | 1.12 | 1.15 | 1.03 |
| 85 | 13.21 | O 75% | 0.67 | 0.55 | 0.66 | 0.63 |
| 86 | 13.40 | O 91% | 1.18 | 0.73 | 0.79 | 0.90 |
| 87 | 13.60 | O 88% | 0.89 | 0.79 | 0.90 | 0.86 |
| 88 | 13.78 | O 93% | 0.55 | 0.82 | 1.12 | 0.83 |
| 89 | 14.15 | O 82% | 0.44 | 0.27 | 0.78 | 0.50 |
| 90 | 14.16 | O 82% | 0.35 | 0.68 | 0.87 | 0.64 |
| 91 | 14.30 | O 87% | 0.56 | 0.90 | 1.00 | 0.82 |
| 92 | 14.37 | O 88% | 0.73 | 0.93 | 1.00 | 0.89 |
| 93 | 14.60 | O 92% | 0.52 | 0.88 | 1.16 | 0.85 |
| 94 | 14.71 | O 93% | 0.64 | 0.84 | 1.05 | 0.84 |
| 95 | 15.00 | O 92% | 0.59 | 0.79 | 1.15 | 0.84 |
| 96 | 15.06 | O 53% | −0.05 | −0.09 | −0.05 | −0.06 |
| 97 | 15.26 | O 92% | 0.60 | 0.80 | 1.22 | 0.88 |
| 98 | 15.45 | O 92% | 0.97 | 0.88 | 1.09 | 0.98 |
| 99 | 15.62 | O 89% | 0.74 | 0.93 | 1.31 | 0.99 |
| 100 | 15.78 | O 94% | 0.78 | 0.92 | 1.11 | 0.94 |
| 101 | 16.02 | O 86% | 0.56 | 0.62 | 0.97 | 0.72 |
| 102 | 16.10 | O 90% | 0.80 | 0.71 | 1.18 | 0.89 |
| 103 | 16.20 | O 90% | 0.77 | 0.89 | 1.22 | 0.96 |
| 104 | 16.45 | O 89% | 0.48 | 0.66 | 1.13 | 0.76 |
| 105 | 16.60 | O 87% | 0.57 | 0.93 | 1.13 | 0.88 |
| 106 | 16.69 | O 85% | 0.62 | 0.84 | 1.02 | 0.83 |
| 107 | 16.93 | O 84% | 0.46 | 0.84 | 1.06 | 0.79 |
| 108 | 16.98 | O 86% | 0.52 | 0.77 | 0.96 | 0.75 |
| 109 | 17.25 | O 90% | 0.57 | 0.75 | 1.06 | 0.79 |
| 110 | 17.55 | O 92% | 0.71 | 0.74 | 1.02 | 0.82 |
| 111 | 17.63 | O 93% | 0.96 | 0.75 | 1.12 | 0.94 |
| 112 | 17.69 | O 79% | 0.74 | 0.83 | 0.90 | 0.82 |
| 113 | 17.95 | O 88% | 0.90 | 0.84 | 0.92 | 0.89 |
| 114 | 18.00 | O 66% | 0.91 | 1.05 | 0.79 | 0.92 |
| 115 | 18.16 | O 88% | 0.56 | 0.67 | 0.77 | 0.67 |
| 116 | 18.17 | O 76% | 0.85 | 0.72 | 0.61 | 0.73 |
| 117 | 18.45 | O 95% | 0.62 | 0.62 | 0.85 | 0.70 |
| 118 | 18.50 | O 89% | 0.58 | 0.70 | 0.85 | 0.71 |
| 119 | 18.56 | O 87% | 0.61 | 0.64 | 0.89 | 0.71 |
| 120 | 18.64 | O 92% | 0.42 | 0.71 | 0.82 | 0.65 |
| 121 | 18.75 | O 94% | 0.49 | 0.70 | 0.87 | 0.69 |
| 122 | 18.93 | O 90% | 0.65 | 0.78 | 0.90 | 0.78 |
| 123 | 19.04 | O 81% | 0.66 | 0.75 | 0.88 | 0.76 |
| 124 | 19.20 | O 87% | 0.72 | 0.76 | 0.98 | 0.82 |
| 125 | 19.28 | O 89% | 0.73 | 0.73 | 0.97 | 0.81 |
| 126 | 19.61 | O 86% | 0.72 | 0.77 | 0.99 | 0.83 |
| 127 | 21.45 | O 95% | 2.15 | 0.55 | 0.71 | 1.14 |
| 128 | 22.28 | O 95% | 2.06 | 0.67 | 0.65 | 1.13 |
| 129 | 22.38 | O 96% | 2.17 | 0.70 | 0.57 | 1.14 |
| 130 | 23.06 | O 96% | 2.10 | 0.55 | 0.67 | 1.11 |
| 131 | 23.32 | O 98% | 1.96 | 0.61 | 0.61 | 1.06 |
| 132 | 23.85 | O 95% | 2.33 | 0.50 | 0.60 | 1.14 |
| 133 | 24.31 | O 97% | 2.25 | 0.36 | 0.38 | 1.00 |
| 134 | 24.76 | O 97% | 1.84 | 0.28 | 0.64 | 0.92 |
| 135 | 26.55 | O 97% | 2.41 | 0.26 | 0.49 | 1.05 |

Over the whole mesh, with the branches numbered by frequency at each wave vector:

| Branch | Range (THz) | Mean γ | Its standard deviation | Heat capacity at 300 K (k) | Mostly |
| --- | --- | --- | --- | --- | --- |
| 1 | 0.19 to 0.98 | 0.31 | 0.62 | 0.999 | Tl 49% |
| 2 | 0.36 to 1.10 | 1.23 | 0.73 | 0.998 | Tl 64% |
| 3 | 0.50 to 1.36 | 1.02 | 0.59 | 0.997 | Tl 48% |
| 4 | 1.08 to 1.44 | 0.98 | 0.42 | 0.996 | Tl 61% |
| 5 | 1.21 to 1.53 | 0.59 | 0.40 | 0.996 | Tl 44% |
| 6 | 1.39 to 1.69 | 0.93 | 0.34 | 0.995 | Tl 45% |
| 7 | 1.51 to 1.75 | 1.28 | 0.53 | 0.994 | Rb 34% |
| 8 | 1.61 to 1.90 | 1.45 | 0.54 | 0.994 | Rb 31% |
| 9 | 1.69 to 1.98 | 1.19 | 0.55 | 0.993 | Ag 30% |
| 10 | 1.86 to 2.04 | 1.27 | 0.47 | 0.992 | Ag 37% |
| 11 | 1.95 to 2.17 | 1.41 | 0.58 | 0.991 | Ag 37% |
| 12 | 2.03 to 2.26 | 2.02 | 0.60 | 0.990 | Ag 32% |
| 13 | 2.13 to 2.41 | 2.18 | 0.54 | 0.989 | Ag 29% |
| 14 | 2.22 to 2.46 | 2.33 | 0.56 | 0.988 | Ag 32% |
| 15 | 2.35 to 2.56 | 2.21 | 0.47 | 0.987 | Rb 35% |
| 16 | 2.43 to 2.65 | 2.13 | 0.47 | 0.986 | Rb 42% |
| 17 | 2.53 to 2.76 | 1.74 | 0.41 | 0.985 | Rb 47% |
| 18 | 2.60 to 2.82 | 1.59 | 0.41 | 0.984 | Rb 43% |
| 19 | 2.72 to 2.86 | 1.37 | 0.34 | 0.984 | Ag 34% |
| 20 | 2.78 to 2.94 | 1.18 | 0.30 | 0.983 | Ag 38% |
| 21 | 2.86 to 3.03 | 1.35 | 0.31 | 0.982 | Rb 40% |
| 22 | 2.94 to 3.11 | 1.54 | 0.28 | 0.981 | Rb 49% |
| 23 | 2.98 to 3.24 | 1.58 | 0.31 | 0.979 | Rb 47% |
| 24 | 3.12 to 3.40 | 1.40 | 0.33 | 0.978 | Rb 40% |
| 25 | 3.21 to 3.51 | 1.28 | 0.33 | 0.976 | Sb 39% |
| 26 | 3.33 to 3.68 | 1.07 | 0.33 | 0.975 | Sb 46% |
| 27 | 3.46 to 3.84 | 1.04 | 0.31 | 0.973 | Sb 49% |
| 28 | 3.55 to 3.99 | 0.95 | 0.36 | 0.971 | Sb 53% |
| 29 | 3.71 to 4.15 | 0.89 | 0.29 | 0.968 | Sb 55% |
| 30 | 3.87 to 4.24 | 1.00 | 0.23 | 0.966 | Sb 51% |
| 31 | 4.02 to 4.36 | 0.99 | 0.25 | 0.964 | Sb 53% |
| 32 | 4.08 to 4.44 | 0.83 | 0.19 | 0.962 | Sb 59% |
| 33 | 4.20 to 4.52 | 0.73 | 0.21 | 0.960 | Sb 61% |
| 34 | 4.28 to 4.69 | 0.60 | 0.23 | 0.958 | Sb 65% |
| 35 | 4.46 to 4.86 | 0.52 | 0.21 | 0.955 | Sb 65% |
| 36 | 4.64 to 4.94 | 0.43 | 0.16 | 0.952 | Sb 66% |
| 37 | 4.82 to 5.15 | 0.41 | 0.15 | 0.949 | Sb 63% |
| 38 | 5.07 to 5.55 | 0.36 | 0.11 | 0.944 | Sb 61% |
| 39 | 5.16 to 5.68 | 0.43 | 0.12 | 0.940 | O 53% |
| 40 | 5.26 to 5.92 | 0.47 | 0.16 | 0.936 | Sb 49% |
| 41 | 5.51 to 6.15 | 0.47 | 0.15 | 0.930 | Sb 50% |
| 42 | 5.88 to 6.40 | 0.47 | 0.11 | 0.924 | Sb 48% |
| 43 | 6.11 to 6.56 | 0.48 | 0.12 | 0.919 | O 49% |
| 44 | 6.35 to 6.70 | 0.50 | 0.09 | 0.914 | O 53% |
| 45 | 6.58 to 6.86 | 0.55 | 0.08 | 0.909 | O 62% |
| 46 | 6.64 to 7.06 | 0.55 | 0.10 | 0.905 | O 56% |
| 47 | 6.78 to 7.20 | 0.47 | 0.15 | 0.902 | O 65% |
| 48 | 6.96 to 7.34 | 0.57 | 0.09 | 0.897 | O 57% |
| 49 | 7.22 to 7.52 | 0.56 | 0.09 | 0.893 | O 66% |
| 50 | 7.31 to 7.59 | 0.56 | 0.11 | 0.889 | O 64% |
| 51 | 7.44 to 7.78 | 0.54 | 0.13 | 0.884 | O 70% |
| 52 | 7.67 to 7.92 | 0.49 | 0.09 | 0.881 | O 71% |
| 53 | 7.80 to 8.17 | 0.51 | 0.08 | 0.875 | O 67% |
| 54 | 7.93 to 8.36 | 0.55 | 0.08 | 0.869 | O 63% |
| 55 | 8.25 to 8.55 | 0.61 | 0.09 | 0.862 | O 63% |
| 56 | 8.34 to 8.70 | 0.48 | 0.13 | 0.857 | O 59% |
| 57 | 8.53 to 8.89 | 0.54 | 0.10 | 0.852 | O 63% |
| 58 | 8.63 to 9.04 | 0.56 | 0.15 | 0.848 | O 64% |
| 59 | 8.88 to 9.17 | 0.56 | 0.15 | 0.842 | O 67% |
| 60 | 9.11 to 9.31 | 0.49 | 0.12 | 0.837 | O 69% |
| 61 | 9.23 to 9.44 | 0.44 | 0.15 | 0.834 | O 77% |
| 62 | 9.34 to 9.53 | 0.46 | 0.13 | 0.830 | O 77% |
| 63 | 9.45 to 9.63 | 0.51 | 0.15 | 0.826 | O 72% |
| 64 | 9.55 to 9.77 | 0.48 | 0.19 | 0.823 | O 67% |
| 65 | 9.62 to 9.91 | 0.65 | 0.19 | 0.819 | O 71% |
| 66 | 9.79 to 10.05 | 0.46 | 0.13 | 0.814 | O 61% |
| 67 | 9.95 to 10.21 | 0.41 | 0.13 | 0.809 | O 63% |
| 68 | 10.01 to 10.46 | 0.54 | 0.10 | 0.804 | O 69% |
| 69 | 10.21 to 10.56 | 0.62 | 0.19 | 0.797 | O 69% |
| 70 | 10.37 to 10.77 | 0.78 | 0.16 | 0.792 | O 74% |
| 71 | 10.52 to 10.90 | 0.83 | 0.12 | 0.787 | O 71% |
| 72 | 10.73 to 11.04 | 0.70 | 0.20 | 0.782 | O 65% |
| 73 | 10.83 to 11.22 | 0.56 | 0.17 | 0.777 | O 61% |
| 74 | 10.95 to 11.42 | 0.58 | 0.13 | 0.773 | O 68% |
| 75 | 11.11 to 11.52 | 0.53 | 0.11 | 0.766 | O 60% |
| 76 | 11.16 to 11.70 | 0.62 | 0.11 | 0.761 | O 74% |
| 77 | 11.38 to 11.93 | 0.77 | 0.15 | 0.753 | O 82% |
| 78 | 11.65 to 12.12 | 0.66 | 0.09 | 0.746 | O 79% |
| 79 | 11.85 to 12.32 | 0.66 | 0.11 | 0.739 | O 80% |
| 80 | 12.17 to 12.52 | 0.67 | 0.05 | 0.731 | O 83% |
| 81 | 12.35 to 12.66 | 0.67 | 0.05 | 0.725 | O 83% |
| 82 | 12.53 to 12.85 | 0.68 | 0.06 | 0.717 | O 87% |
| 83 | 12.76 to 13.11 | 0.75 | 0.10 | 0.709 | O 88% |
| 84 | 13.03 to 13.23 | 0.94 | 0.14 | 0.702 | O 88% |
| 85 | 13.14 to 13.39 | 0.74 | 0.11 | 0.697 | O 83% |
| 86 | 13.31 to 13.70 | 0.84 | 0.11 | 0.688 | O 90% |
| 87 | 13.45 to 13.78 | 0.82 | 0.14 | 0.684 | O 88% |
| 88 | 13.62 to 13.96 | 0.80 | 0.14 | 0.676 | O 86% |
| 89 | 13.75 to 14.15 | 0.79 | 0.14 | 0.670 | O 88% |
| 90 | 14.11 to 14.26 | 0.59 | 0.10 | 0.663 | O 85% |
| 91 | 14.21 to 14.34 | 0.74 | 0.13 | 0.659 | O 88% |
| 92 | 14.33 to 14.56 | 0.90 | 0.06 | 0.653 | O 91% |
| 93 | 14.51 to 14.72 | 0.81 | 0.08 | 0.646 | O 91% |
| 94 | 14.65 to 14.92 | 0.84 | 0.09 | 0.640 | O 89% |
| 95 | 14.89 to 15.12 | 0.62 | 0.24 | 0.632 | O 79% |
| 96 | 15.04 to 15.25 | 0.60 | 0.25 | 0.627 | O 78% |
| 97 | 15.16 to 15.46 | 0.76 | 0.14 | 0.623 | O 85% |
| 98 | 15.24 to 15.59 | 0.82 | 0.09 | 0.617 | O 88% |
| 99 | 15.44 to 15.72 | 0.88 | 0.05 | 0.610 | O 89% |
| 100 | 15.67 to 15.98 | 0.86 | 0.06 | 0.603 | O 89% |
| 101 | 15.83 to 16.07 | 0.87 | 0.06 | 0.597 | O 89% |
| 102 | 15.91 to 16.23 | 0.83 | 0.07 | 0.591 | O 89% |
| 103 | 16.13 to 16.50 | 0.82 | 0.07 | 0.585 | O 89% |
| 104 | 16.25 to 16.60 | 0.85 | 0.07 | 0.580 | O 88% |
| 105 | 16.46 to 16.77 | 0.83 | 0.06 | 0.573 | O 89% |
| 106 | 16.65 to 16.93 | 0.86 | 0.06 | 0.567 | O 91% |
| 107 | 16.79 to 17.10 | 0.84 | 0.05 | 0.561 | O 88% |
| 108 | 16.93 to 17.25 | 0.83 | 0.04 | 0.554 | O 89% |
| 109 | 17.07 to 17.50 | 0.82 | 0.06 | 0.548 | O 90% |
| 110 | 17.32 to 17.58 | 0.85 | 0.06 | 0.542 | O 90% |
| 111 | 17.41 to 17.78 | 0.89 | 0.07 | 0.537 | O 86% |
| 112 | 17.65 to 17.98 | 0.92 | 0.13 | 0.530 | O 75% |
| 113 | 17.82 to 18.09 | 0.80 | 0.09 | 0.524 | O 81% |
| 114 | 18.01 to 18.24 | 0.72 | 0.09 | 0.518 | O 84% |
| 115 | 18.11 to 18.37 | 0.72 | 0.07 | 0.514 | O 83% |
| 116 | 18.17 to 18.42 | 0.69 | 0.06 | 0.510 | O 86% |
| 117 | 18.37 to 18.54 | 0.69 | 0.05 | 0.506 | O 88% |
| 118 | 18.48 to 18.66 | 0.67 | 0.04 | 0.503 | O 89% |
| 119 | 18.55 to 18.73 | 0.69 | 0.04 | 0.500 | O 89% |
| 120 | 18.64 to 18.84 | 0.71 | 0.04 | 0.497 | O 89% |
| 121 | 18.75 to 19.01 | 0.73 | 0.04 | 0.492 | O 89% |
| 122 | 18.90 to 19.14 | 0.73 | 0.02 | 0.487 | O 90% |
| 123 | 18.98 to 19.25 | 0.77 | 0.03 | 0.484 | O 87% |
| 124 | 19.12 to 19.47 | 0.80 | 0.03 | 0.477 | O 87% |
| 125 | 19.29 to 19.91 | 0.82 | 0.03 | 0.466 | O 85% |
| 126 | 19.58 to 20.83 | 0.82 | 0.03 | 0.453 | O 84% |
| 127 | 21.28 to 21.60 | 1.18 | 0.05 | 0.408 | O 95% |
| 128 | 22.29 to 22.56 | 1.13 | 0.02 | 0.377 | O 95% |
| 129 | 22.39 to 22.68 | 1.09 | 0.03 | 0.373 | O 96% |
| 130 | 23.02 to 23.29 | 1.12 | 0.02 | 0.355 | O 96% |
| 131 | 23.32 to 23.48 | 1.08 | 0.01 | 0.348 | O 97% |
| 132 | 23.85 to 24.22 | 1.08 | 0.03 | 0.330 | O 95% |
| 133 | 24.32 to 24.84 | 0.96 | 0.03 | 0.315 | O 96% |
| 134 | 24.76 to 25.50 | 0.95 | 0.02 | 0.306 | O 96% |
| 135 | 26.56 to 27.20 | 1.05 | 0.01 | 0.260 | O 96% |

#### Expansion to first order

Warming at a fixed cell builds up a thermal pressure, positive in compression, whose slope with temperature is Σ c·γᵢ/V over the modes, where c is a mode's heat capacity. Letting the cell yield turns that into α = S·Σ c·γ/V. At 300 K, Cv = 2.2790 k per atom and V = 14.098 Å³ per atom, so Cv/V = 2.2318 MPa/K.

| Direction | γ, weighted by heat capacity | Thermal pressure's slope (MPa/K) | α (10⁻⁶/K) |
| --- | --- | --- | --- |
| xx | 0.888 | 1.981 | 4.88 |
| yy | 0.833 | 1.860 | 12.65 |
| zz | 0.867 | 1.936 | 7.04 |
| yz | −0.131 | −0.293 | 7.94 |
| xz | −0.046 | −0.104 | −4.70 |
| xy | −0.122 | −0.272 | −7.92 |

The first three add up to a volume coefficient of 24.6×10⁻⁶/K, and the shears are engineering strains. The tensor's principal values are 3.0, 5.0, 16.5×10⁻⁶/K. Zero-point motion alone swells the static cell by 0.61% in volume. The heat capacity at constant pressure adds T·V·α·C·α, which is 0.0144 k per atom at 300 K.

| T (K) | γ = αBV/Cv | α along a (10⁻⁶/K) | along b | along c | α volume | Volume over the static one (%) | Cp (J/(K mol of atoms)) |
| --- | --- | --- | --- | --- | --- | --- | --- |
| 30 | 1.270 | 2.83 | 0.59 | −0.64 | 4.61 | 0.618 | 2.092 |
| 40 | 1.299 | 4.13 | 0.84 | −0.17 | 7.13 | 0.624 | 3.162 |
| 50 | 1.274 | 5.03 | 1.04 | 0.42 | 9.17 | 0.632 | 4.147 |
| 75 | 1.150 | 6.31 | 1.47 | 1.66 | 12.67 | 0.660 | 6.349 |
| 100 | 1.032 | 7.04 | 1.91 | 2.52 | 14.98 | 0.694 | 8.371 |
| 125 | 0.944 | 7.59 | 2.37 | 3.17 | 16.83 | 0.734 | 10.280 |
| 150 | 0.882 | 8.07 | 2.82 | 3.69 | 18.42 | 0.778 | 12.051 |
| 200 | 0.808 | 8.88 | 3.64 | 4.51 | 21.07 | 0.877 | 15.067 |
| 250 | 0.769 | 9.50 | 4.33 | 5.11 | 23.08 | 0.988 | 17.366 |
| 300 | 0.746 | 9.95 | 4.87 | 5.53 | 24.58 | 1.107 | 19.069 |
| 350 | 0.733 | 10.29 | 5.29 | 5.84 | 25.68 | 1.233 | 20.329 |
| 400 | 0.723 | 10.53 | 5.62 | 6.06 | 26.50 | 1.364 | 21.274 |
| 450 | 0.717 | 10.72 | 5.87 | 6.23 | 27.13 | 1.498 | 21.995 |
| 500 | 0.713 | 10.86 | 6.07 | 6.35 | 27.61 | 1.635 | 22.555 |
| 600 | 0.707 | 11.05 | 6.35 | 6.53 | 28.28 | 1.914 | 23.357 |
| 700 | 0.703 | 11.18 | 6.54 | 6.64 | 28.71 | 2.199 | 23.896 |
| 800 | 0.701 | 11.26 | 6.66 | 6.71 | 29.00 | 2.488 | 24.281 |
| 900 | 0.699 | 11.32 | 6.75 | 6.76 | 29.21 | 2.779 | 24.571 |
| 1000 | 0.698 | 11.37 | 6.82 | 6.80 | 29.36 | 3.072 | 24.800 |

Under 30 K the mesh is too coarse for the few modes that count.

#### The quasi-harmonic approximation over volume

At each of these volumes the cell's shape and the atoms were relaxed in the static potential, and the phonons were calculated again. Energies are in meV per atom, the static one being measured from the static minimum.

| Change (%) | Volume (Å³/atom) | Static energy | Static pressure (GPa) | Lowest mode (THz) | Mean (THz) | Phonons' free energy at 0 K | 300 K | 600 K | 900 K | In the fit |
| --- | --- | --- | --- | --- | --- | --- | --- | --- | --- | --- |
| −3.5 | 13.605 | 4.00 | 2.706 | 0.20 | 10.961 | 68.00 | 36.05 | −54.33 | −181.38 | yes |
| −2.0 | 13.816 | 1.26 | 1.465 | 0.19 | 10.860 | 67.37 | 34.92 | −56.27 | −184.19 | yes |
| −1.0 | 13.957 | 0.31 | 0.705 | 0.19 | 10.796 | 66.97 | 34.21 | −57.49 | −185.96 | yes |
| 0.0 | 14.098 | 0.00 | 0.000 | 0.18 | 10.735 | 66.59 | 33.52 | −58.69 | −187.71 | yes |
| 1.0 | 14.239 | 0.29 | −0.652 | 0.18 | 10.676 | 66.23 | 32.82 | −59.91 | −189.48 | yes |
| 2.0 | 14.380 | 1.13 | −1.236 | 0.17 | 10.621 | 65.89 | 32.17 | −61.06 | −191.16 | yes |
| 3.5 | 14.592 | 3.27 | −1.994 | 0.17 | 10.548 | 65.43 | 31.26 | −62.66 | −193.49 | yes |
| 5.0 | 14.803 | 6.34 | −2.626 | 0.16 | 10.485 | 65.05 | 30.47 | −64.06 | −195.53 | yes |
| 7.0 | 15.085 | 11.56 | −3.282 | 0.15 | 10.416 | 64.62 | 29.50 | −65.79 | −198.07 | yes |
| 9.5 | 15.438 | 19.36 | −3.737 | 0.10 | 10.371 | 64.33 | 28.84 | −66.96 | −199.77 | yes |

The static energy is fitted by a third-order Birch–Murnaghan curve, which gives the calculated pressures within 0.12 GPa, and the phonons' free energy by a parabola, which misses it at 300 K by at most 0.126 meV per atom. Their sum F is least at the equilibrium volume. There B = V·∂²F/∂V², α = (∂s/∂V)/B with s the entropy, and Cp = Cv + T·V·B·α².

| T (K) | Volume (Å³/atom) | B (GPa) | α volume (10⁻⁶/K) | The same to first order | Cp (J/(K mol of atoms)) |
| --- | --- | --- | --- | --- | --- |
| 0 | 14.1790 | 66.8 | 0.0 | 0.0 | 0.000 |
| 50 | 14.1822 | 66.7 | 10.7 | 9.2 | 4.187 |
| 75 | 14.1863 | 66.6 | 14.3 | 12.7 | 6.384 |
| 100 | 14.1918 | 66.4 | 16.6 | 15.0 | 8.407 |
| 125 | 14.1982 | 66.2 | 18.4 | 16.8 | 10.320 |
| 150 | 14.2051 | 66.1 | 20.0 | 18.4 | 12.094 |
| 200 | 14.2202 | 65.8 | 22.5 | 21.1 | 15.115 |
| 250 | 14.2372 | 65.4 | 24.4 | 23.1 | 17.413 |
| 300 | 14.2551 | 65.1 | 25.8 | 24.6 | 19.110 |
| 350 | 14.2738 | 64.8 | 26.8 | 25.7 | 20.363 |
| 400 | 14.2931 | 64.5 | 27.5 | 26.5 | 21.298 |
| 450 | 14.3128 | 64.2 | 28.0 | 27.1 | 22.009 |
| 500 | 14.3330 | 63.9 | 28.3 | 27.6 | 22.558 |
| 600 | 14.3737 | 63.4 | 28.6 | 28.3 | 23.336 |
| 700 | 14.4154 | 62.9 | 28.7 | 28.7 | 23.848 |
| 800 | 14.4567 | 62.5 | 28.6 | 29.0 | 24.205 |
| 900 | 14.4979 | 62.1 | 28.4 | 29.2 | 24.465 |
| 1000 | 14.5391 | 61.8 | 28.1 | 29.4 | 24.661 |

#### Error bars

The first-order calculation was repeated with a supercell of 1350 atoms, a mesh of 6×6×4 and strains of ±1.0%. Its lowest mode is 0.06 THz. At 300 K the two runs give the following.

| Run | α along a (10⁻⁶/K) | along b | along c | α volume | γ = αBV/Cv | Static B (GPa) | Cp (J/(K mol of atoms)) | Entropy (J/(K mol of atoms)) |
| --- | --- | --- | --- | --- | --- | --- | --- | --- |
| Main | 9.95 | 4.87 | 5.53 | 24.58 | 0.75 | 67.79 | 19.07 | 21.66 |
| Repeated | 13.30 | 4.68 | 1.72 | 24.88 | 0.75 | 67.70 | 19.07 | 21.66 |

The fit over volume was repeated without an outer volume.

| Fit | B (GPa) | α volume (10⁻⁶/K) |
| --- | --- | --- |
| All volumes | 65.13 | 25.82 |
| Without the smallest | 66.53 | 25.95 |
| Without the largest | 63.90 | 26.38 |

The potential was tested against r²SCAN+rVV10 in a cell of 45 atoms of ordering F1-12, at rest and with every atom moved at random by about 0.06 Å along each axis, one way and then the opposite way. The part of the forces that changes sign is harmonic, and the part that keeps its sign is anharmonic.

| Part | DFT's rms force (eV/Å) | The potential's over DFT's, by least squares | Rms miss |
| --- | --- | --- | --- |
| Harmonic | 1.4221 | 1.00 | 3% |
| Anharmonic | 0.3084 | 0.99 | 3% |

Scaling each set of constants to match DFT gives a further row. The expansion goes as the cubic constants over the square of the harmonic ones, γ as their plain ratio, B as the harmonic ones, and the entropy as −1.5R times their logarithm.

| Value | Source | Arithmetic | Change |
| --- | --- | --- | --- |
| Volume expansion, first order (10⁻⁶/K) | supercell, mesh and strain | 24.88 − 24.58 | 0.30 |
| Volume expansion, first order (10⁻⁶/K) | the two theories | 25.82 − 24.58 | 1.24 |
| Volume expansion, first order (10⁻⁶/K) | the potential against DFT | 24.58 × (1.00²/0.99 − 1) | 0.25 |
| Volume expansion, quasi-harmonic over volume (10⁻⁶/K) | the two theories | 24.58 − 25.82 | −1.24 |
| Volume expansion, quasi-harmonic over volume (10⁻⁶/K) | the fit's range | 26.38 − 25.82 | 0.56 |
| Volume expansion, quasi-harmonic over volume (10⁻⁶/K) | the potential against DFT | 25.82 × (1.00²/0.99 − 1) | 0.26 |
| Grüneisen parameter, αBV/Cv | supercell, mesh and strain | 0.75 − 0.75 | 0.00 |
| Grüneisen parameter, αBV/Cv | the two theories | 1.24 × 0.0304, which is BV/Cv in 10⁶ K | 0.04 |
| Grüneisen parameter, αBV/Cv | the potential against DFT | 0.75 × (1.00/0.99 − 1) | 0.01 |
| Cp (J/(K mol of atoms)) | supercell, mesh and strain | 19.07 − 19.07 | 0.00 |
| Cp (J/(K mol of atoms)) | the expansion's bar | 2 × 1.30/24.58 × 0.12, which is Cp − Cv | 0.01 |
| Vibrational entropy (J/(K mol of atoms)) | supercell, mesh and strain | 21.66 − 21.66 | 0.00 |
| Vibrational entropy (J/(K mol of atoms)) | the potential against DFT | 1.5R × ln 1.00 | 0.00 |
| Static bulk modulus (GPa) | supercell, mesh and strain | 67.70 − 67.79 | −0.09 |
| Static bulk modulus (GPa) | the potential against DFT | 67.79 × (1/1.00 − 1) | 0.00 |
| Bulk modulus, quasi-harmonic over volume (GPa) | the fit's range | 66.53 − 65.13 | 1.40 |
| Bulk modulus, quasi-harmonic over volume (GPa) | the potential against DFT | 65.13 × (1/1.00 − 1) | 0.00 |

A value's bar is the root of the sum of the squares of its changes, and at least one in the last place that is printed.

### The polymorph's values

| At 300 K | Value | Error bar | The bar covers | Spread among orderings |
| --- | --- | --- | --- | --- |
| Volume expansion, first order (10⁻⁶/K) | 27.4 | ±1.2 | supercell, mesh and strain; the two theories; the potential against DFT | 1.5 |
| Volume expansion, quasi-harmonic over volume (10⁻⁶/K) | 27.5 | ±0.6 | the two theories; the fit's range; the potential against DFT | 0.9 |
| Grüneisen parameter, αBV/Cv | 0.92 | ±0.04 | supercell, mesh and strain; the two theories; the potential against DFT | 0.09 |
| Cp (J/(K mol of atoms)) | 19.10 | ±0.02 | supercell, mesh and strain; the expansion's bar | 0.02 |
| Vibrational entropy (J/(K mol of atoms)) | 21.69 | ±0.02 | supercell, mesh and strain; the potential against DFT | 0.01 |
| Static bulk modulus (GPa) | 75.3 | ±0.1 | supercell, mesh and strain; the potential against DFT | 4.0 |
| Bulk modulus, quasi-harmonic over volume (GPa) | 70.9 | ±1.3 | the fit's range; the potential against DFT | 3.1 |
| Cp (J/(g K)) | 0.355 | ±0.001 | supercell, mesh and strain; the expansion's bar | 0.000 |
| Debye temperature of the hot limit, from the mean square frequency (K) | 780 | not calculated | nothing | 0 |

The linear expansion of ordering F1-1 at 300 K, to first order and in 10⁻⁶/K, is:

| Run | Along a | Along b | Along c | Least principal value | Middle | Greatest |
| --- | --- | --- | --- | --- | --- | --- |
| Main | 1.3 | 5.4 | 24.1 | −5.1 | 5.3 | 28.0 |
| Repeated with other settings | 5.4 | 5.8 | 17.1 | 0.7 | 5.5 | 20.8 |

As a test, six supercells were drawn from the harmonic phonons' own distribution of displacements, with zero-point motion. This is the rms force that the harmonic constants miss in them, as a share of the whole, at the first of 100, 300 and 600 K where it passes 40%. The test's supercell is smaller than the phonons', and has harmonic constants of its own. A large share need not shift an element's mean frequency much.

| T (K) | All atoms of ordering F1-1 | Li | O | Rb | Ag | Sb | Tl |
| --- | --- | --- | --- | --- | --- | --- | --- |
| 600 | 28% | 45% | 28% | 37% | 56% | 26% | 43% |

| T (K) | All atoms of ordering F1-12 | Li | O | Rb | Ag | Sb | Tl |
| --- | --- | --- | --- | --- | --- | --- | --- |
| 300 | 22% | 32% | 21% | 21% | 48% | 21% | 33% |

Each error bar is the weighted mean of the orderings' own. No bar covers anharmonicity beyond the quasi-harmonic level or the functional's error. The test against DFT enters only as overall ratios of the forces in a fixed cell, and strains nothing, so the potential's error can be far over these bars, most of all in the bulk modulus. With the force constants interpolated between the supercell's own wave vectors, ordering F1-1 has imaginary modes down to 0.07i THz, which are left out of any sum that meets them. At q = (−1/22, 1/22, 1/11) in the conventional cell's reciprocal axes, interpolation gives 0.07i THz, and a supercell that holds that wave vector gives 0.15 THz. So that mode is an artefact of the interpolation. For Ag in ordering F1-1 56% of the rms force isn't harmonic at 600 K, so that element's motion is rough from there. For Ag in ordering F1-12 48% of the rms force isn't harmonic at 300 K, so that element's motion is rough from there. No separate long-range electric term is added to the phonons, so the splitting of longitudinal from transverse optical modes is missing at Γ and rough near it. Values above room temperature assume that the phase survives.

## Powder patterns and thermal motion of polymorph F1

DFT here is VASP in r²SCAN+rVV10.

The phonons here are calculated in the learned interatomic potential that was used for the structure search.

A powder pattern is how a laboratory would recognise the phase. The lines' places follow from the cell by Bragg's law, λ = 2d sin θ, and their strengths from the structure factor F = Σ f·exp(−2π² g·U·g)·exp(2πi g·r), summed over the atoms. Here g is the reciprocal vector of length 1/d, r an atom's place, U its tensor of mean square displacements, and f its scattering strength. For X-rays f starts at the atomic number and falls with sin θ/λ, and for neutrons it's a fixed length, which doesn't grow with the atomic number. Both come from standard tables for neutral, natural atoms. The wavelength is set to λ = 1.5406 Å (copper Kα₁) throughout.

Polymorph F1 is an ensemble of orderings. Patterns were simulated for ordering F1-1 (P1, 45 atoms) and ordering F1-12 (P1, 45 atoms), which stand for 78% and 22% of its weight at 300 K, each for itself and for any uncalculated orderings that are assigned to it. The drawn pattern is their sum with those weights. Each is a periodic ordering, so disorder within a crystal isn't included.

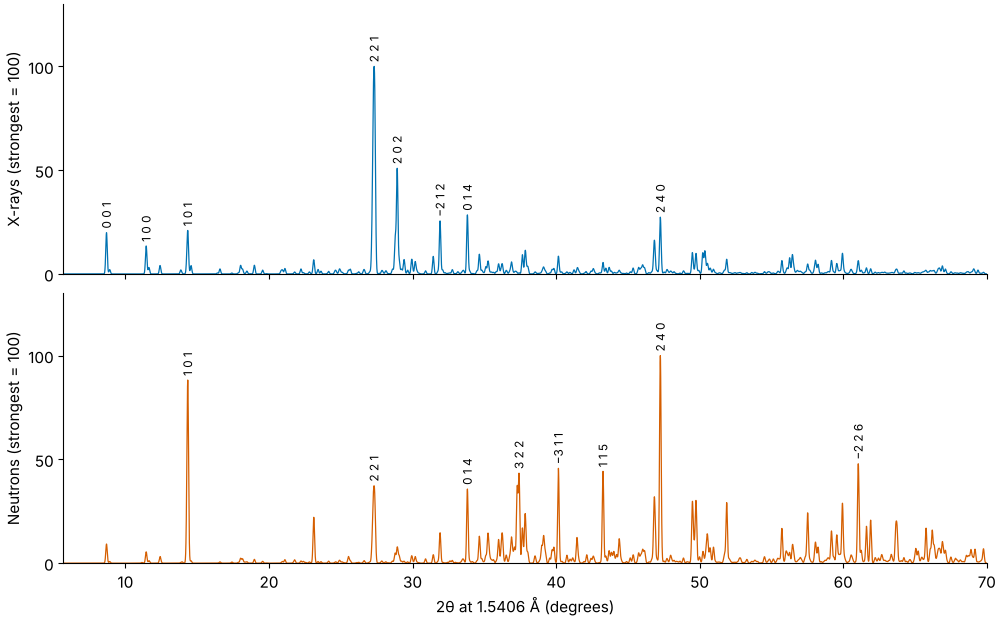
The calculated powder pattern of ordering F1-1 and ordering F1-12, added by their weights as separate crystallites, for X-rays (top) and neutrons (bottom). Lines are given a full width of 0.12°, and some strong peaks are labelled, in the conventional cell of ordering F1-1, by the reflection that adds the most at their top.

### Ordering F1-1

DFT's static cell, in P1, has a = 8.043, b = 8.228 and c = 10.565 Å, with α = 72.9°, β = 85.2° and γ = 73.6°. The thermal strain comes from the learned potential's phonons in twelve strained cells. To first order it is the elastic compliance times Σ E·γ/V, where E is a mode's energy with its zero-point part, γ its Grüneisen tensor and V the volume. At 300 K that gives 0.17%, 0.32% and 0.81% along a, b and c. The cell then has a = 8.056, b = 8.254 and c = 10.651 Å, with α = 72.9°, β = 84.9° and γ = 73.5°, which is 1.2% larger in volume. The fractional coordinates are left as DFT's.

#### Thermal motion

An atom of mass m has U = Σ E·e·e*/(m·ω²), averaged over the mesh's wave vectors and summed over the branches, where E is a mode's energy with its zero-point part and e the atom's part of its eigenvector. These come from the learned potential's harmonic phonons, on a mesh of 8×8×6. A finite mesh misses a little of the longest waves' motion. At 300 K the distinct sites have the following, in Å², with B = 8π²U for the mean.

| Element and Wyckoff letter | x | y | z | Least U | Middle | Greatest | Mean U | B |
| --- | --- | --- | --- | --- | --- | --- | --- | --- |
| Li a | 0.6894 | 0.9943 | 0.5616 | 0.0095 | 0.0136 | 0.0144 | 0.0125 | 0.99 |
| Li a | 0.3329 | 0.1752 | 0.3933 | 0.0090 | 0.0106 | 0.0153 | 0.0116 | 0.92 |
| O a | 0.1957 | 0.9869 | 0.0616 | 0.0058 | 0.0079 | 0.0088 | 0.0075 | 0.59 |
| O a | 0.4679 | 0.8632 | 0.2248 | 0.0055 | 0.0079 | 0.0101 | 0.0078 | 0.62 |
| O a | 0.4654 | 0.1170 | 0.9586 | 0.0037 | 0.0102 | 0.0164 | 0.0101 | 0.80 |
| O a | 0.4318 | 0.8476 | 0.8528 | 0.0054 | 0.0069 | 0.0086 | 0.0070 | 0.55 |
| O a | 0.7083 | 0.7766 | 0.0035 | 0.0055 | 0.0073 | 0.0087 | 0.0072 | 0.57 |
| O a | 0.6890 | 0.0000 | 0.7351 | 0.0038 | 0.0071 | 0.0134 | 0.0081 | 0.64 |
| O a | 0.6652 | 0.7400 | 0.6375 | 0.0052 | 0.0066 | 0.0089 | 0.0069 | 0.54 |
| O a | 0.9434 | 0.6634 | 0.7823 | 0.0056 | 0.0068 | 0.0088 | 0.0070 | 0.56 |
| O a | 0.9097 | 0.8839 | 0.5118 | 0.0038 | 0.0070 | 0.0135 | 0.0081 | 0.64 |
| O a | 0.8732 | 0.6110 | 0.4238 | 0.0054 | 0.0068 | 0.0089 | 0.0070 | 0.55 |
| O a | 0.1626 | 0.5498 | 0.5541 | 0.0054 | 0.0069 | 0.0088 | 0.0070 | 0.55 |
| O a | 0.1309 | 0.7752 | 0.2980 | 0.0036 | 0.0103 | 0.0222 | 0.0120 | 0.95 |
| O a | 0.0924 | 0.5403 | 0.1821 | 0.0056 | 0.0081 | 0.0098 | 0.0078 | 0.62 |
| O a | 0.3708 | 0.4112 | 0.3397 | 0.0055 | 0.0067 | 0.0086 | 0.0069 | 0.55 |
| O a | 0.4200 | 0.6394 | 0.1071 | 0.0035 | 0.0121 | 0.0240 | 0.0132 | 1.04 |
| O a | 0.3291 | 0.4592 | 0.9496 | 0.0057 | 0.0074 | 0.0098 | 0.0077 | 0.60 |
| O a | 0.5858 | 0.2854 | 0.1226 | 0.0055 | 0.0072 | 0.0089 | 0.0072 | 0.57 |
| O a | 0.6853 | 0.5051 | 0.9058 | 0.0038 | 0.0093 | 0.0142 | 0.0091 | 0.72 |
| O a | 0.5719 | 0.3496 | 0.7357 | 0.0052 | 0.0066 | 0.0090 | 0.0069 | 0.55 |
| O a | 0.8146 | 0.1462 | 0.9129 | 0.0056 | 0.0067 | 0.0090 | 0.0071 | 0.56 |
| O a | 0.9202 | 0.3817 | 0.6957 | 0.0039 | 0.0089 | 0.0134 | 0.0087 | 0.69 |
| O a | 0.7778 | 0.2242 | 0.5194 | 0.0053 | 0.0067 | 0.0093 | 0.0071 | 0.56 |
| O a | 0.0384 | 0.0333 | 0.6841 | 0.0055 | 0.0068 | 0.0089 | 0.0071 | 0.56 |
| O a | 0.1167 | 0.2820 | 0.4563 | 0.0037 | 0.0072 | 0.0158 | 0.0089 | 0.71 |
| O a | 0.9843 | 0.1238 | 0.2908 | 0.0055 | 0.0070 | 0.0090 | 0.0072 | 0.57 |
| O a | 0.2585 | 0.9534 | 0.4466 | 0.0054 | 0.0069 | 0.0091 | 0.0071 | 0.56 |
| O a | 0.2921 | 0.1999 | 0.2143 | 0.0035 | 0.0084 | 0.0224 | 0.0114 | 0.90 |
| Rb a | 0.4944 | 0.6060 | 0.4936 | 0.0095 | 0.0111 | 0.0175 | 0.0127 | 1.00 |
| Rb a | 0.2960 | 0.2031 | 0.7129 | 0.0092 | 0.0110 | 0.0265 | 0.0156 | 1.23 |
| Rb a | 0.7495 | 0.4709 | 0.2361 | 0.0105 | 0.0120 | 0.0203 | 0.0143 | 1.13 |
| Ag a | 0.9793 | 0.8440 | 0.0393 | 0.0128 | 0.0167 | 0.0205 | 0.0167 | 1.32 |
| Ag a | 0.1913 | 0.7497 | 0.8211 | 0.0105 | 0.0106 | 0.0214 | 0.0142 | 1.12 |
| Sb a | 0.4508 | 0.8752 | 0.0338 | 0.0031 | 0.0033 | 0.0073 | 0.0046 | 0.36 |
| Sb a | 0.6862 | 0.7511 | 0.8232 | 0.0032 | 0.0033 | 0.0074 | 0.0046 | 0.37 |
| Sb a | 0.9167 | 0.6300 | 0.6039 | 0.0032 | 0.0035 | 0.0072 | 0.0046 | 0.37 |
| Sb a | 0.1227 | 0.5314 | 0.3740 | 0.0032 | 0.0033 | 0.0076 | 0.0047 | 0.37 |
| Sb a | 0.3431 | 0.4297 | 0.1443 | 0.0031 | 0.0034 | 0.0079 | 0.0048 | 0.38 |
| Sb a | 0.5743 | 0.3105 | 0.9302 | 0.0032 | 0.0034 | 0.0073 | 0.0046 | 0.37 |
| Sb a | 0.8051 | 0.1911 | 0.7159 | 0.0032 | 0.0034 | 0.0074 | 0.0047 | 0.37 |
| Sb a | 0.0165 | 0.0800 | 0.4868 | 0.0031 | 0.0033 | 0.0080 | 0.0048 | 0.38 |
| Sb a | 0.2201 | 0.9817 | 0.2515 | 0.0031 | 0.0033 | 0.0080 | 0.0048 | 0.38 |
| Tl a | 0.0131 | 0.3425 | 0.9686 | 0.0116 | 0.0150 | 0.0234 | 0.0167 | 1.32 |
| Tl a | 0.7670 | 0.9532 | 0.2516 | 0.0119 | 0.0196 | 0.0256 | 0.0190 | 1.50 |

| T (K) | Mean U of Li | Mean U of O | Mean U of Rb | Mean U of Ag | Mean U of Sb | Mean U of Tl |
| --- | --- | --- | --- | --- | --- | --- |
| 0 | 0.0061 | 0.0030 | 0.0023 | 0.0022 | 0.0009 | 0.0017 |
| 100 | 0.0072 | 0.0041 | 0.0051 | 0.0055 | 0.0018 | 0.0061 |
| 200 | 0.0093 | 0.0060 | 0.0096 | 0.0104 | 0.0032 | 0.0120 |
| 300 | 0.0120 | 0.0081 | 0.0142 | 0.0154 | 0.0047 | 0.0178 |
| 400 | 0.0151 | 0.0104 | 0.0188 | 0.0205 | 0.0062 | 0.0238 |
| 600 | 0.0215 | 0.0151 | 0.0281 | 0.0307 | 0.0092 | 0.0356 |
| 900 | 0.0314 | 0.0223 | 0.0421 | 0.0459 | 0.0138 | 0.0534 |

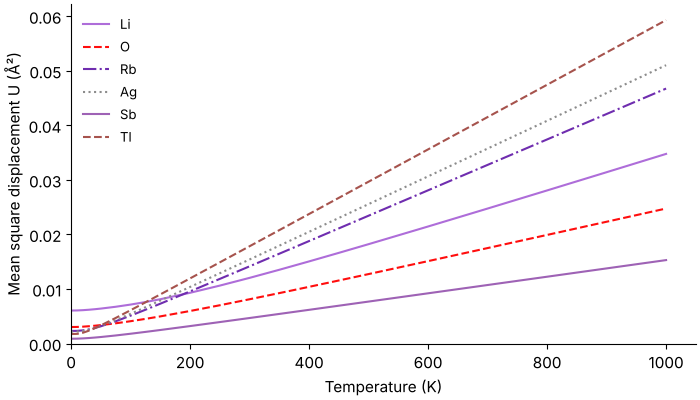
The harmonic mean square displacement along one direction in ordering F1-1, averaged over directions and over each element's atoms. What remains at 0 K is zero-point motion.

#### The strongest X-ray line, worked through

For 2 2 1, d = 3.2575 Å, so 2θ = 27.36° and sin θ/λ = 0.1535 per Å. Each element's sum is over its atoms in the calculated cell of 45, and holds their phases and thermal factors.

| Element | f (electrons) | Sum, real part | Imaginary part |
| --- | --- | --- | --- |
| Li | 1.89 | 0.053 | 0.107 |
| O | 6.41 | 1.558 | 4.029 |
| Rb | 31.51 | −1.008 | −2.752 |
| Ag | 40.95 | −0.667 | −1.836 |
| Sb | 43.83 | −3.351 | −8.230 |
| Tl | 72.62 | −0.764 | −1.793 |

Adding f times each sum gives |F| = 675.3 electrons. The line's strength is |F|² times the number of equivalent reflections, 2, times the Lorentz and polarisation factor (1 + cos²2θ)/(sin²θ·cos θ) = 32.9. Neutrons have the same form without the factor 1 + cos²2θ.

#### Lines

From 2θ = 3.1° to 70°, 225 distinct reflections reach 1% of the strongest for X-rays or for neutrons. These are the 150 strongest. Reflections that overlap are listed apart.

| h k l | d (Å) | 2θ (°) | Equivalents | X-ray F (electrons) | X-ray strength (strongest = 100) | Neutron F (fm) | Neutron strength (strongest = 100) |
| --- | --- | --- | --- | --- | --- | --- | --- |
| 0 0 1 | 10.1771 | 8.68 | 2 | 113.3 | 29.6 | 14.7 | 11.6 |
| 1 0 0 | 7.7243 | 11.45 | 2 | 123.2 | 20.0 | 14.9 | 6.9 |
| 0 1 1 | 7.1261 | 12.41 | 2 | 73.1 | 6.0 | 11.9 | 3.7 |
| 1 0 1 | 6.1675 | 14.35 | 2 | 176.1 | 25.9 | 69.0 | 94.7 |
| 0 1 2 | 4.9180 | 18.02 | 2 | 107.6 | 6.1 | 15.1 | 2.9 |
| 1 1 −1 | 4.8820 | 18.16 | 2 | 70.8 | 2.6 | 10.9 | 1.5 |
| 1 −1 0 | 4.8027 | 18.46 | 2 | 63.9 | 2.0 | 8.4 | 0.9 |
| −1 1 1 | 4.6715 | 18.98 | 2 | 115.2 | 6.2 | 14.1 | 2.3 |
| 1 1 2 | 4.5357 | 19.56 | 2 | 78.8 | 2.7 | 10.1 | 1.1 |
| 1 0 2 | 4.2591 | 20.84 | 2 | 72.1 | 2.0 | 4.2 | 0.2 |
| 1 0 −2 | 4.2397 | 20.94 | 2 | 82.0 | 2.6 | 10.2 | 1.0 |
| 1 −1 1 | 4.0759 | 21.79 | 2 | 63.0 | 1.4 | 15.0 | 2.0 |
| 1 2 1 | 3.9977 | 22.22 | 2 | 94.1 | 3.0 | 10.8 | 1.0 |
| −1 1 2 | 3.8461 | 23.11 | 2 | 105.2 | 3.5 | 23.2 | 4.2 |
| 1 2 0 | 3.8442 | 23.12 | 2 | 128.9 | 5.2 | 48.5 | 18.4 |
| 0 2 0 | 3.7961 | 23.42 | 2 | 99.0 | 3.0 | 10.5 | 0.8 |
| 0 1 −2 | 3.7638 | 23.62 | 2 | 81.3 | 2.0 | 11.0 | 0.9 |
| 2 0 1 | 3.6168 | 24.59 | 2 | 82.1 | 1.9 | 7.6 | 0.4 |
| 1 1 −2 | 3.5723 | 24.90 | 2 | 100.1 | 2.7 | 14.2 | 1.4 |
| 0 1 3 | 3.4856 | 25.53 | 2 | 101.8 | 2.6 | 24.9 | 4.0 |
| 2 1 −1 | 3.4685 | 25.66 | 2 | 115.6 | 3.4 | 15.3 | 1.5 |
| 1 1 3 | 3.3436 | 26.64 | 2 | 101.0 | 2.4 | 11.7 | 0.8 |
| 0 2 −1 | 3.2673 | 27.27 | 2 | 671.6 | 99.6 | 75.1 | 32.2 |
| 2 2 1 | 3.2575 | 27.36 | 2 | 675.3 | 100.0 | 74.1 | 31.1 |
| 2 −1 0 | 3.1177 | 28.61 | 2 | 120.4 | 2.9 | 12.6 | 0.8 |
| 1 0 −3 | 3.1004 | 28.77 | 2 | 213.6 | 9.0 | 27.4 | 3.9 |
| 2 0 2 | 3.0838 | 28.93 | 2 | 609.5 | 72.3 | 39.6 | 8.0 |
| −2 1 1 | 3.0791 | 28.98 | 2 | 125.3 | 3.0 | 21.1 | 2.3 |
| 2 0 −2 | 3.0691 | 29.07 | 2 | 214.9 | 8.9 | 28.6 | 4.1 |
| 2 2 2 | 3.0383 | 29.37 | 2 | 122.5 | 2.8 | 6.5 | 0.2 |
| −1 1 3 | 3.0332 | 29.42 | 2 | 201.4 | 7.6 | 11.4 | 0.6 |
| 0 2 3 | 2.9825 | 29.94 | 2 | 218.2 | 8.6 | 28.5 | 3.9 |
| −1 2 2 | 2.9582 | 30.19 | 2 | 220.6 | 8.6 | 28.7 | 3.9 |
| 2 1 −2 | 2.8910 | 30.91 | 2 | 101.8 | 1.8 | 23.6 | 2.5 |
| −2 1 2 | 2.8019 | 31.91 | 2 | 489.7 | 37.8 | 65.9 | 18.4 |
| 1 −2 1 | 2.7864 | 32.10 | 2 | 135.4 | 2.9 | 10.7 | 0.5 |
| 1 1 −3 | 2.7310 | 32.77 | 2 | 136.7 | 2.8 | 20.1 | 1.6 |
| 1 3 2 | 2.6758 | 33.46 | 2 | 100.7 | 1.4 | 21.0 | 1.7 |
| 3 1 0 | 2.6682 | 33.56 | 2 | 115.0 | 1.9 | 14.4 | 0.8 |
| 0 1 4 | 2.6483 | 33.82 | 2 | 546.7 | 41.6 | 108.6 | 44.9 |
| −1 2 3 | 2.5990 | 34.48 | 2 | 114.8 | 1.8 | 18.7 | 1.3 |
| 1 1 4 | 2.5855 | 34.67 | 2 | 161.4 | 3.4 | 34.1 | 4.2 |
| 2 0 3 | 2.5551 | 35.09 | 2 | 124.9 | 2.0 | 15.8 | 0.9 |
| 0 0 4 | 2.5443 | 35.25 | 2 | 218.7 | 6.1 | 62.7 | 13.9 |
| 2 3 1 | 2.5385 | 35.33 | 2 | 21.8 | 0.1 | 31.2 | 3.4 |
| 3 1 −1 | 2.5173 | 35.64 | 2 | 95.6 | 1.1 | 24.3 | 2.0 |
| 3 0 −1 | 2.4932 | 35.99 | 2 | 242.7 | 7.1 | 64.7 | 14.2 |
| 1 2 4 | 2.4758 | 36.26 | 2 | 216.8 | 5.6 | 64.1 | 13.8 |
| 3 1 2 | 2.4716 | 36.32 | 2 | 31.3 | 0.1 | 25.8 | 2.2 |
| 0 2 4 | 2.4590 | 36.51 | 2 | 126.3 | 1.9 | 34.6 | 4.0 |
| −2 2 1 | 2.4347 | 36.89 | 2 | 228.1 | 6.0 | 64.9 | 13.7 |
| 1 0 −4 | 2.4130 | 37.23 | 2 | 109.7 | 1.4 | 33.6 | 3.6 |
| 1 −2 2 | 2.4094 | 37.29 | 2 | 31.8 | 0.1 | 116.3 | 43.1 |
| 3 2 2 | 2.4015 | 37.42 | 2 | 36.9 | 0.2 | 117.6 | 43.7 |
| 2 1 −3 | 2.3871 | 37.65 | 2 | 353.9 | 13.8 | 82.6 | 21.4 |
| 1 3 −1 | 2.3777 | 37.81 | 2 | 81.0 | 0.7 | 45.1 | 6.3 |
| 0 3 3 | 2.3754 | 37.84 | 2 | 338.8 | 12.5 | 83.0 | 21.3 |
| −2 2 2 | 2.3358 | 38.51 | 2 | 87.9 | 0.8 | 28.3 | 2.4 |
| 0 3 −1 | 2.3080 | 38.99 | 2 | 90.6 | 0.8 | 57.4 | 9.7 |
| 3 0 −2 | 2.2928 | 39.26 | 2 | 96.6 | 0.9 | 28.5 | 2.3 |
| 3 1 −2 | 2.2677 | 39.72 | 2 | 163.4 | 2.6 | 51.7 | 7.6 |
| −1 3 2 | 2.2609 | 39.84 | 2 | 175.7 | 3.0 | 51.4 | 7.4 |
| 3 −1 0 | 2.2592 | 39.87 | 2 | 81.4 | 0.6 | 26.6 | 2.0 |
| −3 1 1 | 2.2437 | 40.16 | 2 | 357.2 | 12.2 | 143.6 | 57.5 |
| 3 1 3 | 2.2125 | 40.75 | 2 | 96.0 | 0.9 | 37.7 | 3.9 |
| 1 1 −4 | 2.1869 | 41.25 | 2 | 180.0 | 2.9 | 17.3 | 0.8 |
| 2 −1 3 | 2.1773 | 41.44 | 2 | 81.7 | 0.6 | 46.3 | 5.6 |
| 3 3 1 | 2.1764 | 41.46 | 2 | 69.9 | 0.4 | 59.2 | 9.2 |
| 1 3 4 | 2.1749 | 41.49 | 2 | 190.4 | 3.2 | 12.3 | 0.4 |
| 3 3 2 | 2.1429 | 42.14 | 2 | 25.5 | 0.1 | 44.2 | 5.0 |
| −3 1 2 | 2.1287 | 42.43 | 2 | 138.7 | 1.6 | 29.2 | 2.1 |
| 0 1 5 | 2.1216 | 42.58 | 2 | 161.1 | 2.2 | 33.1 | 2.7 |
| 1 1 5 | 2.0895 | 43.27 | 2 | 314.0 | 8.0 | 150.9 | 55.6 |
| 2 2 −3 | 2.0807 | 43.46 | 2 | 184.0 | 2.7 | 32.8 | 2.6 |
| 3 2 −2 | 2.0699 | 43.70 | 2 | 204.9 | 3.3 | 41.6 | 4.1 |
| 1 2 5 | 2.0616 | 43.88 | 2 | 64.6 | 0.3 | 36.8 | 3.2 |
| 3 0 3 | 2.0558 | 44.01 | 2 | 25.7 | 0.1 | 50.4 | 6.0 |
| 0 3 −2 | 2.0471 | 44.21 | 2 | 24.0 | 0.0 | 42.6 | 4.3 |
| 0 0 5 | 2.0354 | 44.47 | 2 | 73.5 | 0.4 | 30.0 | 2.1 |
| 4 1 0 | 2.0059 | 45.17 | 2 | 122.5 | 1.1 | 30.3 | 2.1 |
| 1 4 3 | 1.9759 | 45.89 | 2 | 200.6 | 2.8 | 40.7 | 3.6 |
| 0 4 2 | 1.9699 | 46.04 | 2 | 210.6 | 3.1 | 46.0 | 4.6 |
| 4 1 −1 | 1.9389 | 46.82 | 2 | 449.4 | 13.6 | 105.9 | 23.9 |
| 2 2 5 | 1.9373 | 46.86 | 2 | 158.8 | 1.7 | 18.5 | 0.7 |
| −2 3 1 | 1.9367 | 46.87 | 2 | 428.7 | 12.4 | 101.4 | 21.8 |
| 4 0 0 | 1.9311 | 47.02 | 2 | 173.5 | 2.0 | 31.8 | 2.1 |
| 2 4 0 | 1.9221 | 47.25 | 2 | 691.1 | 31.6 | 218.5 | 100.0 |
| −3 2 1 | 1.9205 | 47.29 | 2 | 149.6 | 1.5 | 45.1 | 4.3 |
| 3 −2 0 | 1.9045 | 47.72 | 2 | 202.6 | 2.7 | 35.0 | 2.5 |
| 4 0 −1 | 1.8955 | 47.96 | 2 | 112.1 | 0.8 | 34.0 | 2.4 |
| 2 −3 0 | 1.8944 | 47.99 | 2 | 132.6 | 1.1 | 34.1 | 2.4 |
| 4 2 −1 | 1.8621 | 48.87 | 2 | 176.8 | 1.9 | 38.8 | 3.0 |
| 0 1 −5 | 1.8403 | 49.49 | 2 | 489.5 | 14.3 | 130.4 | 33.0 |
| 1 4 −1 | 1.8368 | 49.59 | 2 | 123.3 | 0.9 | 65.3 | 8.2 |
| 3 4 1 | 1.8333 | 49.69 | 2 | 116.4 | 0.8 | 61.9 | 7.4 |
| 2 3 5 | 1.8314 | 49.75 | 2 | 480.1 | 13.6 | 129.4 | 32.1 |
| 2 −2 3 | 1.8154 | 50.21 | 2 | 483.7 | 13.5 | 21.5 | 0.9 |
| 3 −1 3 | 1.8148 | 50.23 | 2 | 111.6 | 0.7 | 55.5 | 5.8 |
| 4 2 3 | 1.8104 | 50.36 | 2 | 498.2 | 14.2 | 25.5 | 1.2 |
| 2 4 4 | 1.8044 | 50.54 | 2 | 182.8 | 1.9 | 33.3 | 2.1 |
| −1 4 1 | 1.7907 | 50.96 | 2 | 192.7 | 2.1 | 39.3 | 2.9 |
| 4 1 3 | 1.7903 | 50.97 | 2 | 63.5 | 0.2 | 53.6 | 5.3 |
| 1 −1 5 | 1.7660 | 51.72 | 2 | 181.9 | 1.8 | 44.8 | 3.6 |
| 4 −1 0 | 1.7609 | 51.88 | 2 | 435.0 | 10.1 | 141.9 | 36.1 |
| 4 −1 1 | 1.7176 | 53.29 | 2 | 123.3 | 0.8 | 35.6 | 2.2 |
| 3 3 5 | 1.6817 | 54.52 | 2 | 140.3 | 0.9 | 38.2 | 2.4 |
| 2 1 6 | 1.6482 | 55.72 | 2 | 449.6 | 9.2 | 114.0 | 20.7 |
| −3 2 4 | 1.6369 | 56.14 | 2 | 132.5 | 0.8 | 40.3 | 2.6 |
| 0 4 −2 | 1.6337 | 56.27 | 2 | 491.8 | 10.7 | 59.0 | 5.5 |
| 4 4 2 | 1.6288 | 56.45 | 2 | 507.4 | 11.4 | 59.9 | 5.6 |
| 1 5 3 | 1.6199 | 56.79 | 2 | 203.2 | 1.8 | 18.1 | 0.5 |
| 1 3 −4 | 1.6056 | 57.34 | 2 | 165.8 | 1.2 | 44.2 | 3.0 |
| 5 1 0 | 1.6010 | 57.52 | 2 | 260.1 | 2.9 | 96.0 | 14.0 |
| 3 −3 0 | 1.6009 | 57.52 | 2 | 272.9 | 3.1 | 97.9 | 14.5 |
| 4 3 −2 | 1.5874 | 58.06 | 2 | 411.3 | 7.0 | 77.8 | 9.1 |
| 0 5 2 | 1.5827 | 58.25 | 2 | 379.3 | 5.9 | 72.1 | 7.8 |
| 2 3 −4 | 1.5599 | 59.18 | 2 | 439.7 | 7.7 | 106.4 | 16.5 |
| 2 0 6 | 1.5559 | 59.35 | 2 | 148.6 | 0.9 | 43.2 | 2.7 |
| 2 5 4 | 1.5513 | 59.55 | 2 | 419.0 | 6.9 | 104.9 | 15.9 |
| 2 −4 0 | 1.5457 | 59.78 | 2 | 155.9 | 0.9 | 36.3 | 1.9 |
| 4 0 4 | 1.5419 | 59.94 | 2 | 508.9 | 10.0 | 131.2 | 24.5 |
| 5 2 −1 | 1.5414 | 59.96 | 2 | 119.9 | 0.6 | 34.5 | 1.7 |
| 3 2 6 | 1.5388 | 60.08 | 2 | 142.0 | 0.8 | 38.9 | 2.1 |
| 5 0 1 | 1.5285 | 60.52 | 2 | 201.5 | 1.5 | 45.6 | 2.9 |
| 1 −1 6 | 1.5179 | 60.99 | 2 | 187.4 | 1.3 | 61.1 | 5.2 |
| −2 2 6 | 1.5166 | 61.05 | 2 | 455.8 | 7.7 | 199.8 | 55.4 |
| 4 −2 1 | 1.5157 | 61.09 | 2 | 164.3 | 1.0 | 35.4 | 1.7 |
| 3 3 6 | 1.5119 | 61.26 | 2 | 191.8 | 1.4 | 61.1 | 5.1 |
| −3 2 5 | 1.4976 | 61.91 | 2 | 305.6 | 3.4 | 136.1 | 25.2 |
| 5 3 −1 | 1.4607 | 63.65 | 2 | 259.3 | 2.3 | 120.8 | 19.0 |
| −1 5 1 | 1.4588 | 63.75 | 2 | 281.0 | 2.7 | 121.4 | 19.2 |
| −1 2 7 | 1.4490 | 64.23 | 2 | 224.4 | 1.7 | 49.4 | 3.1 |
| 3 −2 4 | 1.4327 | 65.05 | 2 | 97.2 | 0.3 | 64.5 | 5.3 |
| 3 4 6 | 1.4325 | 65.06 | 2 | 71.8 | 0.2 | 45.7 | 2.6 |
| 5 2 4 | 1.4294 | 65.22 | 2 | 92.2 | 0.3 | 65.7 | 5.4 |
| 1 3 −5 | 1.4187 | 65.77 | 2 | 229.3 | 1.7 | 123.3 | 18.9 |
| 3 0 −6 | 1.4132 | 66.06 | 2 | 232.1 | 1.7 | 68.4 | 5.8 |
| 3 5 5 | 1.4106 | 66.20 | 2 | 241.9 | 1.8 | 124.5 | 19.1 |
| −1 4 6 | 1.4083 | 66.32 | 2 | 248.6 | 1.9 | 69.7 | 6.0 |
| 0 2 −6 | 1.4076 | 66.36 | 2 | 82.4 | 0.2 | 57.6 | 4.1 |
| 4 0 5 | 1.4044 | 66.53 | 2 | 126.4 | 0.5 | 42.3 | 2.2 |
| −4 2 4 | 1.4009 | 66.71 | 2 | 311.7 | 3.0 | 37.3 | 1.7 |
| 4 0 −5 | 1.3975 | 66.90 | 2 | 356.2 | 3.8 | 79.4 | 7.7 |
| −2 4 5 | 1.3935 | 67.12 | 2 | 338.0 | 3.4 | 76.3 | 7.1 |
| 1 6 2 | 1.3653 | 68.69 | 2 | 150.4 | 0.6 | 38.6 | 1.7 |
| 1 −2 6 | 1.3618 | 68.89 | 2 | 127.9 | 0.5 | 70.3 | 5.8 |
| 2 0 −7 | 1.3584 | 69.09 | 2 | 319.7 | 2.9 | 11.6 | 0.2 |
| 2 4 −4 | 1.3569 | 69.18 | 2 | 149.0 | 0.6 | 82.3 | 7.9 |
| 0 4 7 | 1.3534 | 69.38 | 2 | 305.1 | 2.6 | 10.1 | 0.1 |
| 5 4 −1 | 1.3469 | 69.77 | 2 | 178.1 | 0.9 | 83.4 | 8.0 |

### Ordering F1-12

DFT's static cell, in P1, has a = 8.210, b = 8.220 and c = 10.363 Å, with α = 72.7°, β = 85.4° and γ = 74.0°. The thermal strain comes from the learned potential's phonons in twelve strained cells. To first order it is the elastic compliance times Σ E·γ/V, where E is a mode's energy with its zero-point part, γ its Grüneisen tensor and V the volume. At 300 K that gives 0.41%, 0.30% and 0.26% along a, b and c. The cell then has a = 8.243, b = 8.245 and c = 10.390 Å, with α = 72.8°, β = 85.4° and γ = 74.1°, which is 1.1% larger in volume. The fractional coordinates are left as DFT's.

#### Thermal motion

An atom of mass m has U = Σ E·e·e*/(m·ω²), averaged over the mesh's wave vectors and summed over the branches, where E is a mode's energy with its zero-point part and e the atom's part of its eigenvector. These come from the learned potential's harmonic phonons, on a mesh of 8×8×6. A finite mesh misses a little of the longest waves' motion. At 300 K the distinct sites have the following, in Å², with B = 8π²U for the mean.

| Element and Wyckoff letter | x | y | z | Least U | Middle | Greatest | Mean U | B |
| --- | --- | --- | --- | --- | --- | --- | --- | --- |
| Li a | 0.0995 | 0.7977 | 0.0821 | 0.0111 | 0.0152 | 0.0182 | 0.0149 | 1.17 |
| Li a | 0.3187 | 0.1838 | 0.4018 | 0.0097 | 0.0108 | 0.0154 | 0.0120 | 0.95 |
| O a | 0.1957 | 0.0183 | 0.0514 | 0.0055 | 0.0068 | 0.0085 | 0.0070 | 0.55 |
| O a | 0.4371 | 0.8411 | 0.2362 | 0.0049 | 0.0069 | 0.0097 | 0.0072 | 0.57 |
| O a | 0.5169 | 0.0839 | 0.9971 | 0.0036 | 0.0117 | 0.0285 | 0.0146 | 1.15 |
| O a | 0.4576 | 0.8660 | 0.8485 | 0.0052 | 0.0075 | 0.0097 | 0.0075 | 0.59 |
| O a | 0.6955 | 0.7413 | 0.0375 | 0.0053 | 0.0077 | 0.0104 | 0.0078 | 0.62 |
| O a | 0.7222 | 0.9862 | 0.7547 | 0.0037 | 0.0084 | 0.0141 | 0.0087 | 0.69 |
| O a | 0.6687 | 0.7217 | 0.6565 | 0.0050 | 0.0064 | 0.0087 | 0.0067 | 0.53 |
| O a | 0.9496 | 0.6517 | 0.7966 | 0.0055 | 0.0070 | 0.0093 | 0.0073 | 0.57 |
| O a | 0.8939 | 0.8963 | 0.5169 | 0.0039 | 0.0074 | 0.0121 | 0.0078 | 0.62 |
| O a | 0.8634 | 0.6182 | 0.4279 | 0.0051 | 0.0066 | 0.0081 | 0.0066 | 0.52 |
| O a | 0.1515 | 0.5685 | 0.5488 | 0.0050 | 0.0063 | 0.0087 | 0.0067 | 0.53 |
| O a | 0.0969 | 0.7943 | 0.2719 | 0.0039 | 0.0073 | 0.0118 | 0.0077 | 0.60 |
| O a | 0.0757 | 0.5345 | 0.1771 | 0.0056 | 0.0071 | 0.0087 | 0.0071 | 0.56 |
| O a | 0.3452 | 0.4391 | 0.3332 | 0.0049 | 0.0063 | 0.0090 | 0.0067 | 0.53 |
| O a | 0.3329 | 0.6777 | 0.0667 | 0.0037 | 0.0087 | 0.0179 | 0.0101 | 0.80 |
| O a | 0.3332 | 0.4211 | 0.9538 | 0.0053 | 0.0078 | 0.0112 | 0.0081 | 0.64 |
| O a | 0.5769 | 0.3130 | 0.1376 | 0.0051 | 0.0081 | 0.0088 | 0.0073 | 0.58 |
| O a | 0.6909 | 0.4984 | 0.9179 | 0.0037 | 0.0107 | 0.0216 | 0.0120 | 0.95 |
| O a | 0.5830 | 0.3367 | 0.7477 | 0.0050 | 0.0075 | 0.0100 | 0.0075 | 0.59 |
| O a | 0.8267 | 0.1525 | 0.9314 | 0.0056 | 0.0075 | 0.0096 | 0.0076 | 0.60 |
| O a | 0.9285 | 0.3842 | 0.7022 | 0.0039 | 0.0083 | 0.0120 | 0.0081 | 0.64 |
| O a | 0.7810 | 0.2413 | 0.5307 | 0.0049 | 0.0065 | 0.0085 | 0.0067 | 0.53 |
| O a | 0.0432 | 0.0432 | 0.6872 | 0.0052 | 0.0067 | 0.0087 | 0.0069 | 0.54 |
| O a | 0.1088 | 0.2914 | 0.4589 | 0.0038 | 0.0068 | 0.0124 | 0.0076 | 0.60 |
| O a | 0.9727 | 0.1422 | 0.2863 | 0.0055 | 0.0066 | 0.0088 | 0.0069 | 0.55 |
| O a | 0.2315 | 0.9521 | 0.4501 | 0.0050 | 0.0065 | 0.0085 | 0.0067 | 0.53 |
| O a | 0.2988 | 0.1918 | 0.2237 | 0.0036 | 0.0075 | 0.0172 | 0.0095 | 0.75 |
| Rb a | 0.7433 | 0.9506 | 0.2311 | 0.0087 | 0.0118 | 0.0237 | 0.0148 | 1.17 |
| Rb a | 0.2812 | 0.7121 | 0.7326 | 0.0096 | 0.0101 | 0.0193 | 0.0130 | 1.03 |
| Rb a | 0.5312 | 0.5699 | 0.4724 | 0.0098 | 0.0111 | 0.0186 | 0.0132 | 1.04 |
| Ag a | 0.0427 | 0.3249 | 0.9355 | 0.0124 | 0.0167 | 0.0253 | 0.0181 | 1.43 |
| Ag a | 0.8300 | 0.4266 | 0.1462 | 0.0102 | 0.0146 | 0.0236 | 0.0161 | 1.27 |
| Sb a | 0.4452 | 0.8701 | 0.0393 | 0.0031 | 0.0032 | 0.0074 | 0.0046 | 0.36 |
| Sb a | 0.7044 | 0.7420 | 0.8432 | 0.0031 | 0.0034 | 0.0077 | 0.0047 | 0.37 |
| Sb a | 0.9114 | 0.6377 | 0.6093 | 0.0030 | 0.0035 | 0.0066 | 0.0044 | 0.35 |
| Sb a | 0.1012 | 0.5438 | 0.3687 | 0.0030 | 0.0034 | 0.0068 | 0.0044 | 0.35 |
| Sb a | 0.3292 | 0.4301 | 0.1434 | 0.0030 | 0.0032 | 0.0081 | 0.0048 | 0.38 |
| Sb a | 0.5843 | 0.3020 | 0.9455 | 0.0031 | 0.0033 | 0.0075 | 0.0046 | 0.36 |
| Sb a | 0.8194 | 0.1886 | 0.7327 | 0.0031 | 0.0034 | 0.0077 | 0.0047 | 0.37 |
| Sb a | 0.0019 | 0.0944 | 0.4877 | 0.0030 | 0.0034 | 0.0070 | 0.0045 | 0.35 |
| Sb a | 0.2032 | 0.9903 | 0.2510 | 0.0030 | 0.0033 | 0.0070 | 0.0044 | 0.35 |
| Tl a | 0.5910 | 0.0472 | 0.5397 | 0.0070 | 0.0116 | 0.0202 | 0.0129 | 1.02 |
| Tl a | 0.2704 | 0.2214 | 0.7223 | 0.0154 | 0.0160 | 0.0259 | 0.0191 | 1.51 |

| T (K) | Mean U of Li | Mean U of O | Mean U of Rb | Mean U of Ag | Mean U of Sb | Mean U of Tl |
| --- | --- | --- | --- | --- | --- | --- |
| 0 | 0.0066 | 0.0030 | 0.0023 | 0.0023 | 0.0009 | 0.0016 |
| 100 | 0.0078 | 0.0040 | 0.0050 | 0.0060 | 0.0018 | 0.0055 |
| 200 | 0.0103 | 0.0058 | 0.0092 | 0.0115 | 0.0031 | 0.0107 |
| 300 | 0.0134 | 0.0079 | 0.0137 | 0.0171 | 0.0046 | 0.0160 |
| 400 | 0.0169 | 0.0101 | 0.0181 | 0.0228 | 0.0060 | 0.0213 |
| 600 | 0.0242 | 0.0147 | 0.0271 | 0.0341 | 0.0090 | 0.0319 |
| 900 | 0.0355 | 0.0218 | 0.0405 | 0.0510 | 0.0134 | 0.0479 |

#### The strongest X-ray line, worked through

For 2 2 1, d = 3.2773 Å, so 2θ = 27.19° and sin θ/λ = 0.1526 per Å. Each element's sum is over its atoms in the calculated cell of 45, and holds their phases and thermal factors.

| Element | f (electrons) | Sum, real part | Imaginary part |
| --- | --- | --- | --- |
| Li | 1.89 | −0.118 | −0.143 |
| O | 6.43 | 1.272 | 3.004 |
| Rb | 31.55 | −1.354 | −2.500 |
| Ag | 41.01 | −0.986 | −1.665 |
| Sb | 43.89 | −3.155 | −8.109 |
| Tl | 72.69 | 0.132 | −1.825 |

Adding f times each sum gives |F| = 649.6 electrons. The line's strength is |F|² times the number of equivalent reflections, 2, times the Lorentz and polarisation factor (1 + cos²2θ)/(sin²θ·cos θ) = 33.4. Neutrons have the same form without the factor 1 + cos²2θ.

#### Lines

From 2θ = 3.1° to 70°, 246 distinct reflections reach 1% of the strongest for X-rays or for neutrons. These are the 150 strongest. Reflections that overlap are listed apart.

| h k l | d (Å) | 2θ (°) | Equivalents | X-ray F (electrons) | X-ray strength (strongest = 100) | Neutron F (fm) | Neutron strength (strongest = 100) |
| --- | --- | --- | --- | --- | --- | --- | --- |
| 0 0 1 | 9.9235 | 8.90 | 2 | 70.8 | 11.7 | 8.2 | 3.5 |
| 0 1 0 | 7.5991 | 11.64 | 2 | 106.5 | 15.4 | 8.1 | 2.0 |
| 1 1 0 | 6.3857 | 13.86 | 2 | 105.4 | 10.6 | 7.5 | 1.2 |
| 1 0 1 | 6.1927 | 14.29 | 2 | 193.6 | 33.6 | 70.8 | 100.0 |
| 1 1 1 | 6.0740 | 14.57 | 2 | 151.3 | 19.8 | 14.9 | 4.3 |
| 0 1 −1 | 5.3406 | 16.59 | 2 | 143.0 | 13.5 | 13.4 | 2.7 |
| 0 0 2 | 4.9617 | 17.86 | 2 | 74.6 | 3.2 | 11.4 | 1.7 |
| 1 −1 0 | 4.8841 | 18.15 | 2 | 73.3 | 3.0 | 16.8 | 3.5 |
| 1 0 −2 | 4.2073 | 21.10 | 2 | 102.6 | 4.2 | 15.3 | 2.2 |
| 1 0 2 | 4.2050 | 21.11 | 2 | 162.9 | 10.7 | 23.9 | 5.3 |
| 1 2 1 | 3.9914 | 22.25 | 2 | 86.3 | 2.7 | 13.1 | 1.4 |
| 2 1 0 | 3.9671 | 22.39 | 2 | 75.0 | 2.0 | 17.2 | 2.5 |
| 1 2 0 | 3.8412 | 23.14 | 2 | 131.2 | 5.7 | 48.7 | 18.4 |
| 2 0 −1 | 3.6824 | 24.15 | 2 | 113.6 | 3.9 | 19.4 | 2.7 |
| 2 0 1 | 3.6809 | 24.16 | 2 | 100.6 | 3.1 | 14.8 | 1.6 |
| 0 2 2 | 3.5459 | 25.09 | 2 | 126.2 | 4.5 | 19.6 | 2.6 |
| 2 1 2 | 3.3512 | 26.58 | 2 | 143.3 | 5.1 | 15.8 | 1.5 |
| 1 2 −1 | 3.2775 | 27.19 | 2 | 117.0 | 3.2 | 18.1 | 1.9 |
| 2 2 1 | 3.2773 | 27.19 | 2 | 649.6 | 100.0 | 75.1 | 32.2 |
| 1 1 3 | 3.2757 | 27.20 | 2 | 102.2 | 2.5 | 17.5 | 1.7 |
| 0 2 −1 | 3.2513 | 27.41 | 2 | 646.0 | 97.2 | 70.6 | 28.0 |
| −1 2 1 | 3.2020 | 27.84 | 2 | 127.0 | 3.6 | 24.5 | 3.3 |
| 1 −1 2 | 3.1985 | 27.87 | 2 | 146.1 | 4.8 | 14.7 | 1.2 |
| 2 2 0 | 3.1929 | 27.92 | 2 | 103.8 | 2.4 | 12.5 | 0.9 |
| 2 0 −2 | 3.0982 | 28.79 | 2 | 238.4 | 11.9 | 29.8 | 4.5 |
| 2 0 2 | 3.0964 | 28.81 | 2 | 512.0 | 54.9 | 26.7 | 3.6 |
| 1 0 −3 | 3.0535 | 29.22 | 2 | 209.3 | 8.9 | 23.7 | 2.8 |
| 1 0 3 | 3.0522 | 29.24 | 2 | 139.3 | 3.9 | 17.8 | 1.6 |
| 2 2 2 | 3.0370 | 29.39 | 2 | 130.0 | 3.4 | 18.1 | 1.6 |
| −1 1 3 | 3.0083 | 29.67 | 2 | 161.5 | 5.1 | 11.6 | 0.7 |
| −1 2 2 | 2.9774 | 29.99 | 2 | 242.7 | 11.3 | 27.3 | 3.5 |
| 0 2 3 | 2.9472 | 30.30 | 2 | 202.8 | 7.7 | 20.8 | 2.0 |
| −2 1 2 | 2.8431 | 31.44 | 2 | 521.5 | 47.2 | 60.2 | 15.7 |
| 0 2 −2 | 2.6703 | 33.53 | 2 | 103.7 | 1.6 | 30.7 | 3.6 |
| −1 2 3 | 2.5960 | 34.52 | 2 | 130.3 | 2.4 | 14.8 | 0.8 |
| 0 1 4 | 2.5868 | 34.65 | 2 | 539.8 | 41.0 | 109.6 | 43.5 |
| 3 0 −1 | 2.5544 | 35.10 | 2 | 265.7 | 9.7 | 58.7 | 12.2 |
| 3 0 1 | 2.5536 | 35.11 | 2 | 130.5 | 2.3 | 8.5 | 0.3 |
| 2 −1 2 | 2.5466 | 35.21 | 2 | 24.4 | 0.1 | 30.4 | 3.2 |
| 2 3 1 | 2.5425 | 35.27 | 2 | 135.7 | 2.5 | 34.7 | 4.2 |
| 2 0 −3 | 2.5406 | 35.30 | 2 | 148.0 | 3.0 | 15.5 | 0.8 |
| 2 0 3 | 2.5391 | 35.32 | 2 | 184.5 | 4.6 | 16.4 | 0.9 |
| 1 1 4 | 2.5261 | 35.51 | 2 | 169.2 | 3.8 | 40.7 | 5.7 |
| 3 1 2 | 2.5008 | 35.88 | 2 | 18.6 | 0.0 | 34.9 | 4.1 |
| 0 0 4 | 2.4809 | 36.18 | 2 | 188.0 | 4.5 | 70.3 | 16.5 |
| −2 2 1 | 2.4797 | 36.20 | 2 | 240.0 | 7.4 | 58.3 | 11.4 |
| 2 3 0 | 2.4450 | 36.73 | 2 | 122.9 | 1.9 | 32.6 | 3.5 |
| 1 2 4 | 2.4282 | 36.99 | 2 | 179.4 | 3.9 | 72.0 | 16.7 |
| 3 2 2 | 2.4212 | 37.10 | 2 | 42.1 | 0.2 | 97.4 | 30.3 |
| 0 2 4 | 2.4180 | 37.15 | 2 | 163.3 | 3.2 | 26.4 | 2.2 |
| 1 −2 2 | 2.4002 | 37.44 | 2 | 37.3 | 0.2 | 100.1 | 31.5 |
| 2 1 −3 | 2.3728 | 37.89 | 2 | 398.1 | 18.3 | 71.3 | 15.6 |
| −2 2 2 | 2.3710 | 37.92 | 2 | 111.4 | 1.4 | 51.5 | 8.1 |
| 1 0 −4 | 2.3681 | 37.97 | 2 | 166.8 | 3.2 | 24.7 | 1.9 |
| 1 3 −1 | 2.3664 | 37.99 | 2 | 149.2 | 2.6 | 41.5 | 5.3 |
| 0 3 3 | 2.3640 | 38.03 | 2 | 381.6 | 16.7 | 76.2 | 17.7 |
| 3 0 −2 | 2.3333 | 38.55 | 2 | 109.6 | 1.3 | 52.4 | 8.2 |
| 3 −1 0 | 2.3152 | 38.87 | 2 | 131.2 | 1.9 | 42.9 | 5.4 |
| 0 3 −1 | 2.3016 | 39.11 | 2 | 58.2 | 0.4 | 64.4 | 12.0 |
| −3 1 1 | 2.2997 | 39.14 | 2 | 319.1 | 11.0 | 123.3 | 44.1 |
| 3 1 −2 | 2.2937 | 39.25 | 2 | 111.4 | 1.3 | 66.9 | 12.9 |
| −1 3 2 | 2.2768 | 39.55 | 2 | 129.3 | 1.8 | 61.2 | 10.7 |
| 3 −1 1 | 2.2121 | 40.76 | 2 | 148.0 | 2.2 | 32.5 | 2.8 |
| 3 2 3 | 2.2021 | 40.95 | 2 | 141.1 | 1.9 | 40.2 | 4.3 |
| 3 3 1 | 2.1919 | 41.15 | 2 | 40.2 | 0.2 | 64.1 | 10.9 |
| −3 1 2 | 2.1723 | 41.54 | 2 | 184.2 | 3.2 | 56.3 | 8.3 |
| 3 3 2 | 2.1522 | 41.94 | 2 | 130.0 | 1.6 | 36.5 | 3.4 |
| 1 3 4 | 2.1460 | 42.07 | 2 | 187.3 | 3.2 | 4.0 | 0.0 |
| 1 1 −4 | 2.1452 | 42.09 | 2 | 178.4 | 2.9 | 3.8 | 0.0 |
| 3 2 −2 | 2.0802 | 43.47 | 2 | 236.3 | 4.8 | 47.9 | 5.5 |
| 0 1 5 | 2.0706 | 43.68 | 2 | 208.3 | 3.7 | 64.0 | 9.8 |
| 3 0 3 | 2.0642 | 43.82 | 2 | 81.0 | 0.5 | 46.5 | 5.1 |
| 2 2 −3 | 2.0632 | 43.85 | 2 | 194.4 | 3.2 | 41.7 | 4.1 |
| 4 1 0 | 2.0541 | 44.05 | 2 | 159.3 | 2.1 | 32.8 | 2.5 |
| 1 −2 3 | 2.0432 | 44.30 | 2 | 136.5 | 1.5 | 31.0 | 2.2 |
| 1 1 5 | 2.0390 | 44.39 | 2 | 322.7 | 8.5 | 144.2 | 48.2 |
| 0 3 −2 | 2.0328 | 44.54 | 2 | 110.8 | 1.0 | 37.4 | 3.2 |
| 1 2 5 | 2.0169 | 44.91 | 2 | 177.1 | 2.5 | 38.5 | 3.4 |
| 0 0 5 | 1.9847 | 45.68 | 2 | 167.6 | 2.1 | 34.5 | 2.6 |
| 4 1 −1 | 1.9815 | 45.75 | 2 | 432.7 | 14.2 | 93.9 | 19.4 |
| 0 4 2 | 1.9726 | 45.97 | 2 | 222.4 | 3.7 | 51.0 | 5.7 |
| 1 4 3 | 1.9666 | 46.12 | 2 | 194.2 | 2.8 | 47.1 | 4.8 |
| −2 3 1 | 1.9648 | 46.16 | 2 | 422.2 | 13.3 | 93.9 | 19.1 |
| −3 2 1 | 1.9629 | 46.21 | 2 | 53.4 | 0.2 | 43.7 | 4.1 |
| 3 −2 0 | 1.9440 | 46.69 | 2 | 195.8 | 2.8 | 37.8 | 3.0 |
| 3 1 4 | 1.9365 | 46.88 | 2 | 124.6 | 1.1 | 33.1 | 2.3 |
| 2 4 0 | 1.9206 | 47.29 | 2 | 685.4 | 33.1 | 216.8 | 97.7 |
| 2 −3 0 | 1.9186 | 47.34 | 2 | 129.7 | 1.2 | 34.4 | 2.5 |
| 4 2 −1 | 1.8917 | 48.06 | 2 | 188.9 | 2.4 | 28.5 | 1.6 |
| 2 1 5 | 1.8911 | 48.07 | 2 | 97.0 | 0.6 | 40.4 | 3.3 |
| 1 −3 2 | 1.8763 | 48.48 | 2 | 28.7 | 0.1 | 35.5 | 2.5 |
| 3 4 1 | 1.8390 | 49.53 | 2 | 144.2 | 1.3 | 70.3 | 9.5 |
| 1 4 −1 | 1.8298 | 49.79 | 2 | 137.3 | 1.2 | 61.2 | 7.1 |
| 4 2 3 | 1.8251 | 49.93 | 2 | 341.3 | 7.2 | 12.3 | 0.3 |
| 3 −1 3 | 1.8231 | 49.99 | 2 | 140.0 | 1.2 | 76.2 | 11.0 |
| 4 3 2 | 1.8222 | 50.01 | 2 | 20.4 | 0.0 | 36.0 | 2.4 |
| 2 −2 3 | 1.8116 | 50.33 | 2 | 351.6 | 7.6 | 16.2 | 0.5 |
| 4 1 3 | 1.8083 | 50.43 | 2 | 121.6 | 0.9 | 74.3 | 10.3 |
| 4 −1 0 | 1.8060 | 50.49 | 2 | 366.7 | 8.2 | 124.8 | 29.0 |
| 2 3 5 | 1.8034 | 50.57 | 2 | 389.5 | 9.2 | 112.5 | 23.5 |
| −1 4 1 | 1.8032 | 50.58 | 2 | 200.9 | 2.4 | 30.3 | 1.7 |
| 0 1 −5 | 1.7986 | 50.72 | 2 | 402.2 | 9.7 | 114.6 | 24.3 |
| 2 2 −4 | 1.7646 | 51.77 | 2 | 169.5 | 1.6 | 38.9 | 2.7 |
| 4 −1 1 | 1.7557 | 52.05 | 2 | 221.3 | 2.8 | 70.4 | 8.8 |
| 1 −1 5 | 1.7308 | 52.85 | 2 | 230.6 | 2.9 | 67.7 | 7.9 |
| 4 2 4 | 1.6756 | 54.74 | 2 | 216.5 | 2.4 | 24.1 | 0.9 |
| 3 3 5 | 1.6644 | 55.14 | 2 | 207.1 | 2.1 | 64.6 | 6.7 |
| −3 3 1 | 1.6560 | 55.44 | 2 | 239.2 | 2.8 | 62.0 | 6.2 |
| −3 2 4 | 1.6525 | 55.57 | 2 | 202.9 | 2.0 | 68.0 | 7.4 |
| 5 1 0 | 1.6408 | 56.00 | 2 | 259.0 | 3.2 | 99.2 | 15.5 |
| 4 4 2 | 1.6387 | 56.08 | 2 | 413.4 | 8.2 | 43.9 | 3.0 |
| 3 −3 0 | 1.6280 | 56.48 | 2 | 270.7 | 3.4 | 100.1 | 15.6 |
| 0 4 −2 | 1.6256 | 56.57 | 2 | 420.8 | 8.3 | 44.9 | 3.1 |
| 2 1 6 | 1.6142 | 57.00 | 2 | 273.8 | 3.5 | 71.0 | 7.7 |
| 5 1 −1 | 1.6031 | 57.44 | 2 | 217.5 | 2.1 | 59.9 | 5.4 |
| 4 3 −2 | 1.5972 | 57.67 | 2 | 427.6 | 8.2 | 67.0 | 6.8 |
| 2 3 6 | 1.5882 | 58.03 | 2 | 238.7 | 2.5 | 50.8 | 3.8 |
| 3 0 5 | 1.5866 | 58.09 | 2 | 162.9 | 1.2 | 41.1 | 2.5 |
| 0 5 2 | 1.5858 | 58.12 | 2 | 411.3 | 7.5 | 71.9 | 7.7 |
| 3 −2 3 | 1.5778 | 58.44 | 2 | 204.0 | 1.8 | 43.8 | 2.8 |
| 4 0 4 | 1.5482 | 59.68 | 2 | 319.5 | 4.2 | 87.0 | 10.8 |
| 2 5 4 | 1.5423 | 59.93 | 2 | 409.0 | 6.9 | 100.0 | 14.2 |
| 2 3 −4 | 1.5417 | 59.95 | 2 | 438.5 | 7.9 | 115.9 | 19.0 |
| 0 1 −6 | 1.5278 | 60.56 | 2 | 215.2 | 1.9 | 45.7 | 2.9 |
| 2 0 −6 | 1.5267 | 60.60 | 2 | 158.6 | 1.0 | 52.3 | 3.8 |
| 2 0 6 | 1.5261 | 60.63 | 2 | 90.2 | 0.3 | 42.1 | 2.5 |
| −2 2 6 | 1.5041 | 61.61 | 2 | 514.4 | 10.2 | 191.7 | 50.0 |
| −3 2 5 | 1.5035 | 61.64 | 2 | 230.1 | 2.0 | 135.1 | 24.8 |
| 3 3 6 | 1.4908 | 62.22 | 2 | 225.9 | 1.9 | 65.4 | 5.7 |
| 1 −1 6 | 1.4856 | 62.47 | 2 | 217.2 | 1.8 | 61.7 | 5.1 |
| 5 3 −1 | 1.4811 | 62.68 | 2 | 232.5 | 2.0 | 98.4 | 12.8 |
| −1 5 2 | 1.4792 | 62.77 | 2 | 149.4 | 0.8 | 43.1 | 2.5 |
| 0 4 6 | 1.4736 | 63.03 | 2 | 159.5 | 0.9 | 44.6 | 2.6 |
| −1 5 1 | 1.4672 | 63.34 | 2 | 261.1 | 2.5 | 110.1 | 15.8 |
| 2 5 5 | 1.4527 | 64.05 | 2 | 177.3 | 1.1 | 55.8 | 4.0 |
| 5 2 4 | 1.4404 | 64.66 | 2 | 135.4 | 0.6 | 57.9 | 4.2 |
| 3 −2 4 | 1.4315 | 65.11 | 2 | 133.0 | 0.6 | 55.0 | 3.8 |
| 1 −5 0 | 1.4252 | 65.43 | 2 | 114.1 | 0.4 | 50.9 | 3.2 |
| −4 2 4 | 1.4215 | 65.62 | 2 | 366.8 | 4.5 | 59.8 | 4.4 |
| 4 0 −5 | 1.4030 | 66.60 | 2 | 440.7 | 6.3 | 101.0 | 12.4 |
| 4 0 5 | 1.4021 | 66.65 | 2 | 227.9 | 1.7 | 74.7 | 6.8 |
| 5 3 −2 | 1.4017 | 66.67 | 2 | 122.0 | 0.5 | 45.5 | 2.5 |
| 3 5 5 | 1.4003 | 66.75 | 2 | 257.1 | 2.1 | 120.3 | 17.6 |
| −1 4 6 | 1.3987 | 66.83 | 2 | 176.9 | 1.0 | 50.4 | 3.1 |
| −2 4 5 | 1.3972 | 66.91 | 2 | 409.7 | 5.4 | 91.8 | 10.2 |
| 1 3 −5 | 1.3958 | 66.99 | 2 | 241.8 | 1.9 | 118.4 | 16.9 |
| 3 −4 0 | 1.3806 | 67.83 | 2 | 36.0 | 0.0 | 67.0 | 5.3 |
| 2 3 −5 | 1.3674 | 68.57 | 2 | 139.4 | 0.6 | 60.3 | 4.2 |
| 6 2 0 | 1.3640 | 68.77 | 2 | 62.1 | 0.1 | 80.8 | 7.6 |
| 5 4 −1 | 1.3594 | 69.04 | 2 | 193.9 | 1.1 | 71.9 | 6.0 |

### Limits

As a test, six supercells were drawn from the harmonic phonons' own distribution of displacements, with zero-point motion. This is the rms force that the harmonic constants miss in them, as a share of the whole, at the first of 100, 300 and 600 K where it passes 40%. The test's supercell is smaller than the phonons', and has harmonic constants of its own. A large share need not shift an element's mean frequency much.

| T (K) | All atoms of ordering F1-1 | Li | O | Rb | Ag | Sb | Tl |
| --- | --- | --- | --- | --- | --- | --- | --- |
| 600 | 28% | 45% | 28% | 37% | 56% | 26% | 43% |

| T (K) | All atoms of ordering F1-12 | Li | O | Rb | Ag | Sb | Tl |
| --- | --- | --- | --- | --- | --- | --- | --- |
| 300 | 22% | 32% | 21% | 21% | 48% | 21% | 33% |

Texture, absorption, anomalous scattering and diffuse scattering are left out. Each ordering is periodic, so lines that come only from its order would be weaker, broader or absent in a disordered sample. With the force constants interpolated between the supercell's own wave vectors, ordering F1-1 has imaginary modes down to 0.07i THz, which are left out of any sum that meets them. At q = (−1/22, 1/22, 1/11) in the conventional cell's reciprocal axes, interpolation gives 0.07i THz, and a supercell that holds that wave vector gives 0.15 THz. So that mode is an artefact of the interpolation. For Ag in ordering F1-1 56% of the rms force isn't harmonic at 600 K, so that element's motion is rough from there. For Ag in ordering F1-12 48% of the rms force isn't harmonic at 300 K, so that element's motion is rough from there. No separate long-range electric term is added to the phonons, so the splitting of longitudinal from transverse optical modes is missing at Γ and rough near it.

## Local structure and the atoms' vibrations of polymorph F1

The phonons here are calculated in the learned interatomic potential that was used for the structure search.

Total scattering and X-ray absorption fine structure see distances between atoms, blurred by vibration. Neighbours tend to move together, so the blur is less than their separate motions would give. For two atoms joined by the unit vector d, the mean square relative displacement is σ² = d·U₁·d + d·U₂·d − 2⟨(d·u₁)(d·u₂)⟩, where U is an atom's own mean square displacement and the last term is summed over all the phonons with their phases.

Polymorph F1 is an ensemble of orderings. This covers ordering F1-1 (P1, 45 atoms) and ordering F1-12 (P1, 45 atoms), which stand for 78% and 22% of its weight at 300 K, each for itself and for any uncalculated orderings that are assigned to it.

### Ordering F1-1

The phonons are the learned potential's, from a supercell of 2925 atoms and a mesh of 8×8×6 wave vectors. Distances are those of its static structure, with no thermal expansion.

#### Near contacts

Each row is a set of contacts that symmetry makes equal, in the first shell of its two elements. Two elements are listed if their shortest distance is within 1.25 times the larger of their nearest-neighbour distances. A shell ends at the widest gap in their distances that begins within 1.35 times the shortest. σ² is in Å². The last column is the share of the two atoms' separate motion at 300 K that their moving together removes.

| Pair | Length (Å) | In the primitive cell | σ² at 20 K | σ² at 100 K | σ² at 200 K | σ² at 300 K | σ² at 450 K | σ² at 600 K | Correlation |
| --- | --- | --- | --- | --- | --- | --- | --- | --- | --- |
| Li–O | 1.832 | 1 | 0.0059 | 0.0060 | 0.0062 | 0.0068 | 0.0083 | 0.0101 | 64% |
| Li–O | 1.851 | 1 | 0.0062 | 0.0062 | 0.0065 | 0.0073 | 0.0090 | 0.0109 | 62% |
| Li–O | 1.863 | 1 | 0.0066 | 0.0066 | 0.0069 | 0.0078 | 0.0097 | 0.0120 | 61% |
| Li–O | 1.879 | 1 | 0.0069 | 0.0070 | 0.0075 | 0.0086 | 0.0110 | 0.0136 | 67% |
| Li–O | 1.952 | 1 | 0.0071 | 0.0073 | 0.0080 | 0.0094 | 0.0120 | 0.0150 | 42% |
| Li–O | 1.983 | 1 | 0.0074 | 0.0076 | 0.0085 | 0.0101 | 0.0131 | 0.0165 | 39% |
| Li–O | 2.060 | 1 | 0.0100 | 0.0103 | 0.0123 | 0.0155 | 0.0210 | 0.0270 | 29% |
| Li–O | 2.103 | 1 | 0.0106 | 0.0110 | 0.0134 | 0.0170 | 0.0233 | 0.0301 | 23% |
| Rb–Li | 3.440 | 1 | 0.0083 | 0.0124 | 0.0193 | 0.0269 | 0.0388 | 0.0509 | 23% |
| Rb–Li | 3.618 | 1 | 0.0082 | 0.0127 | 0.0202 | 0.0282 | 0.0408 | 0.0537 | 15% |
| Rb–O | 2.753 | 1 | 0.0039 | 0.0049 | 0.0072 | 0.0098 | 0.0140 | 0.0183 | 41% |
| Rb–O | 2.775 | 1 | 0.0040 | 0.0052 | 0.0078 | 0.0108 | 0.0154 | 0.0202 | 38% |
| Rb–O | 2.792 | 1 | 0.0044 | 0.0053 | 0.0076 | 0.0104 | 0.0148 | 0.0193 | 42% |
| Rb–O | 2.800 | 1 | 0.0045 | 0.0054 | 0.0077 | 0.0104 | 0.0149 | 0.0195 | 42% |
| Rb–O | 2.811 | 1 | 0.0041 | 0.0055 | 0.0085 | 0.0117 | 0.0169 | 0.0221 | 34% |
| Rb–O | 2.817 | 1 | 0.0046 | 0.0058 | 0.0086 | 0.0119 | 0.0170 | 0.0223 | 37% |
| Rb–O | 2.835 | 1 | 0.0054 | 0.0066 | 0.0097 | 0.0134 | 0.0194 | 0.0254 | 52% |
| Rb–O | 2.850 | 1 | 0.0048 | 0.0060 | 0.0089 | 0.0122 | 0.0175 | 0.0230 | 38% |
| Rb–O | 2.858 | 1 | 0.0066 | 0.0084 | 0.0130 | 0.0184 | 0.0267 | 0.0353 | 48% |
| Rb–O | 2.859 | 1 | 0.0044 | 0.0061 | 0.0094 | 0.0131 | 0.0189 | 0.0248 | 34% |
| Rb–O | 2.867 | 1 | 0.0045 | 0.0064 | 0.0101 | 0.0142 | 0.0206 | 0.0271 | 30% |
| Rb–O | 2.877 | 1 | 0.0049 | 0.0061 | 0.0090 | 0.0124 | 0.0179 | 0.0235 | 36% |
| Rb–O | 2.901 | 1 | 0.0051 | 0.0070 | 0.0108 | 0.0151 | 0.0219 | 0.0289 | 31% |
| Rb–O | 2.928 | 1 | 0.0043 | 0.0061 | 0.0094 | 0.0132 | 0.0190 | 0.0250 | 27% |
| Rb–O | 2.939 | 1 | 0.0049 | 0.0072 | 0.0114 | 0.0161 | 0.0234 | 0.0308 | 28% |
| Rb–O | 2.948 | 1 | 0.0056 | 0.0076 | 0.0118 | 0.0166 | 0.0242 | 0.0318 | 35% |
| Rb–O | 2.981 | 1 | 0.0046 | 0.0064 | 0.0100 | 0.0139 | 0.0201 | 0.0264 | 23% |
| Rb–O | 2.984 | 1 | 0.0049 | 0.0067 | 0.0105 | 0.0147 | 0.0213 | 0.0280 | 25% |
| Rb–O | 3.003 | 1 | 0.0061 | 0.0082 | 0.0129 | 0.0181 | 0.0264 | 0.0348 | 36% |
| Rb–O | 3.069 | 1 | 0.0049 | 0.0076 | 0.0125 | 0.0177 | 0.0257 | 0.0340 | 17% |
| Rb–O | 3.071 | 1 | 0.0046 | 0.0069 | 0.0112 | 0.0158 | 0.0230 | 0.0303 | 16% |
| Rb–O | 3.126 | 1 | 0.0063 | 0.0094 | 0.0154 | 0.0219 | 0.0321 | 0.0424 | 17% |
| Ag–O | 2.374 | 1 | 0.0037 | 0.0048 | 0.0070 | 0.0095 | 0.0135 | 0.0177 | 45% |
| Ag–O | 2.374 | 1 | 0.0038 | 0.0048 | 0.0070 | 0.0095 | 0.0136 | 0.0177 | 47% |
| Ag–O | 2.407 | 1 | 0.0039 | 0.0051 | 0.0076 | 0.0105 | 0.0150 | 0.0196 | 40% |
| Ag–O | 2.408 | 1 | 0.0038 | 0.0050 | 0.0075 | 0.0103 | 0.0147 | 0.0193 | 40% |
| Ag–O | 2.411 | 1 | 0.0043 | 0.0058 | 0.0088 | 0.0122 | 0.0176 | 0.0231 | 44% |
| Ag–O | 2.457 | 1 | 0.0048 | 0.0069 | 0.0108 | 0.0152 | 0.0221 | 0.0291 | 38% |
| Ag–O | 2.484 | 1 | 0.0045 | 0.0068 | 0.0109 | 0.0154 | 0.0224 | 0.0295 | 29% |
| Ag–O | 2.497 | 1 | 0.0046 | 0.0071 | 0.0116 | 0.0164 | 0.0239 | 0.0315 | 27% |
| Ag–O | 2.881 | 1 | 0.0079 | 0.0141 | 0.0246 | 0.0358 | 0.0529 | 0.0701 | 2% |
| Sb–O | 1.904 | 1 | 0.0016 | 0.0016 | 0.0017 | 0.0019 | 0.0023 | 0.0028 | 73% |
| Sb–O | 1.930 | 1 | 0.0017 | 0.0017 | 0.0019 | 0.0021 | 0.0025 | 0.0031 | 70% |
| Sb–O | 1.932 | 1 | 0.0018 | 0.0018 | 0.0019 | 0.0022 | 0.0026 | 0.0032 | 71% |
| Sb–O | 1.935 | 1 | 0.0018 | 0.0018 | 0.0020 | 0.0023 | 0.0028 | 0.0034 | 69% |
| Sb–O | 1.937 | 1 | 0.0018 | 0.0018 | 0.0020 | 0.0023 | 0.0028 | 0.0035 | 70% |
| Sb–O | 1.943 | 1 | 0.0018 | 0.0019 | 0.0020 | 0.0023 | 0.0028 | 0.0034 | 72% |
| Sb–O | 1.948 | 1 | 0.0018 | 0.0018 | 0.0020 | 0.0022 | 0.0027 | 0.0033 | 68% |
| Sb–O | 1.949 | 1 | 0.0018 | 0.0019 | 0.0020 | 0.0023 | 0.0028 | 0.0035 | 72% |
| Sb–O | 1.951 | 1 | 0.0018 | 0.0018 | 0.0020 | 0.0022 | 0.0027 | 0.0033 | 67% |
| Sb–O | 1.964 | 1 | 0.0019 | 0.0019 | 0.0021 | 0.0023 | 0.0029 | 0.0035 | 70% |
| Sb–O | 1.965 | 1 | 0.0020 | 0.0020 | 0.0022 | 0.0025 | 0.0031 | 0.0038 | 71% |
| Sb–O | 1.966 | 1 | 0.0019 | 0.0020 | 0.0021 | 0.0024 | 0.0030 | 0.0037 | 71% |
| Sb–O | 1.967 | 1 | 0.0020 | 0.0021 | 0.0022 | 0.0024 | 0.0029 | 0.0036 | 77% |
| Sb–O | 1.972 | 1 | 0.0020 | 0.0020 | 0.0022 | 0.0025 | 0.0032 | 0.0039 | 70% |
| Sb–O | 1.973 | 1 | 0.0021 | 0.0021 | 0.0022 | 0.0025 | 0.0030 | 0.0037 | 77% |
| Sb–O | 1.975 | 1 | 0.0021 | 0.0021 | 0.0023 | 0.0025 | 0.0031 | 0.0039 | 77% |
| Sb–O | 1.976 | 1 | 0.0020 | 0.0020 | 0.0022 | 0.0025 | 0.0031 | 0.0038 | 69% |
| Sb–O | 1.977 | 1 | 0.0020 | 0.0020 | 0.0022 | 0.0026 | 0.0032 | 0.0040 | 69% |
| Sb–O | 1.979 | 1 | 0.0022 | 0.0022 | 0.0023 | 0.0026 | 0.0032 | 0.0040 | 78% |
| Sb–O | 1.979 | 1 | 0.0019 | 0.0020 | 0.0022 | 0.0025 | 0.0031 | 0.0038 | 68% |
| Sb–O | 1.981 | 1 | 0.0021 | 0.0021 | 0.0023 | 0.0025 | 0.0031 | 0.0038 | 77% |
| Sb–O | 1.984 | 1 | 0.0020 | 0.0020 | 0.0022 | 0.0026 | 0.0032 | 0.0039 | 70% |
| Sb–O | 1.990 | 1 | 0.0022 | 0.0022 | 0.0023 | 0.0026 | 0.0033 | 0.0040 | 76% |
| Sb–O | 1.991 | 1 | 0.0022 | 0.0022 | 0.0024 | 0.0027 | 0.0033 | 0.0041 | 76% |
| Sb–O | 1.991 | 1 | 0.0022 | 0.0022 | 0.0024 | 0.0027 | 0.0033 | 0.0041 | 78% |
| Sb–O | 1.992 | 1 | 0.0022 | 0.0022 | 0.0024 | 0.0027 | 0.0034 | 0.0041 | 76% |
| Sb–O | 1.993 | 1 | 0.0022 | 0.0022 | 0.0024 | 0.0027 | 0.0034 | 0.0041 | 76% |
| Sb–O | 1.993 | 1 | 0.0022 | 0.0022 | 0.0024 | 0.0027 | 0.0034 | 0.0042 | 76% |
| Sb–O | 1.993 | 1 | 0.0022 | 0.0022 | 0.0023 | 0.0027 | 0.0033 | 0.0041 | 76% |
| Sb–O | 1.997 | 1 | 0.0022 | 0.0023 | 0.0024 | 0.0027 | 0.0034 | 0.0042 | 77% |
| Sb–O | 1.999 | 1 | 0.0022 | 0.0023 | 0.0024 | 0.0027 | 0.0034 | 0.0042 | 75% |
| Sb–O | 2.000 | 1 | 0.0023 | 0.0023 | 0.0025 | 0.0028 | 0.0036 | 0.0044 | 76% |
| Sb–O | 2.000 | 1 | 0.0023 | 0.0023 | 0.0025 | 0.0028 | 0.0035 | 0.0044 | 76% |
| Sb–O | 2.000 | 1 | 0.0022 | 0.0022 | 0.0024 | 0.0027 | 0.0034 | 0.0042 | 76% |
| Sb–O | 2.000 | 1 | 0.0022 | 0.0023 | 0.0024 | 0.0028 | 0.0035 | 0.0043 | 75% |
| Sb–O | 2.002 | 1 | 0.0022 | 0.0022 | 0.0024 | 0.0027 | 0.0034 | 0.0042 | 75% |
| Sb–O | 2.002 | 1 | 0.0023 | 0.0023 | 0.0025 | 0.0028 | 0.0036 | 0.0044 | 76% |
| Sb–O | 2.002 | 1 | 0.0023 | 0.0023 | 0.0025 | 0.0028 | 0.0035 | 0.0043 | 77% |
| Sb–O | 2.003 | 1 | 0.0023 | 0.0023 | 0.0024 | 0.0028 | 0.0035 | 0.0043 | 75% |
| Sb–O | 2.005 | 1 | 0.0023 | 0.0023 | 0.0025 | 0.0029 | 0.0036 | 0.0045 | 74% |
| Sb–O | 2.005 | 1 | 0.0021 | 0.0022 | 0.0024 | 0.0028 | 0.0036 | 0.0045 | 66% |
| Sb–O | 2.006 | 1 | 0.0023 | 0.0023 | 0.0025 | 0.0029 | 0.0037 | 0.0045 | 77% |
| Sb–O | 2.007 | 1 | 0.0023 | 0.0023 | 0.0025 | 0.0028 | 0.0036 | 0.0044 | 75% |
| Sb–O | 2.009 | 1 | 0.0023 | 0.0023 | 0.0025 | 0.0029 | 0.0036 | 0.0045 | 73% |
| Sb–O | 2.010 | 1 | 0.0023 | 0.0023 | 0.0025 | 0.0029 | 0.0036 | 0.0045 | 75% |
| Sb–O | 2.020 | 1 | 0.0024 | 0.0024 | 0.0026 | 0.0030 | 0.0038 | 0.0048 | 74% |
| Sb–O | 2.020 | 1 | 0.0024 | 0.0024 | 0.0026 | 0.0030 | 0.0039 | 0.0048 | 74% |
| Sb–O | 2.021 | 1 | 0.0024 | 0.0024 | 0.0027 | 0.0031 | 0.0039 | 0.0049 | 74% |
| Sb–O | 2.021 | 1 | 0.0024 | 0.0024 | 0.0026 | 0.0030 | 0.0038 | 0.0047 | 74% |
| Sb–O | 2.022 | 1 | 0.0024 | 0.0025 | 0.0027 | 0.0031 | 0.0040 | 0.0050 | 74% |
| Sb–O | 2.028 | 1 | 0.0024 | 0.0025 | 0.0027 | 0.0031 | 0.0040 | 0.0050 | 72% |
| Sb–O | 2.030 | 1 | 0.0024 | 0.0025 | 0.0027 | 0.0031 | 0.0040 | 0.0050 | 76% |
| Sb–O | 2.037 | 1 | 0.0025 | 0.0025 | 0.0028 | 0.0033 | 0.0042 | 0.0053 | 72% |
| Sb–O | 2.038 | 1 | 0.0024 | 0.0025 | 0.0027 | 0.0032 | 0.0041 | 0.0051 | 74% |
| Tl–O | 2.611 | 1 | 0.0046 | 0.0060 | 0.0091 | 0.0127 | 0.0183 | 0.0240 | 53% |
| Tl–O | 2.630 | 1 | 0.0043 | 0.0063 | 0.0099 | 0.0139 | 0.0202 | 0.0265 | 37% |
| Tl–O | 2.704 | 1 | 0.0044 | 0.0076 | 0.0128 | 0.0183 | 0.0268 | 0.0355 | 25% |
| Tl–O | 2.715 | 1 | 0.0045 | 0.0063 | 0.0097 | 0.0136 | 0.0197 | 0.0259 | 35% |
| Tl–O | 2.744 | 1 | 0.0047 | 0.0071 | 0.0114 | 0.0161 | 0.0234 | 0.0308 | 30% |
| Tl–O | 2.772 | 1 | 0.0044 | 0.0073 | 0.0121 | 0.0173 | 0.0252 | 0.0333 | 26% |
| Tl–O | 2.782 | 1 | 0.0050 | 0.0081 | 0.0134 | 0.0191 | 0.0280 | 0.0370 | 24% |
| Tl–O | 2.794 | 1 | 0.0043 | 0.0064 | 0.0102 | 0.0144 | 0.0209 | 0.0275 | 31% |
| Tl–O | 2.856 | 1 | 0.0059 | 0.0104 | 0.0178 | 0.0257 | 0.0378 | 0.0500 | 26% |
| Tl–O | 2.869 | 1 | 0.0067 | 0.0107 | 0.0181 | 0.0260 | 0.0383 | 0.0508 | 33% |
| Tl–O | 2.932 | 1 | 0.0062 | 0.0109 | 0.0187 | 0.0270 | 0.0398 | 0.0527 | 13% |
| Tl–O | 2.938 | 1 | 0.0049 | 0.0079 | 0.0129 | 0.0184 | 0.0268 | 0.0355 | 24% |
| Tl–Ag | 2.910 | 1 | 0.0029 | 0.0056 | 0.0104 | 0.0154 | 0.0229 | 0.0304 | 66% |

Where a shell is narrow, a measurement sees its thermal σ² and the static variance of its lengths added together. By kind, and split at any gap of over 0.2 Å, these are:

| Pair | Contacts in the primitive cell | Mean length (Å) | Static variance (Å²) | Thermal σ² at 20 K (Å²) | At 300 K | Range of lengths (Å) | Range of σ² at 300 K |
| --- | --- | --- | --- | --- | --- | --- | --- |
| Li–O | 8 | 1.940 | 0.0090 | 0.0076 | 0.0103 | 1.832 to 2.103 | 0.0068 to 0.0170 |
| Rb–Li | 2 | 3.529 | 0.0079 | 0.0083 | 0.0276 | 3.440 to 3.618 | 0.0269 to 0.0282 |
| Rb–O | 22 | 2.902 | 0.0101 | 0.0049 | 0.0142 | 2.753 to 3.126 | 0.0098 to 0.0219 |
| Ag–O from 2.37 Å | 8 | 2.426 | 0.0020 | 0.0042 | 0.0124 | 2.374 to 2.497 | 0.0095 to 0.0164 |
| Ag–O from 2.88 Å | 1 | 2.881 | 0.0000 | 0.0079 | 0.0358 | 2.881 to 2.881 | 0.0358 to 0.0358 |
| Sb–O | 54 | 1.987 | 0.0009 | 0.0021 | 0.0027 | 1.904 to 2.038 | 0.0019 to 0.0033 |
| Tl–O | 12 | 2.779 | 0.0104 | 0.0050 | 0.0185 | 2.611 to 2.938 | 0.0127 to 0.0270 |
| Tl–Ag | 1 | 2.910 | 0.0000 | 0.0029 | 0.0154 | 2.910 to 2.910 | 0.0154 to 0.0154 |

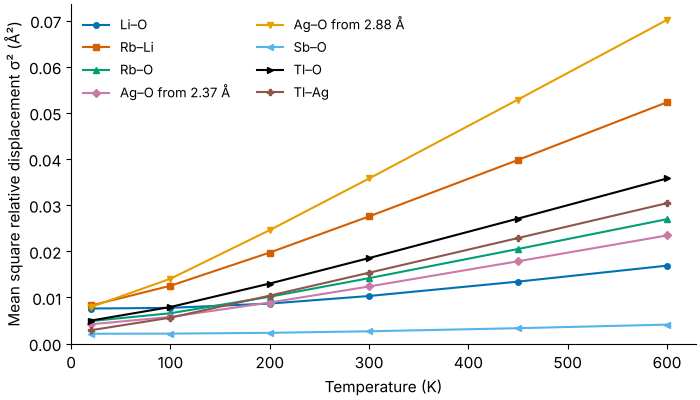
The mean σ² of each kind of near contact in ordering F1-1. A stiff bond has a small value that rises slowly.

#### Pair distribution

Every pair within 13.5 Å adds a Gaussian of variance σ² at its distance. With ρᵢⱼ(r) the pairs of two elements per Å and per atom, each counted from both of its atoms, ρ the atoms per Å³ and w an element's weight, G(r) = Σ wᵢ·wⱼ·ρᵢⱼ(r)/(⟨w⟩²·r) − 4πr·ρ. Here ρ = 1/14.056. For X-rays w is taken as the atomic number, and for neutrons it is the natural element's scattering length in pymatgen's table. That length is negative for Li, whose pairs with the other elements give negative peaks. At 300 K, in 1/Å²:

| r (Å) | X-rays | neutrons |
| --- | --- | --- |
| 1.20 | −1.07 | −1.07 |
| 1.30 | −1.16 | −1.16 |
| 1.40 | −1.25 | −1.25 |
| 1.50 | −1.34 | −1.34 |
| 1.60 | −1.43 | −1.43 |
| 1.70 | −1.52 | −1.56 |
| 1.80 | −1.56 | −1.71 |
| 1.90 | 0.54 | 1.10 |
| 2.00 | 4.11 | 6.03 |
| 2.10 | −0.90 | −0.64 |
| 2.20 | −1.89 | −1.90 |
| 2.30 | −1.83 | −1.72 |
| 2.40 | −1.76 | −1.53 |
| 2.50 | −1.76 | −1.20 |
| 2.60 | −1.49 | 0.86 |
| 2.70 | −1.04 | 2.63 |
| 2.80 | −0.69 | 2.84 |
| 2.90 | −0.45 | 2.30 |
| 3.00 | 3.71 | 2.23 |
| 3.10 | −0.87 | −0.24 |
| 3.20 | −2.37 | −1.75 |
| 3.30 | −2.40 | −2.04 |
| 3.40 | −1.90 | −1.70 |
| 3.50 | −0.03 | −0.47 |
| 3.60 | 2.74 | 0.74 |
| 3.70 | 4.51 | 0.41 |
| 3.80 | 6.81 | 0.35 |
| 3.90 | 3.79 | 0.46 |
| 4.00 | 1.69 | 0.66 |
| 4.10 | 0.39 | −0.48 |
| 4.20 | −0.39 | −1.24 |
| 4.30 | −0.63 | −1.25 |
| 4.40 | −0.72 | −0.97 |
| 4.50 | −0.87 | −0.64 |
| 4.60 | −0.94 | −0.24 |
| 4.70 | −0.29 | 0.56 |
| 4.80 | 1.57 | 0.72 |
| 4.90 | 1.19 | 0.84 |
| 5.00 | −1.46 | 0.82 |
| 5.10 | −2.00 | 0.68 |
| 5.20 | −1.98 | 0.23 |
| 5.30 | −1.99 | −0.35 |
| 5.40 | −1.91 | −0.74 |
| 5.50 | −1.82 | −1.04 |
| 5.60 | −1.70 | −0.98 |
| 5.70 | −1.26 | −0.39 |
| 5.80 | −1.18 | −0.40 |
| 5.90 | −0.71 | −0.13 |
| 6.00 | 1.40 | 0.65 |
| 6.10 | 0.52 | 0.46 |
| 6.20 | −0.17 | 0.39 |
| 6.30 | 0.44 | 0.93 |
| 6.40 | 1.47 | 1.43 |
| 6.50 | 2.46 | 1.15 |
| 6.60 | 2.09 | −0.31 |
| 6.70 | 0.43 | −1.74 |
| 6.80 | −1.03 | −2.16 |
| 6.90 | −1.18 | −1.62 |
| 7.00 | −0.07 | −0.78 |
| 7.10 | 2.02 | 0.11 |
| 7.20 | 0.86 | 0.26 |
| 7.30 | −1.15 | 0.04 |
| 7.40 | −1.37 | 0.03 |
| 7.50 | −0.39 | 0.52 |
| 7.60 | 1.32 | 1.47 |
| 7.70 | 1.23 | 1.23 |
| 7.80 | 0.56 | 0.49 |
| 7.90 | 1.03 | 0.69 |
| 8.00 | 1.62 | 1.04 |

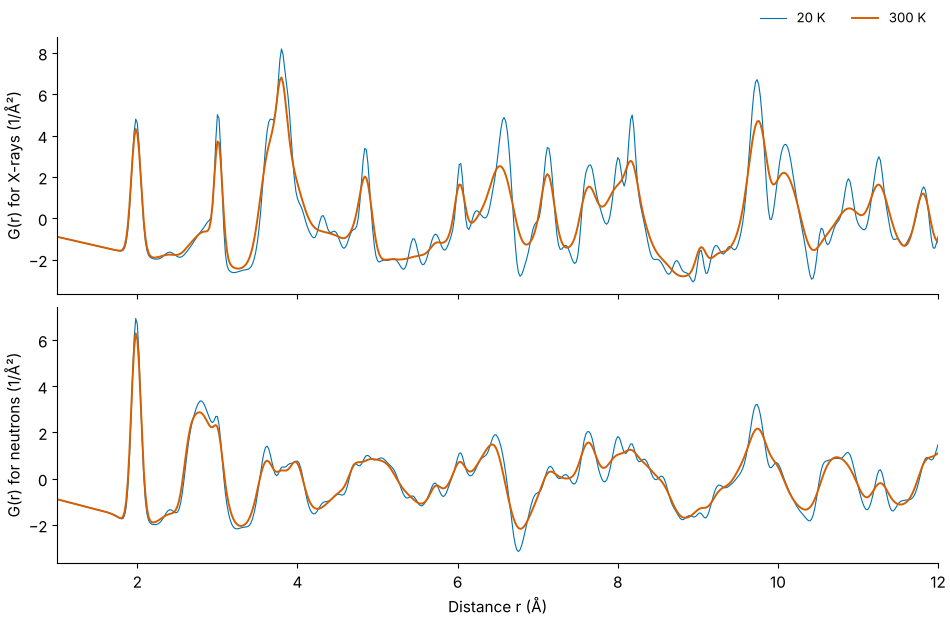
The reduced pair distribution function of ordering F1-1 at 20 and 300 K, weighted for X-rays and for neutrons. The peaks' widths come from harmonic vibration alone, with no instrument's blur.

#### Kinetic energies and isotopes

An atom's kinetic energy K is half of its share of every mode's energy, and its mean force constant is its mass times its mean square angular frequency. K exceeds the classical 3kT/2 by an amount that, when hot, goes as the force constant over the mass, so among one element's sites the stiffest draws the heavy isotopes most. Modes too soft to count elsewhere are given their classical energy here. For a nominal isotope one unit heavier than the element's mean mass m, whether or not it has one, ln β = (K/kT − 3/2)/(m + 1), to first order in the mass. For the first site below at 300 K that is (53.727/25.852 − 1.5)/(6.94 + 1) = 72.83×10⁻³. Between two phases at equilibrium the difference of their 1000 ln β is the vibrational part of the fractionation, per thousand. In the heaviest elements the nucleus's size matters more.

| Element | Atoms | Nearest neighbour (Å) | K at 20 K (meV) | K at 300 K | K at 600 K | Force constant (N/m) | 1000 ln β at 300 K | At 600 K |
| --- | --- | --- | --- | --- | --- | --- | --- | --- |
| Li | 1 | 1.832 | 41.829 | 53.727 | 85.597 | 91 | 72.83 | 19.59 |
| Li | 1 | 1.863 | 44.736 | 55.273 | 86.412 | 100 | 80.36 | 21.57 |
| O | 1 | 2.000 | 42.580 | 54.203 | 85.847 | 216 | 35.10 | 9.43 |
| O | 1 | 1.979 | 43.655 | 55.176 | 86.433 | 232 | 37.31 | 10.10 |
| O | 1 | 1.932 | 41.243 | 55.351 | 86.891 | 249 | 37.71 | 10.62 |
| O | 1 | 1.993 | 44.391 | 55.422 | 86.550 | 235 | 37.87 | 10.23 |
| O | 1 | 1.990 | 42.484 | 54.213 | 85.863 | 217 | 35.12 | 9.45 |
| O | 1 | 1.832 | 43.758 | 56.083 | 87.131 | 253 | 39.38 | 10.89 |
| O | 1 | 2.002 | 44.270 | 55.383 | 86.534 | 235 | 37.78 | 10.22 |
| O | 1 | 2.005 | 42.191 | 53.954 | 85.710 | 212 | 34.53 | 9.28 |
| O | 1 | 1.851 | 43.453 | 55.817 | 86.968 | 248 | 38.77 | 10.71 |
| O | 1 | 1.991 | 43.204 | 54.704 | 86.147 | 224 | 36.24 | 9.77 |
| O | 1 | 1.967 | 44.789 | 55.826 | 86.802 | 242 | 38.79 | 10.52 |
| O | 1 | 1.935 | 40.628 | 55.426 | 87.003 | 253 | 37.88 | 10.75 |
| O | 1 | 2.010 | 41.955 | 53.842 | 85.644 | 211 | 34.28 | 9.20 |
| O | 1 | 1.952 | 43.891 | 54.961 | 86.270 | 227 | 36.83 | 9.91 |
| O | 1 | 1.904 | 41.005 | 56.209 | 87.571 | 269 | 39.67 | 11.39 |
| O | 1 | 1.991 | 42.557 | 54.330 | 85.937 | 219 | 35.39 | 9.54 |
| O | 1 | 1.975 | 44.186 | 55.378 | 86.536 | 235 | 37.77 | 10.22 |
| O | 1 | 1.943 | 41.198 | 54.796 | 86.468 | 236 | 36.45 | 10.14 |
| O | 1 | 1.973 | 45.089 | 56.073 | 86.949 | 246 | 39.35 | 10.69 |
| O | 1 | 1.993 | 41.912 | 53.791 | 85.620 | 210 | 34.16 | 9.17 |
| O | 1 | 1.965 | 40.713 | 54.308 | 86.148 | 227 | 35.34 | 9.78 |
| O | 1 | 2.000 | 42.981 | 54.545 | 86.055 | 222 | 35.88 | 9.67 |
| O | 1 | 2.002 | 43.030 | 54.553 | 86.056 | 222 | 35.90 | 9.67 |
| O | 1 | 1.863 | 43.251 | 55.981 | 87.117 | 253 | 39.15 | 10.88 |
| O | 1 | 2.000 | 43.479 | 54.771 | 86.172 | 225 | 36.39 | 9.80 |
| O | 1 | 1.983 | 43.961 | 55.097 | 86.359 | 230 | 37.13 | 10.02 |
| O | 1 | 1.879 | 42.133 | 55.987 | 87.247 | 258 | 39.16 | 11.03 |
| Rb | 1 | 2.753 | 9.135 | 39.565 | 77.952 | 54 | 0.35 | 0.09 |
| Rb | 1 | 2.792 | 9.249 | 39.617 | 77.979 | 57 | 0.38 | 0.09 |
| Rb | 1 | 2.817 | 9.035 | 39.551 | 77.945 | 53 | 0.35 | 0.09 |
| Ag | 1 | 2.411 | 7.397 | 39.303 | 77.820 | 45 | 0.19 | 0.05 |
| Ag | 1 | 2.374 | 7.952 | 39.408 | 77.874 | 55 | 0.22 | 0.06 |
| Sb | 1 | 1.930 | 22.699 | 44.490 | 80.575 | 596 | 1.80 | 0.48 |
| Sb | 1 | 1.943 | 22.395 | 44.396 | 80.524 | 585 | 1.77 | 0.47 |
| Sb | 1 | 1.965 | 22.246 | 44.341 | 80.493 | 579 | 1.75 | 0.46 |
| Sb | 1 | 1.937 | 22.540 | 44.449 | 80.551 | 590 | 1.79 | 0.47 |
| Sb | 1 | 1.904 | 22.708 | 44.536 | 80.604 | 602 | 1.81 | 0.48 |
| Sb | 1 | 1.949 | 22.352 | 44.332 | 80.488 | 578 | 1.75 | 0.46 |
| Sb | 1 | 1.972 | 22.186 | 44.319 | 80.480 | 576 | 1.75 | 0.46 |
| Sb | 1 | 1.964 | 22.460 | 44.482 | 80.572 | 595 | 1.80 | 0.48 |
| Sb | 1 | 1.935 | 22.656 | 44.510 | 80.588 | 598 | 1.81 | 0.48 |
| Tl | 1 | 2.611 | 5.575 | 39.083 | 77.710 | 50 | 0.06 | 0.01 |
| Tl | 1 | 2.630 | 5.247 | 39.047 | 77.692 | 44 | 0.05 | 0.01 |

### Ordering F1-12

The phonons are the learned potential's, from a supercell of 2925 atoms and a mesh of 8×8×6 wave vectors. Distances are those of its static structure, with no thermal expansion.

#### Near contacts

Each row is a set of contacts that symmetry makes equal, in the first shell of its two elements. Two elements are listed if their shortest distance is within 1.25 times the larger of their nearest-neighbour distances. A shell ends at the widest gap in their distances that begins within 1.35 times the shortest. σ² is in Å². The last column is the share of the two atoms' separate motion at 300 K that their moving together removes.

| Pair | Length (Å) | In the primitive cell | σ² at 20 K | σ² at 100 K | σ² at 200 K | σ² at 300 K | σ² at 450 K | σ² at 600 K | Correlation |
| --- | --- | --- | --- | --- | --- | --- | --- | --- | --- |
| Li–O | 1.838 | 1 | 0.0059 | 0.0060 | 0.0063 | 0.0070 | 0.0085 | 0.0104 | 66% |
| Li–O | 1.841 | 1 | 0.0059 | 0.0060 | 0.0063 | 0.0070 | 0.0085 | 0.0103 | 59% |
| Li–O | 1.898 | 1 | 0.0072 | 0.0072 | 0.0078 | 0.0090 | 0.0115 | 0.0143 | 65% |
| Li–O | 1.942 | 1 | 0.0078 | 0.0079 | 0.0086 | 0.0102 | 0.0132 | 0.0166 | 53% |
| Li–O | 2.070 | 1 | 0.0104 | 0.0108 | 0.0131 | 0.0166 | 0.0227 | 0.0292 | 28% |
| Li–O | 2.095 | 1 | 0.0106 | 0.0110 | 0.0135 | 0.0172 | 0.0236 | 0.0304 | 27% |
| Li–O | 2.124 | 1 | 0.0110 | 0.0116 | 0.0144 | 0.0186 | 0.0257 | 0.0332 | 19% |
| Li–O | 2.136 | 1 | 0.0114 | 0.0121 | 0.0153 | 0.0198 | 0.0275 | 0.0356 | 19% |
| Rb–Li | 3.269 | 1 | 0.0081 | 0.0107 | 0.0158 | 0.0216 | 0.0308 | 0.0404 | 32% |
| Li–Tl | 2.546 | 1 | 0.0051 | 0.0055 | 0.0066 | 0.0080 | 0.0106 | 0.0135 | 55% |
| Li–Tl | 3.355 | 1 | 0.0071 | 0.0117 | 0.0186 | 0.0260 | 0.0376 | 0.0494 | 18% |
| Rb–O | 2.711 | 1 | 0.0039 | 0.0048 | 0.0068 | 0.0091 | 0.0129 | 0.0169 | 48% |
| Rb–O | 2.725 | 1 | 0.0042 | 0.0051 | 0.0073 | 0.0099 | 0.0142 | 0.0185 | 48% |
| Rb–O | 2.763 | 1 | 0.0040 | 0.0050 | 0.0075 | 0.0102 | 0.0146 | 0.0191 | 40% |
| Rb–O | 2.782 | 1 | 0.0041 | 0.0053 | 0.0079 | 0.0109 | 0.0156 | 0.0204 | 38% |
| Rb–O | 2.792 | 1 | 0.0042 | 0.0057 | 0.0087 | 0.0121 | 0.0175 | 0.0229 | 35% |
| Rb–O | 2.797 | 1 | 0.0045 | 0.0056 | 0.0083 | 0.0113 | 0.0162 | 0.0213 | 41% |
| Rb–O | 2.828 | 1 | 0.0042 | 0.0061 | 0.0096 | 0.0134 | 0.0194 | 0.0255 | 32% |
| Rb–O | 2.838 | 1 | 0.0048 | 0.0058 | 0.0083 | 0.0114 | 0.0163 | 0.0213 | 48% |
| Rb–O | 2.846 | 1 | 0.0043 | 0.0060 | 0.0093 | 0.0130 | 0.0188 | 0.0247 | 29% |
| Rb–O | 2.847 | 1 | 0.0046 | 0.0057 | 0.0083 | 0.0114 | 0.0164 | 0.0215 | 35% |
| Rb–O | 2.870 | 1 | 0.0046 | 0.0067 | 0.0106 | 0.0149 | 0.0216 | 0.0284 | 28% |
| Rb–O | 2.877 | 1 | 0.0048 | 0.0063 | 0.0096 | 0.0133 | 0.0192 | 0.0252 | 36% |
| Rb–O | 2.914 | 1 | 0.0043 | 0.0059 | 0.0092 | 0.0128 | 0.0184 | 0.0242 | 28% |
| Rb–O | 2.916 | 1 | 0.0076 | 0.0105 | 0.0171 | 0.0245 | 0.0359 | 0.0475 | 38% |
| Rb–O | 2.923 | 1 | 0.0043 | 0.0059 | 0.0091 | 0.0126 | 0.0182 | 0.0239 | 26% |
| Rb–O | 2.967 | 1 | 0.0053 | 0.0073 | 0.0114 | 0.0161 | 0.0233 | 0.0307 | 24% |
| Rb–O | 2.993 | 1 | 0.0045 | 0.0065 | 0.0103 | 0.0145 | 0.0209 | 0.0276 | 22% |
| Rb–O | 2.997 | 1 | 0.0046 | 0.0066 | 0.0104 | 0.0146 | 0.0211 | 0.0277 | 22% |
| Rb–O | 3.117 | 1 | 0.0055 | 0.0094 | 0.0160 | 0.0230 | 0.0338 | 0.0447 | 11% |
| Rb–O | 3.143 | 1 | 0.0047 | 0.0074 | 0.0122 | 0.0174 | 0.0253 | 0.0334 | 11% |
| Rb–O | 3.169 | 1 | 0.0053 | 0.0090 | 0.0153 | 0.0220 | 0.0322 | 0.0426 | 6% |
| Rb–O | 3.183 | 1 | 0.0064 | 0.0096 | 0.0158 | 0.0226 | 0.0330 | 0.0437 | 17% |
| Rb–O | 3.232 | 1 | 0.0049 | 0.0080 | 0.0133 | 0.0190 | 0.0277 | 0.0366 | 9% |
| Rb–O | 3.329 | 1 | 0.0051 | 0.0081 | 0.0135 | 0.0192 | 0.0281 | 0.0371 | 7% |
| Rb–O | 3.333 | 1 | 0.0050 | 0.0082 | 0.0137 | 0.0195 | 0.0286 | 0.0377 | 6% |
| Rb–O | 3.461 | 1 | 0.0074 | 0.0119 | 0.0202 | 0.0292 | 0.0429 | 0.0569 | −1% |
| Ag–O | 2.401 | 1 | 0.0039 | 0.0052 | 0.0078 | 0.0107 | 0.0153 | 0.0201 | 36% |
| Ag–O | 2.435 | 1 | 0.0043 | 0.0056 | 0.0085 | 0.0117 | 0.0168 | 0.0221 | 39% |
| Ag–O | 2.466 | 1 | 0.0046 | 0.0071 | 0.0115 | 0.0162 | 0.0236 | 0.0311 | 26% |
| Ag–O | 2.490 | 1 | 0.0046 | 0.0068 | 0.0109 | 0.0154 | 0.0223 | 0.0294 | 35% |
| Ag–O | 2.504 | 1 | 0.0050 | 0.0066 | 0.0101 | 0.0140 | 0.0203 | 0.0267 | 41% |
| Ag–O | 2.520 | 1 | 0.0054 | 0.0085 | 0.0139 | 0.0198 | 0.0289 | 0.0382 | 36% |
| Ag–O | 2.529 | 1 | 0.0048 | 0.0076 | 0.0125 | 0.0177 | 0.0259 | 0.0341 | 21% |
| Ag–O | 2.569 | 1 | 0.0055 | 0.0081 | 0.0130 | 0.0184 | 0.0269 | 0.0355 | 23% |
| Ag–O | 2.581 | 1 | 0.0064 | 0.0096 | 0.0158 | 0.0227 | 0.0332 | 0.0439 | 26% |
| Ag–O | 2.758 | 1 | 0.0081 | 0.0141 | 0.0247 | 0.0359 | 0.0530 | 0.0703 | 16% |
| Ag–O | 2.827 | 1 | 0.0068 | 0.0136 | 0.0242 | 0.0353 | 0.0522 | 0.0693 | −5% |
| Sb–O | 1.908 | 1 | 0.0016 | 0.0016 | 0.0017 | 0.0019 | 0.0023 | 0.0028 | 73% |
| Sb–O | 1.919 | 1 | 0.0016 | 0.0017 | 0.0018 | 0.0020 | 0.0024 | 0.0029 | 71% |
| Sb–O | 1.939 | 1 | 0.0018 | 0.0019 | 0.0020 | 0.0023 | 0.0029 | 0.0035 | 71% |
| Sb–O | 1.946 | 1 | 0.0018 | 0.0018 | 0.0020 | 0.0022 | 0.0027 | 0.0033 | 72% |
| Sb–O | 1.947 | 1 | 0.0018 | 0.0018 | 0.0019 | 0.0022 | 0.0027 | 0.0032 | 71% |
| Sb–O | 1.951 | 1 | 0.0018 | 0.0018 | 0.0020 | 0.0022 | 0.0027 | 0.0033 | 70% |
| Sb–O | 1.967 | 1 | 0.0019 | 0.0019 | 0.0021 | 0.0024 | 0.0031 | 0.0037 | 70% |
| Sb–O | 1.968 | 1 | 0.0020 | 0.0021 | 0.0022 | 0.0024 | 0.0029 | 0.0036 | 77% |
| Sb–O | 1.969 | 1 | 0.0020 | 0.0020 | 0.0023 | 0.0027 | 0.0035 | 0.0043 | 69% |
| Sb–O | 1.970 | 1 | 0.0021 | 0.0021 | 0.0022 | 0.0025 | 0.0030 | 0.0037 | 76% |
| Sb–O | 1.971 | 1 | 0.0021 | 0.0021 | 0.0022 | 0.0024 | 0.0030 | 0.0036 | 75% |
| Sb–O | 1.971 | 1 | 0.0020 | 0.0021 | 0.0022 | 0.0024 | 0.0030 | 0.0036 | 74% |
| Sb–O | 1.972 | 1 | 0.0021 | 0.0021 | 0.0022 | 0.0025 | 0.0030 | 0.0037 | 77% |
| Sb–O | 1.973 | 1 | 0.0019 | 0.0020 | 0.0022 | 0.0025 | 0.0031 | 0.0038 | 69% |
| Sb–O | 1.973 | 1 | 0.0021 | 0.0021 | 0.0022 | 0.0025 | 0.0030 | 0.0037 | 77% |
| Sb–O | 1.974 | 1 | 0.0019 | 0.0020 | 0.0021 | 0.0024 | 0.0030 | 0.0037 | 70% |
| Sb–O | 1.974 | 1 | 0.0020 | 0.0020 | 0.0022 | 0.0026 | 0.0032 | 0.0039 | 70% |
| Sb–O | 1.974 | 1 | 0.0020 | 0.0020 | 0.0022 | 0.0025 | 0.0031 | 0.0039 | 69% |
| Sb–O | 1.975 | 1 | 0.0019 | 0.0020 | 0.0022 | 0.0025 | 0.0031 | 0.0039 | 69% |
| Sb–O | 1.977 | 1 | 0.0020 | 0.0021 | 0.0023 | 0.0026 | 0.0033 | 0.0041 | 69% |
| Sb–O | 1.978 | 1 | 0.0022 | 0.0022 | 0.0023 | 0.0026 | 0.0032 | 0.0040 | 77% |
| Sb–O | 1.980 | 1 | 0.0021 | 0.0021 | 0.0023 | 0.0025 | 0.0031 | 0.0038 | 77% |
| Sb–O | 1.980 | 1 | 0.0021 | 0.0021 | 0.0023 | 0.0026 | 0.0032 | 0.0039 | 74% |
| Sb–O | 1.982 | 1 | 0.0020 | 0.0020 | 0.0022 | 0.0025 | 0.0032 | 0.0039 | 70% |
| Sb–O | 1.982 | 1 | 0.0020 | 0.0020 | 0.0023 | 0.0026 | 0.0033 | 0.0040 | 68% |
| Sb–O | 1.985 | 1 | 0.0021 | 0.0022 | 0.0023 | 0.0026 | 0.0033 | 0.0040 | 80% |
| Sb–O | 1.986 | 1 | 0.0022 | 0.0022 | 0.0023 | 0.0026 | 0.0033 | 0.0040 | 73% |
| Sb–O | 1.986 | 1 | 0.0021 | 0.0022 | 0.0023 | 0.0026 | 0.0032 | 0.0039 | 75% |
| Sb–O | 1.986 | 1 | 0.0021 | 0.0022 | 0.0023 | 0.0026 | 0.0032 | 0.0039 | 74% |
| Sb–O | 1.988 | 1 | 0.0021 | 0.0021 | 0.0023 | 0.0027 | 0.0033 | 0.0041 | 68% |
| Sb–O | 1.991 | 1 | 0.0022 | 0.0022 | 0.0024 | 0.0027 | 0.0034 | 0.0042 | 78% |
| Sb–O | 1.991 | 1 | 0.0022 | 0.0022 | 0.0024 | 0.0027 | 0.0033 | 0.0041 | 73% |
| Sb–O | 1.992 | 1 | 0.0022 | 0.0022 | 0.0024 | 0.0027 | 0.0034 | 0.0042 | 77% |
| Sb–O | 1.993 | 1 | 0.0022 | 0.0022 | 0.0024 | 0.0027 | 0.0034 | 0.0042 | 75% |
| Sb–O | 1.994 | 1 | 0.0022 | 0.0022 | 0.0023 | 0.0026 | 0.0033 | 0.0040 | 76% |
| Sb–O | 1.997 | 1 | 0.0022 | 0.0023 | 0.0024 | 0.0027 | 0.0034 | 0.0042 | 76% |
| Sb–O | 2.001 | 1 | 0.0023 | 0.0023 | 0.0025 | 0.0028 | 0.0035 | 0.0044 | 74% |
| Sb–O | 2.001 | 1 | 0.0022 | 0.0022 | 0.0024 | 0.0027 | 0.0034 | 0.0042 | 76% |
| Sb–O | 2.003 | 1 | 0.0023 | 0.0023 | 0.0025 | 0.0028 | 0.0036 | 0.0044 | 73% |
| Sb–O | 2.004 | 1 | 0.0023 | 0.0023 | 0.0025 | 0.0028 | 0.0035 | 0.0044 | 74% |
| Sb–O | 2.006 | 1 | 0.0023 | 0.0023 | 0.0025 | 0.0029 | 0.0037 | 0.0045 | 76% |
| Sb–O | 2.008 | 1 | 0.0023 | 0.0023 | 0.0025 | 0.0029 | 0.0037 | 0.0045 | 75% |
| Sb–O | 2.010 | 1 | 0.0024 | 0.0024 | 0.0026 | 0.0031 | 0.0039 | 0.0049 | 77% |
| Sb–O | 2.011 | 1 | 0.0023 | 0.0023 | 0.0025 | 0.0029 | 0.0036 | 0.0045 | 74% |
| Sb–O | 2.014 | 1 | 0.0024 | 0.0024 | 0.0026 | 0.0030 | 0.0039 | 0.0048 | 73% |
| Sb–O | 2.014 | 1 | 0.0022 | 0.0023 | 0.0026 | 0.0030 | 0.0039 | 0.0048 | 65% |
| Sb–O | 2.017 | 1 | 0.0023 | 0.0024 | 0.0026 | 0.0030 | 0.0038 | 0.0047 | 71% |
| Sb–O | 2.020 | 1 | 0.0024 | 0.0024 | 0.0027 | 0.0031 | 0.0039 | 0.0049 | 72% |
| Sb–O | 2.021 | 1 | 0.0024 | 0.0024 | 0.0027 | 0.0031 | 0.0039 | 0.0049 | 75% |
| Sb–O | 2.026 | 1 | 0.0024 | 0.0024 | 0.0027 | 0.0031 | 0.0039 | 0.0049 | 75% |
| Sb–O | 2.029 | 1 | 0.0024 | 0.0024 | 0.0027 | 0.0031 | 0.0039 | 0.0049 | 74% |
| Sb–O | 2.036 | 1 | 0.0025 | 0.0025 | 0.0028 | 0.0033 | 0.0042 | 0.0052 | 73% |
| Sb–O | 2.049 | 1 | 0.0026 | 0.0026 | 0.0029 | 0.0035 | 0.0045 | 0.0057 | 71% |
| Sb–O | 2.074 | 1 | 0.0027 | 0.0028 | 0.0032 | 0.0039 | 0.0051 | 0.0064 | 68% |
| Tl–O | 2.379 | 1 | 0.0036 | 0.0042 | 0.0057 | 0.0076 | 0.0107 | 0.0140 | 69% |
| Tl–O | 2.437 | 1 | 0.0039 | 0.0048 | 0.0069 | 0.0094 | 0.0134 | 0.0175 | 51% |
| Tl–O | 2.481 | 1 | 0.0038 | 0.0047 | 0.0066 | 0.0089 | 0.0127 | 0.0166 | 52% |
| Tl–O | 2.481 | 1 | 0.0038 | 0.0046 | 0.0065 | 0.0089 | 0.0126 | 0.0164 | 52% |
| Tl–O | 2.722 | 1 | 0.0052 | 0.0085 | 0.0140 | 0.0200 | 0.0293 | 0.0388 | 33% |
| Tl–O | 2.747 | 1 | 0.0052 | 0.0093 | 0.0157 | 0.0226 | 0.0331 | 0.0438 | 22% |
| Tl–O | 2.800 | 1 | 0.0052 | 0.0086 | 0.0144 | 0.0206 | 0.0302 | 0.0399 | 22% |
| Tl–O | 2.864 | 1 | 0.0051 | 0.0092 | 0.0157 | 0.0226 | 0.0332 | 0.0439 | 17% |
| Tl–O | 2.905 | 1 | 0.0065 | 0.0125 | 0.0218 | 0.0317 | 0.0469 | 0.0622 | 15% |
| Tl–O | 3.053 | 1 | 0.0056 | 0.0109 | 0.0189 | 0.0274 | 0.0405 | 0.0536 | 11% |
| Ag–Ag | 2.920 | 1 | 0.0037 | 0.0071 | 0.0130 | 0.0192 | 0.0286 | 0.0381 | 55% |
| Tl–Ag | 2.964 | 1 | 0.0029 | 0.0057 | 0.0105 | 0.0155 | 0.0231 | 0.0307 | 58% |

Where a shell is narrow, a measurement sees its thermal σ² and the static variance of its lengths added together. By kind, and split at any gap of over 0.2 Å, these are:

| Pair | Contacts in the primitive cell | Mean length (Å) | Static variance (Å²) | Thermal σ² at 20 K (Å²) | At 300 K | Range of lengths (Å) | Range of σ² at 300 K |
| --- | --- | --- | --- | --- | --- | --- | --- |
| Li–O | 8 | 1.993 | 0.0141 | 0.0088 | 0.0132 | 1.838 to 2.136 | 0.0070 to 0.0198 |
| Rb–Li | 1 | 3.269 | 0.0000 | 0.0081 | 0.0216 | 3.269 to 3.269 | 0.0216 to 0.0216 |
| Li–Tl from 2.55 Å | 1 | 2.546 | 0.0000 | 0.0051 | 0.0080 | 2.546 to 2.546 | 0.0080 to 0.0080 |
| Li–Tl from 3.35 Å | 1 | 3.355 | 0.0000 | 0.0071 | 0.0260 | 3.355 to 3.355 | 0.0260 to 0.0260 |
| Rb–O | 26 | 2.975 | 0.0411 | 0.0049 | 0.0157 | 2.711 to 3.461 | 0.0091 to 0.0292 |
| Ag–O | 11 | 2.553 | 0.0155 | 0.0054 | 0.0198 | 2.401 to 2.827 | 0.0107 to 0.0359 |
| Sb–O | 54 | 1.988 | 0.0009 | 0.0021 | 0.0027 | 1.908 to 2.074 | 0.0019 to 0.0039 |
| Tl–O from 2.38 Å | 4 | 2.444 | 0.0018 | 0.0038 | 0.0087 | 2.379 to 2.481 | 0.0076 to 0.0094 |
| Tl–O from 2.72 Å | 6 | 2.848 | 0.0123 | 0.0055 | 0.0242 | 2.722 to 3.053 | 0.0200 to 0.0317 |
| Ag–Ag | 1 | 2.920 | 0.0000 | 0.0037 | 0.0192 | 2.920 to 2.920 | 0.0192 to 0.0192 |
| Tl–Ag | 1 | 2.964 | 0.0000 | 0.0029 | 0.0155 | 2.964 to 2.964 | 0.0155 to 0.0155 |

#### Pair distribution

Every pair within 13.5 Å adds a Gaussian of variance σ² at its distance. With ρᵢⱼ(r) the pairs of two elements per Å and per atom, each counted from both of its atoms, ρ the atoms per Å³ and w an element's weight, G(r) = Σ wᵢ·wⱼ·ρᵢⱼ(r)/(⟨w⟩²·r) − 4πr·ρ. Here ρ = 1/14.098. For X-rays w is taken as the atomic number, and for neutrons it is the natural element's scattering length in pymatgen's table. That length is negative for Li, whose pairs with the other elements give negative peaks. At 300 K, in 1/Å²:

| r (Å) | X-rays | neutrons |
| --- | --- | --- |
| 1.20 | −1.07 | −1.07 |
| 1.30 | −1.16 | −1.16 |
| 1.40 | −1.25 | −1.25 |
| 1.50 | −1.34 | −1.34 |
| 1.60 | −1.43 | −1.43 |
| 1.70 | −1.51 | −1.54 |
| 1.80 | −1.56 | −1.68 |
| 1.90 | 0.47 | 1.05 |
| 2.00 | 4.18 | 6.13 |
| 2.10 | −0.89 | −0.66 |
| 2.20 | −1.88 | −1.92 |
| 2.30 | −1.78 | −1.69 |
| 2.40 | −1.52 | −1.26 |
| 2.50 | −1.47 | −0.83 |
| 2.60 | −1.44 | 0.96 |
| 2.70 | −1.24 | 2.46 |
| 2.80 | −0.98 | 2.76 |
| 2.90 | −0.66 | 2.07 |
| 3.00 | 3.80 | 1.43 |
| 3.10 | −0.86 | −0.51 |
| 3.20 | −1.95 | −1.33 |
| 3.30 | −1.23 | −1.64 |
| 3.40 | 0.38 | −1.21 |
| 3.50 | 1.51 | −0.29 |
| 3.60 | 1.65 | 0.22 |
| 3.70 | 2.05 | −0.34 |
| 3.80 | 4.72 | −0.20 |
| 3.90 | 2.02 | 0.31 |
| 4.00 | 0.96 | 0.87 |
| 4.10 | 0.51 | −0.02 |
| 4.20 | −0.22 | −0.89 |
| 4.30 | −0.82 | −1.23 |
| 4.40 | −0.88 | −0.83 |
| 4.50 | −0.61 | −0.06 |
| 4.60 | −0.44 | 0.29 |
| 4.70 | −0.18 | −0.09 |
| 4.80 | 2.56 | 0.43 |
| 4.90 | 2.07 | 0.62 |
| 5.00 | −1.38 | 0.52 |
| 5.10 | −1.87 | 0.51 |
| 5.20 | −2.03 | −0.13 |
| 5.30 | −2.25 | −0.72 |
| 5.40 | −2.23 | −0.76 |
| 5.50 | −1.99 | −0.62 |
| 5.60 | −1.64 | −0.42 |
| 5.70 | −0.89 | 0.29 |
| 5.80 | −0.83 | 0.15 |
| 5.90 | −0.96 | −0.31 |
| 6.00 | 0.77 | 0.06 |
| 6.10 | 0.04 | 0.05 |
| 6.20 | 0.15 | 0.40 |
| 6.30 | 1.38 | 1.17 |
| 6.40 | 2.27 | 1.74 |
| 6.50 | 1.91 | 1.00 |
| 6.60 | 0.47 | −0.81 |
| 6.70 | −0.69 | −1.89 |
| 6.80 | −1.12 | −2.19 |
| 6.90 | −0.93 | −1.81 |
| 7.00 | 0.41 | −0.60 |
| 7.10 | 2.97 | 0.67 |
| 7.20 | 1.76 | 0.43 |
| 7.30 | −0.15 | −0.09 |
| 7.40 | −0.61 | 0.17 |
| 7.50 | −0.06 | 0.89 |
| 7.60 | 1.09 | 1.39 |
| 7.70 | 0.11 | 0.85 |
| 7.80 | −0.62 | 0.10 |
| 7.90 | −0.38 | −0.08 |
| 8.00 | 0.46 | 0.53 |

#### Kinetic energies and isotopes

An atom's kinetic energy K is half of its share of every mode's energy, and its mean force constant is its mass times its mean square angular frequency. K exceeds the classical 3kT/2 by an amount that, when hot, goes as the force constant over the mass, so among one element's sites the stiffest draws the heavy isotopes most. Modes too soft to count elsewhere are given their classical energy here. For a nominal isotope one unit heavier than the element's mean mass m, whether or not it has one, ln β = (K/kT − 3/2)/(m + 1), to first order in the mass. For the first site below at 300 K that is (50.012/25.852 − 1.5)/(6.94 + 1) = 54.73×10⁻³. Between two phases at equilibrium the difference of their 1000 ln β is the vibrational part of the fractionation, per thousand. In the heaviest elements the nucleus's size matters more.

| Element | Atoms | Nearest neighbour (Å) | K at 20 K (meV) | K at 300 K | K at 600 K | Force constant (N/m) | 1000 ln β at 300 K | At 600 K |
| --- | --- | --- | --- | --- | --- | --- | --- | --- |
| Li | 1 | 1.898 | 36.116 | 50.012 | 83.480 | 66 | 54.73 | 14.43 |
| Li | 1 | 1.838 | 44.363 | 55.445 | 86.580 | 102 | 81.20 | 21.98 |
| O | 1 | 2.001 | 41.689 | 53.572 | 85.489 | 207 | 33.66 | 9.03 |
| O | 1 | 1.968 | 45.378 | 56.355 | 87.121 | 251 | 40.00 | 10.88 |
| O | 1 | 1.908 | 40.039 | 55.944 | 87.460 | 267 | 39.06 | 11.27 |
| O | 1 | 1.970 | 44.870 | 55.978 | 86.897 | 244 | 39.14 | 10.63 |
| O | 1 | 1.993 | 42.311 | 54.254 | 85.899 | 218 | 35.22 | 9.49 |
| O | 1 | 1.973 | 42.521 | 55.323 | 86.722 | 242 | 37.65 | 10.43 |
| O | 1 | 1.980 | 44.234 | 55.227 | 86.430 | 232 | 37.43 | 10.10 |
| O | 1 | 2.004 | 42.047 | 53.963 | 85.720 | 213 | 34.55 | 9.29 |
| O | 1 | 1.988 | 41.094 | 54.007 | 85.881 | 219 | 34.65 | 9.47 |
| O | 1 | 1.971 | 44.292 | 55.508 | 86.621 | 237 | 38.07 | 10.31 |
| O | 1 | 1.986 | 43.091 | 54.683 | 86.142 | 224 | 36.19 | 9.77 |
| O | 1 | 1.942 | 43.369 | 55.614 | 86.840 | 245 | 38.31 | 10.56 |
| O | 1 | 2.020 | 41.282 | 53.349 | 85.364 | 203 | 33.16 | 8.88 |
| O | 1 | 1.986 | 45.262 | 56.099 | 86.955 | 246 | 39.41 | 10.69 |
| O | 1 | 1.898 | 43.194 | 56.265 | 87.340 | 260 | 39.79 | 11.13 |
| O | 1 | 1.972 | 43.369 | 55.026 | 86.352 | 230 | 36.97 | 10.01 |
| O | 1 | 1.985 | 44.278 | 55.457 | 86.583 | 236 | 37.95 | 10.27 |
| O | 1 | 1.939 | 40.395 | 55.019 | 86.692 | 243 | 36.96 | 10.40 |
| O | 1 | 1.973 | 43.621 | 55.241 | 86.481 | 233 | 37.46 | 10.16 |
| O | 1 | 1.978 | 42.332 | 54.134 | 85.818 | 215 | 34.94 | 9.40 |
| O | 1 | 1.974 | 41.547 | 54.618 | 86.297 | 231 | 36.04 | 9.94 |
| O | 1 | 1.971 | 44.729 | 55.609 | 86.661 | 238 | 38.30 | 10.36 |
| O | 1 | 1.991 | 43.385 | 54.822 | 86.216 | 226 | 36.51 | 9.85 |
| O | 1 | 1.841 | 43.934 | 56.202 | 87.206 | 255 | 39.65 | 10.98 |
| O | 1 | 2.008 | 42.383 | 54.134 | 85.817 | 215 | 34.94 | 9.40 |
| O | 1 | 1.986 | 44.089 | 55.367 | 86.539 | 235 | 37.75 | 10.22 |
| O | 1 | 1.838 | 43.862 | 56.847 | 87.714 | 270 | 41.12 | 11.56 |
| Rb | 1 | 2.797 | 9.209 | 39.604 | 77.972 | 57 | 0.37 | 0.09 |
| Rb | 1 | 2.711 | 9.230 | 39.604 | 77.973 | 57 | 0.37 | 0.09 |
| Rb | 1 | 2.763 | 8.856 | 39.516 | 77.927 | 50 | 0.33 | 0.08 |
| Ag | 1 | 2.466 | 7.255 | 39.293 | 77.816 | 45 | 0.18 | 0.05 |
| Ag | 1 | 2.401 | 7.486 | 39.330 | 77.835 | 48 | 0.20 | 0.05 |
| Sb | 1 | 1.908 | 22.653 | 44.540 | 80.610 | 603 | 1.82 | 0.48 |
| Sb | 1 | 1.939 | 22.367 | 44.354 | 80.500 | 580 | 1.76 | 0.46 |
| Sb | 1 | 1.977 | 22.138 | 44.251 | 80.442 | 568 | 1.72 | 0.45 |
| Sb | 1 | 1.971 | 22.308 | 44.395 | 80.524 | 585 | 1.77 | 0.47 |
| Sb | 1 | 1.946 | 22.537 | 44.576 | 80.628 | 606 | 1.83 | 0.48 |
| Sb | 1 | 1.919 | 22.586 | 44.460 | 80.559 | 592 | 1.79 | 0.47 |
| Sb | 1 | 1.973 | 22.340 | 44.350 | 80.497 | 579 | 1.76 | 0.46 |
| Sb | 1 | 1.971 | 22.392 | 44.418 | 80.537 | 588 | 1.78 | 0.47 |
| Sb | 1 | 1.947 | 22.516 | 44.509 | 80.588 | 598 | 1.81 | 0.48 |
| Tl | 1 | 2.379 | 7.592 | 39.458 | 77.902 | 113 | 0.13 | 0.03 |
| Tl | 1 | 2.722 | 5.184 | 39.036 | 77.686 | 42 | 0.05 | 0.01 |

### Limits

As a test, six supercells were drawn from the harmonic phonons' own distribution of displacements, with zero-point motion. This is the rms force that the harmonic constants miss in them, as a share of the whole, at the first of 100, 300 and 600 K where it passes 40%. The test's supercell is smaller than the phonons', and has harmonic constants of its own. A large share need not shift an element's mean frequency much.

| T (K) | All atoms of ordering F1-1 | Li | O | Rb | Ag | Sb | Tl |
| --- | --- | --- | --- | --- | --- | --- | --- |
| 600 | 28% | 45% | 28% | 37% | 56% | 26% | 43% |

| T (K) | All atoms of ordering F1-12 | Li | O | Rb | Ag | Sb | Tl |
| --- | --- | --- | --- | --- | --- | --- | --- |
| 300 | 22% | 32% | 21% | 21% | 48% | 21% | 33% |

The motion is harmonic, so the peaks are symmetric. These values have no error bar of their own. With the force constants interpolated between the supercell's own wave vectors, ordering F1-1 has imaginary modes down to 0.07i THz, which are left out of any sum that meets them. At q = (−1/22, 1/22, 1/11) in the conventional cell's reciprocal axes, interpolation gives 0.07i THz, and a supercell that holds that wave vector gives 0.15 THz. So that mode is an artefact of the interpolation. For Ag in ordering F1-1 56% of the rms force isn't harmonic at 600 K, so that element's motion is rough from there. For Ag in ordering F1-12 48% of the rms force isn't harmonic at 300 K, so that element's motion is rough from there. No separate long-range electric term is added to the phonons, so the splitting of longitudinal from transverse optical modes is missing at Γ and rough near it. The Rb–O shell has no clear end, as the next distance after 3.126 Å is 3.247 Å.

## Optical properties of Rb3Li2Tl2Ag2Sb9O27 in polymorph F1

Values are weighted means over 2 orderings of this polymorph, ordering F1-1 (P1) (78%) and ordering F1-12 (P1) (22%), which together stand for 100% of its weight at 300 K. Each one's share includes the orderings that it stands for, which have no DFT of their own.

### Ordering F1-1 (P1)

#### Set-up

The cell has 45 atoms, and these vectors in Å, which fix the axes x, y and z and all fractional coordinates: a₁ = (8.0427, -0.0003, -0.0045); a₂ = (2.3185, 7.8946, -0.0004); a₃ = (0.8855, 2.9856, 10.0961). The ground state is that of r²SCAN+rVV10 in VASP, at 600 eV on a 2×3×2 mesh, with 398 valence electrons.

```
       N       E                     dE             d eps       ncg     rms          rms(c)
DAV:   1    -0.667102447526E+03   -0.66710E+03   -0.14935E+02  6640   0.186E+02    0.691E+01
DAV:   2    -0.659372361158E+03    0.77301E+01   -0.21431E+02  6760   0.121E+02    0.457E+01
DAV:   3    -0.651642589868E+03    0.77298E+01   -0.28283E+01  7352   0.418E+01    0.349E+01
DAV:   4    -0.650716737812E+03    0.92585E+00   -0.17288E+01  7072   0.473E+01    0.823E+00
DAV:   5    -0.650083032673E+03    0.63371E+00   -0.99798E+00  7336   0.219E+01    0.385E+00
DAV:   6    -0.650144679716E+03   -0.61647E-01   -0.10859E+00  7680   0.944E+00    0.327E+00
DAV:   7    -0.650146594805E+03   -0.19151E-02   -0.20224E-01  7680   0.537E+00    0.135E+00
DAV:   8    -0.650149124052E+03   -0.25292E-02   -0.69538E-02  7176   0.319E+00    0.738E-01
DAV:   9    -0.650152688405E+03   -0.35644E-02   -0.29115E-02  7680   0.133E+00    0.556E-01
DAV:  10    -0.650152851786E+03   -0.16338E-03   -0.11684E-02  7152   0.108E+00    0.264E-01
DAV:  11    -0.650152217544E+03    0.63424E-03   -0.70005E-03  7680   0.115E+00    0.728E-01
DAV:  12    -0.650152480765E+03   -0.26322E-03   -0.51572E-03  7680   0.618E-01    0.175E-01
DAV:  13    -0.650152605157E+03   -0.12439E-03   -0.20338E-03  7504   0.404E-01    0.417E-01
DAV:  14    -0.650152703283E+03   -0.98126E-04   -0.11652E-03  7680   0.343E-01    0.234E-01
DAV:  15    -0.650152741439E+03   -0.38156E-04   -0.71892E-04  7472   0.253E-01    0.568E-02
DAV:  16    -0.650152791222E+03   -0.49783E-04   -0.51012E-04  7608   0.161E-01    0.793E-02
DAV:  17    -0.650152820399E+03   -0.29177E-04   -0.29070E-04  7056   0.118E-01    0.124E-01
DAV:  18    -0.650152829092E+03   -0.86933E-05   -0.18231E-04  5552   0.133E-01    0.360E-01
DAV:  19    -0.650152839810E+03   -0.10718E-04   -0.11133E-04  4424   0.956E-02
   1 F= -.65015284E+03 E0= -.65015284E+03  d E =-.916746E-70
```

Its density was then held while many empty bands were found on other meshes. ε₂ is the sum of the squared dipoles of all the vertical transitions at each energy, integrated by tetrahedra, and ε₁ follows from it by the Kramers–Kronig relation. This treats electrons and holes as independent, so it has no excitons, no local fields and no transitions that need a phonon. These are the optical run's main settings.

```
ENCUT = 600
NBANDS = 386
ISMEAR = -5
SIGMA = 0.03
METAGGA = R2SCAN
LUSE_VDW = True
BPARAM = 11.95
CPARAM = 0.0093
ICHARG = 11
LOPTICS = True
OMEGAMAX = 120
NEDOS = 12001
CSHIFT = 1e-06
```

#### Convergence

On the 2×2×2 mesh VASP's real part begins with the static tensor:

```
  frequency dependent      REAL DIELECTRIC FUNCTION (independent particle, no local field effects) density-density
     E(ev)        X           Y           Z          XY          YZ          ZX
    0.000000    3.966910    3.984672    4.028592   -0.030471    0.076581   -0.072049
```

On the 3×3×2 mesh VASP's real part begins with the static tensor:

```
  frequency dependent      REAL DIELECTRIC FUNCTION (independent particle, no local field effects) density-density
     E(ev)        X           Y           Z          XY          YZ          ZX
    0.000000    3.966384    3.978953    4.033472   -0.034136    0.079089   -0.073585
```

| Mesh | Distinct points | Bands | Complete to (eV) | Least direct gap (eV) | ε₁(0) along x | Along y | Along z | Mean |
| --- | --- | --- | --- | --- | --- | --- | --- | --- |
| 2×2×2 | 8 | 400 | 24.85 | 1.625 | 3.967 | 3.985 | 4.029 | 3.993 |
| 3×3×2 | 10 | 400 | 24.91 | 1.625 | 3.966 | 3.979 | 4.034 | 3.993 |

A run is complete up to its top band's lowest level, measured from the valence top. VASP rounds the number of bands up to suit its processors, so two meshes can have unlike numbers. The finer mesh is the one used from here on. As a check, the static limit was also summed directly from the dipoles at the mesh's points, as ε = 1 + (8π e²/V) Σ w r²/ΔE, where r² is the squared dipole as a mean over x, y and z, with e² = 14.400 eV Å, V = 641.06 Å³ and w each point's weight with its spins. That gives 3.997, against 3.993 from VASP. Up to 22 eV, where both runs are complete, this sum is 3.880 on the coarser mesh and 3.870 on the finer. The table shows how this sum and the oscillator strengths build up with the transitions' energy.

| Up to (eV) | ε₁(0) so far | Electrons' worth of strength |
| --- | --- | --- |
| 2 | 1.000 | 0.00 |
| 3 | 1.151 | 0.47 |
| 4 | 1.401 | 1.93 |
| 5 | 1.631 | 4.11 |
| 6 | 1.855 | 7.27 |
| 7 | 2.105 | 12.23 |
| 8 | 2.367 | 19.08 |
| 9 | 2.618 | 27.49 |
| 10 | 2.846 | 37.06 |
| 12 | 3.174 | 55.22 |
| 14 | 3.381 | 71.48 |
| 16 | 3.541 | 88.22 |
| 18 | 3.685 | 107.38 |
| 20 | 3.794 | 125.73 |
| 22 | 3.870 | 141.12 |
| 24 | 3.910 | 150.99 |
| 26 | 3.939 | 159.18 |
| 28 | 3.954 | 164.17 |
| 30 | 3.961 | 167.20 |
| all | 3.997 | 197.47 |

A complete set of bands would give about the cell's 398 electrons, so 201 are missing, all in transitions above 24.91 eV. One electron's strength at the energy ΔE adds (4π e² ħ²/mV)/ΔE² = 2.15 eV²/ΔE² to the static permittivity. So the permittivity here is too low, by at most 201 × 2.15/24.91² = 0.70, and by less as far as those transitions lie higher.

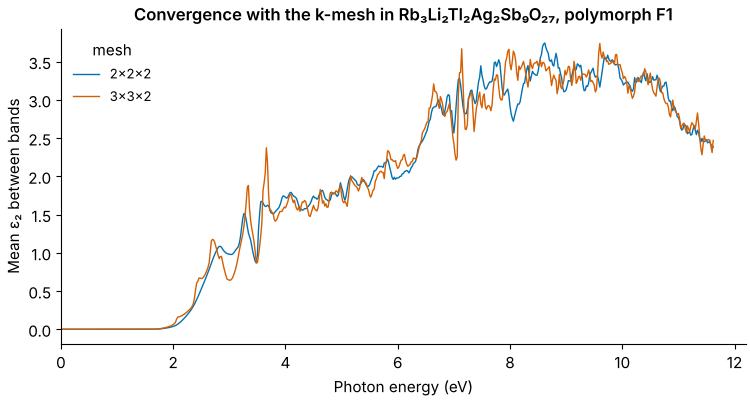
Ordering F1-1 (P1). The mean ε₂ of transitions between bands on each k-mesh, as calculated, with no shift and no further smoothing.

#### The gap

The band edges were sought on the finer mesh and in a further run at the held density, at Γ and at the band edges' own points. These are VASP's levels in eV round the gap, where the edges and the least direct gap lie.

```
 k-point     1 :       0.0000    0.0000    0.0000
  band No.  band energies     occupation
    198       3.1774      2.00000
    199       3.5377      2.00000
    200       5.1628      0.00000
    201       6.5653      0.00000
```

So r²SCAN+rVV10 has the valence top at Γ and the conduction bottom at Γ, and its gap is 5.1628 − 3.5377 = 1.625 eV. The least direct gap is 1.625 eV, at Γ.

A semilocal functional tends to make gaps too narrow, so the levels were calculated again in the hybrid HSE06. A gap needs fewer k-points than a spectrum does. It was run at 500 eV on a 2×2×2 mesh, with the band edges' own points added at no weight where the mesh lacks them. r²SCAN was run first with the same settings and no rVV10, to give the starting orbitals and a gap to compare with.

```
 k-point     1 :       0.0000    0.0000    0.0000
  band No.  band energies     occupation
    198       3.1941      2.00000
    199       3.5524      2.00000
    200       5.2062      0.00000
    201       6.6459      0.00000
```

Its gap is 5.2062 − 3.5524 = 1.654 eV, and its least direct gap among these few points 1.654 eV. The hybrid then took these settings and cycles.

```
ENCUT = 500
NBANDS = 216
GGA = PE
LHFCALC = True
HFSCREEN = 0.20787
PRECFOCK = Fast
```

```
       N       E                     dE             d eps       ncg     rms          rms(c)
DAV:   1    -0.314734890462E+03   -0.31473E+03   -0.57329E+00  6024   0.162E+01    0.463E+00
DAV:   2    -0.314826433964E+03   -0.91544E-01   -0.70951E-01  6904   0.691E+00    0.587E+00
DAV:   3    -0.314829719660E+03   -0.32857E-02   -0.98372E-02  5880   0.229E+00    0.470E+00
DAV:   4    -0.314830721742E+03   -0.10021E-02   -0.40387E-02  5384   0.140E+00    0.406E+00
DAV:   5    -0.314831841068E+03   -0.11193E-02   -0.17480E-02  4520   0.998E-01    0.313E+00
DAV:   6    -0.314832085751E+03   -0.24468E-03   -0.63245E-03  3216   0.710E-01    0.261E+00
DAV:   7    -0.314832117844E+03   -0.32094E-04   -0.32788E-03  2472   0.648E-01
   1 F= -.31483212E+03 E0= -.31483212E+03  d E =-.177273E-18
```

These are its levels at every point that was run.

```
 k-point     1 :       0.0000    0.0000    0.0000
  band No.  band energies     occupation
    198       2.5920      2.00000
    199       2.6643      2.00000
    200       5.4142      0.00000
    201       6.9137      0.00000
 k-point     2 :       0.5000    0.0000    0.0000
  band No.  band energies     occupation
    198       2.5629      2.00000
    199       2.5873      2.00000
    200       6.1382      0.00000
    201       6.3509      0.00000
 k-point     3 :       0.0000    0.5000    0.0000
  band No.  band energies     occupation
    198       2.4678      2.00000
    199       2.5832      2.00000
    200       6.2404      0.00000
    201       6.5222      0.00000
 k-point     4 :       0.5000    0.5000    0.0000
  band No.  band energies     occupation
    198       2.5939      2.00000
    199       2.6397      2.00000
    200       6.6403      0.00000
    201       6.8965      0.00000
 k-point     5 :       0.0000    0.0000    0.5000
  band No.  band energies     occupation
    198       2.5538      2.00000
    199       2.6563      2.00000
    200       5.7519      0.00000
    201       6.2592      0.00000
 k-point     6 :       0.5000    0.0000    0.5000
  band No.  band energies     occupation
    198       2.5851      2.00000
    199       2.6677      2.00000
    200       5.8222      0.00000
    201       6.6152      0.00000
 k-point     7 :       0.0000    0.5000    0.5000
  band No.  band energies     occupation
    198       2.5078      2.00000
    199       2.6018      2.00000
    200       6.1501      0.00000
    201       7.0354      0.00000
 k-point     8 :       0.5000    0.5000    0.5000
  band No.  band energies     occupation
    198       2.5437      2.00000
    199       2.6500      2.00000
    200       6.5705      0.00000
    201       6.6820      0.00000
```

The valence top lies at (0.5, 0, 0.5) and the conduction bottom at Γ, so the gap is 5.4142 − 2.6677 = 2.747 eV. Among these points the least direct gap is 2.750 eV, at Γ. At the same settings the hybrid thus changes the gap by +1.093 eV. Those settings, with no rVV10, a lower cutoff and fewer points, take the gap from r²SCAN+rVV10's 1.625 to 1.654 eV, which no error bar here covers. Against the gap of the spectrum's own bands, HSE06's lies 2.7465 − 1.6251 = 1.1214 eV higher. Moving all their empty levels up by that puts their least direct gap at 1.625 + 1.121 = 2.75 eV.

For an error bar both were run again on a 2×2×1 mesh. First r²SCAN, then HSE06:

```
 k-point     1 :       0.0000    0.0000    0.0000
  band No.  band energies     occupation
    198       3.1935      2.00000
    199       3.5543      2.00000
    200       5.2060      0.00000
    201       6.6431      0.00000
```

```
 k-point     1 :       0.0000    0.0000    0.0000
  band No.  band energies     occupation
    198       2.5881      2.00000
    199       2.6628      2.00000
    200       5.4161      0.00000
    201       6.9135      0.00000
```

Here the gaps are 5.2060 − 3.5543 = 1.652 eV and 5.4161 − 2.6628 = 2.753 eV, so the hybrid's change is +1.102 eV. HSE06's gaps on the two meshes differ by |2.7465 − 2.7533| = 0.0068 eV.

Heavy atoms' orbitals make up part of the band edges, so r²SCAN was also run with spinors and spin–orbit coupling, self-consistently on a 2×2×1 mesh with the band edges' own points added. These are the edges without the coupling, and then with it, where each level holds one electron.

```
 k-point     1 :       0.0000    0.0000    0.0000
  band No.  band energies     occupation
    198       2.9586      2.00000
    199       3.3184      2.00000
    200       4.9717      0.00000
    201       6.4087      0.00000
```

```
 k-point     1 :       0.0000    0.0000    0.0000
  band No.  band energies     occupation
    395       2.9662      1.00000
    396       2.9662      1.00000
    397       3.3320      1.00000
    398       3.3321      1.00000
    399       4.9687      0.00000
    400       4.9687      0.00000
    401       6.3216      0.00000
    402       6.3216      0.00000
```

The gap goes from 4.9717 − 3.3184 = 1.653 eV to 4.9687 − 3.3321 = 1.637 eV, a change of -0.017 eV. Added to HSE06's gap, that gives 2.73 eV. The spectrum below leaves the coupling out.

#### Which transitions are allowed

A transition's oscillator strength along an axis is f = ΔE |r|² / (ħ²/2m), with r the dipole between its two states, read from VASP's file WAVEDER. It is added up over degenerate levels, for one spin. ħ²/2m is 3.810 eV Å². Here and below, physical constants are CODATA's. V1 is the highest filled band and C1 the lowest empty one. Here a transition counts as allowed if f reaches 0.05 along some axis, as forbidden if it stays under 0.001, and as weak in between. These are the lowest at the points of the further run, among those from at most the 11 highest filled bands to at most the 7 lowest empty ones, with r²SCAN+rVV10's own energies.

At Γ:

| ΔE (eV) | From | To | r² along x, y, z (Å²) | f along x | f along y | f along z | Kind |
| --- | --- | --- | --- | --- | --- | --- | --- |
| 1.625 | V1 (Ag d 57% and O p 39%) | C1 (Sb s 31%, O p 30% and O s 14%) | 0.0050, 0.0049, 0.0045 | 0.0021 | 0.0021 | 0.0019 | weak |
| 1.985 | V2 (O p 56%, Ag d 23% and Tl s 17%) | C1 (Sb s 31%, O p 30% and O s 14%) | 0.0008, 0.0195, 0.0025 | 0.0004 | 0.0102 | 0.0013 | weak |
| 2.055 | V3 (O p 52% and Ag d 38%) | C1 (Sb s 31%, O p 30% and O s 14%) | 0.0252, 0.0004, 0.0020 | 0.0136 | 0.0002 | 0.0011 | weak |
| 2.437 | V4 (O p 79% and Tl s 11%) | C1 (Sb s 31%, O p 30% and O s 14%) | 0.0245, 0.0085, 0.0503 | 0.0157 | 0.0055 | 0.0322 | weak |
| 2.477 | V5 (O p 75% and Ag d 15%) | C1 (Sb s 31%, O p 30% and O s 14%) | 0.0959, 0.0209, 0.1312 | 0.0623 | 0.0136 | 0.0853 | allowed |
| 2.588 | V6 (O p 81% and Ag d 14%) | C1 (Sb s 31%, O p 30% and O s 14%) | 0.0195, 0.0620, 0.0153 | 0.0132 | 0.0421 | 0.0104 | weak |
| 2.678 | V7 (O p 85%) | C1 (Sb s 31%, O p 30% and O s 14%) | 0.0038, 0.1043, 0.0000 | 0.0027 | 0.0733 | 0.0000 | allowed |
| 2.794 | V8 (O p 85%) | C1 (Sb s 31%, O p 30% and O s 14%) | 0.0001, 0.0046, 0.0042 | 0.0001 | 0.0034 | 0.0031 | weak |
| 2.810 | V9 (O p 79% and Ag d 17%) | C1 (Sb s 31%, O p 30% and O s 14%) | 0.0102, 0.0445, 0.0808 | 0.0075 | 0.0328 | 0.0596 | allowed |
| 2.905 | V10 (O p 65% and Ag d 26%) | C1 (Sb s 31%, O p 30% and O s 14%) | 0.0089, 0.0048, 0.0206 | 0.0068 | 0.0037 | 0.0157 | weak |
| 2.951 | V11 (O p 86%) | C1 (Sb s 31%, O p 30% and O s 14%) | 0.0105, 0.0162, 0.0722 | 0.0081 | 0.0126 | 0.0559 | allowed |
| 3.028 | V1 (Ag d 57% and O p 39%) | C2 (O p 34% and Tl p 28%) | 0.0106, 0.0301, 0.0095 | 0.0084 | 0.0239 | 0.0075 | weak |

The lowest transition, at Γ, goes from Ag d 57% and O p 39% to Sb s 31%, O p 30% and O s 14%. It is weak, with f = 0.002 along x. The lowest allowed one at the points listed lies 0.852 eV higher, at Γ.

#### The spectrum

These are rows of VASP's imaginary part, every 0.1 eV and then every 0.5, on the 3×3×2 mesh, from just under the gap, before any shift.

```
  frequency dependent IMAGINARY DIELECTRIC FUNCTION (independent particle, no local field effects) density-density
     E(ev)      X         Y         Z        XY        YZ        ZX
    1.400000    0.000000    0.000000    0.000000    0.000000    0.000000    0.000000
    1.500000    0.000000    0.000000    0.000000    0.000000    0.000000    0.000000
    1.600000    0.000000    0.000000    0.000000    0.000000    0.000000    0.000000
    1.700000    0.003456    0.002542    0.000540    0.001685   -0.000644    0.000340
    1.800000    0.018886    0.013889    0.002953    0.009208   -0.003520    0.001856
    1.900000    0.046683    0.034331    0.007299    0.022762   -0.008702    0.004588
    2.000000    0.096108    0.075387    0.015441    0.050153   -0.018646    0.008716
    2.100000    0.212462    0.217182    0.053785    0.141606   -0.055615    0.008190
    2.200000    0.257738    0.221974    0.115657    0.119661   -0.061878    0.045900
    2.300000    0.318260    0.261845    0.209040    0.102187   -0.073823    0.092202
    2.400000    0.660490    0.390451    0.524681    0.115157   -0.128755    0.278456
    2.500000    0.695444    0.585554    0.708851    0.047991   -0.191480    0.347971
    2.600000    0.708493    0.729961    0.867756   -0.013082   -0.143540    0.350828
    2.700000    1.196654    1.053721    1.269876   -0.045078   -0.057051    0.464778
    2.800000    1.031496    1.021979    0.862547    0.008998   -0.002497    0.276851
    2.900000    0.907132    0.949888    0.583956    0.038880    0.090580    0.044429
    3.000000    0.628029    0.747874    0.549157   -0.007327    0.097364   -0.146105
    3.100000    0.710510    0.820513    0.738347   -0.147531    0.104595   -0.236101
    3.200000    1.091596    1.131618    1.084841   -0.253153    0.144673   -0.333848
    3.300000    1.620124    1.610505    1.707105   -0.376976    0.261810   -0.526996
    3.400000    1.175669    1.233513    1.542885   -0.374922    0.378428   -0.502225
    3.500000    0.748222    0.821184    1.030132   -0.048255    0.172545   -0.150175
    3.600000    1.826191    1.691162    1.905380   -0.272678    0.215641   -0.220290
    3.700000    1.660248    1.766724    1.796677   -0.025750    0.227122   -0.529630
    3.800000    1.112131    1.697293    1.368189    0.297835   -0.075162   -0.196570
    3.900000    1.417645    1.905310    1.323461    0.446269   -0.181527   -0.004651
    4.000000    1.494066    1.859218    1.387405    0.340574   -0.137043   -0.044635
    4.100000    1.583136    1.831329    1.731258    0.210940   -0.136632   -0.176148
    4.200000    1.565651    1.661671    1.490833    0.105859   -0.121114   -0.069216
    4.300000    1.687716    1.721694    1.609622    0.116656   -0.113990   -0.176191
    4.400000    1.629401    1.496591    1.503643    0.112345   -0.111999   -0.123084
    4.500000    1.802827    1.608611    1.506821    0.188132   -0.095442    0.008430
    4.600000    1.772437    1.709265    1.624838    0.033722   -0.053137    0.173352
    4.700000    1.531956    1.786003    1.497532   -0.007721   -0.107438    0.144620
    4.800000    1.880528    1.759881    1.662579    0.001071   -0.131342    0.192038
    4.900000    1.929451    1.692005    1.827270   -0.102341   -0.134757    0.249815
    5.000000    1.828324    1.550928    1.874135   -0.082231   -0.096661    0.170127
    5.100000    1.713420    1.412652    1.681764   -0.156912   -0.052462    0.264153
    5.200000    2.042093    1.786976    1.946541   -0.141559   -0.073048    0.174656
    5.300000    1.915255    1.627634    1.834273   -0.107712   -0.038859    0.188980
    5.400000    1.976074    1.899522    1.973376   -0.184749    0.150014    0.048714
    5.500000    1.813869    1.671405    1.761730   -0.016836    0.037780    0.076230
    5.600000    1.935374    1.958984    2.007820    0.070082   -0.000505    0.189819
    5.700000    2.067201    2.062400    2.053653    0.093413    0.048423    0.126520
    5.800000    2.147339    2.035873    2.340410    0.127500    0.066374    0.010754
    5.900000    2.308818    2.015925    2.390282   -0.063392    0.093912    0.163177
    6.000000    2.089645    1.979985    2.234226    0.026580   -0.016028    0.154582
    6.100000    2.037384    2.147412    2.655540   -0.059015    0.116192    0.094713
    6.200000    2.047915    2.009141    2.378375   -0.144737    0.042902    0.192114
    6.300000    2.176840    2.037654    2.465237   -0.190833    0.254508    0.022685
    6.400000    2.398960    2.163584    2.704541   -0.173119    0.499318   -0.123786
    6.500000    2.579247    2.371941    3.032855   -0.368176    0.519861   -0.364712
    6.600000    2.733647    2.706165    3.493590   -0.391855    0.864295   -0.682197
    6.700000    2.900716    2.773137    3.568290   -0.412929    0.989731   -0.759637
    6.800000    2.673636    2.925740    3.314067   -0.281812    0.490938   -0.516178
    6.900000    2.822872    2.806868    3.087661   -0.296742    0.143916   -0.096256
    7.000000    2.302412    2.502135    2.525809   -0.223005    0.138564   -0.124424
    7.100000    3.385049    2.792270    3.212358   -0.623574   -0.413274    0.785442
    7.200000    2.806718    2.280475    2.524633   -0.183067    0.093733    0.270328
    7.300000    3.271394    2.826011    3.176448   -0.364819   -0.035846    0.492710
    7.400000    3.067110    2.734023    2.709058   -0.230946    0.101542    0.030689
    7.500000    3.106221    2.599948    2.974746   -0.230421    0.293934   -0.054797
    7.600000    2.948999    2.786938    2.982574   -0.276056    0.300946   -0.183315
    7.700000    3.088077    3.044150    3.309658   -0.064355    0.435045   -0.279760
    7.800000    2.877807    3.331573    3.217872    0.002514    0.318373   -0.527186
    7.900000    3.116927    3.444006    3.355834   -0.182642    0.270918   -0.476292
    8.000000    3.035842    3.620219    3.705915   -0.224191    0.490481   -0.895478
    8.100000    3.284501    3.710615    3.509913   -0.057593    0.336264   -0.769854
    8.200000    3.232015    3.675426    3.449801    0.236902    0.200774   -0.711656
    8.300000    2.718566    3.620078    3.448328    0.150731    0.306430   -0.816372
    8.400000    2.872302    3.692610    3.620112   -0.014176    0.564054   -0.755991
    8.500000    3.083816    3.656541    3.557196    0.049613    0.337011   -0.739459
    8.600000    3.122851    3.829105    3.551213   -0.051467    0.370667   -0.810314
    8.700000    3.017478    3.813986    3.579436   -0.075951    0.430441   -0.815276
    8.800000    2.709525    3.683269    3.342376   -0.034330    0.407964   -0.819602
    8.900000    2.805964    3.454861    3.197999   -0.037122    0.453372   -0.871246
    9.000000    2.881904    3.598579    3.381913    0.181087    0.368713   -0.594068
    9.100000    2.867761    3.367942    3.331645    0.260512    0.166067   -0.605608
    9.200000    2.939760    3.512990    3.238619    0.372509    0.119512   -0.462682
    9.300000    3.158124    3.569611    3.272752    0.265343    0.135466   -0.341571
    9.400000    3.234530    3.483271    3.562349    0.130369    0.031041   -0.427500
    9.500000    3.054142    3.260236    3.215758    0.039088    0.237728   -0.341064
    9.600000    3.560794    3.622507    4.099850   -0.288045    0.427248   -0.587280
    9.700000    3.412205    3.579583    3.732069    0.044155    0.303467   -0.524379
    9.800000    3.304889    3.417014    3.731461   -0.249493    0.407595   -0.509811
    9.900000    3.531567    3.568084    3.739086   -0.068828    0.279682   -0.289435
   10.000000    3.380733    3.219921    3.564422   -0.214074    0.145261   -0.158976
   10.100000    3.188488    2.973616    2.989975   -0.184375   -0.039808   -0.077433
   10.200000    3.176801    2.891355    3.078925   -0.141565    0.028723    0.070838
   10.300000    3.289374    3.027497    3.354751   -0.059745   -0.007259   -0.037708
   10.400000    3.716875    3.303693    3.309153   -0.093494   -0.050421    0.247440
   10.500000    3.296067    3.378082    3.464561   -0.288156    0.048106    0.056262
   10.600000    3.063771    3.041725    3.000163   -0.087109   -0.010422    0.014389
   10.700000    3.212791    2.868160    3.072251   -0.035564   -0.107200    0.204123
   10.800000    3.171988    2.765238    2.898000    0.040264   -0.093763    0.197678
   10.900000    3.172773    3.078152    2.830763   -0.023656   -0.147531    0.220761
   11.000000    2.819436    3.022864    2.576484    0.079682   -0.186522    0.099650
   11.100000    2.752575    2.675308    2.693995    0.027264   -0.142157    0.083496
   11.200000    2.466671    2.631471    2.591821   -0.059212   -0.010234   -0.032261
   11.300000    2.577000    2.646139    2.521266    0.123170   -0.060369    0.091216
   11.400000    2.557960    2.347732    2.174506   -0.082756   -0.142860    0.097837
   11.500000    2.550668    2.407089    2.516614   -0.085193   -0.035208    0.190346
   11.600000    2.304524    2.262474    2.270911    0.005397    0.018275    0.136112
   12.000000    2.646087    2.341706    2.335619    0.123436   -0.113767    0.203691
   12.500000    2.274087    1.979505    2.157446    0.033268   -0.179223    0.188348
   13.000000    2.185326    1.932778    2.197892   -0.205624    0.002266    0.260801
   13.500000    2.162883    1.782014    2.262056   -0.266915    0.092394    0.297422
   14.000000    2.222418    1.804270    2.035449   -0.327788    0.094142    0.197762
   14.500000    1.979966    1.638157    1.774831   -0.109826    0.051614    0.142209
   15.000000    1.767568    1.726861    1.758204   -0.060142    0.041479   -0.058441
   15.500000    2.040899    1.841659    1.945744   -0.100155    0.135049    0.023351
   16.000000    1.958666    1.879854    1.978986    0.006286    0.032357   -0.019444
   16.500000    1.858745    2.161629    2.083548    0.063075   -0.007904    0.003699
   17.000000    1.793694    2.070326    1.939795    0.093993    0.133155   -0.286311
   17.500000    1.715270    2.172184    1.887504    0.128189    0.078519   -0.261155
   18.000000    1.514591    1.868400    1.550075    0.104309   -0.037009   -0.048917
   18.500000    1.508165    1.656637    1.517357    0.129076   -0.008387   -0.079743
   19.000000    1.596020    1.799780    1.465730    0.218811   -0.077455   -0.132748
   19.500000    1.714564    1.767025    1.643531   -0.119294   -0.011440   -0.003805
   20.000000    1.602777    1.531732    1.470631    0.030637   -0.109479    0.060014
   20.500000    1.610025    1.622801    1.384247    0.110784   -0.142278    0.131549
   21.000000    1.290186    1.262446    1.409115    0.062690   -0.223194    0.119630
   21.500000    0.947698    0.925592    0.952875    0.064547   -0.058015    0.067715
   22.000000    0.864979    0.837301    0.785971    0.038468    0.007466    0.035614
   22.500000    0.740584    0.741120    0.727456    0.022498    0.020851    0.038110
   23.000000    0.756773    0.746398    0.715532    0.003050   -0.029401    0.036374
   23.500000    0.706689    0.692493    0.665879   -0.015358   -0.009416   -0.009614
```

Every transition under 30 eV was moved up by the 1.121 eV that brings the gap to HSE06's, with its dipole kept, and ε₁ was found again. That takes the mean static permittivity from 3.99 to 3.60, with principal values from 3.53 to 3.72.

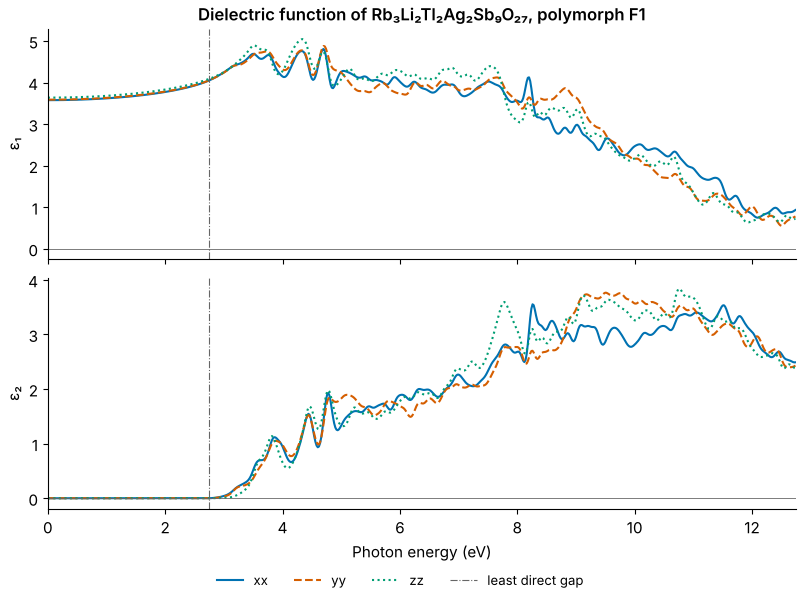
Ordering F1-1 (P1). The real (top) and imaginary (bottom) diagonal parts of the dielectric tensor from independent transitions in r²SCAN+rVV10, moved up by 1.12 eV to HSE06's gap, smoothed by 0.05 eV.

The table gives the tensor that results, in the axes above, each value as a mean over 0.02 eV. The complex index is n + ik = √ε, the absorption coefficient is α = 4πk/λ, and the reflectance face on is |(√ε − 1)/(√ε + 1)|². In the table n, k and α are those of the mean of the tensor's diagonal, and R is the mean over its three principal polarisations.

| Energy (eV) | ε₁ xx | ε₁ yy | ε₁ zz | ε₁ xy | ε₁ xz | ε₁ yz | ε₂ xx | ε₂ yy | ε₂ zz | ε₂ xy | ε₂ xz | ε₂ yz | n | k | α (1/µm) | R (%) |
| --- | --- | --- | --- | --- | --- | --- | --- | --- | --- | --- | --- | --- | --- | --- | --- | --- |
| 0.0 | 3.58 | 3.59 | 3.64 | -0.03 | -0.07 | 0.07 | 0.00 | 0.00 | 0.00 | 0.00 | 0.00 | 0.00 | 1.897 | 0.000 | 0.00 | 9.6 |
| 0.5 | 3.59 | 3.60 | 3.65 | -0.03 | -0.07 | 0.07 | 0.00 | 0.00 | 0.00 | 0.00 | 0.00 | 0.00 | 1.900 | 0.000 | 0.00 | 9.6 |
| 1.0 | 3.62 | 3.63 | 3.68 | -0.03 | -0.07 | 0.07 | 0.00 | 0.00 | 0.00 | 0.00 | 0.00 | 0.00 | 1.909 | 0.000 | 0.00 | 9.8 |
| 1.5 | 3.68 | 3.69 | 3.74 | -0.03 | -0.07 | 0.07 | 0.00 | 0.00 | 0.00 | 0.00 | 0.00 | 0.00 | 1.924 | 0.000 | 0.00 | 10.0 |
| 1.8 | 3.73 | 3.74 | 3.79 | -0.03 | -0.07 | 0.07 | 0.00 | 0.00 | 0.00 | 0.00 | 0.00 | 0.00 | 1.937 | 0.000 | 0.00 | 10.2 |
| 1.9 | 3.75 | 3.76 | 3.81 | -0.03 | -0.07 | 0.07 | 0.00 | 0.00 | 0.00 | 0.00 | 0.00 | 0.00 | 1.942 | 0.000 | 0.00 | 10.3 |
| 2.0 | 3.77 | 3.78 | 3.83 | -0.03 | -0.07 | 0.07 | 0.00 | 0.00 | 0.00 | 0.00 | 0.00 | 0.00 | 1.948 | 0.000 | 0.00 | 10.3 |
| 2.1 | 3.80 | 3.81 | 3.86 | -0.03 | -0.06 | 0.07 | 0.00 | 0.00 | 0.00 | 0.00 | 0.00 | 0.00 | 1.954 | 0.000 | 0.00 | 10.4 |
| 2.2 | 3.82 | 3.83 | 3.88 | -0.03 | -0.06 | 0.07 | 0.00 | 0.00 | 0.00 | 0.00 | 0.00 | 0.00 | 1.961 | 0.000 | 0.00 | 10.5 |
| 2.3 | 3.85 | 3.86 | 3.91 | -0.03 | -0.06 | 0.07 | 0.00 | 0.00 | 0.00 | 0.00 | 0.00 | 0.00 | 1.969 | 0.000 | 0.00 | 10.6 |
| 2.4 | 3.89 | 3.90 | 3.94 | -0.03 | -0.06 | 0.07 | 0.00 | 0.00 | 0.00 | 0.00 | 0.00 | 0.00 | 1.977 | 0.000 | 0.00 | 10.8 |
| 2.5 | 3.93 | 3.93 | 3.98 | -0.02 | -0.06 | 0.07 | 0.00 | 0.00 | 0.00 | 0.00 | 0.00 | 0.00 | 1.986 | 0.000 | 0.00 | 10.9 |
| 2.6 | 3.97 | 3.98 | 4.02 | -0.02 | -0.06 | 0.07 | 0.00 | 0.00 | 0.00 | 0.00 | 0.00 | 0.00 | 1.997 | 0.000 | 0.00 | 11.1 |
| 2.7 | 4.02 | 4.02 | 4.06 | -0.02 | -0.06 | 0.07 | 0.00 | 0.00 | 0.00 | 0.00 | 0.00 | 0.00 | 2.009 | 0.000 | 0.00 | 11.2 |
| 2.8 | 4.08 | 4.08 | 4.11 | -0.01 | -0.05 | 0.06 | 0.00 | 0.00 | 0.00 | 0.00 | 0.00 | 0.00 | 2.023 | 0.000 | 0.01 | 11.5 |
| 2.9 | 4.16 | 4.15 | 4.17 | 0.00 | -0.04 | 0.06 | 0.01 | 0.01 | 0.00 | 0.01 | 0.00 | 0.00 | 2.040 | 0.002 | 0.07 | 11.7 |
| 3.0 | 4.24 | 4.24 | 4.25 | 0.01 | -0.04 | 0.05 | 0.04 | 0.03 | 0.01 | 0.02 | 0.00 | -0.01 | 2.059 | 0.006 | 0.18 | 12.0 |
| 3.1 | 4.34 | 4.34 | 4.34 | 0.03 | -0.02 | 0.04 | 0.08 | 0.06 | 0.01 | 0.04 | 0.01 | -0.02 | 2.083 | 0.013 | 0.39 | 12.3 |
| 3.2 | 4.43 | 4.43 | 4.45 | 0.02 | -0.01 | 0.03 | 0.21 | 0.22 | 0.05 | 0.14 | 0.00 | -0.06 | 2.106 | 0.037 | 1.21 | 12.7 |
| 3.3 | 4.47 | 4.43 | 4.58 | -0.06 | 0.03 | 0.05 | 0.25 | 0.22 | 0.10 | 0.12 | 0.04 | -0.06 | 2.120 | 0.044 | 1.48 | 12.9 |
| 3.4 | 4.56 | 4.53 | 4.72 | -0.09 | 0.06 | 0.06 | 0.31 | 0.25 | 0.19 | 0.11 | 0.08 | -0.07 | 2.146 | 0.058 | 1.99 | 13.3 |
| 3.5 | 4.79 | 4.68 | 4.96 | -0.11 | 0.15 | 0.04 | 0.50 | 0.34 | 0.38 | 0.11 | 0.19 | -0.10 | 2.195 | 0.093 | 3.29 | 14.1 |
| 3.6 | 4.54 | 4.70 | 4.78 | -0.18 | -0.05 | 0.13 | 0.72 | 0.58 | 0.71 | 0.06 | 0.35 | -0.20 | 2.167 | 0.154 | 5.63 | 13.9 |
| 3.7 | 4.59 | 4.75 | 4.80 | -0.17 | -0.15 | 0.24 | 0.69 | 0.69 | 0.82 | 0.00 | 0.35 | -0.16 | 2.178 | 0.168 | 6.31 | 14.0 |
| 3.8 | 4.75 | 4.74 | 4.62 | -0.14 | -0.26 | 0.29 | 1.10 | 1.01 | 1.32 | -0.03 | 0.47 | -0.07 | 2.185 | 0.262 | 10.09 | 14.5 |
| 3.9 | 4.24 | 4.43 | 4.16 | -0.10 | -0.56 | 0.30 | 1.09 | 1.05 | 0.95 | 0.00 | 0.33 | -0.01 | 2.082 | 0.247 | 9.76 | 13.0 |
| 4.0 | 4.08 | 4.27 | 4.24 | -0.15 | -0.62 | 0.28 | 1.00 | 1.02 | 0.64 | 0.05 | 0.08 | 0.08 | 2.060 | 0.215 | 8.73 | 12.4 |
| 4.1 | 4.21 | 4.34 | 4.58 | -0.22 | -0.60 | 0.23 | 0.64 | 0.78 | 0.52 | 0.01 | -0.12 | 0.10 | 2.098 | 0.155 | 6.42 | 12.7 |
| 4.2 | 4.55 | 4.61 | 4.87 | -0.28 | -0.52 | 0.23 | 0.67 | 0.78 | 0.68 | -0.11 | -0.22 | 0.10 | 2.169 | 0.164 | 6.99 | 13.8 |
| 4.3 | 4.78 | 4.80 | 5.03 | -0.22 | -0.44 | 0.24 | 1.02 | 1.06 | 1.01 | -0.23 | -0.33 | 0.14 | 2.219 | 0.232 | 10.11 | 14.7 |
| 4.4 | 4.78 | 4.79 | 5.09 | -0.12 | -0.40 | 0.25 | 1.45 | 1.44 | 1.53 | -0.36 | -0.47 | 0.25 | 2.235 | 0.330 | 14.73 | 15.4 |
| 4.5 | 3.88 | 4.07 | 4.30 | 0.14 | -0.17 | 0.15 | 1.32 | 1.34 | 1.64 | -0.40 | -0.51 | 0.38 | 2.051 | 0.349 | 15.91 | 13.1 |
| 4.6 | 4.29 | 4.34 | 4.31 | 0.32 | 0.12 | -0.12 | 0.74 | 0.82 | 1.07 | -0.10 | -0.24 | 0.23 | 2.087 | 0.210 | 9.79 | 12.9 |
| 4.7 | 5.09 | 5.14 | 4.94 | 0.09 | -0.22 | -0.02 | 1.31 | 1.24 | 1.58 | -0.11 | -0.19 | 0.22 | 2.269 | 0.304 | 14.46 | 15.8 |
| 4.8 | 3.69 | 4.32 | 3.92 | 0.41 | 0.13 | -0.28 | 2.29 | 2.05 | 2.25 | -0.11 | -0.74 | 0.40 | 2.064 | 0.531 | 25.84 | 15.0 |
| 4.9 | 3.97 | 4.29 | 3.87 | 0.39 | 0.32 | -0.31 | 1.20 | 1.81 | 1.54 | 0.29 | -0.24 | -0.08 | 2.045 | 0.371 | 18.43 | 13.1 |
| 5.0 | 4.32 | 4.28 | 4.09 | 0.19 | 0.21 | -0.13 | 1.34 | 1.84 | 1.33 | 0.41 | -0.04 | -0.17 | 2.088 | 0.360 | 18.22 | 13.6 |
| 5.1 | 4.24 | 4.04 | 4.33 | -0.13 | 0.00 | -0.05 | 1.53 | 1.93 | 1.33 | 0.39 | -0.01 | -0.13 | 2.086 | 0.383 | 19.79 | 13.8 |
| 5.2 | 4.18 | 3.90 | 4.30 | -0.18 | 0.00 | 0.03 | 1.65 | 1.87 | 1.76 | 0.23 | -0.19 | -0.16 | 2.075 | 0.424 | 22.35 | 13.9 |
| 5.3 | 4.07 | 3.75 | 4.02 | -0.16 | 0.07 | 0.09 | 1.61 | 1.73 | 1.53 | 0.11 | -0.06 | -0.17 | 2.027 | 0.401 | 21.52 | 13.1 |
| 5.4 | 4.22 | 3.85 | 4.14 | -0.13 | 0.05 | 0.04 | 1.62 | 1.68 | 1.52 | 0.12 | -0.15 | -0.12 | 2.055 | 0.391 | 21.39 | 13.4 |
| 5.5 | 3.98 | 3.71 | 3.97 | -0.17 | 0.20 | 0.11 | 1.70 | 1.56 | 1.59 | 0.12 | -0.17 | -0.15 | 2.012 | 0.402 | 22.42 | 12.9 |
| 5.6 | 4.12 | 3.94 | 4.15 | -0.16 | 0.26 | 0.13 | 1.71 | 1.53 | 1.45 | 0.17 | -0.01 | -0.11 | 2.053 | 0.381 | 21.63 | 13.3 |
| 5.7 | 4.08 | 4.06 | 4.29 | -0.33 | 0.19 | 0.17 | 1.68 | 1.58 | 1.49 | 0.10 | 0.16 | -0.08 | 2.071 | 0.382 | 22.09 | 13.5 |
| 5.8 | 3.88 | 3.89 | 4.12 | -0.22 | 0.08 | 0.10 | 1.61 | 1.88 | 1.54 | 0.01 | 0.17 | -0.06 | 2.034 | 0.412 | 24.24 | 13.2 |
| 5.9 | 4.28 | 3.81 | 4.33 | -0.26 | 0.07 | 0.14 | 1.72 | 1.75 | 1.59 | 0.01 | 0.18 | -0.12 | 2.076 | 0.407 | 24.31 | 13.8 |
| 6.0 | 4.02 | 3.74 | 4.30 | -0.27 | 0.01 | 0.21 | 1.88 | 1.67 | 1.77 | -0.06 | 0.28 | -0.17 | 2.051 | 0.433 | 26.34 | 13.7 |
| 6.1 | 3.87 | 3.65 | 4.17 | -0.22 | -0.05 | 0.24 | 1.95 | 1.71 | 1.98 | -0.09 | 0.13 | -0.09 | 2.027 | 0.464 | 28.67 | 13.5 |
| 6.2 | 3.97 | 3.89 | 4.12 | -0.23 | -0.12 | 0.31 | 1.74 | 1.42 | 1.79 | -0.14 | 0.28 | -0.09 | 2.039 | 0.405 | 25.42 | 13.3 |
| 6.3 | 3.93 | 3.96 | 4.08 | -0.10 | -0.15 | 0.26 | 2.04 | 1.83 | 1.98 | -0.15 | 0.17 | -0.09 | 2.053 | 0.475 | 30.35 | 14.0 |
| 6.4 | 3.83 | 3.88 | 4.06 | -0.13 | -0.19 | 0.34 | 1.95 | 1.67 | 1.92 | -0.12 | 0.18 | -0.02 | 2.033 | 0.455 | 29.51 | 13.6 |
| 6.5 | 3.75 | 3.89 | 4.11 | -0.04 | -0.26 | 0.32 | 2.00 | 1.87 | 1.93 | -0.20 | 0.05 | 0.16 | 2.035 | 0.475 | 31.31 | 13.8 |
| 6.6 | 3.73 | 3.83 | 4.01 | 0.06 | -0.13 | 0.11 | 1.87 | 1.75 | 1.87 | -0.05 | 0.05 | 0.10 | 2.016 | 0.454 | 30.35 | 13.3 |
| 6.7 | 3.94 | 4.09 | 4.33 | 0.00 | -0.11 | 0.26 | 1.84 | 1.78 | 1.88 | 0.00 | 0.10 | -0.07 | 2.077 | 0.441 | 29.92 | 14.0 |
| 6.8 | 3.95 | 3.99 | 4.27 | -0.03 | -0.24 | 0.28 | 2.04 | 2.03 | 2.10 | 0.06 | 0.15 | 0.06 | 2.077 | 0.495 | 34.11 | 14.5 |
| 6.9 | 4.02 | 4.00 | 4.48 | -0.13 | -0.29 | 0.28 | 2.12 | 1.98 | 2.28 | 0.10 | 0.03 | 0.04 | 2.103 | 0.505 | 35.33 | 14.9 |
| 7.0 | 3.75 | 3.74 | 4.14 | -0.31 | -0.15 | 0.34 | 2.28 | 2.04 | 2.35 | 0.00 | 0.14 | 0.06 | 2.043 | 0.544 | 38.59 | 14.5 |
| 7.1 | 3.63 | 3.78 | 4.09 | -0.18 | -0.25 | 0.29 | 2.12 | 2.01 | 2.31 | 0.01 | 0.13 | -0.01 | 2.029 | 0.529 | 38.09 | 14.2 |
| 7.2 | 3.72 | 3.88 | 4.25 | -0.32 | -0.29 | 0.44 | 2.04 | 2.07 | 2.54 | -0.02 | 0.08 | 0.05 | 2.059 | 0.538 | 39.27 | 14.6 |
| 7.3 | 3.85 | 3.83 | 3.99 | -0.29 | -0.39 | 0.46 | 2.03 | 1.98 | 2.40 | -0.14 | 0.22 | 0.01 | 2.040 | 0.523 | 38.69 | 14.3 |
| 7.4 | 3.92 | 3.88 | 4.27 | -0.29 | -0.61 | 0.62 | 2.19 | 2.08 | 2.43 | -0.18 | 0.10 | 0.20 | 2.077 | 0.538 | 40.35 | 14.8 |
| 7.5 | 4.07 | 4.08 | 4.39 | -0.21 | -0.61 | 0.63 | 2.34 | 2.12 | 2.64 | -0.20 | -0.12 | 0.43 | 2.119 | 0.559 | 42.48 | 15.5 |
| 7.6 | 3.98 | 4.10 | 4.35 | -0.36 | -0.67 | 0.50 | 2.53 | 2.33 | 3.00 | -0.29 | -0.31 | 0.51 | 2.126 | 0.616 | 47.47 | 16.1 |
| 7.7 | 3.95 | 4.15 | 4.13 | -0.18 | -0.51 | 0.40 | 2.65 | 2.58 | 3.46 | -0.40 | -0.68 | 0.83 | 2.130 | 0.680 | 53.04 | 16.7 |
| 7.8 | 3.68 | 3.76 | 3.50 | -0.09 | -0.07 | -0.05 | 2.86 | 2.78 | 3.68 | -0.43 | -0.81 | 1.06 | 2.054 | 0.756 | 59.79 | 17.1 |
| 7.9 | 3.46 | 3.70 | 3.18 | 0.01 | 0.17 | -0.46 | 2.80 | 2.81 | 3.39 | -0.34 | -0.49 | 0.61 | 2.002 | 0.750 | 60.05 | 16.7 |
| 8.0 | 3.68 | 3.58 | 3.11 | -0.03 | 0.44 | -0.54 | 2.68 | 2.78 | 3.08 | -0.26 | -0.24 | 0.26 | 1.992 | 0.714 | 57.93 | 16.2 |
| 8.1 | 3.39 | 3.23 | 2.99 | 0.00 | 0.20 | -0.23 | 2.46 | 2.52 | 2.63 | -0.26 | -0.10 | 0.11 | 1.909 | 0.665 | 54.56 | 14.3 |
| 8.2 | 4.84 | 3.99 | 4.05 | -0.36 | 0.99 | -0.59 | 3.22 | 2.68 | 3.13 | -0.61 | 0.69 | -0.39 | 2.184 | 0.689 | 57.27 | 17.4 |
| 8.3 | 2.73 | 3.20 | 2.84 | 0.30 | -0.62 | 0.38 | 3.35 | 2.51 | 2.87 | -0.25 | 0.57 | -0.04 | 1.878 | 0.776 | 65.26 | 16.1 |
| 8.4 | 3.18 | 3.71 | 3.41 | 0.14 | -0.60 | 0.16 | 3.27 | 2.77 | 3.07 | -0.36 | 0.54 | -0.04 | 2.002 | 0.759 | 64.58 | 16.9 |
| 8.5 | 3.34 | 3.70 | 3.30 | 0.21 | -0.71 | 0.27 | 2.89 | 2.63 | 2.65 | -0.26 | 0.05 | 0.08 | 1.980 | 0.688 | 59.25 | 15.6 |
| 8.6 | 2.80 | 3.50 | 3.38 | 0.12 | -0.79 | 0.30 | 3.29 | 2.65 | 2.94 | -0.15 | 0.06 | 0.25 | 1.951 | 0.759 | 66.12 | 16.3 |
| 8.7 | 2.72 | 3.75 | 3.26 | 0.27 | -0.74 | 0.26 | 2.99 | 2.70 | 2.95 | -0.30 | -0.16 | 0.24 | 1.946 | 0.740 | 65.22 | 16.0 |
| 8.8 | 3.09 | 3.91 | 3.51 | 0.30 | -0.71 | 0.21 | 2.81 | 2.87 | 3.10 | -0.08 | -0.29 | 0.39 | 2.008 | 0.729 | 65.01 | 16.2 |
| 8.9 | 2.66 | 3.72 | 3.00 | 0.23 | -0.74 | 0.01 | 3.08 | 3.43 | 3.46 | -0.05 | -0.59 | 0.34 | 1.961 | 0.847 | 76.38 | 17.3 |
| 9.0 | 3.19 | 3.67 | 3.50 | 0.07 | -0.61 | 0.16 | 2.81 | 3.37 | 3.11 | -0.09 | -0.55 | 0.21 | 2.012 | 0.770 | 70.23 | 16.6 |
| 9.1 | 2.63 | 3.34 | 3.07 | 0.14 | -0.65 | 0.19 | 3.34 | 3.77 | 3.87 | -0.15 | -0.80 | 0.43 | 1.969 | 0.929 | 85.70 | 18.5 |
| 9.2 | 2.70 | 3.06 | 2.64 | 0.37 | -0.29 | -0.12 | 3.33 | 3.82 | 3.66 | -0.10 | -0.82 | 0.43 | 1.919 | 0.939 | 87.57 | 18.3 |
| 9.3 | 2.62 | 2.93 | 2.80 | 0.31 | -0.19 | -0.02 | 3.13 | 3.75 | 3.32 | 0.24 | -0.77 | 0.19 | 1.895 | 0.897 | 84.58 | 17.3 |
| 9.4 | 2.20 | 2.85 | 2.62 | 0.09 | -0.26 | 0.15 | 2.85 | 3.66 | 3.53 | 0.20 | -0.80 | 0.28 | 1.840 | 0.910 | 86.68 | 17.0 |
| 9.5 | 2.67 | 2.64 | 2.65 | -0.10 | -0.07 | 0.18 | 2.85 | 3.87 | 3.64 | 0.14 | -0.81 | 0.46 | 1.872 | 0.922 | 88.81 | 17.6 |
| 9.6 | 2.55 | 2.59 | 2.43 | 0.15 | -0.02 | -0.26 | 3.15 | 3.73 | 3.63 | -0.01 | -0.76 | 0.47 | 1.849 | 0.947 | 92.18 | 17.9 |
| 9.7 | 2.37 | 2.61 | 2.25 | 0.04 | 0.01 | 0.05 | 3.16 | 3.74 | 3.55 | -0.03 | -0.84 | 0.33 | 1.823 | 0.955 | 93.93 | 17.8 |
| 9.8 | 2.27 | 2.28 | 2.29 | 0.01 | 0.20 | -0.14 | 2.98 | 3.76 | 3.49 | 0.01 | -0.83 | 0.43 | 1.787 | 0.955 | 94.81 | 17.6 |
| 9.9 | 2.33 | 2.30 | 2.11 | 0.14 | 0.14 | -0.05 | 2.77 | 3.75 | 3.44 | -0.07 | -0.83 | 0.41 | 1.769 | 0.938 | 94.14 | 17.2 |
| 10.0 | 2.51 | 2.16 | 2.19 | 0.17 | 0.26 | -0.23 | 2.94 | 3.65 | 3.37 | 0.00 | -0.85 | 0.50 | 1.778 | 0.934 | 94.71 | 17.4 |
| 10.1 | 2.53 | 2.13 | 2.36 | 0.27 | 0.42 | -0.37 | 2.96 | 3.81 | 3.37 | 0.19 | -0.65 | 0.46 | 1.796 | 0.940 | 96.26 | 17.8 |
| 10.2 | 2.24 | 1.94 | 2.02 | 0.12 | 0.43 | -0.21 | 3.00 | 3.46 | 3.41 | 0.25 | -0.68 | 0.14 | 1.725 | 0.953 | 98.52 | 17.4 |
| 10.3 | 2.37 | 1.83 | 1.85 | 0.03 | 0.56 | -0.32 | 2.86 | 3.53 | 3.29 | 0.31 | -0.57 | 0.23 | 1.707 | 0.947 | 98.81 | 17.5 |
| 10.4 | 2.41 | 1.79 | 2.13 | -0.23 | 0.46 | -0.16 | 3.15 | 3.59 | 3.20 | 0.32 | -0.36 | 0.13 | 1.738 | 0.953 | 100.49 | 17.7 |
| 10.5 | 2.29 | 1.76 | 2.09 | -0.25 | 0.36 | -0.20 | 3.16 | 3.37 | 3.45 | 0.10 | -0.35 | 0.15 | 1.725 | 0.964 | 102.62 | 17.7 |
| 10.6 | 2.20 | 1.64 | 2.05 | -0.23 | 0.39 | 0.02 | 3.05 | 3.40 | 3.23 | 0.00 | -0.37 | 0.16 | 1.693 | 0.953 | 102.38 | 17.3 |
| 10.7 | 2.52 | 1.94 | 2.38 | -0.30 | 0.29 | 0.05 | 3.38 | 3.50 | 3.90 | -0.20 | -0.53 | 0.33 | 1.808 | 0.993 | 107.74 | 18.6 |
| 10.8 | 2.17 | 1.58 | 1.59 | 0.06 | 0.56 | -0.32 | 3.30 | 3.57 | 3.83 | -0.10 | -0.60 | 0.43 | 1.698 | 1.050 | 114.90 | 19.3 |
| 10.9 | 1.93 | 1.50 | 1.63 | -0.18 | 0.63 | -0.34 | 3.41 | 3.35 | 3.65 | -0.17 | -0.50 | 0.42 | 1.666 | 1.042 | 115.11 | 19.1 |
| 11.0 | 2.02 | 1.37 | 1.40 | 0.01 | 0.70 | -0.41 | 3.44 | 3.61 | 3.70 | -0.10 | -0.31 | 0.30 | 1.661 | 1.078 | 120.17 | 20.0 |
| 11.1 | 1.75 | 1.10 | 1.12 | -0.13 | 0.73 | -0.53 | 3.44 | 3.26 | 3.51 | -0.12 | -0.14 | 0.17 | 1.577 | 1.079 | 121.44 | 20.0 |
| 11.2 | 1.64 | 1.08 | 1.00 | -0.01 | 0.72 | -0.47 | 3.31 | 3.17 | 3.18 | -0.13 | -0.14 | 0.00 | 1.532 | 1.052 | 119.41 | 19.3 |
| 11.3 | 1.64 | 1.14 | 1.35 | -0.03 | 0.63 | -0.34 | 3.19 | 2.89 | 2.99 | -0.06 | 0.00 | 0.03 | 1.533 | 0.986 | 112.94 | 17.6 |
| 11.4 | 1.67 | 1.32 | 1.22 | 0.03 | 0.60 | -0.37 | 3.33 | 3.06 | 3.37 | -0.09 | -0.04 | 0.02 | 1.573 | 1.034 | 119.53 | 18.7 |
| 11.5 | 1.59 | 1.31 | 1.07 | -0.01 | 0.62 | -0.33 | 3.63 | 3.17 | 3.19 | -0.06 | 0.19 | -0.04 | 1.566 | 1.063 | 123.87 | 19.3 |
| 11.6 | 1.14 | 1.18 | 1.17 | -0.07 | 0.38 | -0.20 | 3.25 | 3.24 | 3.33 | -0.30 | 0.11 | 0.02 | 1.524 | 1.075 | 126.42 | 19.1 |
| 11.7 | 1.26 | 0.98 | 0.87 | 0.20 | 0.45 | -0.36 | 3.11 | 3.09 | 3.03 | -0.15 | 0.09 | 0.02 | 1.464 | 1.051 | 124.62 | 18.9 |
| 11.8 | 0.99 | 0.74 | 0.80 | 0.16 | 0.41 | -0.19 | 3.45 | 3.13 | 3.11 | -0.04 | 0.26 | -0.22 | 1.446 | 1.117 | 133.55 | 20.3 |
| 11.9 | 0.94 | 0.92 | 0.60 | 0.14 | 0.35 | -0.25 | 3.17 | 2.76 | 2.94 | 0.03 | 0.18 | -0.02 | 1.393 | 1.060 | 127.81 | 19.0 |
| 12.0 | 0.92 | 1.17 | 0.76 | 0.07 | 0.31 | -0.27 | 3.12 | 2.80 | 2.75 | -0.03 | 0.21 | -0.07 | 1.413 | 1.022 | 124.36 | 18.0 |
| 12.1 | 0.74 | 0.85 | 0.73 | 0.09 | 0.20 | -0.20 | 2.85 | 3.02 | 2.56 | 0.05 | 0.09 | -0.18 | 1.357 | 1.035 | 126.97 | 18.2 |
| 12.2 | 0.87 | 0.69 | 0.88 | -0.02 | 0.24 | -0.14 | 2.71 | 2.70 | 2.63 | 0.01 | 0.08 | -0.09 | 1.345 | 0.997 | 123.31 | 17.3 |
| 12.3 | 0.82 | 0.80 | 0.85 | 0.06 | 0.19 | -0.11 | 2.60 | 2.65 | 2.63 | -0.09 | 0.02 | 0.01 | 1.338 | 0.982 | 122.45 | 16.9 |
| 12.4 | 1.01 | 0.71 | 0.69 | 0.05 | 0.42 | -0.21 | 2.66 | 2.71 | 2.59 | 0.12 | -0.02 | -0.01 | 1.337 | 0.992 | 124.69 | 17.4 |
| 12.5 | 0.72 | 0.39 | 0.47 | -0.10 | 0.29 | -0.20 | 2.68 | 2.53 | 2.36 | 0.01 | 0.13 | -0.15 | 1.246 | 1.012 | 128.25 | 18.3 |
| 12.6 | 0.89 | 0.66 | 0.82 | 0.05 | 0.37 | -0.07 | 2.57 | 2.36 | 2.51 | -0.13 | 0.13 | -0.08 | 1.302 | 0.951 | 121.50 | 16.3 |
| 12.7 | 0.81 | 0.70 | 0.66 | 0.01 | 0.15 | -0.21 | 2.45 | 2.40 | 2.34 | 0.03 | 0.22 | 0.04 | 1.270 | 0.944 | 121.53 | 16.0 |
| 13.0 | 0.86 | 0.62 | 0.83 | 0.03 | 0.29 | -0.08 | 2.45 | 2.41 | 2.09 | 0.03 | 0.19 | -0.22 | 1.267 | 0.914 | 120.40 | 15.3 |
| 13.5 | 0.80 | 0.59 | 0.88 | -0.18 | 0.21 | 0.01 | 2.42 | 2.13 | 2.02 | 0.03 | 0.18 | -0.03 | 1.239 | 0.882 | 120.74 | 14.6 |
| 14.0 | 0.87 | 0.70 | 1.04 | -0.13 | 0.16 | 0.12 | 1.91 | 1.91 | 2.18 | -0.07 | 0.18 | 0.04 | 1.235 | 0.810 | 114.95 | 12.8 |
| 14.5 | 0.84 | 0.79 | 0.80 | -0.06 | 0.01 | 0.12 | 2.32 | 2.09 | 2.52 | -0.23 | 0.30 | 0.01 | 1.277 | 0.905 | 133.03 | 14.9 |
| 15.0 | 0.71 | 0.84 | 0.56 | 0.02 | -0.10 | 0.01 | 2.19 | 1.82 | 2.11 | -0.23 | 0.25 | 0.04 | 1.196 | 0.853 | 129.62 | 13.7 |
| 15.5 | 0.40 | 0.72 | 0.49 | 0.11 | -0.29 | -0.02 | 1.97 | 1.67 | 1.99 | -0.10 | 0.16 | -0.01 | 1.115 | 0.841 | 132.07 | 14.1 |
| 16.0 | 0.63 | 1.01 | 0.69 | 0.16 | -0.12 | -0.06 | 1.90 | 1.77 | 1.77 | -0.14 | 0.00 | -0.01 | 1.172 | 0.774 | 125.53 | 12.0 |
| 16.5 | 0.75 | 1.07 | 0.83 | 0.17 | -0.10 | 0.00 | 2.10 | 1.94 | 2.04 | -0.15 | 0.00 | 0.09 | 1.244 | 0.815 | 136.21 | 12.8 |
| 17.0 | 0.62 | 0.88 | 0.76 | 0.17 | -0.10 | -0.04 | 1.91 | 2.03 | 2.04 | -0.03 | -0.02 | -0.02 | 1.200 | 0.830 | 143.01 | 13.3 |
| 17.5 | 0.39 | 0.94 | 0.65 | 0.18 | -0.26 | -0.06 | 1.90 | 2.36 | 2.03 | 0.11 | -0.01 | -0.03 | 1.195 | 0.876 | 155.41 | 14.9 |
| 18.0 | 0.36 | 0.64 | 0.36 | 0.13 | -0.13 | -0.03 | 1.74 | 1.92 | 1.99 | 0.05 | -0.23 | 0.11 | 1.093 | 0.862 | 157.23 | 14.9 |
| 18.5 | 0.34 | 0.51 | 0.30 | 0.14 | 0.00 | -0.13 | 1.68 | 2.04 | 1.95 | 0.07 | -0.35 | 0.17 | 1.075 | 0.877 | 164.53 | 15.4 |
| 19.0 | 0.35 | 0.34 | 0.15 | 0.07 | 0.16 | -0.19 | 1.51 | 1.89 | 1.51 | 0.16 | -0.03 | -0.05 | 0.986 | 0.832 | 160.18 | 15.3 |
| 19.5 | 0.46 | 0.38 | 0.35 | 0.10 | 0.04 | -0.09 | 1.46 | 1.77 | 1.46 | 0.18 | -0.05 | -0.06 | 1.001 | 0.780 | 154.10 | 13.3 |
| 20.0 | 0.28 | 0.41 | 0.19 | 0.07 | 0.10 | -0.03 | 1.65 | 1.84 | 1.55 | 0.16 | -0.11 | -0.13 | 1.000 | 0.841 | 170.48 | 15.1 |
| 20.5 | 0.32 | 0.08 | 0.25 | -0.03 | 0.14 | -0.06 | 1.65 | 1.75 | 1.73 | 0.06 | -0.18 | -0.05 | 0.983 | 0.868 | 180.28 | 16.1 |
| 21.0 | 0.11 | -0.01 | 0.15 | 0.03 | 0.23 | -0.08 | 1.62 | 1.62 | 1.50 | -0.01 | 0.12 | -0.14 | 0.912 | 0.866 | 184.27 | 17.6 |
| 21.5 | -0.03 | -0.13 | -0.13 | 0.06 | 0.16 | -0.06 | 1.54 | 1.41 | 1.40 | 0.09 | 0.16 | -0.01 | 0.824 | 0.880 | 191.79 | 20.2 |
| 22.0 | -0.39 | -0.41 | -0.13 | -0.08 | 0.06 | -0.08 | 1.42 | 1.29 | 1.36 | 0.00 | 0.19 | -0.17 | 0.736 | 0.923 | 205.71 | 24.4 |
| 22.5 | -0.31 | -0.37 | -0.34 | -0.02 | -0.03 | 0.04 | 1.05 | 1.00 | 0.98 | 0.09 | 0.08 | -0.06 | 0.602 | 0.838 | 191.11 | 26.4 |
| 23.0 | -0.16 | -0.18 | -0.19 | -0.06 | -0.02 | 0.03 | 0.87 | 0.86 | 0.81 | 0.04 | 0.02 | -0.05 | 0.586 | 0.721 | 168.02 | 22.7 |
| 23.5 | -0.14 | -0.09 | -0.08 | -0.03 | -0.01 | 0.04 | 0.78 | 0.78 | 0.81 | -0.02 | 0.03 | 0.00 | 0.589 | 0.671 | 159.73 | 20.8 |
| 24.0 | -0.04 | -0.02 | -0.06 | -0.01 | -0.03 | 0.02 | 0.70 | 0.76 | 0.71 | -0.02 | 0.03 | 0.00 | 0.585 | 0.619 | 150.65 | 19.2 |
| 24.5 | 0.00 | 0.02 | 0.00 | -0.04 | -0.03 | 0.02 | 0.68 | 0.71 | 0.69 | 0.00 | -0.01 | 0.00 | 0.591 | 0.585 | 145.26 | 17.8 |
| 25.0 | 0.01 | 0.02 | -0.01 | -0.01 | -0.01 | 0.01 | 0.64 | 0.69 | 0.61 | 0.01 | 0.00 | -0.03 | 0.572 | 0.565 | 143.11 | 18.0 |

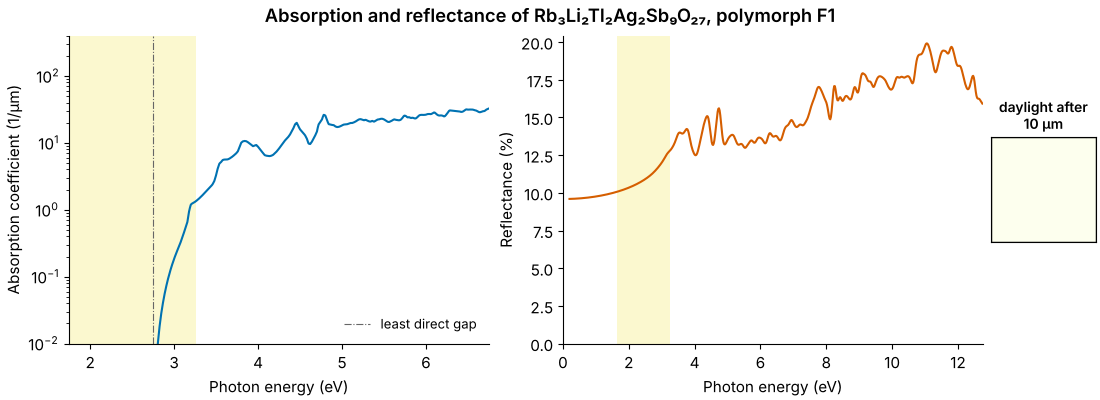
Ordering F1-1 (P1). The absorption coefficient of the mean permittivity (left), and the reflectance face on as a mean over polarisations, smoothed by 0.05 eV (middle), moved up by 1.12 eV to HSE06's gap. Yellow marks the visible range. The square is the colour of daylight after 10 µm of the crystal, with no loss to reflection.

Daylight that has passed 10 µm of the crystal has the CIELAB coordinates L* 100, a* -5, b* 8, which is pale yellow-green. With no shift it has L* 11, a* 45, b* 19, which is dark red. Daylight and the eye are the CIE's standards, D65 and the observer of 1931.

These are the most prominent peaks of the mean ε₂ between bands below 13 eV, after smoothing by 0.1 eV. The shares are those of the transitions within 0.25 eV of each, by the shells on which they start and end.

| Energy (eV) | ε₂ | Largest shares |
| --- | --- | --- |
| 3.86 | 0.98 | O p → O p 22%, O p → Sb s 19% and O p → O s 9% |
| 10.84 | 3.51 | O p → O p 21%, O p → Sb p 15% and O p → Sb s 9% |

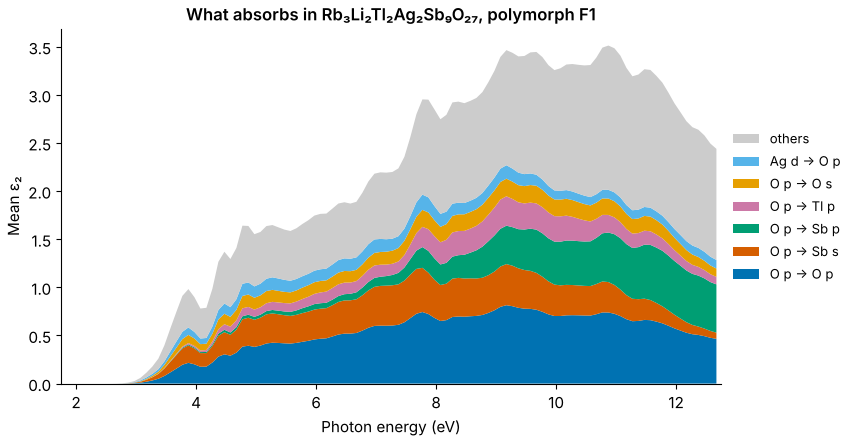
Ordering F1-1 (P1). The mean ε₂, moved up by 1.12 eV to HSE06's gap, smoothed by 0.1 eV and split by the shells on which its transitions start and end. The shares are those at the coarser mesh's points, by the states' weights in the atoms' spheres.

#### Energy loss and films

A fast electron loses energy in proportion to −Im(1/ε), which peaks at a plasmon, where ε₁ passes through zero. A peak at which ε₁ stays far from zero comes from transitions between bands, and the main plasmon can lie above the range shown. Local fields, which are left out, move such peaks, and transitions above 30 eV count here only by their static part. The curve is highest near the end of its range, and isn't reliable there, since local fields can damp such a rise strongly and the calculated bands are running out.

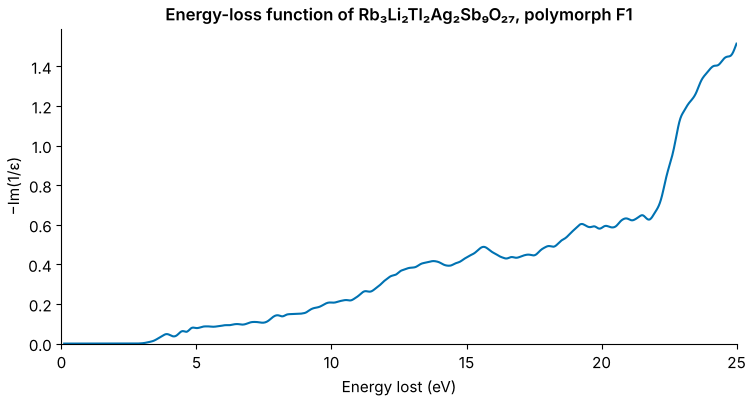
Ordering F1-1 (P1). The loss function of the mean permittivity, as fast electrons would see it at small angles, moved up by 1.12 eV to HSE06's gap, smoothed by 0.1 eV.

A free-standing film of thickness d passes the share |(1 − r²) e^(iδ) / (1 − r² e^(2iδ))|² of the light, with r = (√ε − 1)/(√ε + 1) and δ = 2π √ε d/λ. The table gives it in %, for the mean permittivity.

| Wavelength (nm) | 50 nm | 200 nm | 1000 nm |
| --- | --- | --- | --- |
| 193 | 19.1 | 0.2 | 0.0 |
| 248 | 33.9 | 2.0 | 0.0 |
| 355 | 54.0 | 34.7 | 3.4 |
| 405 | 60.6 | 91.6 | 57.9 |
| 486 | 66.2 | 68.7 | 84.4 |
| 589 | 72.0 | 72.4 | 70.0 |
| 656 | 75.4 | 86.8 | 97.0 |
| 1064 | 87.8 | 77.6 | 69.4 |
| 1550 | 93.7 | 67.8 | 68.2 |
| 2500 | 97.4 | 76.1 | 68.0 |

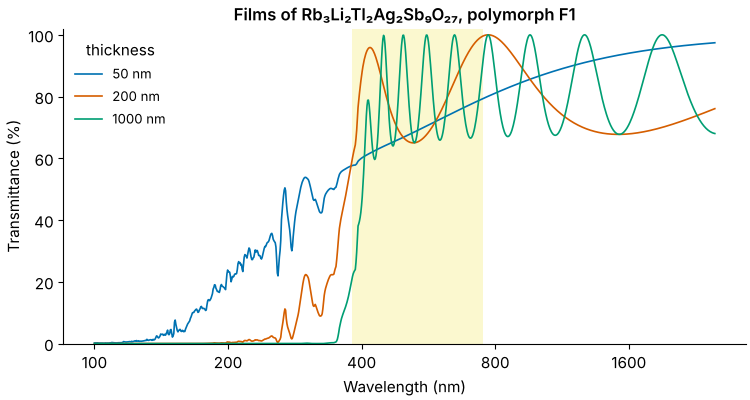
Ordering F1-1 (P1). The transmittance of free-standing films of fine grains, with their interference fringes, moved up by 1.12 eV to HSE06's gap. Yellow marks the visible range.

#### Refractive index

Under the gap the principal indices are the roots of the tensor's eigenvalues, and the birefringence is the greatest less the least. The lattice's part, which lowers the index in the infrared, is left out.

| Wavelength (nm) | Least | Middle | Greatest | Mean | Birefringence |
| --- | --- | --- | --- | --- | --- |
| 486 | 1.973 | 1.982 | 2.019 | 1.991 | 0.046 |
| 589 | 1.936 | 1.943 | 1.985 | 1.955 | 0.050 |
| 656 | 1.923 | 1.929 | 1.973 | 1.942 | 0.050 |
| 1064 | 1.894 | 1.900 | 1.945 | 1.913 | 0.051 |
| 1550 | 1.885 | 1.891 | 1.936 | 1.904 | 0.051 |
| 2500 | 1.881 | 1.887 | 1.932 | 1.900 | 0.051 |
| 5000 | 1.879 | 1.885 | 1.930 | 1.898 | 0.051 |

The Abbe number is (n₅₈₉ − 1)/(n₄₈₆ − n₆₅₆) = 0.9546/0.04971 = 19. Infrared phonons and excitons, which are missing, would both lower it.

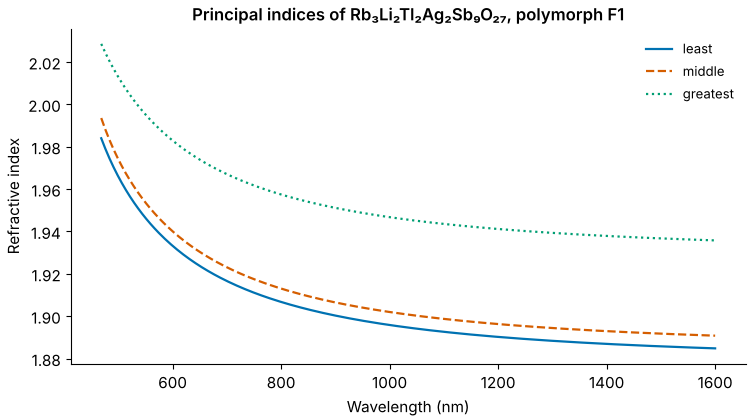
Ordering F1-1 (P1). The three principal refractive indices where the crystal doesn't absorb by direct transitions, moved up by 1.12 eV to HSE06's gap. The lattice's part is left out.

Up to 2.06 eV the mean permittivity fits Sellmeier's form n² = 2.5144 + 1.0851 λ²/(λ² − 0.05870), with λ in µm, and misses by 7.1e-05 as a root mean square. From it come the group index, n − λ dn/dλ, and the dispersion of the group velocity, λ³/(2πc²) d²n/dλ². The lattice's part, which turns the dispersion negative in the infrared, is left out.

| Wavelength (nm) | Index | Group index | Dispersion (fs²/mm) |
| --- | --- | --- | --- |
| 656 | 1.942 | 2.044 | 425 |
| 1064 | 1.913 | 1.946 | 197 |
| 1550 | 1.904 | 1.919 | 124 |
| 2500 | 1.900 | 1.905 | 73 |

#### Excitons

The band structure's run gave the edges' curvatures along x, y and z, as inverse masses in units of the free electron's: 0.315, 0.388, 0.031 for holes and 1.375, 1.459, 1.291 for electrons. Their means are 0.245 and 1.375, so the reduced mass is μ = 1/(0.245 + 1.375) = 0.617. With the electronic permittivity ε = 3.60, the hydrogen model binds an exciton by 13.606 eV × μ/ε² = 648 meV, at a radius of 0.529 Å × ε/μ = 3.1 Å. That radius is under 8 Å, the least at which the model is trusted here, so the number only says that the exciton is tightly bound.

#### As a solar absorber

A film of thickness d with a mirror behind it absorbs the share 1 − exp(−2αd) of each energy in the standard spectrum AM1.5G (ASTM G173, 1000 W/m²), which gives its short-circuit current J. Its dark current is taken as the emission of a perfect absorber with its gap of 2.7465 eV, without spin–orbit coupling, at 300 K: J₀ = 2πq (kT)³ (x² + 2x + 2) exp(−x)/(h³c²) = 2.28e-40 mA/cm², with q the electron's charge and x the gap over kT. So a weak edge lowers the current, and isn't allowed to raise the open-circuit voltage, V = kT ln(J/J₀ + 1)/q. The efficiency is the greatest power on the diode's curve, J × V × the fill factor, over the sunlight's. All the sunlight above the gap would give 3.6 mA/cm² and 8.0%, which is Shockley and Queisser's limit. Defects, reflection and transport are left out.

| Thickness (nm) | J (mA/cm²) | Share of the light above the gap (%) | V (V) | Fill factor | Efficiency (%) |
| --- | --- | --- | --- | --- | --- |
| 50 | 0.35 | 10 | 2.332 | 0.940 | 0.8 |
| 100 | 0.58 | 16 | 2.345 | 0.940 | 1.3 |
| 200 | 0.86 | 24 | 2.356 | 0.940 | 1.9 |
| 500 | 1.29 | 36 | 2.366 | 0.940 | 2.9 |
| 1000 | 1.62 | 45 | 2.372 | 0.940 | 3.6 |
| 2000 | 1.95 | 55 | 2.377 | 0.940 | 4.4 |
| 5000 | 2.40 | 67 | 2.382 | 0.941 | 5.4 |

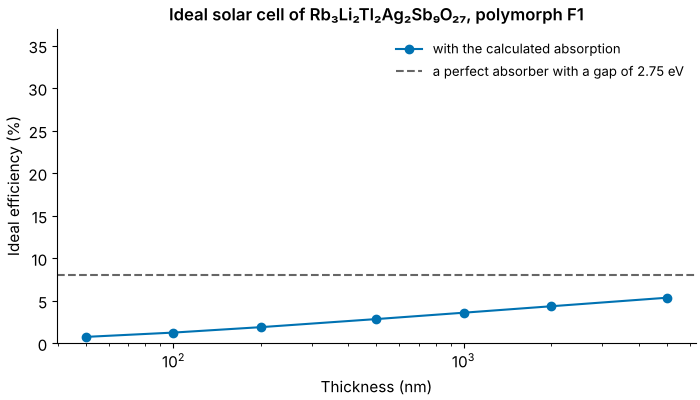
Ordering F1-1 (P1). An ideal solar cell's efficiency against the film's thickness, with two passes of the light and a perfect absorber's dark current.

#### Error bars

Each value was found again from the coarser mesh's spectrum, and with the gap raised by its own error bar. Its error bar is the root of the sum of the two changes' squares. That covers the sampling of the Brillouin zone alone, and not along a₃, where both meshes have the same count. The last column has each value with r²SCAN+rVV10's own gap, and so shows how much it hangs on the functional. Neither covers excitons, local fields or the lattice's motion.

|  | Finer mesh | Coarser mesh | Gap raised by its error bar | ± | With no shift |
| --- | --- | --- | --- | --- | --- |
| Mean electronic permittivity after the shift | 3.599 | 3.601 | 3.597 | 0.003 | 3.993 |
| Least principal permittivity | 3.527 | 3.529 | 3.525 | 0.003 | 3.911 |
| Greatest principal permittivity | 3.721 | 3.718 | 3.719 | 0.004 | 4.129 |
| Mean index at 589 nm | 1.9546 | 1.9542 | 1.9538 | 0.0008 | – |
| Birefringence at 589 nm without local fields | 0.0496 | 0.0485 | 0.0496 | 0.0011 | – |
| Abbe number | 19.2 | 19.8 | 19.3 | 0.6 | – |
| Energy at which absorption first reaches 1 per µm (eV) | 3.182 | 3.297 | 3.190 | 0.115 | 2.193 |
| Absorption 0.5 eV above the least direct gap (1/µm) | 1.31 | 0.72 | 1.31 | 0.59 | 0.84 |
| Absorption 1 eV above the least direct gap (1/µm) | 7.15 | 6.50 | 7.18 | 0.65 | 4.91 |
| Ideal solar efficiency of a 500 nm film (%) | 2.86 | 2.41 | 2.82 | 0.45 | 15.03 |
| Ideal solar efficiency of a 2 µm film (%) | 4.37 | 3.85 | 4.30 | 0.52 | 20.13 |
| Solar limit of a perfect absorber with the same gap (%) | 8.00 | 8.00 | 7.88 | 0.12 | 30.18 |
| Reflectance at 589 nm (%) | 10.44 | 10.43 | 10.43 | 0.01 | 13.41 |

The error bar of HSE06's gaps is the 0.0068 eV between its two meshes, and covers the mesh alone.

### Ordering F1-12 (P1)

#### Set-up

The cell has 45 atoms, and these vectors in Å, which fix the axes x, y and z and all fractional coordinates: a₁ = (8.2196, -0.0047, -0.0083); a₂ = (2.2722, 7.8890, -0.0196); a₃ = (3.0967, -0.0004, 9.8897). The ground state is that of r²SCAN+rVV10 in VASP, at 600 eV on a 3×2×2 mesh, with 398 valence electrons.

```
       N       E                     dE             d eps       ncg     rms          rms(c)
DAV:   1    -0.650591198459E+03   -0.65059E+03   -0.11843E+01  7600   0.811E+01    0.155E+01
DAV:   2    -0.650312568200E+03    0.27863E+00   -0.41473E+00  7624   0.228E+01    0.137E+01
DAV:   3    -0.649976258718E+03    0.33631E+00   -0.99343E-01  7536   0.177E+01    0.130E+00
DAV:   4    -0.650017533423E+03   -0.41275E-01   -0.65568E-01  7536   0.829E+00    0.299E+00
DAV:   5    -0.650022461308E+03   -0.49279E-02   -0.11548E-01  7664   0.343E+00    0.370E+00
DAV:   6    -0.650024989900E+03   -0.25286E-02   -0.39183E-02  7576   0.179E+00    0.382E+00
DAV:   7    -0.650026860300E+03   -0.18704E-02   -0.14422E-02  7680   0.104E+00    0.380E+00
DAV:   8    -0.650032550458E+03   -0.56902E-02   -0.15926E-02  7664   0.127E+00    0.914E+00
DAV:   9    -0.650039861217E+03   -0.73108E-02   -0.14019E-01  7232   0.527E+00    0.156E+01
DAV:  10    -0.650026364458E+03    0.13497E-01   -0.49221E-02  7544   0.299E+00    0.616E+00
DAV:  11    -0.650020928000E+03    0.54365E-02   -0.16655E-02  7472   0.205E+00    0.531E-01
DAV:  12    -0.650021618521E+03   -0.69052E-03   -0.98323E-03  7680   0.861E-01    0.470E-01
DAV:  13    -0.650021759281E+03   -0.14076E-03   -0.16839E-03  7680   0.323E-01    0.626E-01
DAV:  14    -0.650021888715E+03   -0.12943E-03   -0.83184E-04  7680   0.289E-01    0.159E+00
DAV:  15    -0.650021726510E+03    0.16221E-03   -0.69499E-04  7624   0.252E-01    0.121E+00
DAV:  16    -0.650021666376E+03    0.60133E-04   -0.46418E-04  6472   0.194E-01    0.963E-01
DAV:  17    -0.650021667776E+03   -0.13994E-05   -0.36485E-04  6872   0.155E-01    0.381E-01
DAV:  18    -0.650021682941E+03   -0.15165E-04   -0.17287E-04  5112   0.103E-01    0.247E-01
DAV:  19    -0.650021690905E+03   -0.79647E-05   -0.94082E-05  4248   0.975E-02
   1 F= -.65002169E+03 E0= -.65002169E+03  d E =-.171722-123
```

Its density was then held while many empty bands were found on other meshes. ε₂ is the sum of the squared dipoles of all the vertical transitions at each energy, integrated by tetrahedra, and ε₁ follows from it by the Kramers–Kronig relation. This treats electrons and holes as independent, so it has no excitons, no local fields and no transitions that need a phonon. These are the optical run's main settings.

```
ENCUT = 600
NBANDS = 386
ISMEAR = -5
SIGMA = 0.03
METAGGA = R2SCAN
LUSE_VDW = True
BPARAM = 11.95
CPARAM = 0.0093
ICHARG = 11
LOPTICS = True
OMEGAMAX = 120
NEDOS = 12001
CSHIFT = 1e-06
```

#### Convergence

On the 2×2×2 mesh VASP's real part begins with the static tensor:

```
  frequency dependent      REAL DIELECTRIC FUNCTION (independent particle, no local field effects) density-density
     E(ev)        X           Y           Z          XY          YZ          ZX
    0.000000    3.863691    3.965040    3.971745   -0.099104   -0.171278    0.082072
```

On the 3×3×2 mesh VASP's real part begins with the static tensor:

```
  frequency dependent      REAL DIELECTRIC FUNCTION (independent particle, no local field effects) density-density
     E(ev)        X           Y           Z          XY          YZ          ZX
    0.000000    3.860578    3.985970    3.976630   -0.095757   -0.172264    0.080648
```

| Mesh | Distinct points | Bands | Complete to (eV) | Least direct gap (eV) | ε₁(0) along x | Along y | Along z | Mean |
| --- | --- | --- | --- | --- | --- | --- | --- | --- |
| 2×2×2 | 8 | 400 | 24.98 | 1.628 | 3.864 | 3.965 | 3.972 | 3.933 |
| 3×3×2 | 10 | 400 | 25.05 | 1.628 | 3.861 | 3.986 | 3.977 | 3.941 |

A run is complete up to its top band's lowest level, measured from the valence top. VASP rounds the number of bands up to suit its processors, so two meshes can have unlike numbers. The finer mesh is the one used from here on. As a check, the static limit was also summed directly from the dipoles at the mesh's points, as ε = 1 + (8π e²/V) Σ w r²/ΔE, where r² is the squared dipole as a mean over x, y and z, with e² = 14.400 eV Å, V = 641.60 Å³ and w each point's weight with its spins. That gives 3.946, against 3.941 from VASP. Up to 22 eV, where both runs are complete, this sum is 3.821 on the coarser mesh and 3.818 on the finer. The table shows how this sum and the oscillator strengths build up with the transitions' energy.

| Up to (eV) | ε₁(0) so far | Electrons' worth of strength |
| --- | --- | --- |
| 2 | 1.004 | 0.01 |
| 3 | 1.068 | 0.21 |
| 4 | 1.342 | 1.87 |
| 5 | 1.582 | 4.13 |
| 6 | 1.802 | 7.26 |
| 7 | 2.063 | 12.43 |
| 8 | 2.319 | 19.17 |
| 9 | 2.567 | 27.49 |
| 10 | 2.794 | 37.02 |
| 12 | 3.126 | 55.41 |
| 14 | 3.330 | 71.35 |
| 16 | 3.491 | 88.25 |
| 18 | 3.631 | 106.89 |
| 20 | 3.742 | 125.57 |
| 22 | 3.818 | 141.01 |
| 24 | 3.859 | 151.11 |
| 26 | 3.888 | 159.46 |
| 28 | 3.903 | 164.40 |
| 30 | 3.911 | 167.48 |
| all | 3.946 | 197.58 |

A complete set of bands would give about the cell's 398 electrons, so 200 are missing, all in transitions above 25.05 eV. One electron's strength at the energy ΔE adds (4π e² ħ²/mV)/ΔE² = 2.15 eV²/ΔE² to the static permittivity. So the permittivity here is too low, by at most 200 × 2.15/25.05² = 0.69, and by less as far as those transitions lie higher.

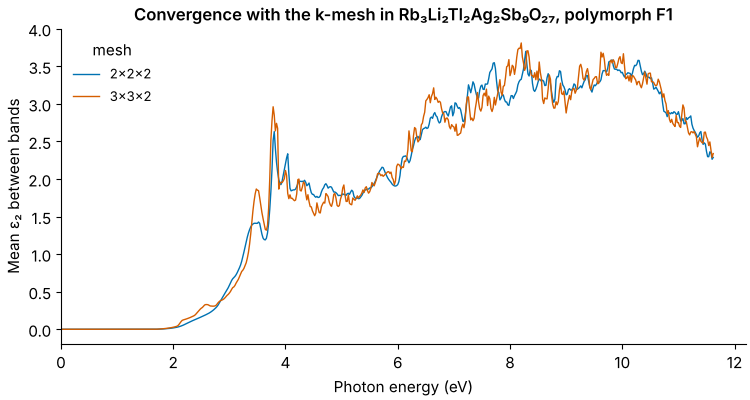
Ordering F1-12 (P1). The mean ε₂ of transitions between bands on each k-mesh, as calculated, with no shift and no further smoothing.

#### The gap

The band edges were sought on the finer mesh and in a further run at the held density, at Γ and at the band edges' own points. These are VASP's levels in eV round the gap, where the edges and the least direct gap lie.

```
 k-point     1 :       0.0000    0.0000    0.0000
  band No.  band energies     occupation
    198       3.0924      2.00000
    199       3.4000      2.00000
    200       5.0281      0.00000
    201       6.8184      0.00000
```

So r²SCAN+rVV10 has the valence top at Γ and the conduction bottom at Γ, and its gap is 5.0281 − 3.4000 = 1.628 eV. The least direct gap is 1.628 eV, at Γ.

A semilocal functional tends to make gaps too narrow, so the levels were calculated again in the hybrid HSE06. A gap needs fewer k-points than a spectrum does. It was run at 500 eV on a 2×2×2 mesh, with the band edges' own points added at no weight where the mesh lacks them. r²SCAN was run first with the same settings and no rVV10, to give the starting orbitals and a gap to compare with.

```
 k-point     1 :       0.0000    0.0000    0.0000
  band No.  band energies     occupation
    198       3.1084      2.00000
    199       3.4134      2.00000
    200       5.0737      0.00000
    201       6.8712      0.00000
```

Its gap is 5.0737 − 3.4134 = 1.660 eV, and its least direct gap among these few points 1.660 eV. The hybrid then took these settings and cycles.

```
ENCUT = 500
NBANDS = 216
GGA = PE
LHFCALC = True
HFSCREEN = 0.20787
PRECFOCK = Fast
```

```
       N       E                     dE             d eps       ncg     rms          rms(c)
DAV:   1    -0.314599486277E+03   -0.31460E+03   -0.57796E+00  6024   0.163E+01    0.460E+00
DAV:   2    -0.314687997106E+03   -0.88511E-01   -0.68106E-01  6888   0.687E+00    0.579E+00
DAV:   3    -0.314691380697E+03   -0.33836E-02   -0.99501E-02  6048   0.231E+00    0.466E+00
DAV:   4    -0.314692280022E+03   -0.89932E-03   -0.40038E-02  5408   0.140E+00    0.403E+00
DAV:   5    -0.314693398539E+03   -0.11185E-02   -0.17740E-02  4640   0.974E-01    0.310E+00
DAV:   6    -0.314693671235E+03   -0.27270E-03   -0.65457E-03  3472   0.686E-01    0.256E+00
DAV:   7    -0.314693687014E+03   -0.15780E-04   -0.30898E-03  2472   0.602E-01
   1 F= -.31469369E+03 E0= -.31469369E+03  d E =-.108279E-23
```

These are its levels at every point that was run.

```
 k-point     1 :       0.0000    0.0000    0.0000
  band No.  band energies     occupation
    198       2.4818      2.00000
    199       2.6195      2.00000
    200       5.2753      0.00000
    201       7.0822      0.00000
 k-point     2 :       0.5000    0.0000    0.0000
  band No.  band energies     occupation
    198       2.3873      2.00000
    199       2.5060      2.00000
    200       6.2348      0.00000
    201       6.4175      0.00000
 k-point     3 :       0.0000    0.5000    0.0000
  band No.  band energies     occupation
    198       2.3685      2.00000
    199       2.4339      2.00000
    200       6.0390      0.00000
    201       6.4052      0.00000
 k-point     4 :       0.5000    0.5000    0.0000
  band No.  band energies     occupation
    198       2.3699      2.00000
    199       2.5595      2.00000
    200       6.6320      0.00000
    201       6.7589      0.00000
 k-point     5 :       0.0000    0.0000    0.5000
  band No.  band energies     occupation
    198       2.4851      2.00000
    199       2.6074      2.00000
    200       5.7371      0.00000
    201       6.3144      0.00000
 k-point     6 :       0.5000    0.0000    0.5000
  band No.  band energies     occupation
    198       2.3984      2.00000
    199       2.4729      2.00000
    200       6.5108      0.00000
    201       6.8690      0.00000
 k-point     7 :       0.0000    0.5000    0.5000
  band No.  band energies     occupation
    198       2.3855      2.00000
    199       2.4351      2.00000
    200       5.8207      0.00000
    201       6.6958      0.00000
 k-point     8 :       0.5000    0.5000    0.5000
  band No.  band energies     occupation
    198       2.3574      2.00000
    199       2.5693      2.00000
    200       6.5331      0.00000
    201       6.6506      0.00000
```

The valence top lies at Γ and the conduction bottom at Γ, so the gap is 5.2753 − 2.6195 = 2.656 eV. Among these points the least direct gap is 2.656 eV, at Γ. At the same settings the hybrid thus changes the gap by +0.996 eV. Those settings, with no rVV10, a lower cutoff and fewer points, take the gap from r²SCAN+rVV10's 1.628 to 1.660 eV, which no error bar here covers. Against the gap of the spectrum's own bands, HSE06's lies 2.6558 − 1.6281 = 1.0277 eV higher. Moving all their empty levels up by that puts their least direct gap at 1.628 + 1.028 = 2.66 eV.

For an error bar both were run again on a 2×2×1 mesh. First r²SCAN, then HSE06:

```
 k-point     1 :       0.0000    0.0000    0.0000
  band No.  band energies     occupation
    198       3.1061      2.00000
    199       3.4154      2.00000
    200       5.0741      0.00000
    201       6.8686      0.00000
```

```
 k-point     1 :       0.0000    0.0000    0.0000
  band No.  band energies     occupation
    198       2.4808      2.00000
    199       2.6144      2.00000
    200       5.2774      0.00000
    201       7.0837      0.00000
```

Here the gaps are 5.0741 − 3.4154 = 1.659 eV and 5.2774 − 2.6144 = 2.663 eV, so the hybrid's change is +1.004 eV. HSE06's gaps on the two meshes differ by |2.6558 − 2.6630| = 0.0072 eV.

Heavy atoms' orbitals make up part of the band edges, so r²SCAN was also run with spinors and spin–orbit coupling, self-consistently on a 2×2×2 mesh with the band edges' own points added. These are the edges without the coupling, and then with it, where each level holds one electron.

```
 k-point     1 :       0.0000    0.0000    0.0000
  band No.  band energies     occupation
    198       2.8743      2.00000
    199       3.1797      2.00000
    200       4.8399      0.00000
    201       6.6368      0.00000
```

```
 k-point     1 :       0.0000    0.0000    0.0000
  band No.  band energies     occupation
    395       2.8800      1.00000
    396       2.8800      1.00000
    397       3.2023      1.00000
    398       3.2023      1.00000
    399       4.8335      0.00000
    400       4.8335      0.00000
    401       6.5002      0.00000
    402       6.5002      0.00000
```

The gap goes from 4.8399 − 3.1797 = 1.660 eV to 4.8335 − 3.2023 = 1.631 eV, a change of -0.029 eV. Added to HSE06's gap, that gives 2.63 eV. The spectrum below leaves the coupling out.

#### Which transitions are allowed

A transition's oscillator strength along an axis is f = ΔE |r|² / (ħ²/2m), with r the dipole between its two states, read from VASP's file WAVEDER. It is added up over degenerate levels, for one spin. ħ²/2m is 3.810 eV Å². Here and below, physical constants are CODATA's. V1 is the highest filled band and C1 the lowest empty one. Here a transition counts as allowed if f reaches 0.05 along some axis, as forbidden if it stays under 0.001, and as weak in between. These are the lowest at the points of the further run, among those from at most the 11 highest filled bands to at most the 7 lowest empty ones, with r²SCAN+rVV10's own energies.

At Γ:

| ΔE (eV) | From | To | r² along x, y, z (Å²) | f along x | f along y | f along z | Kind |
| --- | --- | --- | --- | --- | --- | --- | --- |
| 1.628 | V1 (Ag d 56% and O p 40%) | C1 (Sb s 33%, O p 31% and O s 16%) | 0.0030, 0.0013, 0.0217 | 0.0013 | 0.0005 | 0.0093 | weak |
| 1.936 | V2 (O p 56%, Tl s 26% and Ag d 14%) | C1 (Sb s 33%, O p 31% and O s 16%) | 0.0756, 0.1077, 0.1442 | 0.0384 | 0.0547 | 0.0733 | allowed |
| 2.046 | V3 (O p 62% and Ag d 34%) | C1 (Sb s 33%, O p 31% and O s 16%) | 0.0261, 0.0521, 0.0115 | 0.0140 | 0.0280 | 0.0062 | weak |
| 2.119 | V4 (O p 57% and Ag d 37%) | C1 (Sb s 33%, O p 31% and O s 16%) | 0.0024, 0.0043, 0.0105 | 0.0013 | 0.0024 | 0.0058 | weak |
| 2.339 | V5 (O p 61% and Ag d 36%) | C1 (Sb s 33%, O p 31% and O s 16%) | 0.0006, 0.0002, 0.0054 | 0.0004 | 0.0001 | 0.0033 | weak |
| 2.487 | V6 (O p 68% and Ag d 29%) | C1 (Sb s 33%, O p 31% and O s 16%) | 0.0252, 0.0655, 0.0342 | 0.0165 | 0.0428 | 0.0223 | weak |
| 2.590 | V7 (O p 88%) | C1 (Sb s 33%, O p 31% and O s 16%) | 0.0466, 0.0606, 0.0423 | 0.0317 | 0.0412 | 0.0288 | weak |
| 2.618 | V8 (O p 74% and Ag d 18%) | C1 (Sb s 33%, O p 31% and O s 16%) | 0.0328, 0.0038, 0.0195 | 0.0225 | 0.0026 | 0.0134 | weak |
| 2.692 | V9 (O p 80% and Ag d 14%) | C1 (Sb s 33%, O p 31% and O s 16%) | 0.0254, 0.0127, 0.0066 | 0.0180 | 0.0089 | 0.0046 | weak |
| 2.729 | V10 (O p 49% and Ag d 46%) | C1 (Sb s 33%, O p 31% and O s 16%) | 0.0069, 0.0002, 0.0020 | 0.0049 | 0.0001 | 0.0014 | weak |
| 2.763 | V11 (O p 86% and Ag d 10%) | C1 (Sb s 33%, O p 31% and O s 16%) | 0.0199, 0.0898, 0.2756 | 0.0144 | 0.0651 | 0.1999 | allowed |
| 3.418 | V1 (Ag d 56% and O p 40%) | C2 (Tl p 41% and O p 25%) | 0.0111, 0.0011, 0.0092 | 0.0100 | 0.0010 | 0.0083 | weak |

The lowest transition, at Γ, goes from Ag d 56% and O p 40% to Sb s 33%, O p 31% and O s 16%. It is weak, with f = 0.009 along z. The lowest allowed one at the points listed lies 0.308 eV higher, at Γ.

#### The spectrum

These are rows of VASP's imaginary part, every 0.1 eV and then every 0.5, on the 3×3×2 mesh, from just under the gap, before any shift.

```
  frequency dependent IMAGINARY DIELECTRIC FUNCTION (independent particle, no local field effects) density-density
     E(ev)      X         Y         Z        XY        YZ        ZX
    1.400000    0.000000    0.000000    0.000000    0.000000    0.000000    0.000000
    1.500000    0.000000    0.000000    0.000000    0.000000    0.000000    0.000000
    1.600000    0.000000    0.000000    0.000000    0.000000    0.000000    0.000000
    1.700000    0.001374    0.001077    0.000428    0.000635    0.000133   -0.000280
    1.800000    0.007863    0.006161    0.002447    0.003635    0.000763   -0.001604
    1.900000    0.019677    0.015417    0.006123    0.009096    0.001909   -0.004015
    2.000000    0.037571    0.030019    0.012718    0.016364    0.002547   -0.006720
    2.100000    0.092199    0.062593    0.029513    0.032527   -0.000761   -0.011515
    2.200000    0.205761    0.118461    0.062642    0.060649   -0.012833   -0.024880
    2.300000    0.201637    0.167717    0.098540    0.042786   -0.024786   -0.011380
    2.400000    0.204905    0.240391    0.149855    0.023746   -0.040896    0.005720
    2.500000    0.230773    0.386070    0.223552    0.019335   -0.055187    0.020551
    2.600000    0.270309    0.417402    0.299685    0.001844   -0.073822   -0.001231
    2.700000    0.241308    0.375048    0.307139   -0.023451   -0.068987    0.004047
    2.800000    0.271611    0.413626    0.377391   -0.030864   -0.045128    0.008844
    2.900000    0.328423    0.448982    0.428488   -0.035624   -0.036765    0.014405
    3.000000    0.461169    0.497047    0.487399   -0.052749   -0.003914    0.016109
    3.100000    0.572925    0.611483    0.565098   -0.096974    0.056715    0.038626
    3.200000    0.615903    0.843713    0.758928   -0.172107    0.007848    0.041836
    3.300000    0.697183    0.987581    0.962669   -0.224409   -0.035021    0.044222
    3.400000    1.080118    1.670187    1.514188   -0.377771   -0.177361    0.212200
    3.500000    1.451482    2.208985    1.830997   -0.545334   -0.334816    0.229568
    3.600000    1.354445    1.607612    1.460119   -0.207644   -0.263877    0.016047
    3.700000    1.528627    1.661812    1.606510   -0.083412   -0.439616    0.112987
    3.800000    2.318310    3.195580    3.019501   -1.023734   -1.926405    1.027594
    3.900000    2.212135    1.770754    1.863635   -0.271924   -0.647290    0.394440
    4.000000    2.202976    2.184306    1.995021   -0.280542   -0.625076    0.026048
    4.100000    1.955915    1.762490    1.475429   -0.101695   -0.134089   -0.077455
    4.200000    1.928277    1.751909    1.718886   -0.132897   -0.180391   -0.037508
    4.300000    1.981460    1.903358    1.756855   -0.100437   -0.206913   -0.028798
    4.400000    1.864245    1.909774    1.655625    0.005037   -0.253956    0.006941
    4.500000    1.555654    1.630363    1.439301    0.075436   -0.025280   -0.065145
    4.600000    1.421602    1.798911    1.457220    0.159733   -0.148446   -0.045857
    4.700000    1.592026    1.846964    1.564407   -0.009050   -0.045065   -0.037153
    4.800000    1.605148    1.621145    1.663777   -0.091544    0.068440    0.009059
    4.900000    1.650850    1.877557    1.777196    0.021617    0.152305   -0.024820
    5.000000    1.841601    1.817027    1.667181    0.116638    0.335101    0.077211
    5.100000    1.592962    1.769716    1.649448    0.097262    0.374334    0.009846
    5.200000    1.818176    1.879639    1.669500    0.119601    0.194096   -0.064475
    5.300000    1.709404    1.872635    1.674890    0.136925    0.231394   -0.100506
    5.400000    1.849343    1.798047    1.777396   -0.043550    0.076848   -0.151421
    5.500000    1.765989    1.808020    1.927489   -0.079383    0.093674   -0.092094
    5.600000    1.950554    1.990509    1.941135    0.005286    0.034850   -0.144157
    5.700000    2.055165    2.004547    2.029471   -0.046942   -0.003936   -0.173059
    5.800000    2.279753    2.061237    1.865078    0.174970   -0.148812   -0.259507
    5.900000    2.163807    1.978317    1.871011    0.120001   -0.046737   -0.108150
    6.000000    2.401690    2.135919    2.008455    0.193842   -0.002436   -0.369631
    6.100000    2.190329    2.105268    2.082870    0.117679    0.057665   -0.139008
    6.200000    2.854739    2.650583    2.580438   -0.161774    0.082363   -0.110926
    6.300000    2.756979    2.609071    2.665609   -0.199129   -0.152288   -0.089940
    6.400000    2.494271    2.540106    2.711469   -0.128833   -0.374324    0.066734
    6.500000    3.287956    2.661515    3.208881   -0.100094   -0.462811    0.148616
    6.600000    2.803468    2.883122    3.648976   -0.346593   -0.747046    0.488575
    6.700000    2.460392    3.085376    3.629309   -0.391520   -0.755737    0.682141
    6.800000    2.265466    2.956330    3.369712   -0.217840   -0.398181    0.637012
    6.900000    2.186318    2.954970    3.284571   -0.274680   -0.220153    0.546449
    7.000000    2.188958    2.926866    2.989617   -0.253764    0.003271    0.277047
    7.100000    2.150753    2.932480    2.685561   -0.087265    0.272009   -0.000632
    7.200000    2.237602    3.003493    3.008768   -0.067767    0.123531    0.168840
    7.300000    2.091565    3.435494    2.757629   -0.072870    0.447820    0.076123
    7.400000    2.084194    3.406071    3.531477   -0.277323    0.333382    0.136916
    7.500000    2.511758    3.226288    3.091214   -0.079745    0.201811    0.179094
    7.600000    2.470608    3.073136    3.059600   -0.100178   -0.005148    0.166636
    7.700000    2.540733    3.011160    3.295705   -0.277156   -0.158127    0.395539
    7.800000    2.840721    3.102227    3.624007   -0.416854   -0.536176    0.509401
    7.900000    3.032164    3.351019    3.309133   -0.335621   -0.347392    0.327751
    8.000000    2.885631    3.457574    3.746747   -0.406402   -0.748551    0.389531
    8.100000    3.170042    3.379683    3.906317   -0.365952   -0.952558    0.351985
    8.200000    3.514498    3.500983    4.450056   -0.329978   -1.346052    0.268716
    8.300000    3.769770    3.525570    4.061022   -0.184383   -1.242827    0.311631
    8.400000    3.594016    2.908547    3.586721   -0.232545   -1.159727    0.300518
    8.500000    3.790082    2.646825    3.455156   -0.276240   -1.002413    0.285502
    8.600000    3.487328    2.517475    3.034228   -0.155026   -0.824669    0.281770
    8.700000    3.402371    3.157815    3.690819   -0.084919   -0.957064    0.283861
    8.800000    3.226506    2.702211    2.854552    0.050981   -0.782941    0.166450
    8.900000    3.773433    2.728199    3.421770    0.001379   -1.022714    0.271446
    9.000000    3.249442    2.377784    2.805317    0.055975   -0.669985    0.047206
    9.100000    3.697291    2.637377    3.223419   -0.185756   -0.857623    0.021329
    9.200000    3.479508    2.930736    3.127243   -0.080529   -0.553336    0.047779
    9.300000    3.589749    3.131008    3.229999   -0.003282   -0.554464   -0.052189
    9.400000    3.882671    3.076216    3.244636   -0.000429   -0.596218    0.011605
    9.500000    3.466212    3.173225    3.426725   -0.171183   -0.652338    0.073073
    9.600000    3.067682    3.469030    3.796646   -0.200276   -0.627403    0.365307
    9.700000    3.081311    3.553849    3.684832   -0.238065   -0.565970    0.196930
    9.800000    3.303855    3.574096    3.918648   -0.175120   -0.470141    0.257682
    9.900000    3.408495    3.464899    3.499239    0.015264   -0.183912    0.312723
   10.000000    3.407560    3.551633    3.522659   -0.152140    0.058637   -0.000157
   10.100000    3.164332    3.464164    3.478841   -0.100999    0.211030   -0.103303
   10.200000    3.130220    3.632275    3.327159    0.056544    0.268871   -0.142351
   10.300000    3.185873    3.509484    3.214671    0.034464    0.319221   -0.058264
   10.400000    3.359299    3.700681    3.188795    0.168149    0.594123   -0.038203
   10.500000    3.359369    3.522960    3.470650    0.128643    0.350364   -0.116905
   10.600000    3.057362    3.351225    3.370639    0.111283    0.277767   -0.034116
   10.700000    3.017287    3.422654    3.195773    0.041981    0.417638    0.019051
   10.800000    2.761767    2.946002    2.824849    0.190831    0.335624   -0.154915
   10.900000    2.712679    2.830691    2.649980    0.188589    0.079018   -0.089442
   11.000000    2.746287    2.843510    2.779705    0.001554    0.180383    0.009992
   11.100000    2.916142    3.028115    3.087632   -0.037634    0.173872   -0.113402
   11.200000    2.728390    2.584729    2.425681    0.143848    0.109984   -0.114620
   11.300000    2.704153    2.607744    2.445575    0.113000    0.156453   -0.131665
   11.400000    2.492147    2.568672    2.435946    0.074409    0.179797   -0.072031
   11.500000    2.625920    2.606298    2.387149    0.145238    0.255005   -0.057442
   11.600000    2.370255    2.243806    2.067247   -0.009389    0.201114   -0.162797
   12.000000    2.458569    2.215155    2.069696    0.120674    0.155566   -0.078343
   12.500000    2.130338    2.120160    2.025290    0.125960    0.267669   -0.081676
   13.000000    1.747607    2.145865    2.117790    0.004988    0.350673    0.044713
   13.500000    1.604562    2.067201    2.269311   -0.099780    0.167907    0.137915
   14.000000    1.579915    2.102388    2.128972    0.039687    0.304572    0.124269
   14.500000    1.640523    1.875882    1.891352    0.027687    0.017641    0.071269
   15.000000    1.950509    1.876093    2.146756   -0.091676   -0.044943    0.007776
   15.500000    1.908474    1.837319    1.854855   -0.000163    0.071245    0.039760
   16.000000    2.109848    1.975616    2.006289   -0.005509    0.053947   -0.020910
   16.500000    1.977447    1.800385    2.042692    0.024107   -0.231533   -0.052280
   17.000000    2.019551    1.755339    2.024763    0.005308   -0.170699   -0.035089
   17.500000    2.190071    1.792933    1.630693   -0.009164   -0.103937   -0.118254
   18.000000    1.695155    1.485842    1.583124    0.094768    0.032201   -0.035707
   18.500000    2.004272    1.573971    1.606895   -0.000611   -0.075603   -0.078327
   19.000000    1.783550    1.557297    1.580377    0.051529   -0.066935   -0.049586
   19.500000    1.678435    1.697069    1.531036    0.103644    0.050381    0.005555
   20.000000    1.608553    1.643025    1.674967    0.048752    0.057226   -0.058477
   20.500000    1.384358    1.413327    1.494454    0.088239    0.196497    0.007347
   21.000000    1.264284    1.307938    1.324703    0.047106    0.192344   -0.086108
   21.500000    1.071694    0.980825    1.031120    0.016657    0.026355   -0.008252
   22.000000    0.873945    0.885289    0.876687    0.014613    0.026962    0.000175
   22.500000    0.841596    0.767529    0.796358    0.008003    0.036984    0.005998
   23.000000    0.766581    0.755595    0.686309    0.024282    0.012908   -0.014994
   23.500000    0.705331    0.694450    0.698199    0.016932   -0.001459    0.015013
```

Every transition under 30 eV was moved up by the 1.028 eV that brings the gap to HSE06's, with its dipole kept, and ε₁ was found again. That takes the mean static permittivity from 3.94 to 3.59, with principal values from 3.48 to 3.81.

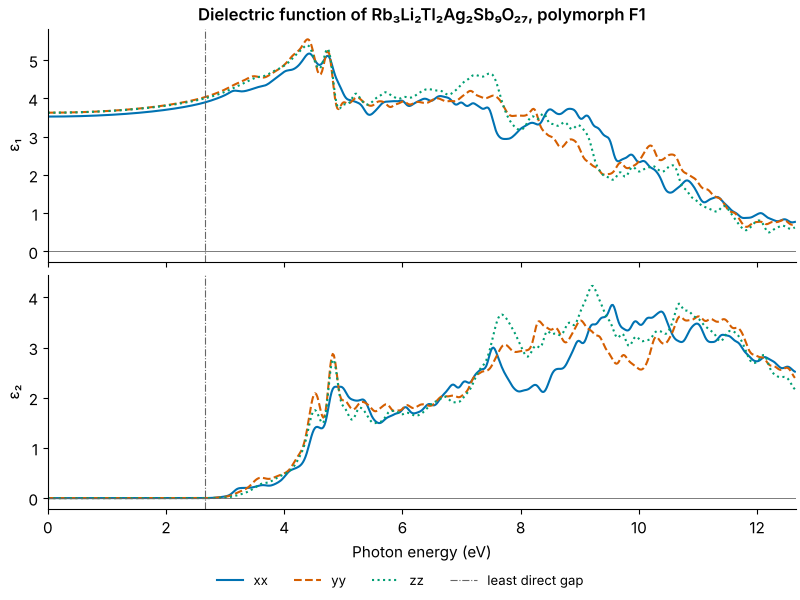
Ordering F1-12 (P1). The real (top) and imaginary (bottom) diagonal parts of the dielectric tensor from independent transitions in r²SCAN+rVV10, moved up by 1.03 eV to HSE06's gap, smoothed by 0.05 eV.

The table gives the tensor that results, in the axes above, each value as a mean over 0.02 eV. The complex index is n + ik = √ε, the absorption coefficient is α = 4πk/λ, and the reflectance face on is |(√ε − 1)/(√ε + 1)|². In the table n, k and α are those of the mean of the tensor's diagonal, and R is the mean over its three principal polarisations.

| Energy (eV) | ε₁ xx | ε₁ yy | ε₁ zz | ε₁ xy | ε₁ xz | ε₁ yz | ε₂ xx | ε₂ yy | ε₂ zz | ε₂ xy | ε₂ xz | ε₂ yz | n | k | α (1/µm) | R (%) |
| --- | --- | --- | --- | --- | --- | --- | --- | --- | --- | --- | --- | --- | --- | --- | --- | --- |
| 0.0 | 3.53 | 3.63 | 3.63 | -0.08 | 0.07 | -0.14 | 0.00 | 0.00 | 0.00 | 0.00 | 0.00 | 0.00 | 1.895 | 0.000 | 0.00 | 9.6 |
| 0.5 | 3.54 | 3.64 | 3.64 | -0.08 | 0.07 | -0.14 | 0.00 | 0.00 | 0.00 | 0.00 | 0.00 | 0.00 | 1.898 | 0.000 | 0.00 | 9.6 |
| 1.0 | 3.57 | 3.67 | 3.67 | -0.08 | 0.07 | -0.15 | 0.00 | 0.00 | 0.00 | 0.00 | 0.00 | 0.00 | 1.906 | 0.000 | 0.00 | 9.7 |
| 1.5 | 3.62 | 3.73 | 3.72 | -0.08 | 0.07 | -0.15 | 0.00 | 0.00 | 0.00 | 0.00 | 0.00 | 0.00 | 1.921 | 0.000 | 0.00 | 9.9 |
| 1.7 | 3.65 | 3.76 | 3.75 | -0.09 | 0.07 | -0.16 | 0.00 | 0.00 | 0.00 | 0.00 | 0.00 | 0.00 | 1.929 | 0.000 | 0.00 | 10.1 |
| 1.8 | 3.66 | 3.78 | 3.77 | -0.09 | 0.07 | -0.16 | 0.00 | 0.00 | 0.00 | 0.00 | 0.00 | 0.00 | 1.933 | 0.000 | 0.00 | 10.1 |
| 1.9 | 3.68 | 3.80 | 3.79 | -0.09 | 0.07 | -0.16 | 0.00 | 0.00 | 0.00 | 0.00 | 0.00 | 0.00 | 1.938 | 0.000 | 0.00 | 10.2 |
| 2.0 | 3.70 | 3.82 | 3.81 | -0.09 | 0.08 | -0.16 | 0.00 | 0.00 | 0.00 | 0.00 | 0.00 | 0.00 | 1.944 | 0.000 | 0.00 | 10.3 |
| 2.1 | 3.72 | 3.85 | 3.83 | -0.09 | 0.08 | -0.17 | 0.00 | 0.00 | 0.00 | 0.00 | 0.00 | 0.00 | 1.949 | 0.000 | 0.00 | 10.4 |
| 2.2 | 3.75 | 3.87 | 3.86 | -0.09 | 0.08 | -0.17 | 0.00 | 0.00 | 0.00 | 0.00 | 0.00 | 0.00 | 1.956 | 0.000 | 0.00 | 10.4 |
| 2.3 | 3.77 | 3.90 | 3.88 | -0.09 | 0.08 | -0.17 | 0.00 | 0.00 | 0.00 | 0.00 | 0.00 | 0.00 | 1.963 | 0.000 | 0.00 | 10.6 |
| 2.4 | 3.80 | 3.93 | 3.91 | -0.10 | 0.08 | -0.17 | 0.00 | 0.00 | 0.00 | 0.00 | 0.00 | 0.00 | 1.970 | 0.000 | 0.00 | 10.7 |
| 2.5 | 3.83 | 3.97 | 3.94 | -0.10 | 0.08 | -0.18 | 0.00 | 0.00 | 0.00 | 0.00 | 0.00 | 0.00 | 1.979 | 0.000 | 0.00 | 10.8 |
| 2.6 | 3.87 | 4.01 | 3.98 | -0.10 | 0.08 | -0.18 | 0.00 | 0.00 | 0.00 | 0.00 | 0.00 | 0.00 | 1.988 | 0.000 | 0.00 | 10.9 |
| 2.7 | 3.91 | 4.05 | 4.02 | -0.10 | 0.08 | -0.19 | 0.00 | 0.00 | 0.00 | 0.00 | 0.00 | 0.00 | 1.999 | 0.000 | 0.00 | 11.1 |
| 2.8 | 3.96 | 4.11 | 4.06 | -0.10 | 0.08 | -0.19 | 0.01 | 0.00 | 0.00 | 0.00 | 0.00 | 0.00 | 2.011 | 0.001 | 0.03 | 11.3 |
| 2.9 | 4.02 | 4.16 | 4.11 | -0.10 | 0.08 | -0.20 | 0.02 | 0.01 | 0.00 | 0.01 | 0.00 | 0.00 | 2.025 | 0.003 | 0.08 | 11.5 |
| 3.0 | 4.08 | 4.23 | 4.17 | -0.10 | 0.09 | -0.21 | 0.03 | 0.03 | 0.01 | 0.01 | -0.01 | 0.00 | 2.040 | 0.005 | 0.17 | 11.7 |
| 3.1 | 4.18 | 4.32 | 4.24 | -0.10 | 0.09 | -0.22 | 0.06 | 0.05 | 0.02 | 0.02 | -0.01 | 0.00 | 2.061 | 0.010 | 0.33 | 12.0 |
| 3.2 | 4.20 | 4.39 | 4.31 | -0.13 | 0.10 | -0.24 | 0.21 | 0.11 | 0.05 | 0.06 | -0.03 | -0.01 | 2.074 | 0.029 | 0.96 | 12.2 |
| 3.3 | 4.18 | 4.46 | 4.39 | -0.16 | 0.12 | -0.25 | 0.20 | 0.15 | 0.09 | 0.05 | -0.02 | -0.02 | 2.084 | 0.035 | 1.19 | 12.3 |
| 3.4 | 4.21 | 4.54 | 4.46 | -0.18 | 0.13 | -0.25 | 0.20 | 0.21 | 0.13 | 0.03 | 0.00 | -0.04 | 2.099 | 0.043 | 1.49 | 12.6 |
| 3.5 | 4.27 | 4.59 | 4.53 | -0.20 | 0.13 | -0.26 | 0.22 | 0.36 | 0.20 | 0.03 | 0.02 | -0.05 | 2.114 | 0.062 | 2.18 | 12.8 |
| 3.6 | 4.31 | 4.54 | 4.57 | -0.20 | 0.11 | -0.25 | 0.26 | 0.42 | 0.29 | 0.00 | 0.00 | -0.07 | 2.117 | 0.077 | 2.82 | 12.9 |
| 3.7 | 4.34 | 4.56 | 4.60 | -0.23 | 0.13 | -0.24 | 0.25 | 0.38 | 0.30 | -0.01 | 0.00 | -0.07 | 2.123 | 0.073 | 2.73 | 13.0 |
| 3.8 | 4.47 | 4.67 | 4.71 | -0.23 | 0.14 | -0.22 | 0.25 | 0.39 | 0.34 | -0.03 | 0.01 | -0.06 | 2.149 | 0.076 | 2.93 | 13.4 |
| 3.9 | 4.57 | 4.75 | 4.76 | -0.24 | 0.15 | -0.24 | 0.31 | 0.44 | 0.42 | -0.04 | 0.01 | -0.04 | 2.169 | 0.090 | 3.56 | 13.7 |
| 4.0 | 4.71 | 4.86 | 4.85 | -0.27 | 0.16 | -0.24 | 0.41 | 0.49 | 0.48 | -0.05 | 0.02 | -0.02 | 2.195 | 0.105 | 4.24 | 14.1 |
| 4.1 | 4.73 | 5.05 | 4.97 | -0.32 | 0.19 | -0.30 | 0.57 | 0.57 | 0.55 | -0.08 | 0.02 | 0.05 | 2.221 | 0.126 | 5.24 | 14.5 |
| 4.2 | 4.80 | 5.20 | 5.16 | -0.34 | 0.19 | -0.42 | 0.59 | 0.79 | 0.68 | -0.15 | 0.04 | 0.04 | 2.253 | 0.152 | 6.48 | 15.0 |
| 4.3 | 4.96 | 5.33 | 5.27 | -0.34 | 0.23 | -0.48 | 0.66 | 0.93 | 0.91 | -0.21 | 0.05 | -0.05 | 2.285 | 0.182 | 7.95 | 15.5 |
| 4.4 | 5.21 | 5.65 | 5.48 | -0.36 | 0.31 | -0.58 | 0.93 | 1.41 | 1.30 | -0.34 | 0.15 | -0.15 | 2.348 | 0.258 | 11.51 | 16.6 |
| 4.5 | 5.07 | 5.18 | 5.05 | -0.23 | 0.15 | -0.60 | 1.45 | 2.22 | 1.85 | -0.54 | 0.25 | -0.25 | 2.293 | 0.402 | 18.32 | 16.7 |
| 4.6 | 4.81 | 4.42 | 4.68 | 0.13 | 0.09 | -0.53 | 1.39 | 1.83 | 1.55 | -0.35 | 0.07 | -0.30 | 2.184 | 0.365 | 16.99 | 14.9 |
| 4.7 | 5.10 | 5.19 | 5.26 | -0.32 | 0.51 | -1.01 | 1.38 | 1.36 | 1.33 | 0.07 | -0.07 | -0.17 | 2.295 | 0.296 | 14.08 | 16.0 |
| 4.8 | 4.96 | 4.89 | 4.93 | -0.23 | 0.31 | -0.65 | 2.30 | 3.27 | 3.11 | -1.11 | 1.11 | -2.03 | 2.306 | 0.627 | 30.50 | 18.5 |
| 4.9 | 4.42 | 3.20 | 3.30 | 0.58 | -0.56 | 0.93 | 2.14 | 2.15 | 2.24 | -0.42 | 0.51 | -0.95 | 1.985 | 0.549 | 27.24 | 15.5 |
| 5.0 | 4.09 | 4.08 | 3.98 | 0.26 | -0.48 | 0.43 | 2.24 | 1.99 | 1.76 | -0.22 | 0.10 | -0.56 | 2.069 | 0.482 | 24.42 | 14.6 |
| 5.1 | 3.98 | 3.89 | 3.84 | 0.25 | -0.27 | 0.49 | 1.95 | 1.79 | 1.58 | -0.14 | -0.01 | -0.26 | 2.024 | 0.437 | 22.61 | 13.4 |
| 5.2 | 3.91 | 4.03 | 4.22 | 0.20 | -0.09 | 0.18 | 1.91 | 1.68 | 1.56 | -0.13 | -0.09 | -0.12 | 2.056 | 0.417 | 22.00 | 13.6 |
| 5.3 | 3.88 | 3.93 | 3.90 | 0.21 | -0.06 | 0.23 | 1.90 | 1.89 | 1.74 | -0.10 | -0.06 | -0.21 | 2.027 | 0.455 | 24.44 | 13.5 |
| 5.4 | 3.56 | 3.82 | 3.79 | 0.23 | -0.09 | 0.29 | 1.85 | 1.81 | 1.61 | -0.03 | 0.02 | -0.21 | 1.980 | 0.443 | 24.26 | 12.8 |
| 5.5 | 3.62 | 3.75 | 3.92 | 0.22 | -0.05 | 0.31 | 1.56 | 1.75 | 1.48 | 0.00 | -0.08 | -0.09 | 1.981 | 0.403 | 22.48 | 12.5 |
| 5.6 | 3.75 | 3.93 | 4.00 | 0.12 | 0.00 | 0.20 | 1.48 | 1.83 | 1.60 | 0.14 | -0.06 | -0.18 | 2.015 | 0.407 | 23.10 | 12.9 |
| 5.7 | 3.93 | 3.90 | 4.18 | -0.08 | 0.00 | 0.32 | 1.59 | 1.87 | 1.58 | 0.07 | 0.00 | -0.07 | 2.043 | 0.411 | 23.77 | 13.4 |
| 5.8 | 3.90 | 3.67 | 4.02 | 0.00 | 0.07 | 0.29 | 1.63 | 1.76 | 1.77 | -0.06 | 0.00 | 0.03 | 2.012 | 0.428 | 25.16 | 13.0 |
| 5.9 | 3.89 | 3.89 | 4.01 | 0.16 | 0.03 | 0.28 | 1.77 | 1.83 | 1.81 | -0.05 | -0.02 | 0.10 | 2.032 | 0.444 | 26.53 | 13.4 |
| 6.0 | 4.03 | 3.98 | 4.07 | 0.12 | 0.06 | 0.23 | 1.77 | 1.71 | 1.62 | 0.09 | 0.06 | 0.28 | 2.049 | 0.415 | 25.24 | 13.4 |
| 6.1 | 3.70 | 3.77 | 4.00 | 0.00 | -0.05 | 0.00 | 1.73 | 1.82 | 1.67 | 0.11 | 0.01 | 0.35 | 2.003 | 0.433 | 26.80 | 13.0 |
| 6.2 | 3.90 | 3.91 | 4.05 | -0.03 | -0.06 | -0.18 | 1.64 | 1.75 | 1.59 | 0.08 | 0.01 | 0.25 | 2.030 | 0.409 | 25.69 | 13.2 |
| 6.3 | 3.95 | 3.91 | 4.16 | -0.04 | -0.09 | -0.17 | 1.73 | 1.89 | 1.67 | 0.09 | -0.05 | 0.23 | 2.047 | 0.431 | 27.50 | 13.6 |
| 6.4 | 4.02 | 3.86 | 4.25 | -0.21 | 0.01 | -0.26 | 1.87 | 1.88 | 1.77 | 0.04 | -0.17 | 0.07 | 2.060 | 0.446 | 28.96 | 13.9 |
| 6.5 | 3.85 | 3.94 | 4.24 | -0.06 | 0.04 | -0.20 | 1.83 | 1.80 | 1.85 | -0.10 | -0.09 | 0.08 | 2.051 | 0.445 | 29.33 | 13.7 |
| 6.6 | 4.06 | 3.98 | 4.18 | -0.01 | 0.00 | -0.33 | 1.91 | 1.95 | 1.88 | -0.02 | -0.14 | 0.10 | 2.070 | 0.462 | 30.93 | 14.1 |
| 6.7 | 4.02 | 3.90 | 4.16 | -0.03 | 0.03 | -0.29 | 2.09 | 2.07 | 2.06 | -0.04 | -0.17 | 0.02 | 2.068 | 0.501 | 34.04 | 14.4 |
| 6.8 | 4.04 | 3.97 | 4.05 | 0.09 | 0.12 | -0.30 | 2.22 | 2.04 | 1.93 | 0.07 | -0.29 | -0.08 | 2.066 | 0.499 | 34.37 | 14.4 |
| 6.9 | 3.76 | 3.91 | 4.21 | -0.11 | 0.24 | -0.17 | 2.27 | 2.05 | 1.93 | 0.15 | -0.12 | -0.11 | 2.054 | 0.508 | 35.50 | 14.3 |
| 7.0 | 4.07 | 4.12 | 4.43 | -0.11 | 0.14 | -0.25 | 2.37 | 2.01 | 1.91 | 0.18 | -0.35 | 0.00 | 2.109 | 0.496 | 35.22 | 15.0 |
| 7.1 | 3.75 | 4.16 | 4.46 | -0.32 | 0.49 | -0.23 | 2.31 | 2.06 | 2.08 | 0.16 | -0.22 | 0.00 | 2.094 | 0.514 | 36.97 | 15.0 |
| 7.2 | 4.06 | 4.20 | 4.70 | -0.42 | 0.43 | -0.35 | 2.36 | 2.44 | 2.24 | -0.08 | -0.03 | 0.05 | 2.149 | 0.546 | 39.84 | 15.9 |
| 7.3 | 3.94 | 4.15 | 4.64 | -0.28 | 0.35 | -0.56 | 2.50 | 2.45 | 2.53 | -0.18 | -0.01 | -0.09 | 2.141 | 0.582 | 43.09 | 16.1 |
| 7.4 | 3.71 | 3.99 | 4.60 | -0.14 | 0.59 | -0.59 | 2.43 | 2.48 | 2.61 | -0.17 | -0.01 | -0.29 | 2.110 | 0.594 | 44.55 | 15.8 |
| 7.5 | 3.72 | 4.08 | 4.69 | -0.27 | 0.56 | -0.44 | 3.05 | 2.55 | 3.01 | -0.07 | 0.19 | -0.46 | 2.147 | 0.668 | 50.77 | 17.0 |
| 7.6 | 3.03 | 4.00 | 4.36 | -0.35 | 0.64 | -0.39 | 2.79 | 2.83 | 3.55 | -0.29 | 0.44 | -0.68 | 2.082 | 0.734 | 56.55 | 16.9 |
| 7.7 | 2.92 | 3.84 | 3.77 | -0.11 | 0.38 | 0.03 | 2.51 | 3.11 | 3.61 | -0.41 | 0.64 | -0.81 | 2.023 | 0.761 | 59.38 | 16.6 |
| 7.8 | 2.92 | 3.54 | 3.41 | 0.03 | 0.10 | 0.34 | 2.36 | 3.03 | 3.53 | -0.27 | 0.66 | -0.48 | 1.965 | 0.756 | 59.76 | 16.1 |
| 7.9 | 3.07 | 3.58 | 3.25 | -0.05 | -0.10 | 0.34 | 2.18 | 2.93 | 3.33 | -0.24 | 0.58 | -0.25 | 1.954 | 0.719 | 57.60 | 15.6 |
| 8.0 | 3.25 | 3.55 | 3.17 | 0.04 | -0.26 | 0.34 | 2.11 | 2.98 | 3.04 | -0.27 | 0.36 | 0.01 | 1.951 | 0.695 | 56.35 | 15.3 |
| 8.1 | 3.29 | 3.53 | 3.29 | 0.12 | -0.16 | 0.18 | 2.14 | 2.91 | 2.71 | -0.14 | 0.04 | 0.27 | 1.951 | 0.662 | 54.38 | 14.7 |
| 8.2 | 3.37 | 3.72 | 3.57 | 0.01 | 0.08 | -0.01 | 2.25 | 2.92 | 2.94 | -0.09 | 0.13 | 0.10 | 2.002 | 0.675 | 56.10 | 15.4 |
| 8.3 | 3.22 | 3.30 | 3.28 | -0.05 | 0.01 | -0.12 | 2.25 | 3.68 | 3.03 | -0.09 | 0.13 | 0.43 | 1.961 | 0.762 | 64.08 | 16.1 |
| 8.4 | 3.54 | 3.17 | 3.84 | -0.17 | 0.07 | -0.36 | 2.05 | 3.33 | 3.27 | -0.18 | 0.16 | 0.28 | 2.008 | 0.718 | 61.14 | 16.2 |
| 8.5 | 3.78 | 2.95 | 3.24 | 0.02 | 0.11 | -0.59 | 2.41 | 3.21 | 3.13 | -0.12 | 0.18 | 0.24 | 1.968 | 0.741 | 63.84 | 16.3 |
| 8.6 | 3.56 | 2.87 | 3.24 | -0.18 | 0.18 | -0.82 | 2.56 | 3.55 | 3.38 | -0.04 | 0.11 | 0.35 | 1.968 | 0.804 | 70.04 | 17.3 |
| 8.7 | 3.57 | 2.64 | 3.37 | -0.17 | 0.28 | -0.88 | 2.50 | 3.11 | 3.13 | -0.24 | 0.33 | -0.09 | 1.939 | 0.752 | 66.28 | 16.1 |
| 8.8 | 3.80 | 2.92 | 3.39 | -0.16 | 0.12 | -0.95 | 2.72 | 3.05 | 3.54 | -0.31 | 0.47 | -0.45 | 1.994 | 0.778 | 69.43 | 16.8 |
| 8.9 | 3.75 | 2.92 | 3.21 | 0.03 | -0.05 | -0.83 | 2.92 | 3.31 | 3.34 | -0.36 | 0.33 | -0.35 | 1.985 | 0.803 | 72.46 | 17.1 |
| 9.0 | 3.30 | 2.69 | 3.32 | 0.04 | -0.07 | -0.84 | 3.25 | 3.68 | 3.75 | -0.42 | 0.40 | -0.67 | 1.978 | 0.899 | 82.04 | 18.3 |
| 9.1 | 3.57 | 2.33 | 3.06 | 0.17 | -0.11 | -0.87 | 3.09 | 3.31 | 3.90 | -0.28 | 0.29 | -0.86 | 1.941 | 0.884 | 81.55 | 17.8 |
| 9.2 | 3.33 | 2.31 | 2.76 | 0.12 | -0.10 | -0.61 | 3.55 | 3.35 | 4.31 | -0.23 | 0.24 | -1.25 | 1.933 | 0.967 | 90.21 | 18.6 |
| 9.3 | 3.34 | 2.33 | 2.19 | 0.28 | -0.08 | -0.04 | 3.37 | 3.14 | 3.90 | -0.24 | 0.27 | -1.23 | 1.867 | 0.930 | 87.63 | 17.8 |
| 9.4 | 3.01 | 1.93 | 1.91 | 0.12 | -0.18 | 0.03 | 3.59 | 2.94 | 3.70 | -0.17 | 0.32 | -1.12 | 1.787 | 0.954 | 90.92 | 17.5 |
| 9.5 | 3.09 | 1.97 | 1.93 | 0.25 | -0.21 | 0.10 | 3.70 | 2.94 | 3.55 | -0.28 | 0.25 | -0.86 | 1.795 | 0.945 | 90.99 | 17.6 |
| 9.6 | 2.18 | 2.06 | 1.79 | 0.31 | -0.12 | 0.21 | 3.67 | 2.65 | 3.18 | -0.25 | 0.31 | -0.84 | 1.697 | 0.933 | 90.82 | 16.7 |
| 9.7 | 2.42 | 2.47 | 2.30 | 0.23 | -0.18 | 0.13 | 3.30 | 2.81 | 3.35 | 0.00 | 0.26 | -0.92 | 1.783 | 0.883 | 86.84 | 16.4 |
| 9.8 | 2.41 | 2.16 | 1.90 | 0.21 | -0.21 | 0.33 | 3.26 | 2.72 | 2.92 | 0.05 | 0.22 | -0.85 | 1.706 | 0.869 | 86.32 | 15.8 |
| 9.9 | 2.66 | 2.26 | 2.35 | 0.14 | -0.18 | 0.18 | 3.52 | 2.68 | 3.18 | -0.05 | 0.20 | -0.93 | 1.786 | 0.875 | 87.77 | 16.3 |
| 10.0 | 2.23 | 2.28 | 1.94 | 0.07 | -0.26 | 0.56 | 3.43 | 2.57 | 3.25 | 0.04 | 0.05 | -0.81 | 1.719 | 0.897 | 90.91 | 16.6 |
| 10.1 | 2.43 | 2.59 | 2.15 | -0.03 | -0.21 | 0.44 | 3.50 | 2.56 | 3.18 | -0.12 | 0.10 | -0.83 | 1.773 | 0.868 | 88.85 | 16.4 |
| 10.2 | 2.13 | 2.82 | 2.23 | 0.16 | -0.23 | 0.63 | 3.52 | 2.87 | 3.11 | -0.13 | 0.12 | -0.62 | 1.784 | 0.887 | 91.71 | 17.0 |
| 10.3 | 2.04 | 2.37 | 2.11 | 0.24 | -0.26 | 0.69 | 3.71 | 3.34 | 3.42 | -0.08 | 0.01 | -0.65 | 1.773 | 0.985 | 102.81 | 18.6 |
| 10.4 | 1.85 | 2.41 | 2.04 | 0.05 | -0.02 | 0.53 | 3.86 | 3.11 | 3.40 | 0.02 | -0.08 | -0.54 | 1.752 | 0.986 | 103.92 | 18.3 |
| 10.5 | 1.56 | 2.56 | 2.31 | -0.04 | 0.01 | 0.52 | 3.43 | 3.16 | 3.32 | -0.11 | 0.08 | -0.59 | 1.743 | 0.947 | 100.76 | 17.7 |
| 10.6 | 1.55 | 2.56 | 2.33 | 0.06 | 0.07 | 0.65 | 3.09 | 3.29 | 3.43 | -0.16 | 0.20 | -0.53 | 1.741 | 0.940 | 100.97 | 17.6 |
| 10.7 | 1.69 | 2.13 | 1.64 | 0.18 | -0.24 | 0.88 | 3.11 | 3.74 | 4.01 | -0.26 | 0.30 | -0.72 | 1.714 | 1.057 | 114.62 | 19.7 |
| 10.8 | 1.94 | 2.08 | 1.75 | 0.22 | -0.17 | 0.90 | 3.20 | 3.51 | 3.74 | -0.14 | 0.18 | -0.38 | 1.719 | 1.014 | 111.01 | 19.0 |
| 10.9 | 1.74 | 1.89 | 1.35 | 0.27 | -0.34 | 1.09 | 3.42 | 3.52 | 3.60 | -0.02 | 0.32 | -0.23 | 1.665 | 1.055 | 116.50 | 20.0 |
| 11.0 | 1.48 | 1.78 | 1.29 | 0.18 | -0.50 | 1.11 | 3.51 | 3.66 | 3.56 | -0.11 | 0.07 | -0.11 | 1.644 | 1.089 | 121.38 | 20.8 |
| 11.1 | 1.23 | 1.60 | 1.21 | 0.24 | -0.37 | 1.01 | 3.20 | 3.49 | 3.33 | -0.14 | -0.07 | 0.16 | 1.573 | 1.062 | 119.49 | 19.9 |
| 11.2 | 1.42 | 1.61 | 1.10 | 0.29 | -0.28 | 0.75 | 3.09 | 3.65 | 3.30 | 0.08 | -0.14 | 0.33 | 1.581 | 1.058 | 120.11 | 19.4 |
| 11.3 | 1.44 | 1.45 | 1.02 | 0.31 | -0.11 | 0.73 | 3.00 | 3.54 | 3.29 | -0.07 | -0.13 | 0.37 | 1.554 | 1.055 | 120.85 | 19.2 |
| 11.4 | 1.36 | 1.45 | 1.24 | 0.24 | -0.17 | 0.70 | 3.32 | 3.58 | 3.05 | 0.20 | -0.05 | 0.52 | 1.570 | 1.056 | 122.04 | 19.1 |
| 11.5 | 1.24 | 1.11 | 1.17 | 0.13 | -0.19 | 0.31 | 3.28 | 3.60 | 3.34 | 0.18 | -0.09 | 0.38 | 1.545 | 1.102 | 128.45 | 19.8 |
| 11.6 | 0.97 | 1.05 | 0.93 | 0.13 | -0.09 | 0.34 | 3.14 | 3.33 | 3.33 | 0.06 | -0.08 | 0.29 | 1.482 | 1.102 | 129.51 | 19.8 |
| 11.7 | 0.89 | 0.80 | 0.68 | 0.18 | -0.16 | 0.43 | 3.17 | 3.37 | 3.23 | 0.05 | 0.01 | 0.29 | 1.440 | 1.132 | 134.21 | 20.7 |
| 11.8 | 0.86 | 0.58 | 0.51 | 0.11 | -0.26 | 0.21 | 2.89 | 3.17 | 2.99 | 0.20 | -0.09 | 0.42 | 1.367 | 1.104 | 131.99 | 20.1 |
| 11.9 | 0.86 | 0.75 | 0.67 | 0.02 | -0.04 | 0.12 | 2.78 | 2.86 | 2.70 | 0.19 | -0.18 | 0.16 | 1.350 | 1.030 | 124.17 | 18.0 |
| 12.0 | 0.96 | 0.73 | 0.82 | -0.03 | -0.05 | 0.25 | 2.76 | 2.87 | 2.73 | 0.03 | -0.06 | 0.17 | 1.369 | 1.019 | 123.91 | 17.8 |
| 12.1 | 1.04 | 0.87 | 0.83 | 0.05 | -0.16 | 0.22 | 2.93 | 2.93 | 2.95 | -0.04 | -0.08 | 0.18 | 1.412 | 1.040 | 127.55 | 18.3 |
| 12.2 | 0.85 | 0.74 | 0.38 | 0.20 | -0.10 | 0.24 | 2.74 | 2.61 | 2.58 | 0.09 | -0.07 | 0.09 | 1.300 | 1.016 | 125.65 | 18.1 |
| 12.3 | 0.81 | 0.77 | 0.61 | 0.04 | -0.09 | 0.31 | 2.71 | 2.66 | 2.51 | 0.14 | -0.11 | 0.13 | 1.314 | 0.999 | 124.52 | 17.5 |
| 12.4 | 0.81 | 0.84 | 0.72 | 0.13 | -0.01 | 0.29 | 2.63 | 2.52 | 2.44 | 0.04 | -0.12 | 0.18 | 1.311 | 0.964 | 121.18 | 16.6 |
| 12.5 | 0.84 | 0.83 | 0.65 | 0.03 | -0.03 | 0.34 | 2.67 | 2.71 | 2.49 | 0.15 | -0.14 | 0.21 | 1.325 | 0.990 | 125.43 | 17.2 |
| 12.6 | 0.71 | 0.62 | 0.56 | 0.04 | -0.05 | 0.22 | 2.55 | 2.49 | 2.23 | -0.01 | -0.14 | 0.22 | 1.254 | 0.968 | 123.63 | 16.8 |
| 13.0 | 0.87 | 0.68 | 0.74 | 0.05 | 0.08 | 0.01 | 2.25 | 2.17 | 2.05 | 0.09 | -0.10 | 0.16 | 1.235 | 0.872 | 114.94 | 14.2 |
| 13.5 | 0.58 | 0.79 | 0.81 | -0.06 | 0.16 | 0.02 | 2.07 | 2.09 | 2.17 | 0.13 | -0.12 | 0.23 | 1.217 | 0.868 | 118.71 | 14.1 |
| 14.0 | 0.67 | 0.99 | 0.95 | -0.06 | 0.10 | 0.09 | 1.84 | 2.23 | 2.22 | -0.03 | 0.03 | 0.32 | 1.253 | 0.837 | 118.77 | 13.3 |
| 14.5 | 0.58 | 0.67 | 0.78 | 0.00 | 0.03 | 0.03 | 1.71 | 2.13 | 2.36 | -0.05 | 0.15 | 0.19 | 1.194 | 0.865 | 127.20 | 14.1 |
| 15.0 | 0.89 | 0.75 | 0.66 | 0.07 | -0.05 | -0.05 | 1.65 | 2.01 | 2.10 | 0.01 | 0.15 | 0.26 | 1.192 | 0.807 | 122.74 | 12.6 |
| 15.5 | 1.05 | 0.59 | 0.59 | 0.03 | -0.09 | -0.23 | 1.64 | 1.94 | 1.98 | -0.02 | 0.06 | 0.07 | 1.170 | 0.791 | 124.32 | 12.6 |
| 16.0 | 1.24 | 0.73 | 0.85 | -0.06 | -0.12 | -0.17 | 1.72 | 1.83 | 1.89 | -0.09 | 0.07 | -0.09 | 1.221 | 0.742 | 120.26 | 11.2 |
| 16.5 | 1.07 | 0.70 | 0.71 | 0.08 | -0.08 | -0.04 | 2.02 | 1.94 | 1.86 | -0.02 | 0.04 | 0.03 | 1.212 | 0.801 | 133.96 | 12.5 |
| 17.0 | 1.00 | 0.62 | 0.63 | 0.07 | -0.09 | -0.02 | 2.00 | 1.92 | 1.89 | -0.04 | -0.03 | 0.04 | 1.190 | 0.814 | 140.21 | 12.9 |
| 17.5 | 0.63 | 0.43 | 0.47 | 0.10 | -0.08 | -0.19 | 1.96 | 1.82 | 2.06 | 0.00 | -0.01 | -0.17 | 1.124 | 0.866 | 153.68 | 14.8 |
| 18.0 | 0.64 | 0.32 | 0.21 | 0.07 | -0.19 | 0.04 | 2.15 | 1.83 | 2.23 | -0.01 | 0.05 | -0.33 | 1.118 | 0.926 | 168.89 | 16.4 |
| 18.5 | 0.52 | 0.39 | 0.19 | 0.06 | -0.14 | 0.14 | 2.09 | 1.72 | 1.58 | 0.01 | -0.07 | -0.20 | 1.050 | 0.857 | 160.69 | 15.1 |
| 19.0 | 0.29 | 0.35 | 0.37 | 0.04 | -0.01 | 0.16 | 1.87 | 1.56 | 1.59 | 0.07 | -0.06 | 0.01 | 1.011 | 0.829 | 159.63 | 14.6 |
| 19.5 | 0.46 | 0.37 | 0.32 | 0.02 | -0.05 | 0.12 | 1.91 | 1.55 | 1.59 | 0.02 | -0.10 | -0.10 | 1.026 | 0.820 | 162.04 | 14.2 |
| 20.0 | 0.07 | 0.38 | 0.22 | 0.00 | 0.05 | 0.05 | 1.82 | 1.57 | 1.62 | 0.11 | -0.05 | -0.03 | 0.977 | 0.856 | 173.50 | 15.8 |
| 20.5 | -0.03 | 0.12 | 0.13 | 0.14 | 0.00 | 0.17 | 1.60 | 1.70 | 1.55 | 0.04 | 0.00 | 0.05 | 0.920 | 0.879 | 182.59 | 17.7 |
| 21.0 | -0.07 | 0.10 | 0.15 | 0.02 | 0.00 | 0.15 | 1.51 | 1.59 | 1.55 | 0.06 | -0.06 | 0.05 | 0.898 | 0.864 | 183.89 | 17.6 |
| 21.5 | -0.22 | -0.17 | -0.06 | -0.03 | 0.09 | 0.12 | 1.36 | 1.45 | 1.50 | 0.09 | -0.02 | 0.20 | 0.804 | 0.892 | 194.47 | 21.0 |
| 22.0 | -0.29 | -0.26 | -0.19 | -0.09 | 0.00 | 0.00 | 1.29 | 1.36 | 1.34 | 0.08 | -0.11 | 0.22 | 0.743 | 0.894 | 199.30 | 22.7 |
| 22.5 | -0.31 | -0.31 | -0.28 | -0.05 | 0.07 | -0.08 | 1.08 | 1.01 | 1.07 | 0.03 | -0.04 | 0.04 | 0.631 | 0.835 | 190.46 | 24.8 |
| 23.0 | -0.21 | -0.17 | -0.22 | 0.00 | 0.00 | -0.04 | 0.91 | 0.85 | 0.88 | 0.01 | 0.00 | 0.03 | 0.592 | 0.741 | 172.83 | 23.2 |
| 23.5 | -0.03 | -0.07 | -0.10 | -0.01 | -0.02 | -0.02 | 0.80 | 0.78 | 0.81 | 0.01 | 0.02 | 0.02 | 0.605 | 0.658 | 156.65 | 19.5 |
| 24.0 | -0.02 | 0.00 | -0.08 | 0.01 | -0.01 | -0.04 | 0.76 | 0.76 | 0.72 | 0.01 | -0.01 | 0.01 | 0.597 | 0.624 | 151.87 | 18.8 |
| 24.5 | -0.03 | 0.06 | -0.01 | -0.02 | -0.01 | -0.03 | 0.66 | 0.67 | 0.68 | 0.03 | 0.01 | 0.02 | 0.582 | 0.576 | 143.04 | 17.8 |
| 25.0 | -0.03 | 0.00 | -0.01 | -0.02 | 0.01 | -0.01 | 0.67 | 0.64 | 0.62 | 0.02 | 0.00 | -0.01 | 0.561 | 0.573 | 145.29 | 18.9 |

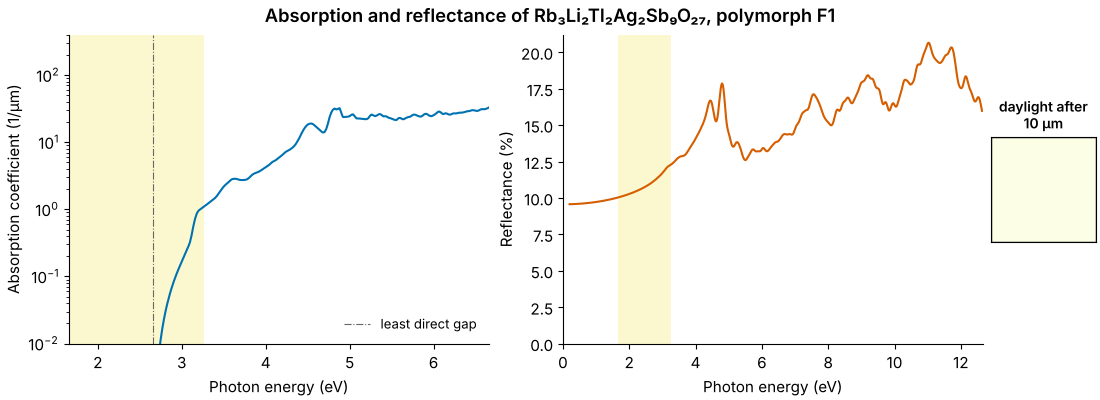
Ordering F1-12 (P1). The absorption coefficient of the mean permittivity (left), and the reflectance face on as a mean over polarisations, smoothed by 0.05 eV (middle), moved up by 1.03 eV to HSE06's gap. Yellow marks the visible range. The square is the colour of daylight after 10 µm of the crystal, with no loss to reflection.

Daylight that has passed 10 µm of the crystal has the CIELAB coordinates L* 100, a* -7, b* 13, which is pale yellow-green. With no shift it has L* 27, a* 60, b* 47, which is dark red. Daylight and the eye are the CIE's standards, D65 and the observer of 1931.

These are the most prominent peaks of the mean ε₂ between bands below 13 eV, after smoothing by 0.1 eV. The shares are those of the transitions within 0.25 eV of each, by the shells on which they start and end.

| Energy (eV) | ε₂ | Largest shares |
| --- | --- | --- |
| 4.86 | 2.29 | O p → O p 23% and O p → Sb s 16% |
| 7.66 | 3.04 | O p → O p 26% and O p → Sb s 17% |
| 9.22 | 3.60 | O p → O p 23%, O p → Sb p 12% and O p → Sb s 11% |
| 10.92 | 3.53 | O p → O p 21%, O p → Sb p 15% and O p → Sb s 9% |

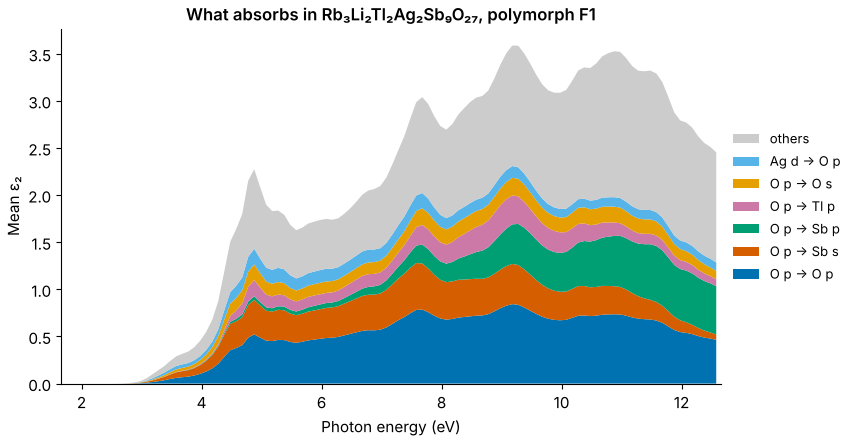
Ordering F1-12 (P1). The mean ε₂, moved up by 1.03 eV to HSE06's gap, smoothed by 0.1 eV and split by the shells on which its transitions start and end. The shares are those at the coarser mesh's points, by the states' weights in the atoms' spheres.

#### Energy loss and films

A fast electron loses energy in proportion to −Im(1/ε), which peaks at a plasmon, where ε₁ passes through zero. A peak at which ε₁ stays far from zero comes from transitions between bands, and the main plasmon can lie above the range shown. Local fields, which are left out, move such peaks, and transitions above 30 eV count here only by their static part. The curve is highest near the end of its range, and isn't reliable there, since local fields can damp such a rise strongly and the calculated bands are running out.

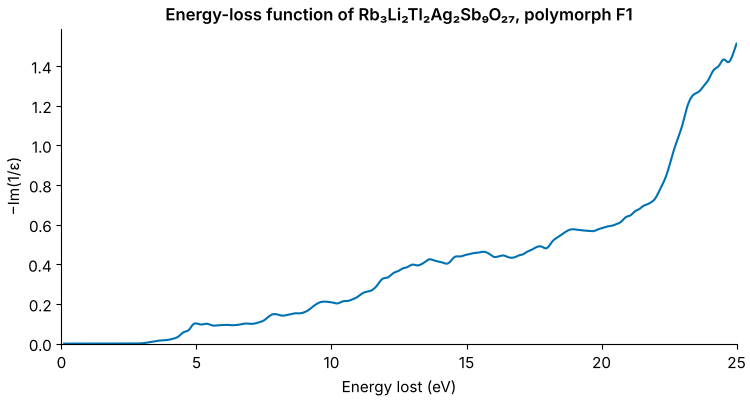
Ordering F1-12 (P1). The loss function of the mean permittivity, as fast electrons would see it at small angles, moved up by 1.03 eV to HSE06's gap, smoothed by 0.1 eV.

A free-standing film of thickness d passes the share |(1 − r²) e^(iδ) / (1 − r² e^(2iδ))|² of the light, with r = (√ε − 1)/(√ε + 1) and δ = 2π √ε d/λ. The table gives it in %, for the mean permittivity.

| Wavelength (nm) | 50 nm | 200 nm | 1000 nm |
| --- | --- | --- | --- |
| 193 | 18.9 | 0.2 | 0.0 |
| 248 | 24.6 | 0.6 | 0.0 |
| 355 | 57.3 | 43.7 | 9.3 |
| 405 | 61.4 | 93.5 | 68.3 |
| 486 | 66.6 | 68.6 | 88.6 |
| 589 | 72.3 | 72.8 | 69.2 |
| 656 | 75.5 | 87.2 | 96.1 |
| 1064 | 87.9 | 77.6 | 69.3 |
| 1550 | 93.7 | 67.9 | 68.3 |
| 2500 | 97.4 | 76.2 | 68.1 |

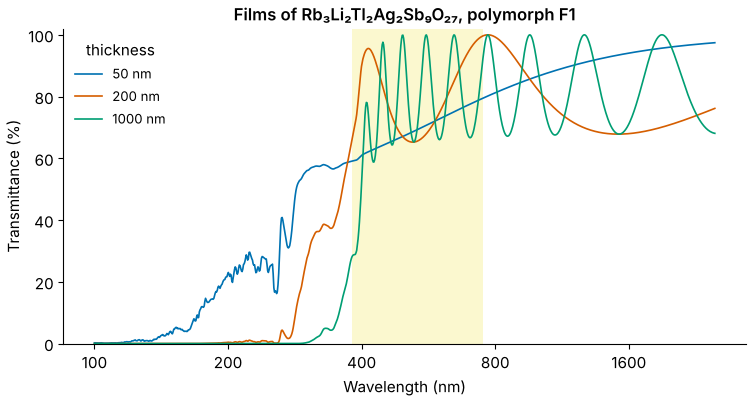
Ordering F1-12 (P1). The transmittance of free-standing films of fine grains, with their interference fringes, moved up by 1.03 eV to HSE06's gap. Yellow marks the visible range.

#### Refractive index

Under the gap the principal indices are the roots of the tensor's eigenvalues, and the birefringence is the greatest less the least. The lattice's part, which lowers the index in the infrared, is left out.

| Wavelength (nm) | Least | Middle | Greatest | Mean | Birefringence |
| --- | --- | --- | --- | --- | --- |
| 486 | 1.947 | 1.952 | 2.050 | 1.983 | 0.103 |
| 589 | 1.916 | 1.920 | 2.012 | 1.949 | 0.097 |
| 656 | 1.905 | 1.909 | 1.999 | 1.937 | 0.094 |
| 1064 | 1.879 | 1.883 | 1.968 | 1.910 | 0.089 |
| 1550 | 1.872 | 1.875 | 1.959 | 1.902 | 0.087 |
| 2500 | 1.868 | 1.871 | 1.954 | 1.898 | 0.086 |
| 5000 | 1.866 | 1.870 | 1.952 | 1.896 | 0.086 |

The Abbe number is (n₅₈₉ − 1)/(n₄₈₆ − n₆₅₆) = 0.9493/0.04532 = 21. Infrared phonons and excitons, which are missing, would both lower it.

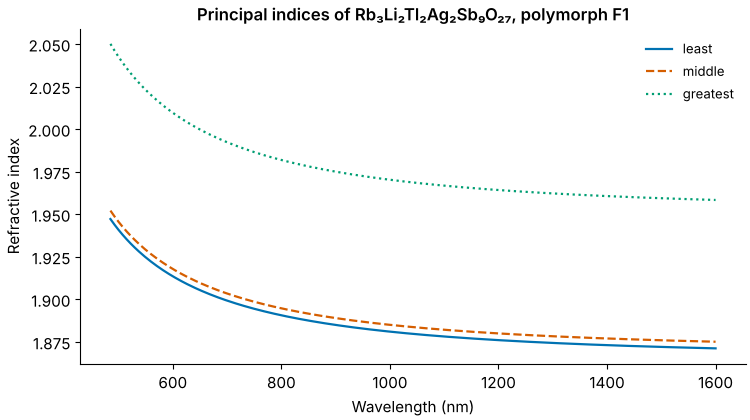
Ordering F1-12 (P1). The three principal refractive indices where the crystal doesn't absorb by direct transitions, moved up by 1.03 eV to HSE06's gap. The lattice's part is left out.

Up to 1.99 eV the mean permittivity fits Sellmeier's form n² = 2.4183 + 1.1746 λ²/(λ² − 0.05227), with λ in µm, and misses by 4.3e-05 as a root mean square. From it come the group index, n − λ dn/dλ, and the dispersion of the group velocity, λ³/(2πc²) d²n/dλ². The lattice's part, which turns the dispersion negative in the infrared, is left out.

| Wavelength (nm) | Index | Group index | Dispersion (fs²/mm) |
| --- | --- | --- | --- |
| 656 | 1.938 | 2.033 | 388 |
| 1064 | 1.910 | 1.942 | 187 |
| 1550 | 1.902 | 1.916 | 119 |
| 2500 | 1.898 | 1.903 | 71 |

#### Excitons

The band structure's run gave the edges' curvatures along x, y and z, as inverse masses in units of the free electron's: 0.315, 0.210, 0.031 for holes and 1.942, 1.764, 1.806 for electrons. Their means are 0.185 and 1.837, so the reduced mass is μ = 1/(0.185 + 1.837) = 0.494. With the electronic permittivity ε = 3.59, the hydrogen model binds an exciton by 13.606 eV × μ/ε² = 521 meV, at a radius of 0.529 Å × ε/μ = 3.8 Å. That radius is under 8 Å, the least at which the model is trusted here, so the number only says that the exciton is tightly bound.

#### As a solar absorber

A film of thickness d with a mirror behind it absorbs the share 1 − exp(−2αd) of each energy in the standard spectrum AM1.5G (ASTM G173, 1000 W/m²), which gives its short-circuit current J. Its dark current is taken as the emission of a perfect absorber with its gap of 2.6558 eV, without spin–orbit coupling, at 300 K: J₀ = 2πq (kT)³ (x² + 2x + 2) exp(−x)/(h³c²) = 7.14e-39 mA/cm², with q the electron's charge and x the gap over kT. So a weak edge lowers the current, and isn't allowed to raise the open-circuit voltage, V = kT ln(J/J₀ + 1)/q. The efficiency is the greatest power on the diode's curve, J × V × the fill factor, over the sunlight's. All the sunlight above the gap would give 4.4 mA/cm² and 9.6%, which is Shockley and Queisser's limit. Defects, reflection and transport are left out.

| Thickness (nm) | J (mA/cm²) | Share of the light above the gap (%) | V (V) | Fill factor | Efficiency (%) |
| --- | --- | --- | --- | --- | --- |
| 50 | 0.23 | 5 | 2.232 | 0.937 | 0.5 |
| 100 | 0.42 | 9 | 2.248 | 0.938 | 0.9 |
| 200 | 0.71 | 16 | 2.262 | 0.938 | 1.5 |
| 500 | 1.21 | 27 | 2.276 | 0.938 | 2.6 |
| 1000 | 1.61 | 36 | 2.283 | 0.939 | 3.4 |
| 2000 | 2.00 | 45 | 2.289 | 0.939 | 4.3 |
| 5000 | 2.57 | 58 | 2.295 | 0.939 | 5.5 |

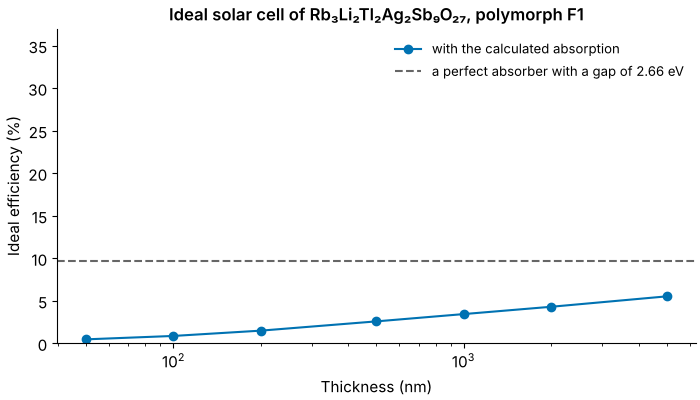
Ordering F1-12 (P1). An ideal solar cell's efficiency against the film's thickness, with two passes of the light and a perfect absorber's dark current.

#### Error bars

Each value was found again from the coarser mesh's spectrum, and with the gap raised by its own error bar. Its error bar is the root of the sum of the two changes' squares. That covers the sampling of the Brillouin zone alone, and not along a₃, where both meshes have the same count. The last column has each value with r²SCAN+rVV10's own gap, and so shows how much it hangs on the functional. Neither covers excitons, local fields or the lattice's motion.

|  | Finer mesh | Coarser mesh | Gap raised by its error bar | ± | With no shift |
| --- | --- | --- | --- | --- | --- |
| Mean electronic permittivity after the shift | 3.593 | 3.588 | 3.591 | 0.005 | 3.941 |
| Least principal permittivity | 3.479 | 3.471 | 3.477 | 0.008 | 3.803 |
| Greatest principal permittivity | 3.807 | 3.801 | 3.804 | 0.007 | 4.200 |
| Mean index at 589 nm | 1.9493 | 1.9469 | 1.9485 | 0.0025 | – |
| Birefringence at 589 nm without local fields | 0.0966 | 0.0978 | 0.0964 | 0.0012 | – |
| Abbe number | 20.9 | 21.8 | 21.0 | 0.9 | – |
| Energy at which absorption first reaches 1 per µm (eV) | 3.219 | 3.394 | 3.225 | 0.175 | 2.365 |
| Absorption 0.5 eV above the least direct gap (1/µm) | 0.70 | 0.31 | 0.70 | 0.39 | 0.46 |
| Absorption 1 eV above the least direct gap (1/µm) | 2.83 | 1.83 | 2.84 | 1.00 | 2.00 |
| Ideal solar efficiency of a 500 nm film (%) | 2.59 | 2.00 | 2.55 | 0.59 | 11.89 |
| Ideal solar efficiency of a 2 µm film (%) | 4.31 | 3.71 | 4.24 | 0.60 | 17.58 |
| Solar limit of a perfect absorber with the same gap (%) | 9.63 | 9.63 | 9.50 | 0.13 | 30.17 |
| Reflectance at 589 nm (%) | 10.36 | 10.32 | 10.35 | 0.04 | 12.77 |

The error bar of HSE06's gaps is the 0.0072 eV between its two meshes, and covers the mesh alone.

### Means over the orderings

The weights are scaled to add to one: 0.780 and 0.220. The spread is the weighted standard deviation, and the error bar is the weighted mean of the orderings' own.

|  | F1-1 (P1) | F1-12 (P1) | Weighted mean | Spread |
| --- | --- | --- | --- | --- |
| Gap in r²SCAN+rVV10 (eV) | 1.63 | 1.63 | 1.63 | 0.00 |
| Least direct gap in r²SCAN+rVV10 (eV) | 1.63 | 1.63 | 1.63 | 0.00 |
| Gap in HSE06 (eV) | 2.75 | 2.66 | 2.73 ± 0.01 | 0.04 |
| Least direct gap after the shift (eV) | 2.75 | 2.66 | 2.73 ± 0.01 | 0.04 |
| Change of the gap by spin–orbit coupling (eV) | -0.02 | -0.03 | -0.02 | 0.01 |
| Gap in HSE06 with r²SCAN's spin–orbit change (eV) | 2.73 | 2.63 | 2.71 ± 0.01 | 0.04 |
| Mean electronic permittivity after the shift | 3.60 | 3.59 | 3.60 ± 0.01 | 0.00 |
| Most that the missing bands could add to it, by the sum rule | 0.70 | 0.69 | 0.69 | 0.00 |
| Least principal permittivity | 3.53 | 3.48 | 3.52 ± 0.01 | 0.02 |
| Greatest principal permittivity | 3.72 | 3.81 | 3.74 ± 0.01 | 0.04 |
| Mean permittivity with no shift | 3.99 | 3.94 | 3.98 | 0.02 |
| Mean index at 589 nm | 1.955 | 1.949 | 1.953 ± 0.001 | 0.002 |
| Birefringence at 589 nm without local fields | 0.050 | 0.097 | 0.060 ± 0.001 | 0.019 |
| Abbe number | 19 | 21 | 20 ± 1 | 1 |
| Energy at which absorption first reaches 1 per µm (eV) | 3.18 | 3.22 | 3.19 ± 0.13 | 0.02 |
| Absorption 0.5 eV above the least direct gap (1/µm) | 1.3 | 0.7 | 1.2 ± 0.5 | 0.3 |
| Absorption 1 eV above the least direct gap (1/µm) | 7.1 | 2.8 | 6.2 ± 0.7 | 1.8 |
| Exciton's radius in the hydrogen model (Å) | 3.1 | 3.8 | 3.3 | 0.3 |
| Ideal solar efficiency of a 500 nm film (%) | 2.9 | 2.6 | 2.8 ± 0.5 | 0.1 |
| Ideal solar efficiency of a 2 µm film (%) | 4.4 | 4.3 | 4.4 ± 0.5 | 0.0 |
| Solar limit of a perfect absorber with the same gap (%) | 8.0 | 9.6 | 8.4 ± 0.1 | 0.7 |
| Reflectance at 589 nm (%) | 10.4 | 10.4 | 10.4 ± 0.1 | 0.0 |

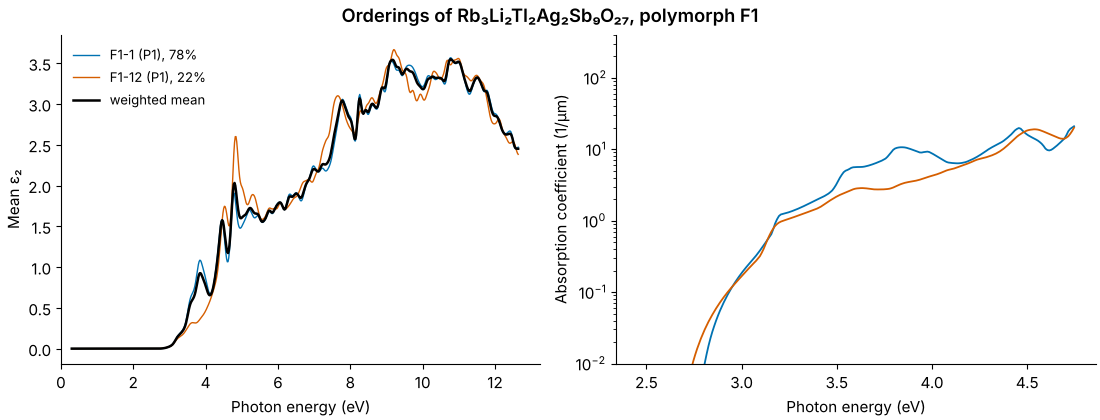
The mean ε₂ of each ordering, with the weight that it stands for at 300 K, and their weighted mean, smoothed by 0.05 eV (left), and each one's absorption near its edge (right). Any shift is each ordering's own.

### Limits

The shift rests on HSE06. Another hybrid can give another gap, which the error bars don't cover.

The exciton's radius is too small for the hydrogen model, so its binding is only a rough size.

Local fields differ between the axes, so they can change the birefringence by far more than its error bar here. A self-consistent response to a field includes them, and this spectrum doesn't.



Further known sources of error: the limited number of empty bands.

## Carrier masses, polarons and mobility of Rb3Li2Tl2Ag2Sb9O27 (F1)

The bands are VASP's, in r²SCAN, with a Hubbard U where the polymorph has one.

The values are those of one ordering, F1-1, which stands for 78% of the polymorph at 300 K. The other orderings are left out, and so is the scattering by disorder.

### The bands

The cell, in Å, is the one relaxed in r²SCAN+rVV10, with 45 atoms. Tensors below are in its Cartesian frame, directions in square brackets are the nearest short multiples of its vectors, within 8°, and k-points are fractions of its reciprocal vectors.

```
    8.0427    -0.0003    -0.0045
    2.3185     7.8946    -0.0004
    0.8855     2.9856    10.0961
```

The density was found in r²SCAN without spin–orbit coupling, in VASP, with plane waves to 500 eV on a 4×4×3 mesh. rVV10, which serves the forces, is left out.

VASP printed these iterations, with the energy, its change and the residuals:

```
       N       E                     dE             d eps       ncg     rms          rms(c)
DAV:   1    -0.674277364377E+03   -0.67428E+03   -0.13885E+02 23008   0.152E+02    0.846E+01
DAV:   2    -0.664847492484E+03    0.94299E+01   -0.14714E+02 22944   0.974E+01    0.536E+01
DAV:   3    -0.661271129491E+03    0.35764E+01   -0.20013E+01 22760   0.419E+01    0.343E+01
DAV:   4    -0.662296299849E+03   -0.10252E+01   -0.99000E+00 22656   0.417E+01    0.978E+00
DAV:   5    -0.661351553335E+03    0.94475E+00   -0.68300E+00 22680   0.207E+01    0.759E+00
DAV:   6    -0.661417008501E+03   -0.65455E-01   -0.87238E-01 24648   0.752E+00    0.523E+00
DAV:   7    -0.661402384235E+03    0.14624E-01   -0.10334E-01 24768   0.374E+00    0.623E-01
DAV:   8    -0.661407090394E+03   -0.47062E-02   -0.56456E-02 24784   0.182E+00    0.112E+00
DAV:   9    -0.661408361484E+03   -0.12711E-02   -0.13551E-02 24872   0.886E-01    0.141E+00
DAV:  10    -0.661409479136E+03   -0.11177E-02   -0.48512E-03 21736   0.694E-01    0.523E-01
DAV:  11    -0.661408503742E+03    0.97539E-03   -0.48754E-03 18080   0.120E+00    0.125E+00
DAV:  12    -0.661408784181E+03   -0.28044E-03   -0.37410E-03 21472   0.412E-01    0.682E-01
DAV:  13    -0.661408676781E+03    0.10740E-03   -0.17552E-03 17472   0.546E-01    0.547E-01
DAV:  14    -0.661408704041E+03   -0.27260E-04   -0.71190E-04 15088   0.244E-01    0.120E-01
DAV:  15    -0.661408725890E+03   -0.21849E-04   -0.24060E-04 11008   0.208E-01    0.627E-02
DAV:  16    -0.661408735904E+03   -0.10014E-04   -0.12711E-04  9912   0.170E-01    0.376E-02
DAV:  17    -0.661408740230E+03   -0.43259E-05   -0.83605E-05  9312   0.153E-01
   1 F= -.66140874E+03 E0= -.66140874E+03  d E =-.272257-125
```

Transport needs the bands' slopes within a few kT of each edge, which a uniform mesh smooths over where a valley is narrow. So the levels were found on a 6×6×4 mesh. It wasn't refined, though some bands bend sharply, so a light valley may come out too heavy. The mesh has 76 distinct k-points. 10 valence and 2 conduction bands come within 1.2 eV of the edges, and BoltzTraP2 fitted each by a Fourier series that reaches 85 Å in real space.

These are the levels in eV that VASP returned at those k-points, beginning with the nearest to either edge. V1 is the highest valence level and C1 the lowest conduction level.

| k | V3 | V2 | V1 | C1 | C2 |
| --- | --- | --- | --- | --- | --- |
| (0, 0, 0) | 3.1224 | 3.1934 | 3.5511 | 5.2062 | 6.6459 |
| (0, 0, 0.25) | 3.1313 | 3.1883 | 3.5488 | 5.3222 | 6.3468 |
| (0, 0, 0.5) | 3.1471 | 3.1757 | 3.5466 | 5.5183 | 6.0095 |
| (0.167, 0, −0.25) | 3.1264 | 3.1834 | 3.5353 | 5.5065 | 6.2206 |
| (0.167, 0, 0) | 3.1102 | 3.1760 | 3.5341 | 5.3055 | 6.6627 |
| (0.167, 0, 0.5) | 3.1430 | 3.1687 | 3.5331 | 5.5461 | 6.0546 |
| (0.167, 0, 0.25) | 3.1199 | 3.1651 | 3.5318 | 5.3115 | 6.4241 |
| (0, 0.167, 0.25) | 3.1000 | 3.1836 | 3.5267 | 5.3861 | 6.5296 |
| (0, 0.167, 0) | 3.0898 | 3.1886 | 3.5263 | 5.3066 | 6.6255 |
| (0, 0.167, 0.5) | 3.1230 | 3.1689 | 3.5234 | 5.6087 | 6.0836 |
| (0, 0.167, −0.25) | 3.1046 | 3.1791 | 3.5232 | 5.4559 | 6.2758 |
| (0.167, 0.167, 0) | 3.1054 | 3.1728 | 3.5119 | 5.3646 | 6.6295 |
| (0.167, 0.167, −0.25) | 3.1120 | 3.1765 | 3.5104 | 5.5887 | 6.2134 |
| (0.167, −0.167, −0.25) | 3.0882 | 3.1774 | 3.5100 | 5.6001 | 6.3793 |
| (0.167, −0.167, 0.5) | 3.1174 | 3.1710 | 3.5092 | 5.7226 | 6.0521 |
| (0.167, 0.167, 0.25) | 3.1117 | 3.1589 | 3.5086 | 5.3526 | 6.5615 |
| (0.167, −0.167, 0) | 3.0751 | 3.1705 | 3.5083 | 5.4457 | 6.6505 |
| (0.167, −0.167, 0.25) | 3.1079 | 3.1565 | 3.5083 | 5.4861 | 6.3548 |
| (0.167, 0.167, 0.5) | 3.1265 | 3.1540 | 3.5072 | 5.5785 | 6.1853 |
| (0.333, 0, 0.5) | 3.1231 | 3.1780 | 3.5029 | 5.5908 | 6.1994 |
| (0.333, 0, −0.25) | 3.1173 | 3.1637 | 3.5019 | 5.8365 | 6.0048 |
| (0.333, 0, 0.25) | 3.1105 | 3.1363 | 3.4994 | 5.4608 | 6.4581 |
| (0.333, 0, 0) | 3.0990 | 3.1339 | 3.4985 | 5.5800 | 6.4455 |
| (0.5, 0, 0.5) | 3.1152 | 3.1903 | 3.4860 | 5.6061 | 6.3392 |
| (0.5, 0, 0.25) | 3.1108 | 3.1495 | 3.4825 | 5.7195 | 6.2398 |
| (0, 0.333, 0.25) | 3.0622 | 3.1505 | 3.4812 | 5.6151 | 6.7278 |
| (0, 0.333, 0.5) | 3.0878 | 3.1371 | 3.4803 | 5.7928 | 6.3527 |
| (0.333, 0.167, −0.25) | 3.1079 | 3.1748 | 3.4799 | 5.8682 | 6.1022 |
| (0.5, 0, 0) | 3.1013 | 3.1148 | 3.4791 | 5.8937 | 6.0977 |
| (0.333, 0.167, 0) | 3.1129 | 3.1369 | 3.4776 | 5.6119 | 6.5369 |
| (0.333, −0.167, 0.25) | 3.1160 | 3.1402 | 3.4769 | 5.6485 | 6.4371 |
| (0.333, 0.167, 0.5) | 3.0982 | 3.1670 | 3.4760 | 5.6360 | 6.3101 |
| (0.333, −0.167, 0.5) | 3.1054 | 3.1742 | 3.4757 | 5.7718 | 6.1997 |
| (0, 0.333, 0) | 3.0629 | 3.1529 | 3.4752 | 5.6099 | 6.5718 |
| (0, 0.333, −0.25) | 3.0972 | 3.1338 | 3.4748 | 5.7949 | 6.2500 |
| (0.333, −0.167, 0) | 3.0846 | 3.1296 | 3.4745 | 5.7402 | 6.4900 |
| (0.333, −0.167, −0.25) | 3.0906 | 3.1479 | 3.4743 | 5.9414 | 6.1134 |
| (0.333, 0.167, 0.25) | 3.0976 | 3.1332 | 3.4738 | 5.4969 | 6.5364 |
| (0.167, 0.333, 0.25) | 3.0852 | 3.1461 | 3.4650 | 5.5743 | 6.6699 |
| (0.167, −0.333, 0.5) | 3.0803 | 3.1444 | 3.4640 | 5.9619 | 6.2611 |
| (0.167, 0.333, 0) | 3.0837 | 3.1518 | 3.4635 | 5.6223 | 6.6007 |
| (0.167, −0.333, 0.25) | 3.1057 | 3.1264 | 3.4625 | 5.8726 | 6.2881 |
| (0.5, 0.167, −0.25) | 3.1021 | 3.1700 | 3.4612 | 5.8737 | 6.2617 |
| (0, 0.5, 0.5) | 3.0577 | 3.1169 | 3.4610 | 5.8935 | 6.7460 |
| (0.167, −0.333, −0.25) | 3.0579 | 3.1482 | 3.4601 | 5.8328 | 6.6906 |
| (0.167, 0.333, 0.5) | 3.0988 | 3.1411 | 3.4589 | 5.7624 | 6.4591 |
| (0.167, −0.333, 0) | 3.0708 | 3.1395 | 3.4588 | 5.7821 | 6.5897 |
| (0.5, 0.167, 0.5) | 3.0927 | 3.1777 | 3.4587 | 5.7195 | 6.3781 |
| (0.167, 0.333, −0.25) | 3.0990 | 3.1471 | 3.4577 | 5.8616 | 6.2898 |
| (0.5, 0.167, 0) | 3.0981 | 3.1206 | 3.4576 | 5.9634 | 6.2019 |
| (0.5, 0.167, 0.25) | 3.0826 | 3.1325 | 3.4556 | 5.7732 | 6.3395 |
| (0, 0.5, 0.25) | 3.0710 | 3.1175 | 3.4548 | 5.9360 | 6.4187 |
| (0, 0.5, 0) | 3.0918 | 3.1106 | 3.4488 | 5.9849 | 6.2651 |
| (0.167, 0.5, 0.25) | 3.0821 | 3.1253 | 3.4427 | 5.9244 | 6.4931 |
| (0.167, 0.5, 0.5) | 3.0651 | 3.1337 | 3.4399 | 5.9596 | 6.7217 |
| (0.167, 0.5, 0) | 3.0988 | 3.1213 | 3.4356 | 6.0270 | 6.3676 |
| (0.333, 0.333, 0) | 3.1024 | 3.1500 | 3.4343 | 5.8258 | 6.6478 |
| (0.167, 0.5, −0.25) | 3.0760 | 3.1346 | 3.4325 | 6.0801 | 6.4662 |
| (0.333, −0.333, 0.25) | 3.0844 | 3.1508 | 3.4316 | 6.0431 | 6.4032 |
| (0.333, −0.333, 0) | 3.0897 | 3.1198 | 3.4304 | 6.0749 | 6.5986 |
| (0.333, 0.333, 0.25) | 3.0988 | 3.1384 | 3.4296 | 5.7164 | 6.6076 |
| (0.333, 0.333, −0.25) | 3.0918 | 3.1668 | 3.4293 | 6.0678 | 6.3319 |
| (0.333, −0.333, 0.5) | 3.0726 | 3.1487 | 3.4281 | 6.1400 | 6.2517 |
| (0.333, −0.333, −0.25) | 3.0667 | 3.1301 | 3.4260 | 6.1442 | 6.4008 |
| (0.333, 0.333, 0.5) | 3.0897 | 3.1528 | 3.4247 | 5.8545 | 6.5100 |
| (0.5, 0.333, 0) | 3.0900 | 3.1400 | 3.4182 | 6.1558 | 6.5004 |
| (0.5, 0.333, −0.25) | 3.0762 | 3.1686 | 3.4165 | 6.2027 | 6.3947 |
| (0.5, 0.333, 0.25) | 3.0802 | 3.1223 | 3.4121 | 5.9961 | 6.4977 |
| (0.333, 0.5, 0.25) | 3.0964 | 3.1408 | 3.4109 | 6.0656 | 6.6142 |
| (0.5, 0.333, 0.5) | 3.0690 | 3.1484 | 3.4108 | 6.0102 | 6.4569 |
| (0.333, 0.5, 0) | 3.1081 | 3.1395 | 3.4104 | 6.1851 | 6.5702 |
| (0.333, 0.5, 0.5) | 3.0804 | 3.1459 | 3.4038 | 6.1299 | 6.5948 |
| (0.333, 0.5, −0.25) | 3.0920 | 3.1441 | 3.4036 | 6.2842 | 6.5922 |
| (0.5, 0.5, 0) | 3.1049 | 3.1504 | 3.3996 | 6.3615 | 6.6393 |
| (0.5, 0.5, 0.25) | 3.0979 | 3.1429 | 3.3951 | 6.3070 | 6.5428 |
| (0.5, 0.5, 0.5) | 3.0866 | 3.1396 | 3.3900 | 6.3036 | 6.4234 |

BoltzTraP2 returned 3.5511 eV for the valence band's top and 5.2062 eV for the conduction band's bottom. Their difference is a gap of 1.655 eV, against 1.624 eV in the run that relaxed the cell, which had rVV10 and other settings. A semilocal gap is too narrow, and a hybrid functional widens it by mixing in exact exchange. In separate runs in our DFT code, the dielectric-dependent hybrid of r²SCAN made this state's gap 2.138 eV wider than r²SCAN did, so for transport the two sides were moved that much further apart. That matters only for carriers that heat excites across it, and leaves the masses as they are.

A series can swing between its points, so 28 further k-points beside the edges were calculated and kept out of the fit:

| k | V1 calculated | V1 fitted | C1 calculated | C1 fitted |
| --- | --- | --- | --- | --- |
| (0.007, 0.012, −0.007) | 3.5510 | 3.5509 | 5.2070 | 5.2072 |
| (−0.019, 0.009, 0.039) | 3.5508 | 3.5508 | 5.2128 | 5.2124 |
| (0.047, −0.032, 0.024) | 3.5484 | 3.5483 | 5.2188 | 5.2201 |
| (−0.038, −0.059, 0.102) | 3.5466 | 3.5465 | 5.2556 | 5.2562 |
| (0.007, 0.012, 0.243) | 3.5487 | 3.5487 | 5.3103 | 5.3103 |
| (−0.019, 0.009, 0.289) | 3.5483 | 3.5483 | 5.3700 | 5.3715 |
| (0.047, −0.032, 0.274) | 3.5454 | 3.5454 | 5.3335 | 5.3391 |
| (−0.038, −0.059, 0.352) | 3.5435 | 3.5435 | 5.4692 | 5.4676 |
| (0.007, 0.012, 0.493) | 3.5464 | 3.5464 | 5.5176 | 5.5179 |
| (−0.019, 0.009, −0.461) | 3.5463 | 3.5464 | 5.5059 | 5.5093 |
| (0.047, −0.032, −0.476) | 3.5447 | 3.5448 | 5.5319 | 5.5273 |
| (−0.038, −0.059, −0.398) | 3.5429 | 3.5430 | 5.4432 | 5.4589 |
| (0.007, 0.178, −0.007) | 3.5230 | 3.5230 | 5.3211 | 5.3193 |
| (−0.019, 0.175, 0.039) | 3.5238 | 3.5239 | 5.3224 | 5.3198 |
| (0.047, 0.135, 0.024) | 3.5337 | 3.5336 | 5.2653 | 5.2690 |
| (−0.038, 0.108, 0.102) | 3.5395 | 3.5394 | 5.2806 | 5.2778 |
| (0.174, 0.012, −0.007) | 3.5328 | 3.5328 | 5.3152 | 5.3155 |
| (0.148, 0.009, 0.039) | 3.5370 | 3.5371 | 5.2697 | 5.2690 |
| (0.214, −0.032, 0.024) | 3.5230 | 3.5230 | 5.3679 | 5.3594 |
| (0.129, −0.059, 0.102) | 3.5356 | 3.5356 | 5.2775 | 5.2743 |
| (0.174, 0.012, 0.243) | 3.5304 | 3.5304 | 5.3074 | 5.3068 |
| (0.148, 0.009, 0.289) | 3.5347 | 3.5348 | 5.3270 | 5.3340 |
| (0.214, −0.032, 0.274) | 3.5225 | 3.5224 | 5.3671 | 5.3665 |
| (0.129, −0.059, 0.352) | 3.5345 | 3.5345 | 5.4182 | 5.4335 |
| (0.174, 0.012, −0.257) | 3.5340 | 3.5340 | 5.5249 | 5.5256 |
| (0.148, 0.009, −0.211) | 3.5384 | 3.5384 | 5.4382 | 5.4378 |
| (0.214, −0.032, −0.226) | 3.5253 | 3.5252 | 5.5703 | 5.5948 |
| (0.129, −0.059, −0.148) | 3.5378 | 3.5377 | 5.3715 | 5.3688 |

Over all the bands, weighted by how near each level is to its edge, the root mean square miss is 1.9 meV. The series doesn't overshoot the calculated edges.

### Valleys and band edges

A valley is a minimum of a band's distance from the gap. Minima with a barrier of under 15 meV between them count as one valley, which is placed at a point of symmetry if it holds one, and its depth is that of its lowest point. These lie within 0.3 eV of their edge. Copies are those that symmetry makes, less any that are joined in that way, and more copies or bands hold more carriers at the same energy.

| Carriers | k | Depth (eV) | Copies | Bands |
| --- | --- | --- | --- | --- |
| holes | (0, 0, 0) | 0.000 | 1 | 1 |
| electrons | (0, 0, 0) | 0.000 | 1 | 1 |

The highest valence band is 0.16 eV wide among the calculated points, and the lowest conduction band 1.16 eV.

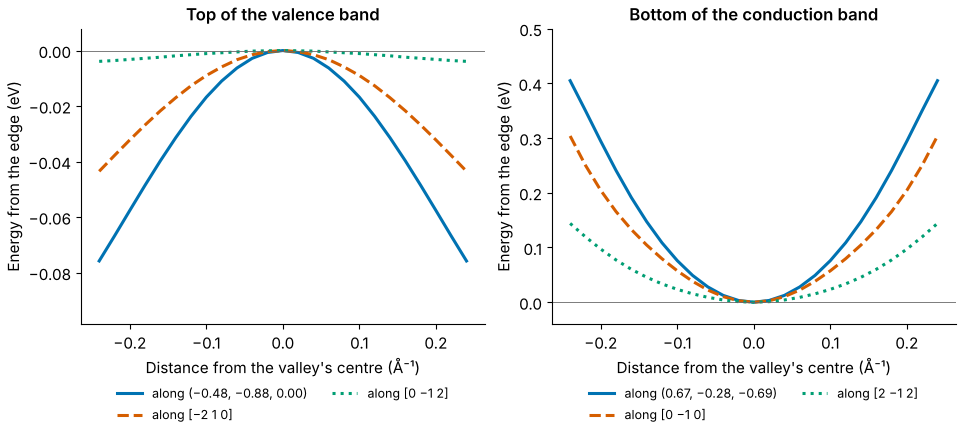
The interpolated bands of Rb3Li2Tl2Ag2Sb9O27 (F1) near each edge, in r²SCAN, along the three principal axes of that side's conductivity. Thick lines are the band at the edge, and thin ones any of the next three that come into view. The two panels have their own scales.

The band at the holes' edge, in eV from that edge, through k = (0, 0, 0):

| Distance (Å⁻¹) | Along (−0.48, −0.88, 0.00) | Along [−2 1 0] | Along [0 −1 2] |
| --- | --- | --- | --- |
| −0.24 | −0.0758 | −0.0435 | −0.0039 |
| −0.22 | −0.0668 | −0.0378 | −0.0036 |
| −0.20 | −0.0576 | −0.0322 | −0.0032 |
| −0.18 | −0.0485 | −0.0268 | −0.0028 |
| −0.16 | −0.0397 | −0.0217 | −0.0024 |
| −0.14 | −0.0314 | −0.0170 | −0.0019 |
| −0.12 | −0.0237 | −0.0127 | −0.0015 |
| −0.10 | −0.0168 | −0.0090 | −0.0011 |
| −0.08 | −0.0110 | −0.0059 | −0.0008 |
| −0.06 | −0.0063 | −0.0033 | −0.0005 |
| −0.04 | −0.0028 | −0.0015 | −0.0002 |
| −0.02 | −0.0007 | −0.0004 | −0.0001 |
| 0.00 | 0.0000 | 0.0000 | 0.0000 |
| 0.02 | −0.0007 | −0.0004 | −0.0001 |
| 0.04 | −0.0028 | −0.0015 | −0.0002 |
| 0.06 | −0.0063 | −0.0033 | −0.0005 |
| 0.08 | −0.0110 | −0.0059 | −0.0008 |
| 0.10 | −0.0168 | −0.0090 | −0.0011 |
| 0.12 | −0.0237 | −0.0127 | −0.0015 |
| 0.14 | −0.0314 | −0.0170 | −0.0019 |
| 0.16 | −0.0397 | −0.0217 | −0.0024 |
| 0.18 | −0.0485 | −0.0268 | −0.0028 |
| 0.20 | −0.0576 | −0.0322 | −0.0032 |
| 0.22 | −0.0668 | −0.0378 | −0.0036 |
| 0.24 | −0.0758 | −0.0435 | −0.0039 |

Its rise is its mean move away from the gap at ±0.04 Å⁻¹, and a parabola has m/mₑ = 3.81 eV Å² × k² over that rise. These masses are the fitted series' at this one point, and the next section's average over all the warm carriers. A rise that is smaller than the fit's miss of 1.9 meV gives only a rough one.

| Along | Rise (meV) | Mass (mₑ) |
| --- | --- | --- |
| (−0.48, −0.88, 0.00) | 2.80 | 2.2 |
| [−2 1 0] | 1.50 | 4.1 |
| [0 −1 2] | 0.20 | flat |

The band at the electrons' edge, in eV from that edge, through k = (0, 0, 0):

| Distance (Å⁻¹) | Along (0.67, −0.28, −0.69) | Along [0 −1 0] | Along [2 −1 2] |
| --- | --- | --- | --- |
| −0.24 | 0.4049 | 0.3038 | 0.1440 |
| −0.22 | 0.3502 | 0.2503 | 0.1195 |
| −0.20 | 0.2943 | 0.2044 | 0.0971 |
| −0.18 | 0.2407 | 0.1656 | 0.0772 |
| −0.16 | 0.1913 | 0.1328 | 0.0601 |
| −0.14 | 0.1473 | 0.1045 | 0.0456 |
| −0.12 | 0.1087 | 0.0795 | 0.0335 |
| −0.10 | 0.0760 | 0.0574 | 0.0235 |
| −0.08 | 0.0490 | 0.0382 | 0.0153 |
| −0.06 | 0.0279 | 0.0222 | 0.0089 |
| −0.04 | 0.0125 | 0.0102 | 0.0041 |
| −0.02 | 0.0032 | 0.0026 | 0.0010 |
| 0.00 | 0.0000 | 0.0000 | 0.0000 |
| 0.02 | 0.0032 | 0.0026 | 0.0010 |
| 0.04 | 0.0125 | 0.0102 | 0.0041 |
| 0.06 | 0.0279 | 0.0222 | 0.0089 |
| 0.08 | 0.0490 | 0.0382 | 0.0153 |
| 0.10 | 0.0760 | 0.0574 | 0.0235 |
| 0.12 | 0.1087 | 0.0795 | 0.0335 |
| 0.14 | 0.1473 | 0.1045 | 0.0456 |
| 0.16 | 0.1913 | 0.1328 | 0.0601 |
| 0.18 | 0.2407 | 0.1656 | 0.0772 |
| 0.20 | 0.2943 | 0.2044 | 0.0971 |
| 0.22 | 0.3502 | 0.2503 | 0.1195 |
| 0.24 | 0.4049 | 0.3038 | 0.1440 |

Its rises and masses are found in the same way.

| Along | Rise (meV) | Mass (mₑ) |
| --- | --- | --- |
| (0.67, −0.28, −0.69) | 12.50 | 0.49 |
| [0 −1 0] | 10.20 | 0.60 |
| [2 −1 2] | 4.10 | 1.5 |

### Effective masses

The mass that counts for conduction averages over every valley and band that the carriers occupy. With one time τ between collisions, σ = ne²τ/m, so the calculated σ/τ and n give the tensor 1/m without any knowledge of τ.

For holes at 300 K, BoltzTraP2 returned these densities and conductivities, with σ/τ in 10¹⁶ S/(m s):

| Fermi level into the band (eV) | Holes per cm³ | xx | xy | xz | yy | yz | zz |
| --- | --- | --- | --- | --- | --- | --- | --- |
| −0.270 | 1.12×10¹⁶ | 0.0053 | 0.0024 | 0.0000 | 0.0083 | 0.0000 | 0.0000 |
| −0.250 | 2.42×10¹⁶ | 0.0115 | 0.0051 | 0.0001 | 0.0179 | 0.0000 | 0.0001 |
| −0.230 | 5.25×10¹⁶ | 0.0249 | 0.0111 | 0.0001 | 0.0389 | −0.0001 | 0.0002 |
| −0.210 | 1.14×10¹⁷ | 0.0539 | 0.0241 | 0.0003 | 0.0843 | −0.0002 | 0.0005 |
| −0.190 | 2.47×10¹⁷ | 0.1169 | 0.0523 | 0.0007 | 0.1826 | −0.0005 | 0.0010 |
| −0.170 | 5.35×10¹⁷ | 0.2533 | 0.1132 | 0.0014 | 0.3957 | −0.0010 | 0.0022 |
| −0.150 | 1.16×10¹⁸ | 0.5485 | 0.2452 | 0.0031 | 0.8570 | −0.0023 | 0.0047 |
| −0.130 | 2.51×10¹⁸ | 1.1867 | 0.5306 | 0.0066 | 1.8543 | −0.0049 | 0.0102 |
| −0.110 | 5.42×10¹⁸ | 2.5612 | 1.1457 | 0.0143 | 4.0035 | −0.0106 | 0.0220 |
| −0.090 | 1.17×10¹⁹ | 5.5007 | 2.4626 | 0.0306 | 8.6045 | −0.0228 | 0.0472 |
| −0.070 | 2.49×10¹⁹ | 11.6912 | 5.2432 | 0.0646 | 18.3168 | −0.0487 | 0.1002 |
| −0.050 | 5.25×10¹⁹ | 24.3235 | 10.9484 | 0.1330 | 38.2337 | −0.1021 | 0.2076 |

Between those rows, the 1.0×10¹⁷ holes per cm³ of a net doping of 10¹⁷ have this σ/τ, in the same unit:

```
    0.047389     0.021183     0.000265
    0.021183     0.074028    -0.000196
    0.000265    -0.000196     0.000408
```

Dividing by ne²/mₑ = 0.2818, also in that unit, gives 1/m in 1/mₑ:

```
    0.16817     0.07517     0.00094
    0.07517     0.26270    -0.00070
    0.00094    -0.00070     0.00145
```

Its principal masses are 3.3 along (0.48, 0.88, 0.00), 7.9 along [2 −1 0] and over 30 along [0 −1 2]. The conductivity mass of grains side by side is their harmonic mean, 6.94 mₑ. The Fermi level lies 0.213 eV from the edge, inside the gap, where one parabolic band of free electrons would hold 6.54×10¹⁵ per cm³. The density-of-states mass is therefore (1.00×10¹⁷/6.54×10¹⁵)^(2/3) = 6.16 mₑ.

With four different tenths of the k-points left out of the fit, though never the two at the edges, the conductivity mass is 6.941, 6.935, 6.939 and 6.939. Its largest change, 0.0039 mₑ, is taken as the error from the sampling.

For electrons at 300 K, BoltzTraP2 returned these densities and conductivities, with σ/τ in 10¹⁶ S/(m s):

| Fermi level into the band (eV) | Electrons per cm³ | xx | xy | xz | yy | yz | zz |
| --- | --- | --- | --- | --- | --- | --- | --- |
| −0.190 | 1.16×10¹⁶ | 0.0430 | −0.0010 | −0.0212 | 0.0486 | 0.0058 | 0.0424 |
| −0.170 | 2.51×10¹⁶ | 0.0932 | −0.0022 | −0.0460 | 0.1054 | 0.0125 | 0.0920 |
| −0.150 | 5.44×10¹⁶ | 0.2020 | −0.0047 | −0.0998 | 0.2283 | 0.0271 | 0.1993 |
| −0.130 | 1.18×10¹⁷ | 0.4373 | −0.0101 | −0.2160 | 0.4943 | 0.0586 | 0.4314 |
| −0.110 | 2.55×10¹⁷ | 0.9452 | −0.0219 | −0.4669 | 1.0686 | 0.1268 | 0.9328 |
| −0.090 | 5.49×10¹⁷ | 2.0369 | −0.0471 | −1.0061 | 2.3027 | 0.2737 | 2.0111 |
| −0.070 | 1.18×10¹⁸ | 4.3602 | −0.1009 | −2.1537 | 4.9294 | 0.5879 | 4.3095 |
| −0.050 | 2.49×10¹⁸ | 9.2080 | −0.2134 | −4.5484 | 10.4103 | 1.2497 | 9.1204 |
| −0.030 | 5.12×10¹⁸ | 18.9429 | −0.4402 | −9.3569 | 21.4174 | 2.6041 | 18.8413 |
| −0.010 | 1.01×10¹⁹ | 37.2361 | −0.8689 | −18.3879 | 42.1003 | 5.2349 | 37.3126 |
| +0.010 | 1.87×10¹⁹ | 68.4191 | −1.6049 | −33.7477 | 77.3390 | 9.9479 | 69.3468 |
| +0.030 | 3.19×10¹⁹ | 115.7950 | −2.7243 | −56.9407 | 130.7920 | 17.5540 | 119.0890 |
| +0.050 | 5.00×10¹⁹ | 180.4120 | −4.2235 | −88.1886 | 203.4720 | 28.5325 | 188.3840 |
| +0.070 | 7.29×10¹⁹ | 261.4970 | −5.9967 | −126.6710 | 294.2940 | 42.8344 | 276.5590 |

Between those rows, the 1.0×10¹⁷ electrons per cm³ of a net doping of 10¹⁷ have this σ/τ, in the same unit:

```
    0.3712    -0.0086    -0.1834
   -0.0086     0.4197     0.0498
   -0.1834     0.0498     0.3662
```

Dividing by ne²/mₑ = 0.2818, also in that unit, gives 1/m in 1/mₑ:

```
    1.317    -0.030    -0.651
   -0.030     1.489     0.177
   -0.651     0.177     1.300
```

Its principal masses are 0.50 along (−0.67, 0.28, 0.69), 0.68 along [0 1 0] and 1.6 along [2 −1 2]. The conductivity mass of grains side by side is their harmonic mean, 0.731 mₑ. The Fermi level lies 0.134 eV from the edge, inside the gap, where one parabolic band of free electrons would hold 1.39×10¹⁷ per cm³. The density-of-states mass is therefore (1.00×10¹⁷/1.39×10¹⁷)^(2/3) = 0.802 mₑ.

With four different tenths of the k-points left out of the fit, though never the two at the edges, the conductivity mass is 0.7215, 0.7317, 0.7000 and 0.7333. Its largest change, 0.031 mₑ, is taken as the error from the sampling. BoltzTraP2's four fits and sums, for both carriers, took 7 s on 4 CPUs (AMD EPYC).

Hotter carriers reach further from the edge, where a band is no longer a parabola and other valleys begin:

| Carriers | T (K) | Lightest | Middle | Heaviest | Conductivity mass | Density-of-states mass |
| --- | --- | --- | --- | --- | --- | --- |
| holes | 300 | 3.29 | 7.90 | over 30 | 6.94 | 6.16 |
| holes | 600 | 5.38 | 13.7 | over 30 | 11.5 | 5.28 |
| holes | 900 | 7.84 | 20.3 | over 30 | 16.8 | 4.56 |
| electrons | 300 | 0.500 | 0.685 | 1.55 | 0.731 | 0.802 |
| electrons | 600 | 0.514 | 0.703 | 1.51 | 0.744 | 0.813 |
| electrons | 900 | 0.544 | 0.699 | 1.56 | 0.767 | 0.822 |

### Polarons

A carrier in a polar crystal polarises the ions round it, and drags that cloud along. The coupling comes from the gap between the electronic permittivity ε∞ and the static one ε₀, which were calculated with the infrared response:

```
    3.837     0.040    -0.190
    0.040     4.011     0.083
   -0.190     0.083     3.908
```

```
   10.988    -0.571    -0.557
   -0.571    11.265     1.052
   -0.557     1.052    12.509
```

For long waves along x, y and z the longitudinal modes are the zeros of ε(ω), and each contributes a part of 1/ε∞ − 1/ε₀, here divided by three for the mean over the directions. The strongest are:

| Wave along | Energy (meV) | Frequency (THz) | Part of 1/ε∞ − 1/ε₀ |
| --- | --- | --- | --- |
| z | 80.0 | 19.34 | 0.0185 |
| y | 46.9 | 11.34 | 0.0082 |
| x | 77.9 | 18.85 | 0.0072 |
| y | 106.9 | 25.85 | 0.0053 |
| y | 101.7 | 24.60 | 0.0046 |
| x | 99.4 | 24.02 | 0.0040 |
| x | 75.2 | 18.18 | 0.0036 |
| z | 4.6 | 1.12 | 0.0035 |
| y | 101.7 | 24.59 | 0.0034 |
| z | 89.1 | 21.55 | 0.0030 |
| y | 69.7 | 16.86 | 0.0028 |
| x | 9.7 | 2.35 | 0.0027 |
| y | 68.8 | 16.63 | 0.0025 |
| y | 51.5 | 12.45 | 0.0025 |
| x | 92.0 | 22.24 | 0.0021 |
| x | 16.6 | 4.02 | 0.0020 |
| y | 71.7 | 17.34 | 0.0019 |
| z | 28.3 | 6.83 | 0.0019 |
| x | 43.3 | 10.47 | 0.0019 |
| x | 89.2 | 21.57 | 0.0018 |
| x | 17.9 | 4.34 | 0.0018 |
| x | 40.9 | 9.89 | 0.0018 |
| z | 91.6 | 22.15 | 0.0017 |
| x | 77.5 | 18.74 | 0.0016 |
| y | 65.8 | 15.92 | 0.0015 |
| y | 92.7 | 22.40 | 0.0015 |
| z | 40.1 | 9.70 | 0.0015 |
| x | 76.8 | 18.57 | 0.0014 |
| z | 74.5 | 18.03 | 0.0013 |
| y | 94.8 | 22.91 | 0.0013 |

All of them add up to 0.1687. They are replaced by the one phonon that a slow carrier would absorb as often, which is 36.9 meV at 300 K.

For holes, with their conductivity mass at 300 K, Fröhlich's coupling is α = (1/ε∞ − 1/ε₀) √(m Ry/ħω) = 0.1687 × √(6.94 × 13.606/0.0369) = 8.54. Feynman's model ties the carrier by a spring to a second particle that stands for the cloud, and chooses its two frequencies v and w, in units of ω, to make the energy least. At 0 K they are 8.75 and 1.33, which binds the polaron by 392 meV. At 300 K the free energy is least for 12.97 and 2.41. The length √(ħ/mω) is 5.5 Å, so the radius is 5.5 × √(3v/(2(v² − w²))) = 1.9 Å. That is under 5 Å, no more than a few bonds, so the continuum fails: its binding isn't to be believed, and its mass and mobility aren't given. Such a carrier is likely to trap itself on one site and move by hopping.

For electrons, with their conductivity mass at 300 K, Fröhlich's coupling is α = (1/ε∞ − 1/ε₀) √(m Ry/ħω) = 0.1687 × √(0.731 × 13.606/0.0369) = 2.77. Feynman's model ties the carrier by a spring to a second particle that stands for the cloud, and chooses its two frequencies v and w, in units of ω, to make the energy least. At 0 K they are 3.38 and 2.60, which binds the polaron by 106 meV. At 300 K the free energy is least for 6.12 and 4.26. The length √(ħ/mω) is 16.8 Å, so the radius is 16.8 × √(3v/(2(v² − w²))) = 12 Å. That spans many atoms, so the continuum applies. The mass rises by a factor of about (v/w)² = 2.07, and Hellwarth and Biaggio's formula gives a mobility of 10 cm²/(V s).

| Carriers | T (K) | Phonon (meV) | α | v | w | Radius (Å) | Mobility (cm²/(V s)) |
| --- | --- | --- | --- | --- | --- | --- | --- |
| holes | 300 | 36.9 | 8.54 | 12.97 | 2.41 | 1.9 | none |
| holes | 600 | 39.7 | 8.23 | 16.12 | 5.32 | 1.7 | none |
| holes | 900 | 39.9 | 8.20 | 20.48 | 8.80 | 1.6 | none |
| electrons | 300 | 36.9 | 2.77 | 6.12 | 4.26 | 12 | 10 |
| electrons | 600 | 39.7 | 2.67 | 10.11 | 7.78 | 9.8 | 6.4 |
| electrons | 900 | 39.9 | 2.66 | 14.43 | 11.66 | 8.8 | 5.3 |

The model takes one round, parabolic band, with its mass at 300 K in every row, and one phonon, and leaves out the short-range pull of the lattice, which can trap a carrier even where the radius is large. Unlike the Boltzmann solver below, it allows for a collision that only deflects a carrier slightly, and doesn't follow hot carriers into other parts of the bands.

### Deformation potentials

A sound wave scatters a carrier by moving its level. So the cell was stretched and sheared by 1% in each of the six ways, which takes 6 distinct runs, and every level was followed on a 3×3×3 mesh, without spin–orbit coupling. The atoms shift with each strain, as they would in a sound wave, by the linear response of the potential PET-MAD, at most 0.036 Å here. Without rVV10 the cell isn't quite at rest, so a strain can lower the energy. A periodic cell has no vacuum to measure from, so levels are measured from the mean electrostatic potential at the atoms' cores. The table has the highest valence and lowest conduction levels on that mesh.

For the unstrained cell VASP printed:

```
       N       E                     dE             d eps       ncg     rms          rms(c)
DAV:   1    -0.661329281857E+03   -0.66133E+03   -0.10753E+01 11104   0.304E+01    0.126E+01
DAV:   2    -0.661388575081E+03   -0.59293E-01   -0.14964E+00 12744   0.141E+01    0.110E+01
DAV:   3    -0.661415033165E+03   -0.26458E-01   -0.40578E-01 13048   0.691E+00    0.586E+00
DAV:   4    -0.661406181199E+03    0.88520E-02   -0.11722E-01 13176   0.438E+00    0.246E+00
DAV:   5    -0.661408664931E+03   -0.24837E-02   -0.27828E-02 13432   0.128E+00    0.232E+00
DAV:   6    -0.661409488147E+03   -0.82322E-03   -0.80820E-03 12424   0.828E-01    0.168E+00
DAV:   7    -0.661409895182E+03   -0.40704E-03   -0.39648E-03 11944   0.478E-01    0.104E+00
DAV:   8    -0.661409594165E+03    0.30102E-03   -0.18160E-03 10576   0.536E-01    0.424E-01
DAV:   9    -0.661409628777E+03   -0.34612E-04   -0.99569E-04  8720   0.276E-01    0.857E-02
DAV:  10    -0.661409669816E+03   -0.41039E-04   -0.40820E-04  7200   0.212E-01    0.194E-01
DAV:  11    -0.661409688095E+03   -0.18279E-04   -0.18035E-04  5608   0.161E-01    0.310E-01
DAV:  12    -0.661409691451E+03   -0.33554E-05   -0.11106E-04  5352   0.228E-01    0.213E-01
DAV:  13    -0.661409695645E+03   -0.41945E-05   -0.95098E-05  4808   0.206E-01    0.356E-02
DAV:  14    -0.661409703273E+03   -0.76278E-05   -0.74712E-05  4704   0.175E-01
   1 F= -.66140970E+03 E0= -.66140970E+03  d E =-.372068E-97
```

Its potentials at the cores, in eV, are Li −40.1525, Li −39.9263, O −119.8701, O −119.6541, O −119.1125, O −119.8090, O −119.8213, O −119.3754, O −119.8012, O −119.9574, O −119.5621, O −119.7552, O −119.6459, O −119.3782, O −119.9258, O −119.7459, O −119.0706, O −119.8751, O −119.5754, O −119.3044, O −119.5970, O −119.8362, O −119.4099, O −119.8152, O −119.9407, O −119.4767, O −119.7294, O −119.8106, O −119.2740, Rb −55.6525, Rb −55.5458, Rb −55.7285, Ag −94.0051, Ag −93.7134, Sb −88.8681, Sb −88.9624, Sb −89.0255, Sb −89.0411, Sb −88.9253, Sb −88.8789, Sb −88.9950, Sb −89.0538, Sb −88.9800, Tl −53.6350 and Tl −53.9194. A shift in the table is the change in a level less the change in their mean.

| Strain | Energy change (meV) | Core potential (eV) | Valence top (eV) | Conduction bottom (eV) | Top's shift (meV) | Bottom's shift (meV) |
| --- | --- | --- | --- | --- | --- | --- |
| none | 0.0 | −101.6253 | 3.5529 | 5.2063 | 0.0 | 0.0 |
| +xx | −28.3 | −101.7124 | 3.3978 | 5.0696 | −68.0 | −49.6 |
| +yy | −10.8 | −101.7181 | 3.3962 | 5.0350 | −63.9 | −78.5 |
| +zz | −21.0 | −101.7119 | 3.4475 | 5.0490 | −18.8 | −70.7 |
| +yz | 17.7 | −101.6248 | 3.5836 | 5.1890 | +30.2 | −17.8 |
| +xz | 12.2 | −101.6205 | 3.5326 | 5.2397 | −25.1 | +28.6 |
| +xy | 13.0 | −101.6288 | 3.5337 | 5.2031 | −15.7 | +0.3 |

A deformation potential is the size of a level's shift over the strain. AMSET takes each level's own. To sum them up, each level counts by exp(−ΔE/30 meV), where ΔE is its distance from the edge. These levels have 96% of the weight at the holes' edge, with their potentials in eV:

| Level | k | ΔE (meV) | Weight | xx | yy | zz | yz | xz | xy |
| --- | --- | --- | --- | --- | --- | --- | --- | --- | --- |
| V1 | (0, 0, 0) | 0 | 0.216 | 6.80 | 6.39 | 1.88 | 3.02 | 2.51 | 1.57 |
| V1 | (0, 0, 0.333) | 3 | 0.192 | 6.83 | 6.35 | 1.88 | 2.99 | 2.50 | 1.61 |
| V1 | (0, 0, −0.333) | 3 | 0.192 | 6.83 | 6.35 | 1.88 | 2.99 | 2.50 | 1.61 |
| V1 | (0.333, 0, −0.333) | 48 | 0.043 | 6.77 | 6.19 | 1.80 | 2.99 | 2.57 | 1.34 |
| V1 | (−0.333, 0, 0.333) | 48 | 0.043 | 6.77 | 6.19 | 1.80 | 2.99 | 2.57 | 1.34 |
| V1 | (0.333, 0, 0.333) | 50 | 0.040 | 6.77 | 6.20 | 1.83 | 2.98 | 2.57 | 1.35 |
| V1 | (−0.333, 0, −0.333) | 50 | 0.040 | 6.77 | 6.20 | 1.83 | 2.98 | 2.57 | 1.35 |
| V1 | (0.333, 0, 0) | 53 | 0.037 | 6.70 | 6.24 | 1.83 | 2.99 | 2.56 | 1.30 |
| V1 | (−0.333, 0, 0) | 53 | 0.037 | 6.70 | 6.24 | 1.83 | 2.99 | 2.56 | 1.30 |
| V1 | (0, 0.333, 0.333) | 69 | 0.022 | 6.68 | 6.22 | 1.82 | 3.24 | 2.48 | 1.80 |
| V1 | (0, −0.333, −0.333) | 69 | 0.022 | 6.68 | 6.22 | 1.82 | 3.24 | 2.48 | 1.80 |
| V1 | (0, 0.333, −0.333) | 75 | 0.018 | 6.75 | 6.17 | 1.83 | 3.17 | 2.50 | 1.86 |
| V1 | (0, −0.333, 0.333) | 75 | 0.018 | 6.75 | 6.17 | 1.83 | 3.17 | 2.50 | 1.86 |
| V1 | (0, 0.333, 0) | 76 | 0.017 | 6.76 | 6.20 | 1.87 | 3.18 | 2.49 | 1.84 |
| V1 | (0, −0.333, 0) | 76 | 0.017 | 6.76 | 6.20 | 1.87 | 3.18 | 2.49 | 1.84 |
| V1 | (0.333, 0.333, 0) | 117 | 0.004 | 6.39 | 6.09 | 1.92 | 3.25 | 2.57 | 1.32 |

The mean over all the levels is:

```
    6.77     1.55     2.52
    1.55     6.29     3.03
    2.52     3.03     1.86
```

These levels have 100% of the weight at the electrons' edge, with their potentials in eV:

| Level | k | ΔE (meV) | Weight | xx | yy | zz | yz | xz | xy |
| --- | --- | --- | --- | --- | --- | --- | --- | --- | --- |
| C1 | (0, 0, 0) | 0 | 0.997 | 4.96 | 7.85 | 7.07 | 1.78 | 2.86 | 0.03 |

### Mobility from the Boltzmann equation

AMSET 0.6.0 sums each state's rate of scattering into all the others, weighted by the overlaps of their orbitals (from the strained runs' mesh, without spin–orbit coupling), and then solves the Boltzmann equation with each state's own time. It counts polar optical phonons, from the permittivities and the one effective phonon above; sound waves, from the deformation potentials and the elastic constants; their piezoelectric fields; and ionised dopants, screened by the carriers. The carriers aren't allowed to screen the phonons' fields. To shorten its table of energies, AMSET is given a gap of 25 kT at most, which shows in the Fermi levels that it prints and lets heat excite too many carriers. That can spoil the conductivity and the Seebeck coefficient of the lightest doping, of which only the mobility is used. The elastic constants from the calculation of the elasticity, in GPa, were:

```
  112.0    71.0    76.6    -6.3   -16.5    20.2
   71.0   199.5    71.2    -1.9   -14.9    31.6
   76.6    71.2   137.1    29.9   -53.4   -24.5
   -6.3    -1.9    29.9    79.6   -18.7   -38.0
  -16.5   -14.9   -53.4   -18.7    59.3     6.7
   20.2    31.6   -24.5   -38.0     6.7    57.5
```

The piezoelectric constants from the calculation of the infrared response, in C/m², with rows for x, y and z and columns for the strains xx, yy, zz, yz, xz and xy, were:

```
   -0.026    -0.061     0.017     0.013     0.070     0.015
    0.032     0.050     0.000     0.027    -0.023     0.074
   -0.022     0.079     0.028    -0.033    -0.004     0.218
```

For electrons at 300 K the rates were summed on a 25×27×19 mesh. Its first doping is so light that it stands for the pure crystal, and a negative one means electrons. AMSET printed:

```
DOS parameters:
  ├── emin: -0.16 eV
  ├── emax: 1.34 eV
  ├── dos weight: 2
  └── n points: 348
Generating tetrahedral DOS:
  └── time: 0.2867 s
Intrinsic DOS Fermi level: 0.3231 eV
Calculated Fermi levels:
  conc [cm⁻³]    temp [K]    E_fermi [eV]
-------------  ----------  --------------
    -1.00e+15         300          0.3968
    -3.00e+17         300          0.5424
    -1.00e+18         300          0.5738
    -3.00e+18         300          0.6032
    -1.00e+19         300          0.6378
    -3.00e+19         300          0.6757
    -1.00e+20         300          0.7381
    -3.00e+20         300          0.8443
Calculated Fermi–Dirac cut-offs:
  ├── min: -0.072 eV
  └── max: 1.116 eV
Scattering mechanisms to be calculated: ADP, IMP, PIE, POP
Initializing deformation potential interpolator
Inverse screening length (β) and impurity concentration (Nᵢᵢ):
  conc [cm⁻³]    temp [K]    β² [a₀⁻²]    Nᵢᵢ [cm⁻³]
-------------  ----------  -----------  ------------
    -1.00e+15         300     1.97e-07      1.00e+15
    -3.00e+17         300     5.05e-05      3.00e+17
    -1.00e+18         300     1.66e-04      1.00e+18
    -3.00e+18         300     4.80e-04      3.00e+18
    -1.00e+19         300     1.42e-03      1.00e+19
    -3.00e+19         300     3.29e-03      3.00e+19
    -1.00e+20         300     6.37e-03      1.00e+20
    -3.00e+20         300     9.94e-03      3.00e+20
Initializing POP scattering
  ├── average N_po: 0.3157
  ├── ω_po: 56.06 2π THz
  └── ħω: 0.0369 eV
Forking 16 processes to calculate scattering
  └── time: 1.4782 s
Scattering information:
  └── # ir k-points: 6413
Calculating rates for spin-up band 1
  ├── # k-points within Fermi–Dirac cut-offs: 10407
  └── time: 1062.6716 s
Calculating rates for spin-up band 2
  ├── # k-points within Fermi–Dirac cut-offs: 5611
  └── time: 590.1331 s
Interpolating missing scattering rates
  └── time: 0.1027 s
Filling scattering rates [s⁻¹] outside FD cutoffs with:
  conc [cm⁻³]    temp [K]       ADP       IMP       PIE       POP
-------------  ----------  --------  --------  --------  --------
    -1.00e+15         300  1.51e+14  6.42e+10  4.53e+11  4.95e+14
    -3.00e+17         300  1.51e+14  1.69e+12  4.53e+11  4.95e+14
    -1.00e+18         300  1.51e+14  3.73e+12  4.53e+11  4.95e+14
    -3.00e+18         300  1.51e+14  7.82e+12  4.53e+11  4.95e+14
    -1.00e+19         300  1.51e+14  1.71e+13  4.53e+11  4.95e+14
    -3.00e+19         300  1.51e+14  3.43e+13  4.53e+11  4.94e+14
    -1.00e+20         300  1.51e+14  7.69e+13  4.53e+11  4.91e+14
    -3.00e+20         300  1.51e+14  1.68e+14  4.53e+11  4.87e+14
Calculating conductivity, Seebeck, and electronic thermal conductivity
  └── time: 0.1762 s
Calculating overall mobility
  └── time: 0.1348 s
Average conductivity (σ), Seebeck (S) and mobility (μ) results:
  conc [cm⁻³]    temp [K]    σ [S/m]    S [µV/K]    μ [cm²/Vs]
-------------  ----------  ---------  ----------  ------------
    -1.00e+15         300   2.16e-01   -9.95e+02          12.4
    -3.00e+17         300   5.66e+01   -5.19e+02          11.8
    -1.00e+18         300   1.80e+02   -4.19e+02          11.3
    -3.00e+18         300   5.08e+02   -3.29e+02          10.6
    -1.00e+19         300   1.53e+03   -2.36e+02           9.5
    -3.00e+19         300   4.02e+03   -1.63e+02           8.4
    -1.00e+20         300   1.22e+04   -9.84e+01           7.6
    -3.00e+20         300   3.54e+04   -5.00e+01           7.4
```

Without the dopants' scattering, the mobility that it returned for the pure crystal is, in cm²/(V s):

```
   12.24    -0.24    -5.81
   -0.24    13.74     1.37
   -5.81     1.37    11.44
```

Its mean is 12.5, and a coarser mesh of 19×21×15 gives 13.1. Single entries are less sure, and any that symmetry forbids come from the mesh. By how much the mobility falls as each cause's rates rise, the scattering is 92% by polar optical phonons, 8% by sound waves' deformation of the bands and under 1% by sound waves' piezoelectric fields. With a mass of 0.731 mₑ the time between collisions is τ = μm/e = 5.2 fs. The thermal speed √(3kT/m) is 1.4 Å/fs, so the free path is 7.1 Å. That is only a few atomic spacings, so band transport is doubtful here. AMSET's two meshes together took 2298 s on 16 CPUs (AMD EPYC).

| Electrons per cm³ | Fermi level into the band (eV) | μ xx | μ yy | μ zz | Mean μ | Mean without the dopants' scattering |
| --- | --- | --- | --- | --- | --- | --- |
| 3×10¹⁷ | −0.104 | 11.5 | 13.0 | 10.8 | 11.8 | 12.4 |
| 10¹⁸ | −0.072 | 11.0 | 12.4 | 10.4 | 11.3 | 12.3 |
| 3×10¹⁸ | −0.043 | 10.3 | 11.6 | 9.81 | 10.6 | 11.9 |
| 10¹⁹ | −0.009 | 9.20 | 10.4 | 8.98 | 9.53 | 10.9 |
| 3×10¹⁹ | +0.029 | 7.96 | 9.05 | 8.09 | 8.37 | 9.41 |
| 10²⁰ | +0.092 | 7.12 | 8.07 | 7.57 | 7.59 | 8.56 |
| 3×10²⁰ | +0.198 | 7.01 | 8.13 | 6.93 | 7.36 | 8.67 |

For electrons at 600 K the rates were summed on a 23×23×17 mesh. Its first doping is so light that it stands for the pure crystal, and a negative one means electrons. AMSET printed:

```
Average conductivity (σ), Seebeck (S) and mobility (μ) results:
  conc [cm⁻³]    temp [K]    σ [S/m]    S [µV/K]    μ [cm²/Vs]
-------------  ----------  ---------  ----------  ------------
    -1.00e+15         600   1.01e-01   -1.06e+03           4.3
    -3.00e+17         600   2.06e+01   -6.40e+02           4.3
    -1.00e+18         600   6.79e+01   -5.37e+02           4.2
    -3.00e+18         600   2.01e+02   -4.45e+02           4.2
    -1.00e+19         600   6.50e+02   -3.45e+02           4.1
    -3.00e+19         600   1.88e+03   -2.57e+02           3.9
    -1.00e+20         600   6.00e+03   -1.68e+02           3.7
    -3.00e+20         600   1.72e+04   -9.51e+01           3.6
```

Without the dopants' scattering, the mobility that it returned for the pure crystal is, in cm²/(V s):

```
    4.12    -0.02    -1.90
   -0.02     4.76     0.58
   -1.90     0.58     4.11
```

Its mean is 4.33, and a coarser mesh of 17×17×13 gives 4.49. By how much the mobility falls as each cause's rates rise, the scattering is 92% by polar optical phonons, 8% by sound waves' deformation of the bands and under 1% by sound waves' piezoelectric fields. With a mass of 0.744 mₑ the time between collisions is τ = μm/e = 1.8 fs. The thermal speed √(3kT/m) is 1.9 Å/fs, so the free path is 3.5 Å. That is only a few atomic spacings, so band transport is doubtful here. AMSET's two meshes together took 1370 s on 16 CPUs (AMD EPYC).

| Electrons per cm³ | Fermi level into the band (eV) | μ xx | μ yy | μ zz | Mean μ | Mean without the dopants' scattering |
| --- | --- | --- | --- | --- | --- | --- |
| 3×10¹⁷ | −0.265 | 4.07 | 4.71 | 4.06 | 4.28 | 4.33 |
| 10¹⁸ | −0.202 | 4.03 | 4.66 | 4.02 | 4.24 | 4.32 |
| 3×10¹⁸ | −0.144 | 3.96 | 4.59 | 3.97 | 4.17 | 4.30 |
| 10¹⁹ | −0.080 | 3.85 | 4.46 | 3.87 | 4.06 | 4.24 |
| 3×10¹⁹ | −0.016 | 3.71 | 4.29 | 3.74 | 3.92 | 4.13 |
| 10²⁰ | +0.069 | 3.56 | 4.12 | 3.56 | 3.75 | 3.97 |
| 3×10²⁰ | +0.187 | 3.45 | 4.14 | 3.13 | 3.57 | 3.87 |

For electrons at 900 K the rates were summed on a 17×19×13 mesh. Its first doping is so light that it stands for the pure crystal, and a negative one means electrons. AMSET printed:

```
Average conductivity (σ), Seebeck (S) and mobility (μ) results:
  conc [cm⁻³]    temp [K]    σ [S/m]    S [µV/K]    μ [cm²/Vs]
-------------  ----------  ---------  ----------  ------------
    -1.00e+15         900   8.09e-02   -1.12e+03           2.7
    -3.00e+17         900   1.29e+01   -6.98e+02           2.7
    -1.00e+18         900   4.28e+01   -5.94e+02           2.7
    -3.00e+18         900   1.28e+02   -5.01e+02           2.7
    -1.00e+19         900   4.19e+02   -3.99e+02           2.6
    -3.00e+19         900   1.23e+03   -3.07e+02           2.6
    -1.00e+20         900   3.96e+03   -2.10e+02           2.5
    -3.00e+20         900   1.12e+04   -1.27e+02           2.3
    -1.00e+21         900   3.00e+04   -4.30e+01           1.9
```

Without the dopants' scattering, the mobility that it returned for the pure crystal is, in cm²/(V s):

```
    2.59     0.04    -1.17
    0.04     3.04     0.37
   -1.17     0.37     2.45
```

Its mean is 2.70, and a coarser mesh of 15×15×11 gives 2.74. By how much the mobility falls as each cause's rates rise, the scattering is 91% by polar optical phonons, 9% by sound waves' deformation of the bands and under 1% by sound waves' piezoelectric fields. With a mass of 0.767 mₑ the time between collisions is τ = μm/e = 1.2 fs. The thermal speed √(3kT/m) is 2.3 Å/fs, so the free path is 2.7 Å. That is no more than an atomic spacing, so the Boltzmann equation has failed here, and the value shows only that the mobility is low. AMSET's two meshes together took 822 s on 16 CPUs (AMD EPYC).

| Electrons per cm³ | Fermi level into the band (eV) | μ xx | μ yy | μ zz | Mean μ | Mean without the dopants' scattering |
| --- | --- | --- | --- | --- | --- | --- |
| 3×10¹⁷ | −0.444 | 2.57 | 3.03 | 2.44 | 2.68 | 2.69 |
| 10¹⁸ | −0.350 | 2.56 | 3.02 | 2.43 | 2.67 | 2.69 |
| 3×10¹⁸ | −0.265 | 2.55 | 3.00 | 2.41 | 2.65 | 2.69 |
| 10¹⁹ | −0.169 | 2.51 | 2.96 | 2.38 | 2.62 | 2.68 |
| 3×10¹⁹ | −0.079 | 2.46 | 2.91 | 2.32 | 2.56 | 2.65 |
| 10²⁰ | +0.033 | 2.38 | 2.85 | 2.19 | 2.47 | 2.58 |
| 3×10²⁰ | +0.169 | 2.27 | 2.83 | 1.89 | 2.33 | 2.46 |
| 10²¹ | +0.415 | 1.86 | 2.69 | 1.07 | 1.87 | 2.07 |

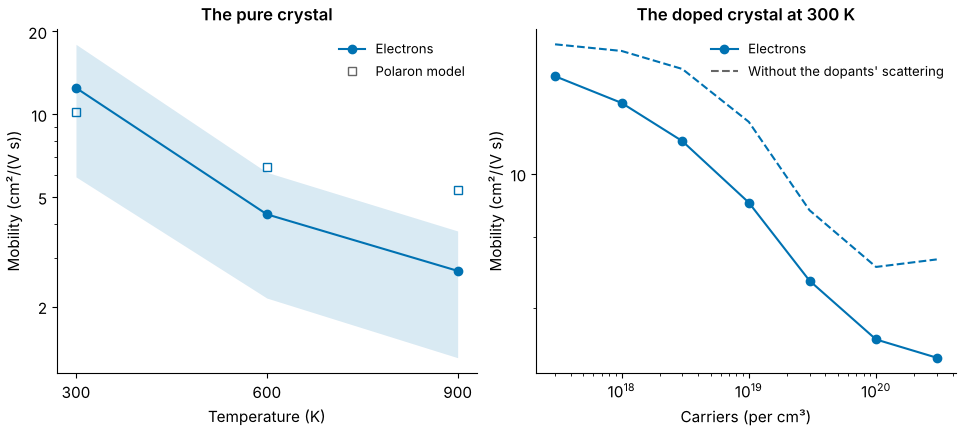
The mobility of electrons in Rb3Li2Tl2Ag2Sb9O27 (F1), from the Boltzmann equation with calculated scattering rates. Lines are means over the three directions, and the shading on the left runs from the worst direction to the best. Open squares are the polaron model's values, which count polar phonons alone and keep the mass at 300 K. On the right each carrier comes from one singly charged dopant. The free path is too short for the Boltzmann equation for electrons at 900 K.

### Rates of scattering

A carrier can emit a polar phonon only once it has that much energy, so that rate steps up there. Dopants scatter slow carriers most.

At 300 K AMSET returned these rates for electrons, per ps, averaged over the states in each range of energy. The dopants' are for 10¹⁹ per cm³.

| Energy from the edge (eV) | States | Deformation | Dopants | Piezoelectric | Polar phonons |
| --- | --- | --- | --- | --- | --- |
| 0.006 | 13 | 4.98 | 66.1 | 0.900 | 101 |
| 0.015 | 22 | 8.56 | 48.9 | 0.502 | 97.0 |
| 0.024 | 32 | 10.2 | 38.6 | 0.349 | 93.9 |
| 0.035 | 34 | 13.3 | 29.1 | 0.313 | 92.8 |
| 0.044 | 52 | 14.9 | 23.6 | 0.247 | 207 |
| 0.054 | 32 | 15.2 | 20.4 | 0.237 | 290 |
| 0.063 | 60 | 19.4 | 17.4 | 0.217 | 302 |
| 0.074 | 52 | 18.3 | 14.9 | 0.185 | 328 |
| 0.082 | 62 | 20.1 | 12.9 | 0.180 | 333 |
| 0.092 | 48 | 20.6 | 11.7 | 0.161 | 338 |
| 0.103 | 68 | 24.1 | 10.6 | 0.160 | 338 |
| 0.111 | 80 | 22.0 | 9.55 | 0.148 | 345 |
| 0.121 | 64 | 23.6 | 8.45 | 0.139 | 338 |
| 0.131 | 62 | 24.8 | 7.91 | 0.135 | 339 |
| 0.140 | 78 | 24.1 | 7.44 | 0.126 | 338 |
| 0.151 | 96 | 26.4 | 6.80 | 0.124 | 333 |
| 0.161 | 80 | 27.6 | 6.24 | 0.118 | 330 |
| 0.169 | 64 | 26.0 | 5.74 | 0.112 | 333 |
| 0.180 | 90 | 28.7 | 5.74 | 0.113 | 324 |
| 0.189 | 100 | 28.5 | 5.37 | 0.111 | 323 |
| 0.199 | 62 | 29.6 | 5.12 | 0.105 | 321 |
| 0.208 | 112 | 30.4 | 4.62 | 0.102 | 320 |
| 0.218 | 102 | 31.1 | 4.58 | 0.102 | 318 |
| 0.228 | 88 | 32.1 | 4.68 | 0.105 | 317 |

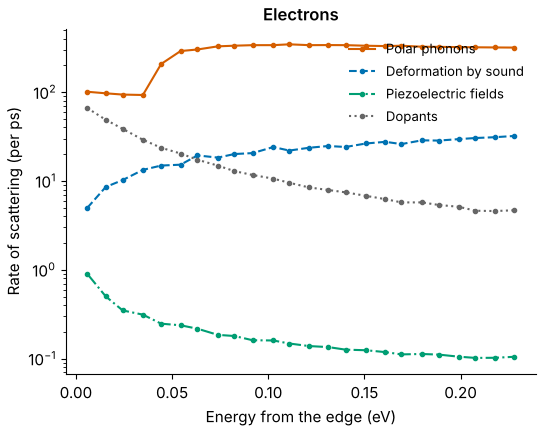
The rates at which electrons in Rb3Li2Tl2Ag2Sb9O27 (F1) are scattered at 300 K, by cause, averaged over the states at each energy. The dopants' rate is for the doping that the table gives.

### The undoped crystal, and its dopants

A band holds carriers as N = 2(m kT/2πħ²)^(3/2) levels at its edge would, with m the density-of-states mass above. Heat then excites nᵢ = √(N_c N_v) exp(−E_g/2kT) of each kind. The gap is 1.655 + 2.138 = 3.793 eV, with the correction from the dielectric-dependent hybrid of r²SCAN, and is kept at its value for atoms at rest. Hybrids differ in how much exact exchange they mix in, and so in the gap. In the calculation of this polymorph's optics, HSE06 widens it by 2.727 − 1.626 = 1.101 eV. That would multiply nᵢ at 300 K by exp((2.138 − 1.101) eV/2kT), which is about 5.1×10⁸, and shows how uncertain nᵢ is.

| T (K) | N_c (per cm³) | N_v (per cm³) | E_g/2kT | nᵢ (per cm³) | Fermi level above the valence top (eV) |
| --- | --- | --- | --- | --- | --- |
| 300 | 1.80×10¹⁹ | 3.84×10²⁰ | 73.36 | 1.15×10⁻¹² | 1.936 |
| 600 | 5.21×10¹⁹ | 8.62×10²⁰ | 36.68 | 24900 | 1.969 |
| 900 | 9.72×10¹⁹ | 1.27×10²¹ | 24.45 | 8.42×10⁹ | 1.996 |

A singly charged acceptor that kept the band's shape would hold one of its holes as a hydrogen atom does. With the mean static permittivity of 11.59, it is bound by 13.606 eV × 6.94/11.59² = 703 meV, at a radius of 0.529 Å × 11.59/6.94 = 0.88 Å. That is under 5 Å, too small for this picture, so the real level depends on the dopant and is likely to be deep.

A singly charged donor that kept the band's shape would hold one of its electrons as a hydrogen atom does. With the mean static permittivity of 11.59, it is bound by 13.606 eV × 0.731/11.59² = 74.0 meV, at a radius of 0.529 Å × 11.59/0.731 = 8.4 Å.

Doping fills the band, which moves the absorption edge up once the Fermi level is inside it, and the free carriers reflect light below their plasma energy ħ√((σ/τ)/(ε_vac ε∞)), where ε_vac is the vacuum's permittivity. Carriers with a mass over 3 are left out. With a mean ε∞ of 3.92, at 300 K:

| Carriers | Per cm³ | Fermi level into the band (eV) | Mean σ/τ (10¹⁶ S/(m s)) | Plasma energy (eV) |
| --- | --- | --- | --- | --- |
| electrons | 10¹⁸ | −0.074 | 3.86 | 0.0219 |
| electrons | 10¹⁹ | −0.010 | 38.5 | 0.0693 |
| electrons | 10²⁰ | +0.090 | 380 | 0.218 |
| electrons | 10²¹ | +0.420 | 3120 | 0.624 |

### The Hall effect

With one kind of carrier alone, a Hall measurement gives n/r in place of the carriers' density n. With one time between collisions, the factor r is 1 for a single parabolic band, and departs from it where bands are warped or where light and heavy carriers conduct together. The sums were taken on a mesh of 63×63×49. For each carrier, S is the sum of v²(−∂f/∂E) along an axis, in 1/mₑ, and A is that of the slopes times the band's curvature in the plane of two axes, in 1/mₑ². For a field along axis 3, r₃ = A₁₂/(S₁S₂), and likewise for the others. None is given where the carriers would have to move along an axis with a mass over 3, since they would hop. A time that changes with energy would raise r.

For electrons, axes 1, 2 and 3 lie along (0.67, −0.28, −0.69), [0 1 0] and [−2 1 −2].

| T (K) | Per cm³ | S₁ | S₂ | S₃ | A₂₃ | A₁₃ | A₁₂ | r₁ | r₂ | r₃ |
| --- | --- | --- | --- | --- | --- | --- | --- | --- | --- | --- |
| 300 | 10¹⁷ | 2.002 | 1.460 | 0.6446 | 0.9335 | 1.255 | 2.919 | 0.99 | 0.97 | 1.00 |
| 300 | 10¹⁹ | 1.998 | 1.447 | 0.6485 | 0.9304 | 1.259 | 2.888 | 0.99 | 0.97 | 1.00 |
| 300 | 10²⁰ | 1.973 | 1.390 | 0.6834 | 0.9383 | 1.296 | 2.735 | 0.99 | 0.96 | 1.00 |
| 600 | 10¹⁷ | 1.945 | 1.422 | 0.6639 | 0.9284 | 1.236 | 2.759 | 0.98 | 0.96 | 1.00 |
| 600 | 10¹⁹ | 1.942 | 1.419 | 0.6651 | 0.9281 | 1.234 | 2.748 | 0.98 | 0.96 | 1.00 |
| 600 | 10²⁰ | 1.904 | 1.413 | 0.6696 | 0.9252 | 1.206 | 2.680 | 0.98 | 0.95 | 1.00 |
| 900 | 10¹⁷ | 1.837 | 1.431 | 0.6425 | 0.8903 | 1.102 | 2.626 | 0.97 | 0.93 | 1.00 |
| 900 | 10¹⁹ | 1.832 | 1.431 | 0.6418 | 0.8888 | 1.096 | 2.619 | 0.97 | 0.93 | 1.00 |
| 900 | 10²⁰ | 1.783 | 1.436 | 0.6323 | 0.8725 | 1.035 | 2.560 | 0.96 | 0.92 | 1.00 |

### Limits

A mass's error bar is its largest change when a tenth of the k-points is left out of the fit. An error bar on a value with calculated scattering is its change on a coarser mesh. That covers the sampling alone, and not the functional or the model. The electrons' coupling to polar phonons is α = 2.8, and AMSET's rates are only of the first order in it, so their mobility from the Boltzmann equation is rough. At 900 K the electrons' free path is no more than an atomic spacing, so the Boltzmann equation fails there, with all that rests on it. Spin–orbit coupling is left out of F1-1, though heavy elements make up much of a band edge in the run that relaxed the cell, so that side's mass is uncertain. No Boltzmann mobility is given for holes. The holes' conductivity mass is over 3 electron masses, so they would go only about an atomic spacing between collisions, and band transport doesn't describe them. Scattering by optical phonons' short-range forces, by other defects and by grain boundaries is left out, which makes a mobility too high. AMSET counts each collision with a polar phonon in full, though most only deflect a carrier slightly, which makes it too low. These mobilities are of carriers that stay in their bands. One that traps itself on a site hops in every direction, and its band's mobility then doesn't apply. AMSET can't tell whether that happens. Whether the crystal can be doped is a question for its defects.

Further known sources of error: the electrons' incomplete convergence; a numerical error that none of the above covers.

